# Simulated properties of CsAl3HgH12, polymorph F1 (part 1 of 2)

The nominal charges in CsAl3HgH12 are Cs +1, Al +3, Hg +2 and H -1. A structure search gave the polymorphs and their orderings their names. “The learned potential” is the interatomic potential of that search. PET-MAD and PET-OMat are open learned potentials, and are named wherever they're used. Our DFT code, like VASP, is a plane-wave DFT code. These logs supplement a report on the compound, whose other calculations supply the inputs that aren't derived here.

F1-1, one ordering of polymorph F1, as relaxed in r²SCAN+rVV10 with no U, in fractional coordinates:
P1; a 5.822, b 7.869, c 9.290, α 81.4, β 89.8, γ 89.9
Cs 0.002 0.019 0.465
Cs 0.497 0.527 0.461
Al 0.500 0.190 0.196
Al 0.001 0.943 0.968
Al 0.001 0.318 0.083
Al 0.000 0.690 0.194
Al 0.501 0.443 0.968
Al 0.500 0.817 0.080
Hg 0.996 0.359 0.698
Hg 0.501 0.115 0.721
H 0.500 0.415 0.161
H 0.264 0.684 0.715
H 0.500 0.174 0.376
H 0.003 0.970 0.790
H 0.201 0.199 0.191
H 0.800 0.199 0.191
H 0.000 0.467 0.205
H 0.299 0.936 0.979
H 0.702 0.936 0.979
H 0.001 0.164 0.970
H 0.501 0.216 0.008
H 0.220 0.771 0.725
H 0.999 0.915 0.161
H 0.781 0.697 0.689
H 0.299 0.699 0.189
H 0.499 0.452 0.791
H 0.999 0.674 0.375
H 0.701 0.699 0.189
H 0.500 0.966 0.204
H 0.799 0.435 0.979
H 0.202 0.435 0.979
H 0.502 0.664 0.966
H 0.001 0.718 0.005
H 0.708 0.774 0.698
Cs has 10 H at 2.93–3.38 Å; Al has 6 H at 1.63–1.78 Å; H–H contacts of 0.75 Å.
By those neighbours, the Cs polyhedra share corners and faces with one another and form sheets; the Al polyhedra share corners and edges with one another and form sheets; no two Hg share an anion. All the bonds between cations and anions together form isolated groups and a three-dimensional network.

A calculation below may use another cell or other axes, or relax the structure again.

## Charges and bonding of CsAl3HgH12 in polymorph F1

Values are for ordering F1-1 (P1) alone. It stands for 96% of this polymorph's weight at 300 K, which includes any orderings that have no DFT of their own.

Bader's analysis divides space at the surfaces across which the electron density has no gradient, so that each nucleus has a basin. The basins were found in the density of all electrons, rebuilt from the projector-augmented waves, with the weights of Yu and Trinkle in critic2. The smooth valence density was then added up in them, since a grid can't resolve the cusps at the nuclei.

The cell has 34 atoms, and these vectors in Å, which fix the axes x, y and z and all fractional coordinates: a₁ = (5.8222, 0.0028, 0.0021); a₂ = (0.0124, 7.8691, -0.0092); a₃ = (0.0254, 1.4050, 9.1827). The density is that of r²SCAN+rVV10 in VASP at 600 eV, on a 3×2×2 mesh of k-points, and is tabulated on a grid of 100×144×160 points.

```
       N       E                     dE             d eps       ncg     rms          rms(c)
DAV:   1    -0.275883895775E+03   -0.27588E+03   -0.34493E+00  1584   0.996E+00    0.396E+00
DAV:   2    -0.275867606086E+03    0.16290E-01   -0.26586E-01  2104   0.292E+00    0.317E+00
DAV:   3    -0.275858465239E+03    0.91408E-02   -0.10794E-01  2032   0.224E+00    0.576E-01
DAV:   4    -0.275857153286E+03    0.13120E-02   -0.33332E-02  1912   0.126E+00    0.622E-01
DAV:   5    -0.275857383961E+03   -0.23068E-03   -0.24168E-03  2072   0.244E-01    0.277E-01
DAV:   6    -0.275857452663E+03   -0.68702E-04   -0.66700E-04  2136   0.205E-01    0.195E-01
DAV:   7    -0.275857578100E+03   -0.12544E-03   -0.12994E-04  1640   0.617E-02    0.407E-02
DAV:   8    -0.275857556189E+03    0.21911E-04   -0.40050E-05  1544   0.415E-02    0.240E-02
DAV:   9    -0.275857553887E+03    0.23024E-05   -0.14406E-05  1024   0.186E-02
   1 F= -.27585755E+03 E0= -.27585755E+03  d E =-.779688E-35
```

This is critic2's table, with the atoms in order of atomic number. Volumes are in bohr³, each of 0.14818 Å³. The last column has the valence electrons in each basin, and the columns cp, ncp and mult, which label the sites, aren't used. Nor are Pop and Lap, the sums of the whole density and its Laplacian, which the cusps spoil.

```
* Integrated atomic properties
# Integrable properties 1 to 4
# Id   cp   ncp   Name  Z   mult     Volume            Pop             Lap          electrons
  1    1    1      H    1   --   6.52549183E+01  1.79718476E+00  6.54161965E-01  1.78732152E+00
  2    2    2      H    1   --   5.49266921E+01  1.02641063E+00 -2.11429600E-03  1.02637707E+00
  3    3    3      H    1   --   9.59584300E+01  1.75035152E+00  4.83289671E-02  1.74323374E+00
  4    4    4      H    1   --   7.65836518E+01  1.71775196E+00  1.53042740E-01  1.71011418E+00
  5    5    5      H    1   --   6.59604538E+01  1.79319347E+00  2.40121541E-01  1.78337522E+00
  6    6    6      H    1   --   6.61599074E+01  1.79316457E+00  1.74419188E-01  1.78334205E+00
  7    7    7      H    1   --   8.20649778E+01  1.80145971E+00 -7.46809755E-02  1.79194365E+00
  8    8    8      H    1   --   6.29496001E+01  1.78224242E+00  2.20030170E-01  1.77185205E+00
  9    9    9      H    1   --   6.35465111E+01  1.78285326E+00  3.59263831E-01  1.77248683E+00
  10   10   10     H    1   --   6.56915866E+01  1.79235524E+00 -7.53330542E-01  1.78250774E+00
  11   11   11     H    1   --   6.25921998E+01  1.78716926E+00  3.91790425E-01  1.77662727E+00
  12   12   12     H    1   --   5.23101786E+01  1.00287327E+00  2.88474798E-03  1.00281753E+00
  13   13   13     H    1   --   6.51698583E+01  1.79667487E+00  1.19763914E-01  1.78668747E+00
  14   14   14     H    1   --   5.44257561E+01  1.01691595E+00  3.42125511E-03  1.01687466E+00
  15   15   15     H    1   --   6.52201782E+01  1.79307752E+00  2.46055352E-01  1.78325371E+00
  16   16   16     H    1   --   7.56098278E+01  1.71220166E+00  3.59769013E-01  1.70473266E+00
  17   17   17     H    1   --   9.70167505E+01  1.75387329E+00  3.05622566E-01  1.74692064E+00
  18   18   18     H    1   --   6.52951817E+01  1.79307822E+00  2.15304523E-01  1.78320694E+00
  19   19   19     H    1   --   8.37862508E+01  1.80136459E+00 -2.40102660E-01  1.79222691E+00
  20   20   20     H    1   --   6.65542563E+01  1.78383568E+00  2.39105781E-01  1.77353686E+00
  21   21   21     H    1   --   6.59331753E+01  1.78353252E+00  3.92310309E-01  1.77319996E+00
  22   22   22     H    1   --   7.32827504E+01  1.79194246E+00 -4.26743364E-01  1.78185423E+00
  23   23   23     H    1   --   7.03470221E+01  1.78812335E+00  2.43200095E-01  1.77736425E+00
  24   24   24     H    1   --   5.58510932E+01  1.00756633E+00 -1.37962811E-03  1.00752847E+00
  25   25   25     Al   13  --   3.20294827E+01  1.06266063E+01 -4.30657289E-01  6.97242651E-01
  26   26   26     Al   13  --   3.22898366E+01  1.09607745E+01 -5.91486970E-01  6.96712597E-01
  27   27   27     Al   13  --   3.23023011E+01  1.08316220E+01  4.15839331E-02  7.02739673E-01
  28   28   28     Al   13  --   3.18845726E+01  1.07330567E+01 -9.44581247E-01  6.95329798E-01
  29   29   29     Al   13  --   3.24684196E+01  1.10283242E+01 -6.43354865E-01  6.97003210E-01
  30   30   30     Al   13  --   3.25840914E+01  1.07262053E+01 -2.45000854E-02  7.02578267E-01
  31   31   31     Cs   55  --   2.58170178E+02  5.24481017E+01  1.33428550E-01  8.16595743E+00
  32   32   32     Cs   55  --   2.55147019E+02  5.31805763E+01 -2.50610819E-01  8.16912606E+00
  33   33   33     Hg   80  --   2.42412214E+02  7.54330644E+01  1.11243227E-01  2.00070618E+01
  34   34   34     Hg   80  --   2.37835468E+02  7.62917118E+01 -2.71309351E-01  2.00068632E+01
------------------------------------------------------------------------------------------------
  Sum                            2.83961479E+03  3.61909240E+02 -1.37837519E-11  1.00000000E+02
```

critic2 took 14.1 s, reading the grids included, with 16 threads (AMD EPYC).

The basins hold 100.000 of the cell's 100 valence electrons, and fill 420.79 of its 420.79 Å³. An atom's charge is the valence count that the calculation gives it, less the electrons N in its basin. Its radius is that of a sphere of the basin's volume.

| Site | Atoms | Fractional position | Valence | N | Charge (e) | Volume (Å³) | Radius (Å) |
| --- | --- | --- | --- | --- | --- | --- | --- |
| Cs1 | 1 | 0.002 0.019 0.465 | 9 | 8.166 | +0.834 | 38.26 | 2.09 |
| Cs2 | 1 | 0.497 0.527 0.461 | 9 | 8.169 | +0.831 | 37.81 | 2.08 |
| Al1 | 1 | 0.500 0.190 0.196 | 3 | 0.697 | +2.303 | 4.75 | 1.04 |
| Al2 | 1 | 0.001 0.943 0.968 | 3 | 0.697 | +2.303 | 4.78 | 1.05 |
| Al3 | 1 | 0.001 0.318 0.083 | 3 | 0.703 | +2.297 | 4.79 | 1.05 |
| Al4 | 1 | 0.000 0.690 0.194 | 3 | 0.695 | +2.305 | 4.72 | 1.04 |
| Al5 | 1 | 0.501 0.443 0.968 | 3 | 0.697 | +2.303 | 4.81 | 1.05 |
| Al6 | 1 | 0.500 0.817 0.080 | 3 | 0.703 | +2.297 | 4.83 | 1.05 |
| Hg1 | 1 | 0.996 0.359 0.698 | 20 | 20.007 | -0.007 | 35.92 | 2.05 |
| Hg2 | 1 | 0.501 0.115 0.721 | 20 | 20.007 | -0.007 | 35.24 | 2.03 |
| H1 | 1 | 0.500 0.415 0.161 | 1 | 1.787 | -0.787 | 9.67 | 1.32 |
| H2 | 1 | 0.264 0.684 0.715 | 1 | 1.026 | -0.026 | 8.14 | 1.25 |
| H3 | 1 | 0.500 0.174 0.376 | 1 | 1.743 | -0.743 | 14.22 | 1.50 |
| H4 | 1 | 0.003 0.970 0.790 | 1 | 1.710 | -0.710 | 11.35 | 1.39 |
| H5 | 1 | 0.201 0.199 0.191 | 1 | 1.783 | -0.783 | 9.77 | 1.33 |
| H6 | 1 | 0.800 0.199 0.191 | 1 | 1.783 | -0.783 | 9.80 | 1.33 |
| H7 | 1 | 0.000 0.467 0.205 | 1 | 1.792 | -0.792 | 12.16 | 1.43 |
| H8 | 1 | 0.299 0.936 0.979 | 1 | 1.772 | -0.772 | 9.33 | 1.31 |
| H9 | 1 | 0.702 0.936 0.979 | 1 | 1.772 | -0.772 | 9.42 | 1.31 |
| H10 | 1 | 0.001 0.164 0.970 | 1 | 1.782 | -0.782 | 9.73 | 1.32 |
| H11 | 1 | 0.501 0.216 0.008 | 1 | 1.777 | -0.777 | 9.28 | 1.30 |
| H12 | 1 | 0.220 0.771 0.725 | 1 | 1.003 | -0.003 | 7.75 | 1.23 |
| H13 | 1 | 0.999 0.915 0.161 | 1 | 1.787 | -0.787 | 9.66 | 1.32 |
| H14 | 1 | 0.781 0.697 0.689 | 1 | 1.017 | -0.017 | 8.07 | 1.24 |
| H15 | 1 | 0.299 0.699 0.189 | 1 | 1.783 | -0.783 | 9.66 | 1.32 |
| H16 | 1 | 0.499 0.452 0.791 | 1 | 1.705 | -0.705 | 11.20 | 1.39 |
| H17 | 1 | 0.999 0.674 0.375 | 1 | 1.747 | -0.747 | 14.38 | 1.51 |
| H18 | 1 | 0.701 0.699 0.189 | 1 | 1.783 | -0.783 | 9.68 | 1.32 |
| H19 | 1 | 0.500 0.966 0.204 | 1 | 1.792 | -0.792 | 12.42 | 1.44 |
| H20 | 1 | 0.799 0.435 0.979 | 1 | 1.774 | -0.774 | 9.86 | 1.33 |
| H21 | 1 | 0.202 0.435 0.979 | 1 | 1.773 | -0.773 | 9.77 | 1.33 |
| H22 | 1 | 0.502 0.664 0.966 | 1 | 1.782 | -0.782 | 10.86 | 1.37 |
| H23 | 1 | 0.001 0.718 0.005 | 1 | 1.777 | -0.777 | 10.42 | 1.36 |
| H24 | 1 | 0.708 0.774 0.698 | 1 | 1.008 | -0.008 | 8.28 | 1.25 |

For an error bar the charges were found again in r²SCAN with lighter settings: 500 eV, a 2×2×1 mesh, a grid of 80×120×128 points and no rVV10.

```
* Integrated atomic properties
# Integrable properties 1 to 4
# Id   cp   ncp   Name  Z   mult     Volume            Pop             Lap          electrons
  1    1    1      H    1   --   6.53784239E+01  1.80178826E+00 -8.52214075E-01  1.79187090E+00
  2    2    2      H    1   --   5.46062211E+01  1.02323057E+00 -1.27910158E-02  1.02314099E+00
  3    3    3      H    1   --   9.58409461E+01  1.75515286E+00 -1.84590978E-01  1.74794720E+00
  4    4    4      H    1   --   7.63116201E+01  1.71372535E+00 -3.29972203E-01  1.70605473E+00
  5    5    5      H    1   --   6.57747559E+01  1.79301948E+00 -3.47152453E-01  1.78315093E+00
  6    6    6      H    1   --   6.59722344E+01  1.79290400E+00 -2.52334677E-01  1.78303405E+00
  7    7    7      H    1   --   8.24036477E+01  1.80426431E+00 -1.99338357E-01  1.79469710E+00
  8    8    8      H    1   --   6.28235795E+01  1.78100981E+00 -2.60648184E-01  1.77058318E+00
  9    9    9      H    1   --   6.33857466E+01  1.78158841E+00 -4.24154477E-01  1.77117837E+00
  10   10   10     H    1   --   6.59530885E+01  1.79284878E+00 -8.64780967E-01  1.78297747E+00
  11   11   11     H    1   --   6.26011889E+01  1.78847594E+00  5.07988836E-01  1.77781850E+00
  12   12   12     H    1   --   5.23987662E+01  1.00537839E+00 -2.10294688E-03  1.00533073E+00
  13   13   13     H    1   --   6.52516632E+01  1.79869001E+00 -2.54923485E-01  1.78866360E+00
  14   14   14     H    1   --   5.49006548E+01  1.02582787E+00  1.73239250E-03  1.02580077E+00
  15   15   15     H    1   --   6.49895970E+01  1.79171757E+00 -3.20401314E-01  1.78182337E+00
  16   16   16     H    1   --   7.54381277E+01  1.70853667E+00 -2.06486450E+00  1.70102546E+00
  17   17   17     H    1   --   9.69335665E+01  1.75695439E+00 -7.12542777E-01  1.74993374E+00
  18   18   18     H    1   --   6.50614503E+01  1.79162278E+00 -2.75756067E-01  1.78168282E+00
  19   19   19     H    1   --   8.41673394E+01  1.80616910E+00 -3.59538061E-01  1.79691903E+00
  20   20   20     H    1   --   6.63105489E+01  1.78060909E+00 -1.44399110E-01  1.77027329E+00
  21   21   21     H    1   --   6.57439621E+01  1.78064716E+00 -3.72086500E-01  1.77028359E+00
  22   22   22     H    1   --   7.34549591E+01  1.79159648E+00 -5.94571493E-01  1.78149032E+00
  23   23   23     H    1   --   7.04090578E+01  1.78966390E+00 -7.92100348E-02  1.77885953E+00
  24   24   24     H    1   --   5.53752983E+01  9.97894447E-01 -1.33261137E-02  9.97765586E-01
  25   25   25     Al   13  --   3.19741801E+01  1.12275893E+01  2.28465852E+00  6.94260420E-01
  26   26   26     Al   13  --   3.24063090E+01  1.14587101E+01  2.47277623E+00  6.99155347E-01
  27   27   27     Al   13  --   3.23747297E+01  1.06959020E+01 -3.21328437E-01  7.02991013E-01
  28   28   28     Al   13  --   3.18905300E+01  1.13357507E+01  1.97893675E+00  6.94172750E-01
  29   29   29     Al   13  --   3.25901526E+01  1.14474818E+01  2.43940576E+00  6.99073142E-01
  30   30   30     Al   13  --   3.26333031E+01  1.10295661E+01 -8.28153982E-02  7.00967611E-01
  31   31   31     Cs   55  --   2.58562036E+02  5.20655194E+01 -5.86911025E-02  8.16881753E+00
  32   32   32     Cs   55  --   2.55395282E+02  5.44803003E+01  1.00910507E+00  8.17037932E+00
  33   33   33     Hg   80  --   2.42569500E+02  7.64507875E+01  2.66230835E-01  2.00063293E+01
  34   34   34     Hg   80  --   2.37732324E+02  7.97852297E+01 -1.57629965E+00  2.00015481E+01
------------------------------------------------------------------------------------------------
  Sum                            2.83961479E+03  3.69630153E+02 -1.19488863E-11  9.99999998E+01
```

critic2 took 5.5 s, reading the grids included, with 16 threads (AMD EPYC).

Then they were found with those settings in the hybrid HSE06.

```
       N       E                     dE             d eps       ncg     rms          rms(c)
DAV:   1    -0.127044250948E+03   -0.12704E+03   -0.27002E+00   564   0.752E+00    0.209E+01
DAV:   2    -0.127070599498E+03   -0.26349E-01   -0.17659E-01   760   0.213E+00    0.189E+01
DAV:   3    -0.127065803587E+03    0.47959E-02   -0.10866E-02   736   0.573E-01    0.152E+01
DAV:   4    -0.127062990937E+03    0.28127E-02   -0.26117E-03   560   0.244E-01    0.117E+01
DAV:   5    -0.127061802925E+03    0.11880E-02   -0.15264E-03   528   0.167E-01    0.888E+00
DAV:   6    -0.127061309782E+03    0.49314E-03   -0.63037E-04   444   0.119E-01    0.669E+00
DAV:   7    -0.127061095392E+03    0.21439E-03   -0.30262E-04   324   0.107E-01    0.505E+00
DAV:   8    -0.127060998227E+03    0.97165E-04   -0.18284E-04   332   0.107E-01    0.380E+00
DAV:   9    -0.127060955592E+03    0.42635E-04   -0.15252E-04   292   0.103E-01    0.287E+00
DAV:  10    -0.127060938579E+03    0.17013E-04   -0.11635E-04   288   0.907E-02    0.215E+00
DAV:  11    -0.127060933330E+03    0.52488E-05   -0.82478E-05   264   0.779E-02    0.162E+00
DAV:  12    -0.127060932417E+03    0.91302E-06   -0.53999E-05   264   0.644E-02    0.121E+00
DAV:  13    -0.127060933007E+03   -0.58993E-06   -0.35122E-05   256   0.521E-02    0.909E-01
DAV:  14    -0.127060933805E+03   -0.79773E-06   -0.21378E-05   256   0.420E-02
   1 F= -.12706093E+03 E0= -.12706093E+03  d E =-.118802E-18
```

```
* Integrated atomic properties
# Integrable properties 1 to 4
# Id   cp   ncp   Name  Z   mult     Volume            Pop             Lap          electrons
  1    1    1      H    1   --   6.51302168E+01  1.79287943E+00 -8.41201998E-01  1.78301529E+00
  2    2    2      H    1   --   5.47168634E+01  1.02392448E+00 -4.82056402E-03  1.02408425E+00
  3    3    3      H    1   --   9.56555689E+01  1.74912394E+00 -1.35223993E-01  1.74197796E+00
  4    4    4      H    1   --   7.62358737E+01  1.70906322E+00 -3.60891015E-01  1.70156966E+00
  5    5    5      H    1   --   6.54813027E+01  1.78324364E+00 -3.09578831E-01  1.77343267E+00
  6    6    6      H    1   --   6.56769993E+01  1.78311821E+00 -2.18438885E-01  1.77330512E+00
  7    7    7      H    1   --   8.21005176E+01  1.79602056E+00 -2.29247553E-01  1.78646956E+00
  8    8    8      H    1   --   6.25538468E+01  1.77185481E+00 -2.24307519E-01  1.76155014E+00
  9    9    9      H    1   --   6.31152130E+01  1.77246453E+00 -3.86605935E-01  1.76217874E+00
  10   10   10     H    1   --   6.57284336E+01  1.78485835E+00 -8.83017112E-01  1.77509068E+00
  11   11   11     H    1   --   6.23647872E+01  1.77982038E+00  5.14576502E-01  1.76926898E+00
  12   12   12     H    1   --   5.24810535E+01  1.00546332E+00 -6.06247958E-03  1.00565222E+00
  13   13   13     H    1   --   6.49997600E+01  1.78963614E+00 -2.31412835E-01  1.77967054E+00
  14   14   14     H    1   --   5.49971695E+01  1.02601960E+00 -4.41750012E-03  1.02625957E+00
  15   15   15     H    1   --   6.46971306E+01  1.78199614E+00 -2.75138402E-01  1.77215572E+00
  16   16   16     H    1   --   7.53810343E+01  1.70398881E+00 -2.03758547E+00  1.69665348E+00
  17   17   17     H    1   --   9.67321944E+01  1.75059502E+00 -7.58781672E-01  1.74365349E+00
  18   18   18     H    1   --   6.47684574E+01  1.78188033E+00 -2.32601341E-01  1.77199379E+00
  19   19   19     H    1   --   8.38568256E+01  1.79793142E+00 -3.87096975E-01  1.78870218E+00
  20   20   20     H    1   --   6.60279253E+01  1.77142406E+00 -1.60269815E-01  1.76121449E+00
  21   21   21     H    1   --   6.54542348E+01  1.77135588E+00 -3.47346975E-01  1.76111720E+00
  22   22   22     H    1   --   7.31010110E+01  1.78261904E+00 -6.33029892E-01  1.77262410E+00
  23   23   23     H    1   --   7.01003339E+01  1.78075888E+00 -5.86768319E-02  1.77006091E+00
  24   24   24     H    1   --   5.55060695E+01  9.98768916E-01 -1.17542765E-03  9.98921801E-01
  25   25   25     Al   13  --   3.29346258E+01  1.12577257E+01  2.16986529E+00  7.23449056E-01
  26   26   26     Al   13  --   3.33772836E+01  1.14895240E+01  2.41807524E+00  7.29023862E-01
  27   27   27     Al   13  --   3.32772991E+01  1.07257368E+01 -4.93842235E-01  7.31933335E-01
  28   28   28     Al   13  --   3.28253353E+01  1.13653574E+01  1.92913544E+00  7.22848487E-01
  29   29   29     Al   13  --   3.35579897E+01  1.14780868E+01  2.38520833E+00  7.28747181E-01
  30   30   30     Al   13  --   3.35489698E+01  1.10591199E+01 -8.27009255E-02  7.29618122E-01
  31   31   31     Cs   55  --   2.58283098E+02  5.20704544E+01 -1.94908416E-03  8.17393479E+00
  32   32   32     Cs   55  --   2.55175386E+02  5.44853140E+01  1.04442259E+00  8.17546994E+00
  33   33   33     Hg   80  --   2.42338959E+02  7.64378127E+01  4.93735964E-01  1.99945204E+01
  34   34   34     Hg   80  --   2.37433022E+02  7.97723499E+01 -1.64959811E+00  1.99898320E+01
------------------------------------------------------------------------------------------------
  Sum                            2.83961479E+03  3.69630291E+02 -2.47024623E-12  9.99999998E+01
```

The error bar is the root of the sum of the squares of the two changes in each element's mean. It covers the settings and the choice between these two functionals, and not the choice of how to divide space.

| Element | First run (e) | Lighter settings (e) | HSE06 (e) | ± |
| --- | --- | --- | --- | --- |
| Cs | +0.832 | +0.830 | +0.825 | 0.005 |
| Al | +2.301 | +2.302 | +2.272 | 0.029 |
| Hg | -0.007 | -0.004 | +0.008 | 0.012 |
| H | -0.644 | -0.644 | -0.638 | 0.007 |

Hirshfeld's rule divides space otherwise. It shares the density at each point among the atoms in proportion to their free, neutral densities, and usually gives smaller charges. Here it was applied to the smooth valence density of the first run.

```
* Integrated atomic properties
# Integrable properties 1 to 4
# Id   cp   ncp   Name  Z   mult     Volume            Pop             Lap          electrons
  1    1    1      H    1   --   3.50513213E+01  1.12410885E+00 -1.70540620E-01  1.10124213E+00
  2    2    2      H    1   --   5.33381157E+01  1.02103964E+00  4.41945166E-03  1.02048043E+00
  3    3    3      H    1   --   5.24397327E+01  1.19022051E+00 -1.72145989E-01  1.17405005E+00
  4    4    4      H    1   --   4.51712137E+01  1.18327363E+00 -1.22664799E-01  1.16589677E+00
  5    5    5      H    1   --   3.45664157E+01  1.13271915E+00 -1.68372611E-01  1.10746694E+00
  6    6    6      H    1   --   3.46468630E+01  1.13236029E+00 -1.68920148E-01  1.10711447E+00
  7    7    7      H    1   --   3.92186029E+01  1.12055355E+00 -2.15328829E-01  1.09640006E+00
  8    8    8      H    1   --   3.32668396E+01  1.12835866E+00 -1.35972193E-01  1.10197133E+00
  9    9    9      H    1   --   3.35124125E+01  1.12844965E+00 -1.37214113E-01  1.10212451E+00
  10   10   10     H    1   --   3.38133448E+01  1.13501951E+00 -1.49952262E-01  1.10965078E+00
  11   11   11     H    1   --   3.41197231E+01  1.11971616E+00 -1.30627182E-01  1.09584451E+00
  12   12   12     H    1   --   5.27225180E+01  1.01465473E+00  1.54184218E-02  1.01407395E+00
  13   13   13     H    1   --   3.50861117E+01  1.12346728E+00 -1.65664739E-01  1.10040576E+00
  14   14   14     H    1   --   5.46637433E+01  1.01548831E+00  1.77363829E-02  1.01496849E+00
  15   15   15     H    1   --   3.42838947E+01  1.13293197E+00 -1.67497115E-01  1.10764203E+00
  16   16   16     H    1   --   4.47997862E+01  1.18387396E+00 -1.12688059E-01  1.16679320E+00
  17   17   17     H    1   --   5.32618214E+01  1.18993860E+00 -1.92683135E-01  1.17405048E+00
  18   18   18     H    1   --   3.43253085E+01  1.13260898E+00 -1.66443005E-01  1.10722541E+00
  19   19   19     H    1   --   3.95615013E+01  1.12243900E+00 -2.26514291E-01  1.09911283E+00
  20   20   20     H    1   --   3.50129556E+01  1.12691913E+00 -1.49126765E-01  1.10083882E+00
  21   21   21     H    1   --   3.47665343E+01  1.12662091E+00 -1.48976412E-01  1.10046525E+00
  22   22   22     H    1   --   3.66745143E+01  1.12215415E+00 -1.89987944E-01  1.09665093E+00
  23   23   23     H    1   --   3.73992249E+01  1.10854543E+00 -1.59351756E-01  1.08456451E+00
  24   24   24     H    1   --   5.51537940E+01  1.01046646E+00  1.71500064E-02  1.00997890E+00
  25   25   25     Al   13  --   1.41219374E+02  1.27077918E+01  4.84034466E-01  2.82683851E+00
  26   26   26     Al   13  --   1.35520050E+02  1.30297008E+01  6.07764884E-01  2.81217768E+00
  27   27   27     Al   13  --   1.32178970E+02  1.28579824E+01  5.61399515E-01  2.77870771E+00
  28   28   28     Al   13  --   1.40767249E+02  1.28117270E+01  4.79404032E-01  2.82252031E+00
  29   29   29     Al   13  --   1.36025163E+02  1.30937456E+01  6.10489701E-01  2.80868516E+00
  30   30   30     Al   13  --   1.33395708E+02  1.27412781E+01  5.40879746E-01  2.76712115E+00
  31   31   31     Cs   55  --   3.13531830E+02  5.29222877E+01  7.90416931E-01  8.63242353E+00
  32   32   32     Cs   55  --   3.08848903E+02  5.36578693E+01  8.02796444E-01  8.63850460E+00
  33   33   33     Hg   80  --   2.12113083E+02  7.51994555E+01 -8.39267940E-01  1.97754085E+01
  34   34   34     Hg   80  --   2.09158168E+02  7.60614730E+01 -8.41970077E-01  1.97786006E+01
------------------------------------------------------------------------------------------------
  Sum                            2.83961479E+03  3.61909240E+02 -7.84239340E-11  1.00000000E+02
```

critic2 took 36.3 s, reading the grids included, with 16 threads (AMD EPYC).

| Element | Valence | Mean N | Hirshfeld charge (e) | Bader charge (e) |
| --- | --- | --- | --- | --- |
| Cs | 9 | 8.635 | +0.365 | +0.832 |
| Al | 3 | 2.803 | +0.197 | +2.301 |
| Hg | 20 | 19.777 | +0.223 | -0.007 |
| H | 1 | 1.098 | -0.098 | -0.644 |

The nominal charges are oxidation states that were assumed with the composition, and not calculated, so they need not be this structure's. Against them the mean Bader charges are Cs +0.83 for +1 (83%), Al +2.30 for +3 (77%), Hg -0.01 for +2 (the opposite sign) and H -0.64 for -1 (64%).

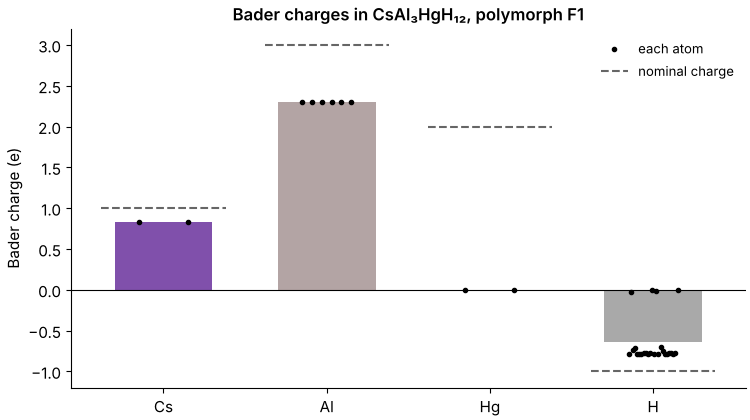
The Bader charge of each atom (dots) and each element's mean (bars), with the assumed nominal charges (dashed).

Neighbours are pairs with no third atom in the sphere that they span, and within 1.2 times either atom's nearest distance, with each distance scaled by the two covalent radii. A contact with under a fifth of the density of the densest one between the same elements is left out, as is one whose line dips twice. Along each pair's straight line the density of all electrons was interpolated, and its least value found. That lies close to the bond critical point of an unbent bond. It is low where closed shells touch, and higher where electrons are shared. Its place divides the distance into two radii.

| Pair | Distance (Å) | In the cell | Least density (e/Å³) | First radius (Å) | Second radius (Å) |
| --- | --- | --- | --- | --- | --- |
| H14–H24 | 0.750 | 1 | 1.810 | 0.38 | 0.38 |
| H12–H2 | 0.752 | 1 | 1.804 | 0.38 | 0.38 |
| Al2–H4 | 1.632 | 1 | 0.505 | 0.82 | 0.82 |
| Al5–H16 | 1.639 | 1 | 0.498 | 0.82 | 0.82 |
| Al1–H3 | 1.660 | 1 | 0.477 | 0.81 | 0.85 |
| Al4–H17 | 1.667 | 1 | 0.468 | 0.82 | 0.85 |
| Al6–H8 | 1.695 | 1 | 0.399 | 0.83 | 0.86 |
| Al6–H9 | 1.698 | 1 | 0.396 | 0.83 | 0.87 |
| Al3–H21 | 1.699 | 1 | 0.396 | 0.83 | 0.87 |
| Al3–H20 | 1.700 | 1 | 0.395 | 0.83 | 0.87 |
| Al3–H10 | 1.718 | 1 | 0.373 | 0.84 | 0.88 |
| Al6–H22 | 1.720 | 1 | 0.373 | 0.84 | 0.88 |
| Al6–H18 | 1.721 | 1 | 0.373 | 0.84 | 0.88 |
| Al3–H6 | 1.722 | 1 | 0.373 | 0.84 | 0.88 |
| Al3–H5 | 1.722 | 1 | 0.373 | 0.84 | 0.88 |
| Al6–H15 | 1.723 | 1 | 0.372 | 0.84 | 0.88 |
| Al1–H11 | 1.732 | 1 | 0.391 | 0.83 | 0.90 |
| Al5–H22 | 1.733 | 1 | 0.360 | 0.85 | 0.88 |
| Al4–H23 | 1.738 | 1 | 0.388 | 0.83 | 0.90 |
| Al2–H9 | 1.739 | 1 | 0.348 | 0.85 | 0.89 |
| Al2–H8 | 1.740 | 1 | 0.347 | 0.85 | 0.89 |
| Al2–H10 | 1.742 | 1 | 0.349 | 0.85 | 0.89 |
| Al4–H7 | 1.742 | 1 | 0.355 | 0.85 | 0.89 |
| Al5–H20 | 1.742 | 1 | 0.347 | 0.85 | 0.89 |
| Al5–H21 | 1.742 | 1 | 0.347 | 0.85 | 0.89 |
| Al4–H18 | 1.744 | 1 | 0.348 | 0.85 | 0.89 |
| Al1–H6 | 1.745 | 1 | 0.346 | 0.86 | 0.89 |
| Al4–H15 | 1.745 | 1 | 0.347 | 0.86 | 0.89 |
| Al1–H5 | 1.746 | 1 | 0.346 | 0.86 | 0.89 |
| Al3–H7 | 1.747 | 1 | 0.350 | 0.86 | 0.89 |
| Al4–H13 | 1.748 | 1 | 0.373 | 0.84 | 0.91 |
| Al1–H19 | 1.750 | 1 | 0.350 | 0.86 | 0.89 |
| Al1–H1 | 1.756 | 1 | 0.365 | 0.84 | 0.91 |
| Al2–H23 | 1.756 | 1 | 0.366 | 0.84 | 0.91 |
| Al6–H19 | 1.762 | 1 | 0.340 | 0.86 | 0.90 |
| Al5–H11 | 1.768 | 1 | 0.353 | 0.85 | 0.92 |
| Al5–H1 | 1.775 | 1 | 0.351 | 0.85 | 0.92 |
| Al2–H13 | 1.776 | 1 | 0.350 | 0.85 | 0.92 |
| Cs2–H15 | 2.926 | 1 | 0.078 | 1.78 | 1.14 |
| Cs2–H18 | 2.934 | 1 | 0.077 | 1.79 | 1.14 |
| Cs1–H17 | 2.956 | 1 | 0.081 | 1.77 | 1.18 |
| Cs1–H5 | 2.957 | 1 | 0.073 | 1.77 | 1.18 |
| Cs1–H6 | 2.968 | 1 | 0.071 | 1.78 | 1.19 |
| Cs1–H4 | 2.989 | 1 | 0.068 | 1.82 | 1.17 |
| Cs2–H3 | 3.001 | 1 | 0.073 | 1.80 | 1.20 |
| Cs2–H16 | 3.028 | 1 | 0.064 | 1.82 | 1.21 |
| Cs2–H1 | 3.045 | 1 | 0.061 | 1.83 | 1.22 |
| Cs1–H13 | 3.051 | 1 | 0.061 | 1.83 | 1.22 |
| Cs2–H2 | 3.127 | 1 | 0.039 | 1.94 | 1.19 |
| Cs1–H12 | 3.136 | 1 | 0.040 | 1.94 | 1.19 |
| Cs2–H14 | 3.147 | 1 | 0.043 | 1.92 | 1.23 |
| Cs1–H24 | 3.172 | 1 | 0.044 | 1.90 | 1.27 |
| Cs2–H17 | 3.180 | 1 | 0.055 | 1.88 | 1.30 |
| Cs2–H17 | 3.198 | 1 | 0.053 | 1.89 | 1.31 |
| Cs1–H3 | 3.201 | 1 | 0.052 | 1.89 | 1.31 |
| Cs1–H3 | 3.230 | 1 | 0.050 | 1.87 | 1.36 |
| Cs1–Hg1 | 3.690 | 1 | 0.065 | 1.84 | 1.84 |
| Cs2–Hg2 | 3.742 | 1 | 0.058 | 1.87 | 1.87 |
| Cs2–Hg1 | 3.763 | 2 | 0.058 | 1.88 | 1.88 |
| Cs1–Hg2 | 3.905 | 1 | 0.045 | 1.91 | 1.99 |
| Cs1–Hg2 | 3.907 | 1 | 0.045 | 1.91 | 1.99 |

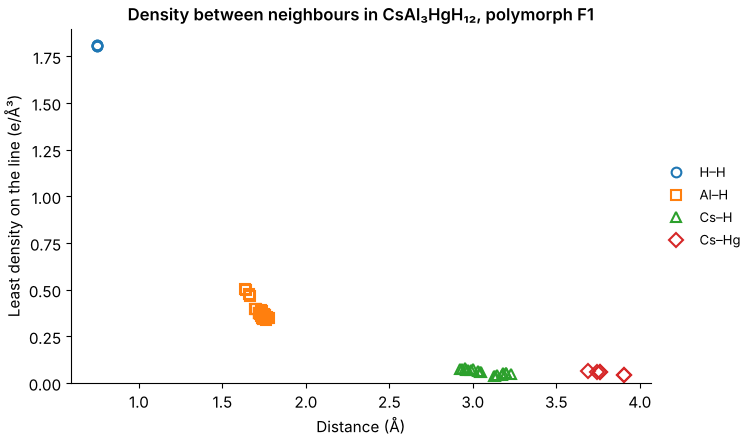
The least electron density on the straight line between each pair of neighbours, against their distance.

This is the density in e/Å³ along the densest contact of each pair of elements, against the share of the way from the first atom to the second.

| Share | H–H, 0.75 Å | Al–H, 1.63 Å | Cs–H, 2.96 Å | Cs–Hg, 3.69 Å |
| --- | --- | --- | --- | --- |
| 0.15 | 2.35 | 31.9 | 18.6 | 6.75 |
| 0.20 | 2.19 | 14.8 | 4.92 | 2.03 |
| 0.25 | 2.06 | 6.4 | 2.01 | 1.05 |
| 0.30 | 1.96 | 2.77 | 1.17 | 0.559 |
| 0.35 | 1.89 | 1.29 | 0.711 | 0.28 |
| 0.40 | 1.84 | 0.731 | 0.413 | 0.141 |
| 0.45 | 1.82 | 0.542 | 0.236 | 0.0805 |
| 0.50 | 1.81 | 0.505 | 0.139 | 0.065 |
| 0.55 | 1.82 | 0.531 | 0.0932 | 0.0802 |
| 0.60 | 1.84 | 0.587 | 0.0807 | 0.131 |
| 0.65 | 1.89 | 0.668 | 0.0932 | 0.242 |
| 0.70 | 1.96 | 0.779 | 0.131 | 0.499 |
| 0.75 | 2.05 | 0.927 | 0.203 | 1.17 |
| 0.80 | 2.18 | 1.12 | 0.326 | 3.19 |
| 0.85 | 2.34 | 1.38 | 0.549 | 9.59 |

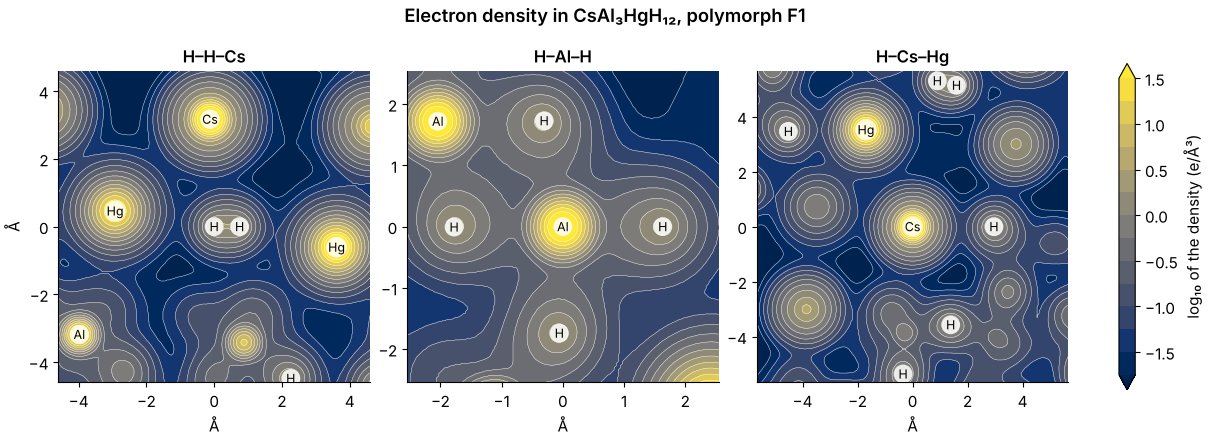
The density of all electrons in planes through H–H–Cs, H–Al–H and H–Cs–Hg, with contours a quarter of a decade apart. Atoms within 0.35 Å of a plane are labelled.

The electron localisation function, ELF, is near 1 where electrons pair, 0.5 in a uniform gas, and near 0 between closed shells. It was found from the smooth valence orbitals on a grid of 36×48×56 points, so it is only qualitative near a nucleus, and means nothing inside the cores. These are its values along the same lines.

| Share | H–H | Al–H | Cs–H | Cs–Hg |
| --- | --- | --- | --- | --- |
| 0.25 | 1.00 | 0.37 | 0.88 | 0.91 |
| 0.30 | 1.00 | 0.70 | 0.90 | 0.87 |
| 0.35 | 1.00 | 0.91 | 0.88 | 0.75 |
| 0.40 | 1.00 | 0.96 | 0.81 | 0.38 |
| 0.45 | 1.00 | 0.97 | 0.61 | 0.08 |
| 0.50 | 1.00 | 0.99 | 0.28 | 0.05 |
| 0.55 | 1.00 | 0.99 | 0.08 | 0.12 |
| 0.60 | 1.00 | 1.00 | 0.07 | 0.28 |
| 0.65 | 1.00 | 1.00 | 0.19 | 0.37 |
| 0.70 | 1.00 | 1.00 | 0.66 | 0.38 |
| 0.75 | 1.00 | 1.00 | 0.96 | 0.43 |

| Pair | Mean ELF where the density is least |
| --- | --- |
| H–H | 1.00 |
| Al–H | 0.92 |
| Cs–H | 0.04 |
| Cs–Hg | 0.04 |

Only the outer shell of Al counts in this ELF, which raises it beside that element even where a bond is ionic. A high value there doesn't show covalent bonding.

Its maxima above 0.6 that lie over 0.45 Å from every nucleus mark bonding pairs, lone pairs, or the closed outer shell of an anion or a cation. One this close to a heavy atom can lie inside its core. In a void with almost no density the function is unreliable. Those over 0.5 Å beyond the nearest atom's covalent radius aren't listed. This is the highest beside each site.

| Nearest site | ELF | Fractional position | Distance (Å) | Next nearest | Its distance (Å) |
| --- | --- | --- | --- | --- | --- |
| Cs2 | 0.91 | 0.389 0.479 0.411 | 0.90 | H1 | 2.53 |
| Cs1 | 0.91 | 0.861 0.979 0.446 | 0.91 | H3 | 2.62 |

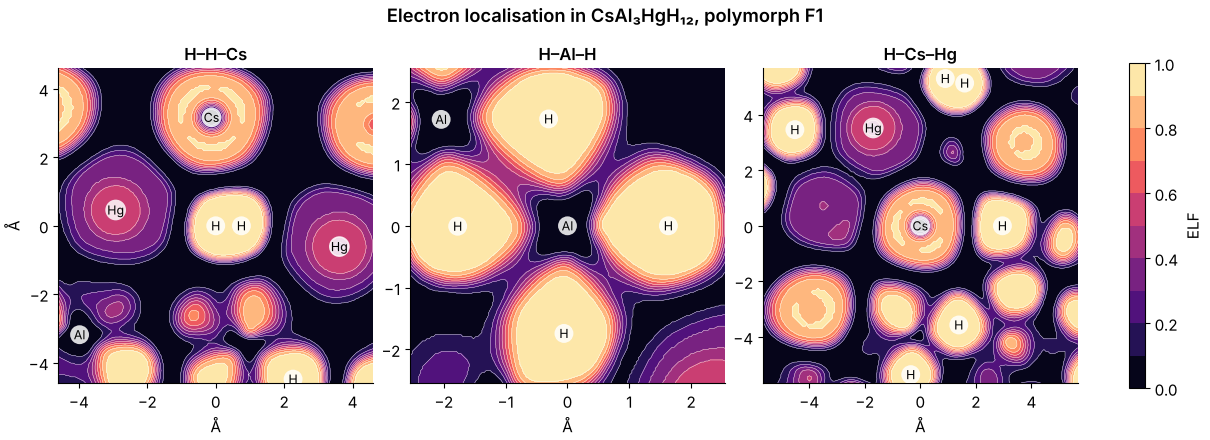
The electron localisation function of the valence electrons in planes through H–H–Cs, H–Al–H and H–Cs–Hg. Atoms within 0.35 Å of a plane are labelled, and values inside their cores mean nothing. Any specks or ragged edges where the density is low are numerical noise.

VASP averages an electron's electrostatic energy in the smooth density over a small sphere round each nucleus. Between atoms of one element, a lower energy tends to bind the core electrons more tightly. It isn't a core level, which also feels exchange and correlation, and the true shape of the atom's own shells inside its sphere. So calculated core levels can split by more or less. These are VASP's values in eV, with the atoms in order of atomic number.

```
 average (electrostatic) potential at core
       1 -33.2488       2 -35.0814       3 -32.4636       4 -32.2350       5 -33.6522
       6 -33.6519       7 -33.5554       8 -33.5826       9 -33.5816      10 -33.5033
      11 -33.2735      12 -35.0913      13 -33.2726      14 -35.3065      15 -33.6887
      16 -32.2606      17 -32.4888      18 -33.6947      19 -33.4617      20 -33.5222
      21 -33.5173      22 -33.3971      23 -33.2075      24 -35.2967      25 -80.7563
      26 -80.6658      27 -81.0095      28 -80.7928      29 -80.6763      30 -81.0335
      31 -76.8128      32 -76.8164      33 -98.3641      34 -98.1552
```

| Site | Energy at the core (eV) | Below the element's mean (eV) | Madelung potential of the Bader charges (V) | Of the nominal charges (V) |
| --- | --- | --- | --- | --- |
| Cs1 | -76.813 | 0.00 | -7.01 | -9.60 |
| Cs2 | -76.816 | 0.00 | -6.98 | -9.40 |
| Al1 | -80.756 | -0.07 | -24.30 | -29.81 |
| Al2 | -80.666 | -0.16 | -25.04 | -32.68 |
| Al3 | -81.010 | +0.19 | -25.16 | -30.49 |
| Al4 | -80.793 | -0.03 | -24.20 | -32.43 |
| Al5 | -80.676 | -0.15 | -25.02 | -32.73 |
| Al6 | -81.034 | +0.21 | -25.04 | -33.39 |
| Hg1 | -98.364 | +0.10 | -2.36 | -12.94 |
| Hg2 | -98.155 | -0.10 | -2.77 | -13.17 |
| H1 | -33.249 | -0.34 | +13.48 | +18.14 |
| H2 | -35.081 | +1.50 | -2.26 | -15.56 |
| H3 | -32.464 | -1.12 | +9.92 | +15.43 |
| H4 | -32.235 | -1.35 | +8.30 | +9.75 |
| H5 | -33.652 | +0.07 | +13.43 | +19.13 |
| H6 | -33.652 | +0.07 | +13.42 | +19.13 |
| H7 | -33.555 | -0.03 | +13.15 | +17.46 |
| H8 | -33.583 | 0.00 | +12.60 | +17.04 |
| H9 | -33.582 | 0.00 | +12.61 | +17.24 |
| H10 | -33.503 | -0.08 | +12.21 | +20.62 |
| H11 | -33.273 | -0.31 | +12.68 | +20.58 |
| H12 | -35.091 | +1.51 | -2.81 | -15.85 |
| H13 | -33.273 | -0.31 | +13.48 | +17.28 |
| H14 | -35.306 | +1.72 | -2.16 | -15.28 |
| H15 | -33.689 | +0.10 | +13.57 | +16.47 |
| H16 | -32.261 | -1.32 | +8.14 | +10.96 |
| H17 | -32.489 | -1.10 | +9.97 | +10.88 |
| H18 | -33.695 | +0.11 | +13.57 | +16.51 |
| H19 | -33.462 | -0.12 | +12.93 | +16.90 |
| H20 | -33.522 | -0.06 | +12.56 | +17.18 |
| H21 | -33.517 | -0.07 | +12.56 | +16.92 |
| H22 | -33.397 | -0.19 | +12.52 | +11.52 |
| H23 | -33.208 | -0.38 | +12.96 | +13.33 |
| H24 | -35.297 | +1.71 | -2.33 | -15.30 |

The Madelung potentials are Ewald sums over point charges at the other nuclei. A higher one binds electrons more tightly, but it leaves out the atom's own charge and the shapes of its neighbours, so it need not follow small shifts. Their energy, E = ½ Σ qV, is -7.98 eV per atom with the Bader charges and -13.33 with the nominal ones.

## Elastic constants of CsAl3HgH12, polymorph F1

The elastic tensor says how hard the crystal is to deform in each way, and so whether it is mechanically stable, how stiff a polycrystal or a film of it would be, and how fast sound travels in it. It is found here by straining the cell a little, relaxing the atoms and reading the stress.

The values are for this polymorph's structure F1-1.

### The set-up

The calculations are in VASP, with the projector augmented-wave method, plane waves up to 600 eV and r²SCAN+rVV10. The cell has 34 atoms, and its k-mesh is 3×2×2, centred on Γ. There is no spin polarisation or spin–orbit coupling. Every distorted cell keeps that mesh and the same Fourier grids, of which the finer is 120×160×192, so that the errors of the grids cancel between cells. VASP calculates one fixed geometry at a time, which is called a point, and a quasi-Newton optimiser outside it moves the atoms between points, with a first guess at the curvatures that it corrects as it goes. The first point of a run starts from rough orbitals in PBE.

These settings move the minimum a little, so the cell was relaxed again, from where an earlier relaxation had ended, and then the atoms alone. The points' volumes were 420.79, 412.42, 419.99, 420.17, 420.06, 420.05, 420.05, 420.05, 420.05, 420.05, 420.05 and 420.05 Å³. The second is a deliberate change, which tests the stress against the energy. A soft crystal's stress depends strongly on where its atoms sit, so the limit on forces is 3 meV/Å, or 6 after eight points. VASP's input for the last of these points was:

```
ENCUT = 600
PREC = Normal
LASPH = True
GGA_COMPAT = False
LMAXMIX = 6
LREAL = False
ISIF = 2
ALGO = Normal
EDIFF = 1.7e-06
NELM = 100
NELMIN = 14
NBANDS = 81
ISMEAR = 0
SIGMA = 0.03
NGXF = 120
NGYF = 160
NGZF = 192
NGX = 36
NGY = 50
NGZ = 60
AMIX = 0.4
AMIX_MAG = 0.6
BMIX_MAG = 0.3
AMIN = 0.1
METAGGA = R2SCAN
LUSE_VDW = True
IVDW_NL = 2
BPARAM = 11.95
CPARAM = 0.0093
```

At the first point the electrons settled in these cycles, whose columns are the step, the energy in eV, its change, the change of the band energy, the number of evaluations, and the residuals of the orbitals and of the density:

```
DAV:   1    -0.275884109413E+03   -0.27588E+03   -0.34493E+00  1584   0.996E+00    0.396E+00
DAV:   2    -0.275867817251E+03    0.16292E-01   -0.26590E-01  2104   0.292E+00    0.317E+00
DAV:   3    -0.275858694524E+03    0.91227E-02   -0.10794E-01  2032   0.224E+00    0.576E-01
DAV:   4    -0.275857379600E+03    0.13149E-02   -0.33326E-02  1912   0.126E+00    0.622E-01
DAV:   5    -0.275857611324E+03   -0.23172E-03   -0.24168E-03  2072   0.244E-01    0.277E-01
DAV:   6    -0.275857679460E+03   -0.68136E-04   -0.66706E-04  2136   0.205E-01    0.195E-01
DAV:   7    -0.275857803952E+03   -0.12449E-03   -0.13065E-04  1744   0.616E-02    0.407E-02
DAV:   8    -0.275857782204E+03    0.21748E-04   -0.42725E-05  1824   0.388E-02    0.230E-02
DAV:   9    -0.275857780113E+03    0.20907E-05   -0.64462E-06  1752   0.130E-02    0.709E-03
DAV:  10    -0.275857777221E+03    0.28918E-05   -0.15288E-06  1152   0.760E-03    0.325E-03
DAV:  11    -0.275857779400E+03   -0.21790E-05   -0.50832E-07   944   0.619E-03    0.175E-03
DAV:  12    -0.275857778495E+03    0.90535E-06   -0.27290E-07   960   0.336E-03
```

For each point the next listing has VASP's last cycle, its energy in eV and its stress, and then the largest force. The stress is in kbar, in the order xx, yy, zz, xy, yz, zx, and is positive in compression. Below, stresses are multiplied by −0.1, to be in GPa and positive in tension, and are put in the order xx, yy, zz, yz, xz, xy.

```
point 1
DAV:  12    -0.275857778495E+03    0.90535E-06   -0.27290E-07   960   0.336E-03
   1 F= -.27585778E+03 E0= -.27585778E+03  d E =-.216711E-33
  in kB      -4.99546    -2.37000    -2.14739     0.01775     0.56544    -0.01912
  largest force 65.3 meV/Å
point 2
DAV:  10    -0.275845988014E+03    0.52357E-06   -0.32194E-06  1208   0.102E-02
   1 F= -.27584599E+03 E0= -.27584599E+03  d E =-.361804E-16
  in kB      -0.37572     2.21158     2.68280    -0.02031     0.70048     0.02085
  largest force 76.0 meV/Å
point 3
DAV:  12    -0.275863381586E+03   -0.10518E-05   -0.66685E-06  1288   0.110E-02
   1 F= -.27586338E+03 E0= -.27586338E+03  d E =-.636201E-34
  in kB      -1.78806    -2.41206    -2.41413     0.10369     0.23226    -0.01167
  largest force 43.8 meV/Å
point 4
DAV:   9    -0.275864214961E+03    0.84970E-07   -0.13656E-05  1696   0.256E-02
   1 F= -.27586421E+03 E0= -.27586421E+03  d E =-.333121E-30
  in kB      -2.23995    -2.46960    -2.47634    -0.05679    -0.06854    -0.00635
  largest force 28.5 meV/Å
point 5
DAV:  10    -0.275864085351E+03   -0.66731E-06   -0.61575E-06  1288   0.159E-02
   1 F= -.27586409E+03 E0= -.27586409E+03  d E =-.459558E-32
  in kB      -2.60831    -2.54292    -2.46922     0.00652    -0.07037    -0.01954
  largest force 20.6 meV/Å
point 6
DAV:  10    -0.275864438652E+03   -0.53622E-06   -0.50808E-06  1216   0.920E-03
   1 F= -.27586444E+03 E0= -.27586444E+03  d E =-.902347E-31
  in kB      -2.53444    -2.45132    -2.41232     0.02037     0.03933    -0.00883
  largest force 13.3 meV/Å
point 7
DAV:   5    -0.275864438158E+03    0.91677E-09   -0.40360E-08   768   0.143E-03
   1 F= -.27586444E+03 E0= -.27586444E+03  d E =-.906465E-31
  in kB      -2.53167    -2.44176    -2.40742     0.01993     0.03236    -0.00853
  largest force 5.7 meV/Å
point 8
DAV:   8    -0.275864465031E+03    0.22535E-06   -0.98011E-07   844   0.781E-03
   1 F= -.27586447E+03 E0= -.27586447E+03  d E =-.328759E-30
  in kB      -2.51660    -2.31615    -2.37902     0.01317     0.07217     0.00765
  largest force 5.0 meV/Å
point 9
DAV:   7    -0.275864467557E+03   -0.86137E-06   -0.82051E-06  1152   0.115E-02
   1 F= -.27586447E+03 E0= -.27586447E+03  d E =-.215083E-30
  in kB      -2.53781    -2.37181    -2.41706     0.00653     0.06980     0.00121
  largest force 5.4 meV/Å
point 10
DAV:   7    -0.275864469049E+03   -0.54662E-06   -0.62588E-06  1128   0.984E-03
   1 F= -.27586447E+03 E0= -.27586447E+03  d E =-.241802E-30
  in kB      -2.53450    -2.36966    -2.39061     0.00946     0.06468    -0.00135
  largest force 7.1 meV/Å
point 11
DAV:  14    -0.275864467811E+03    0.22465E-08   -0.15933E-09   732   0.351E-04
   1 F= -.27586447E+03 E0= -.27586447E+03  d E =-.400626E-30
  in kB      -2.53308    -2.35417    -2.39438     0.01583     0.07082     0.00291
  largest force 2.2 meV/Å
point 12
DAV:  14    -0.275864467810E+03   -0.98225E-10   -0.23691E-11   708   0.213E-05
   1 F= -.27586447E+03 E0= -.27586447E+03  d E =-.400567E-30
  in kB      -2.53311    -2.35426    -2.39449     0.01584     0.07078     0.00290
  largest force 2.1 meV/Å
```

The last point's cell, and its atoms' positions in Å and forces in eV/Å, follow. The atoms are in the order 24 H, 6 Al, 2 Cs and 2 Hg.

```
  volume of cell :      420.05
      direct lattice vectors                 reciprocal lattice vectors
     5.800297590 -0.000075160 -0.002273191     0.172404775 -0.000349014 -0.000427250
     0.015981557  7.875312444  0.015690985    -0.000006004  0.127017995 -0.019520594
     0.025657376  1.413661794  9.198507717     0.000042616 -0.000216756  0.108746479

 POSITION                                       TOTAL-FORCE (eV/Angst)
 -----------------------------------------------------------------------------------
      2.91179      3.49776      1.48837        -0.000008      0.000030      0.000079
      1.53392      6.39125      6.57927        -0.000288      0.000756      0.000067
      2.91316      1.88989      3.46230        -0.000050      0.000011      0.000014
      0.05236      8.77312      7.28396        -0.000026      0.000235     -0.000099
      1.16980      1.83816      1.76353        -0.000096      0.000042      0.000041
      4.65314      1.83902      1.76433         0.000030      0.000109      0.000116
      0.01380      3.96921      1.89020        -0.000017      0.000098      0.000041
      1.77604      8.76123      9.02085         0.000055     -0.000034     -0.000040
      4.10984      8.76022      9.01569        -0.000016      0.000039     -0.000005
      0.03113      2.66589      8.92751        -0.000138      0.000072      0.000124
      2.91140      1.71954      0.07454        -0.000025      0.000067      0.000183
      1.31008      7.10329      6.66425         0.000435     -0.000658     -0.000078
      5.81556      7.42904      1.49314         0.000074     -0.000038      0.000043
      4.55783      6.45477      6.36002        -0.000311      0.000400      0.000119
      1.75578      5.76942      1.75002         0.000059     -0.000132     -0.000092
      2.92180      4.68724      7.28231         0.000043     -0.000119      0.000142
      5.81455      5.82260      3.45922         0.000437     -0.000344      0.000222
      4.07612      5.76647      1.74788        -0.000051      0.000130      0.000080
      2.92196      7.89493      1.89381        -0.000252     -0.000064      0.000129
      4.67105      4.81257      9.00624         0.000094     -0.000026      0.000052
      1.20002      4.81435      9.01113        -0.000113     -0.000150     -0.000052
      2.94333      6.59801      8.89152         0.000144     -0.000002     -0.000014
      0.01627      5.66383      0.05895        -0.000053      0.000107      0.000021
      4.16059      7.08591      6.44085         0.000215     -0.000208      0.000026
      2.91156      1.76867      1.80631         0.000019     -0.000025     -0.000293
      0.04242      8.80048      8.91757         0.000042      0.000055     -0.000017
      0.01032      2.62571      0.76875        -0.000041     -0.000036     -0.000114
      5.81559      5.70566      1.79545        -0.000001      0.000102      0.000026
      2.93532      4.86596      8.91154        -0.000037      0.001017      0.000576
      2.91733      6.54778      0.74845         0.000020     -0.000064     -0.000054
      0.02604      0.79260      4.26321        -0.000192      0.000168      0.000232
      2.90720      4.81345      4.24753         0.000024      0.000271     -0.000137
      5.80841      3.74069      6.43504        -0.000148     -0.000137     -0.000042
      2.92206      1.97519      6.63478         0.000170     -0.001673     -0.001295
 -----------------------------------------------------------------------------------
    total drift:                               -0.003287     -0.006720      0.002131
```

This is the unstrained structure of polymorph F1. Reduced by its symmetry, with the conventional cell in Å and degrees and one atom of each site, it is:

```
P1; a 5.800, b 7.875, c 9.307, α 81.1, β 89.9, γ 89.9
Cs 0.002 0.017 0.463
Cs 0.498 0.528 0.461
Al 0.501 0.189 0.196
Al 0.000 0.944 0.968
Al 0.001 0.319 0.083
Al 0.000 0.690 0.194
Al 0.501 0.444 0.968
Al 0.500 0.817 0.080
Hg 0.997 0.349 0.699
Hg 0.500 0.121 0.721
H 0.500 0.415 0.161
H 0.259 0.683 0.714
H 0.500 0.172 0.376
H 0.003 0.972 0.790
H 0.200 0.199 0.191
H 0.801 0.199 0.192
H 0.000 0.467 0.205
H 0.299 0.937 0.979
H 0.702 0.937 0.979
H 0.001 0.164 0.970
H 0.501 0.217 0.008
H 0.221 0.772 0.723
H 0.999 0.914 0.161
H 0.781 0.696 0.690
H 0.300 0.699 0.189
H 0.499 0.453 0.791
H 0.999 0.672 0.375
H 0.700 0.698 0.189
H 0.500 0.966 0.204
H 0.800 0.435 0.979
H 0.201 0.436 0.979
H 0.501 0.664 0.966
H 0.001 0.718 0.005
H 0.712 0.774 0.699
Cs has 10 H at 2.91–3.40 Å; Al has 6 H at 1.63–1.78 Å; H–H contacts of 0.75 Å.
```

Tensors and directions refer to the frame that has x along a and y along b. In it the conventional cell's vectors, in Å, are:

```
a = 5.8003 -0.0001 -0.0023
b = 0.0160 7.8753 0.0157
c = 0.0257 1.4137 9.1985
```

### The strained cells

Hooke's law in Voigt's notation is σ = C ε, where the indices 1 to 6 stand for xx, yy, zz, yz, xz and xy, and a shear is the engineering strain, twice the tensor's entry. The symmetry of this cell leaves 21 independent constants. Each strain gives six stresses, and 6 strains fix them all. Each is taken with both signs, and half the difference of the two stresses is used, which cancels the stress at rest and the term of second order. In each run the first point has the atoms carried along by the strain, and the later ones relax them at a fixed cell. The last geometry is calculated again, from its own orbitals, since the stress settles later than the energy. The forces' change between such repeats is their noise, and can take them a little over the limit.

Strain 1 is ε₁ = 1%.

```
point 1
DAV:  12    -0.275852641783E+03    0.11197E-05   -0.31931E-07   944   0.386E-03
   1 F= -.27585264E+03 E0= -.27585264E+03  d E =-.156674E-15
  in kB     -11.44859    -3.47338    -4.02232     0.12175     0.67729     0.01499
  largest force 71.2 meV/Å
point 2
DAV:   7    -0.275854574060E+03   -0.12319E-05   -0.97259E-06  1456   0.165E-02
   1 F= -.27585457E+03 E0= -.27585457E+03  d E =-.228530E-16
  in kB     -10.04304    -2.90414    -3.24835    -0.00918     0.18820     0.01497
  largest force 5.7 meV/Å
point 3
DAV:   8    -0.275854492965E+03   -0.14215E-06   -0.10014E-05  1336   0.158E-02
   1 F= -.27585449E+03 E0= -.27585449E+03  d E =-.849608E-16
  in kB     -10.02775    -2.99833    -3.21676    -0.02665     0.21168     0.01545
  largest force 14.9 meV/Å
point 4
DAV:   8    -0.275854568843E+03    0.96758E-06   -0.45676E-06  1196   0.122E-02
   1 F= -.27585457E+03 E0= -.27585457E+03  d E =-.325922E-14
  in kB     -10.09315    -2.95985    -3.21793    -0.00506     0.24844     0.01506
  largest force 13.4 meV/Å
point 5
DAV:  14    -0.275854528041E+03   -0.62682E-08   -0.77434E-09   768   0.563E-04
   1 F= -.27585453E+03 E0= -.27585453E+03  d E =-.177039E-14
  in kB     -10.06952    -2.94095    -3.27856    -0.00417     0.23593     0.03436
  largest force 7.0 meV/Å
point 6
DAV:  14    -0.275854547709E+03    0.12991E-07   -0.16760E-08   744   0.169E-03
   1 F= -.27585455E+03 E0= -.27585455E+03  d E =-.180403E-14
  in kB     -10.06353    -2.95074    -3.24544    -0.01671     0.22792     0.01010
  largest force 5.0 meV/Å
point 7
DAV:  14    -0.275854568126E+03    0.68758E-09   -0.13131E-08   732   0.936E-04
   1 F= -.27585457E+03 E0= -.27585457E+03  d E =-.200953E-14
  in kB     -10.07614    -2.95002    -3.24602    -0.01017     0.24068     0.01599
  largest force 3.7 meV/Å
point 8
DAV:  14    -0.275854570515E+03    0.99317E-09   -0.98586E-09   756   0.734E-04
   1 F= -.27585457E+03 E0= -.27585457E+03  d E =-.314918E-14
  in kB     -10.08154    -2.92796    -3.24107     0.00046     0.25018     0.03053
  largest force 3.4 meV/Å
point 9
DAV:  14    -0.275854583146E+03   -0.17335E-08   -0.25808E-09   732   0.387E-04
   1 F= -.27585458E+03 E0= -.27585458E+03  d E =-.276928E-14
  in kB     -10.08073    -2.92066    -3.23867    -0.00811     0.24289     0.02401
  largest force 1.5 meV/Å
point 10
DAV:  14    -0.275854583148E+03    0.35106E-09   -0.34857E-11   708   0.325E-05
   1 F= -.27585458E+03 E0= -.27585458E+03  d E =-.276943E-14
  in kB     -10.08045    -2.92043    -3.23842    -0.00812     0.24290     0.02398
  largest force 1.6 meV/Å
```

The last point's cell, positions and forces are:

```
  volume of cell :      424.25
      direct lattice vectors                 reciprocal lattice vectors
     5.858300600 -0.000075200 -0.002273200     0.170697796 -0.000349014 -0.000427251
     0.016141400  7.875312400  0.015691000    -0.000005944  0.127017995 -0.019520594
     0.025914000  1.413661800  9.198507700     0.000042194 -0.000216756  0.108746479

 POSITION                                       TOTAL-FORCE (eV/Angst)
 -----------------------------------------------------------------------------------
      2.94043      3.49732      1.48803        -0.000069      0.000138     -0.000044
      1.54858      6.39193      6.58166        -0.000135      0.000750     -0.000333
      2.94155      1.88824      3.46067        -0.000027      0.000071     -0.000006
      0.05320      8.77405      7.28586        -0.000010      0.000074      0.000101
      1.18731      1.84220      1.75912         0.000084      0.000007     -0.000062
      4.69315      1.84351      1.76002        -0.000096      0.000050      0.000088
      0.01388      3.96896      1.88765         0.000104      0.000055      0.000077
      1.78766      8.75474      9.02491        -0.000175      0.000099      0.000205
      4.15747      8.75364      9.01972        -0.000014      0.000001      0.000076
      0.03114      2.66438      8.92972         0.000050      0.000116     -0.000076
      2.94038      1.71842      0.07502         0.000042      0.000053      0.000042
      1.32741      7.10520      6.66269         0.000282     -0.000795      0.000236
      5.87389      7.42859      1.49306        -0.000078      0.000142     -0.000131
      4.60395      6.45712      6.35753        -0.000040      0.000453      0.000308
      1.76731      5.77344      1.74569        -0.000147      0.000087      0.000113
      2.95078      4.68754      7.28444         0.000037      0.000000      0.000045
      5.87283      5.82107      3.45864         0.000655      0.000776     -0.000753
      4.12313      5.77067      1.74369        -0.000038      0.000022     -0.000008
      2.95159      7.89465      1.89093        -0.000945     -0.000298      0.000564
      4.71114      4.80635      9.01071        -0.000131      0.000081      0.000088
      1.21812      4.80791      9.01535         0.000083     -0.000016     -0.000039
      2.97281      6.59662      8.89309        -0.000072      0.000031     -0.000054
      0.01658      5.66297      0.05960         0.000050      0.000085      0.000073
      4.20518      7.08700      6.44080         0.000197     -0.000364     -0.000177
      2.94031      1.76809      1.80540        -0.000119     -0.000113     -0.000089
      0.04294      8.79925      8.91915        -0.000058      0.000363     -0.000204
      0.01023      2.62551      0.76776        -0.000021      0.000147      0.000119
      5.87382      5.70519      1.79519        -0.000260     -0.000209     -0.000059
      2.96444      4.86467      8.91334        -0.000095      0.000172      0.000110
      2.94662      6.54802      0.74773         0.000109      0.000196     -0.000096
      0.02446      0.79917      4.26065         0.000516     -0.000080     -0.000126
      2.93541      4.81634      4.24681         0.000007     -0.000024      0.000158
      5.86456      3.74744      6.43630         0.000259     -0.001559      0.000125
      2.95066      1.97369      6.63758         0.000058     -0.000510     -0.000274
 -----------------------------------------------------------------------------------
    total drift:                               -0.003917     -0.005267      0.001666
```

Strain 1 reversed is ε₁ = −1%.

```
point 1
DAV:  12    -0.275851981265E+03    0.10776E-05   -0.34188E-07   920   0.422E-03
   1 F= -.27585198E+03 E0= -.27585198E+03  d E =-.443750E-21
  in kB       7.09531    -1.12834    -0.60521    -0.08875    -0.58750    -0.00663
  largest force 70.9 meV/Å
point 2
DAV:   8    -0.275853976869E+03    0.44385E-07   -0.49230E-06  1384   0.130E-02
   1 F= -.27585398E+03 E0= -.27585398E+03  d E =-.841264E-16
  in kB       5.26734    -1.83302    -1.55661     0.01802    -0.04523    -0.01008
  largest force 13.8 meV/Å
point 3
DAV:  11    -0.275853483706E+03   -0.92557E-06   -0.11487E-05  1080   0.136E-02
   1 F= -.27585348E+03 E0= -.27585348E+03  d E =-.576894E-16
  in kB       5.19635    -2.02857    -1.72492     0.02625    -0.15306     0.01869
  largest force 25.1 meV/Å
point 4
DAV:  11    -0.275854067252E+03   -0.62637E-06   -0.13851E-05  1296   0.187E-02
   1 F= -.27585407E+03 E0= -.27585407E+03  d E =-.303755E-14
  in kB       5.40788    -1.75766    -1.48459     0.01829    -0.13623    -0.00340
  largest force 8.0 meV/Å
point 5
DAV:  14    -0.275854059201E+03   -0.24684E-08   -0.21943E-08   756   0.110E-03
   1 F= -.27585406E+03 E0= -.27585406E+03  d E =-.520350E-14
  in kB       5.39713    -1.74667    -1.47991     0.02111    -0.13441    -0.00652
  largest force 3.4 meV/Å
point 6
DAV:  14    -0.275854064119E+03    0.36380E-10   -0.21688E-09   720   0.355E-04
   1 F= -.27585406E+03 E0= -.27585406E+03  d E =-.761675E-14
  in kB       5.37971    -1.76679    -1.49374     0.01583    -0.12043    -0.00856
  largest force 1.9 meV/Å
point 7
DAV:  14    -0.275854064119E+03   -0.31650E-09   -0.25903E-11   708   0.210E-05
   1 F= -.27585406E+03 E0= -.27585406E+03  d E =-.805837E-14
  in kB       5.37956    -1.76698    -1.49387     0.01583    -0.12040    -0.00856
  largest force 2.0 meV/Å
```

The last point's cell, positions and forces are:

```
  volume of cell :      415.85
      direct lattice vectors                 reciprocal lattice vectors
     5.742294600 -0.000075200 -0.002273200     0.174146238 -0.000349015 -0.000427250
     0.015821800  7.875312400  0.015691000    -0.000006064  0.127017995 -0.019520594
     0.025400800  1.413661800  9.198507700     0.000043047 -0.000216756  0.108746479

 POSITION                                       TOTAL-FORCE (eV/Angst)
 -----------------------------------------------------------------------------------
      2.88326      3.49858      1.48869        -0.000001     -0.000121      0.000061
      1.51764      6.38960      6.57639        -0.000313      0.000092      0.000456
      2.88466      1.89187      3.46387         0.000005     -0.000092     -0.000032
      0.05141      8.77268      7.28207         0.000020     -0.000103      0.000026
      1.15195      1.83437      1.76842        -0.000044      0.000031      0.000011
      4.61330      1.83455      1.76873         0.000057      0.000012     -0.000013
      0.01339      3.96956      1.89274        -0.000005     -0.000109     -0.000151
      1.76489      8.76810      9.01645         0.000048     -0.000186      0.000026
      4.06218      8.76781      9.01185         0.000028     -0.000161      0.000064
      0.03139      2.66783      8.92555        -0.000053     -0.000120      0.000055
      2.88221      1.72108      0.07416         0.000029     -0.000074     -0.000077
      1.29509      7.10161      6.66531        -0.000063     -0.000038     -0.000460
      5.75774      7.42955      1.49349         0.000028     -0.000063      0.000072
      4.51169      6.45200      6.36227         0.000010     -0.000174      0.000106
      1.74468      5.76486      1.75413         0.000044      0.000033     -0.000017
      2.89275      4.68638      7.28020         0.000030     -0.000040     -0.000040
      5.75680      5.82349      3.46008        -0.000052     -0.000182      0.000054
      4.02906      5.76265      1.75264         0.000010     -0.000016     -0.000020
      2.89231      7.89539      1.89665         0.000056     -0.000093     -0.000011
      4.63131      4.81926      9.00147         0.000051     -0.000157      0.000062
      1.18169      4.82167      9.00691         0.000008     -0.000099      0.000024
      2.91462      6.59997      8.88983        -0.000054     -0.000011     -0.000055
      0.01584      5.66515      0.05835        -0.000009     -0.000065      0.000005
      4.11641      7.08438      6.44274         0.000003      0.000034     -0.000082
      2.88274      1.76957      1.80719        -0.000026     -0.000143      0.000131
      0.04205      8.80211      8.91605        -0.000009     -0.000004     -0.000101
      0.01045      2.62632      0.76973         0.000030     -0.000120      0.000149
      5.75756      5.70617      1.79590        -0.000019     -0.000004      0.000134
      2.90627      4.86767      8.90960         0.000024     -0.000204      0.000058
      2.88827      6.54792      0.74920         0.000046     -0.000044      0.000042
      0.02561      0.78557      4.26570         0.000114     -0.000106     -0.000216
      2.87856      4.81046      4.24842         0.000127     -0.000159      0.000098
      5.75150      3.73373      6.43439        -0.000160      0.001871     -0.000698
      2.89289      1.97201      6.62934         0.000039      0.000614      0.000341
 -----------------------------------------------------------------------------------
    total drift:                               -0.001912     -0.007854      0.002160
```

Strain 2 is ε₂ = 1%.

```
point 1
DAV:  12    -0.275852371573E+03    0.12945E-05   -0.37104E-07   928   0.420E-03
   1 F= -.27585237E+03 E0= -.27585237E+03  d E =-.291505E-29
  in kB      -3.62868   -11.77815    -4.71307     0.42704    -0.12964     0.05618
  largest force 227.8 meV/Å
point 2
DAV:  11    -0.275857506791E+03   -0.34883E-07   -0.29684E-06  1136   0.103E-02
   1 F= -.27585751E+03 E0= -.27585751E+03  d E =-.392659E-27
  in kB      -3.03879    -7.39118    -3.31318     0.02741    -0.39010    -0.04067
  largest force 28.6 meV/Å
point 3
DAV:  12    -0.275856748145E+03   -0.93920E-07   -0.23185E-06  1136   0.104E-02
   1 F= -.27585675E+03 E0= -.27585675E+03  d E =-.617386E-33
  in kB      -2.86677    -7.15919    -3.31280    -0.09165    -0.58206     0.00248
  largest force 44.1 meV/Å
point 4
DAV:  11    -0.275858007899E+03   -0.12775E-05   -0.10593E-05  1456   0.260E-02
   1 F= -.27585801E+03 E0= -.27585801E+03  d E =-.780651E-29
  in kB      -3.09075    -7.66407    -3.40387     0.00888    -0.42479    -0.03205
  largest force 20.9 meV/Å
point 5
DAV:  14    -0.275857770330E+03    0.93132E-08   -0.17447E-07   768   0.289E-03
   1 F= -.27585777E+03 E0= -.27585777E+03  d E =-.120361E-30
  in kB      -3.06194    -7.79669    -3.50129     0.00241    -0.46144    -0.01274
  largest force 22.1 meV/Å
point 6
DAV:  14    -0.275858033409E+03   -0.24189E-07   -0.24071E-08   768   0.116E-03
   1 F= -.27585803E+03 E0= -.27585803E+03  d E =-.313571E-29
  in kB      -3.06367    -7.66456    -3.42712     0.00742    -0.43274    -0.02542
  largest force 2.0 meV/Å
point 7
DAV:  14    -0.275858033420E+03   -0.68394E-09   -0.11514E-10   720   0.549E-05
   1 F= -.27585803E+03 E0= -.27585803E+03  d E =-.378750E-29
  in kB      -3.06570    -7.66750    -3.42999     0.00740    -0.43235    -0.02550
  largest force 2.5 meV/Å
```

The last point's cell, positions and forces are:

```
  volume of cell :      424.25
      direct lattice vectors                 reciprocal lattice vectors
     5.800297600 -0.000076000 -0.002273200     0.172404775 -0.000345559 -0.000427251
     0.015981600  7.954065500  0.015691000    -0.000006003  0.125760392 -0.019520594
     0.025657400  1.427798400  9.198507700     0.000042616 -0.000214610  0.108746479

 POSITION                                       TOTAL-FORCE (eV/Angst)
 -----------------------------------------------------------------------------------
      2.91175      3.52358      1.49002        -0.000001      0.000029     -0.000046
      1.53226      6.45836      6.57776         0.000291      0.000329     -0.000137
      2.91294      1.90390      3.45853         0.000001     -0.000265     -0.000254
      0.05189      8.86731      7.28797         0.000048      0.000007      0.000050
      1.16891      1.86848      1.76621         0.000041      0.000018     -0.000085
      4.65371      1.86906      1.76689        -0.000010     -0.000039     -0.000145
      0.01338      4.01966      1.87671        -0.000031     -0.000146     -0.000022
      1.77676      8.83980      9.01850         0.000041     -0.000062     -0.000111
      4.10922      8.83931      9.01390         0.000128     -0.000025     -0.000063
      0.03115      2.68711      8.94053         0.000141      0.000189     -0.000511
      2.91123      1.74789      0.07190        -0.000052      0.000166     -0.000430
      1.30774      7.16944      6.66726        -0.000272      0.000423      0.000356
      5.81592      7.49539      1.49494         0.000125      0.000262      0.000222
      4.55652      6.52011      6.35792        -0.000359     -0.000062     -0.000263
      1.75668      5.83848      1.75274         0.000074      0.000171      0.000192
      2.92203      4.74303      7.28565        -0.000000      0.000097     -0.000210
      5.81558      5.87880      3.45563        -0.000103     -0.000103      0.000393
      4.07573      5.83651      1.75113        -0.000058      0.000219      0.000213
      2.92138      7.98392      1.88084         0.000068      0.000834     -0.001330
      4.67143      4.85234      9.00466        -0.000030      0.000129     -0.000110
      1.19952      4.85429      9.00970         0.000033      0.000247     -0.000058
      2.94364      6.65766      8.90640         0.000069      0.000067     -0.000070
      0.01616      5.73286      0.05698         0.000022      0.000030      0.000262
      4.16168      7.15179      6.44370        -0.000053      0.000527      0.000253
      2.91137      1.78608      1.80210         0.000052      0.000091     -0.000188
      0.04249      8.89229      8.92227         0.000071      0.000077     -0.000141
      0.01017      2.65336      0.76874         0.000007     -0.000193     -0.000227
      5.81589      5.76361      1.79155        -0.000033      0.000097      0.000429
      2.93532      4.91808      8.91534         0.000004     -0.000059     -0.000287
      2.91739      6.61402      0.74866         0.000097      0.000044     -0.000046
      0.02617      0.78802      4.26073         0.000131      0.000898      0.000554
      2.90867      4.84148      4.24237        -0.000250     -0.001862      0.000071
      5.80985      3.76112      6.43153         0.000213     -0.002147      0.001302
      2.92304      2.00319      6.63875        -0.000404      0.000015      0.000437
 -----------------------------------------------------------------------------------
    total drift:                               -0.003630     -0.004754      0.001384
```

Strain 2 reversed is ε₂ = −1%.

```
point 1
DAV:  12    -0.275850876227E+03    0.10021E-05   -0.31508E-07   912   0.383E-03
   1 F= -.27585088E+03 E0= -.27585088E+03  d E =-.363627E-31
  in kB      -1.29452     7.75905     0.11103    -0.41600     0.28909    -0.05417
  largest force 235.1 meV/Å
point 2
DAV:  10    -0.275856386586E+03    0.15957E-06   -0.53770E-06  1240   0.224E-02
   1 F= -.27585639E+03 E0= -.27585639E+03  d E =-.440480E-28
  in kB      -1.95870     2.90623    -1.48636    -0.02334     0.65743     0.03590
  largest force 16.7 meV/Å
point 3
DAV:  11    -0.275856393409E+03   -0.22293E-06   -0.59806E-06  1136   0.169E-02
   1 F= -.27585639E+03 E0= -.27585639E+03  d E =-.593144E-27
  in kB      -1.98001     3.13115    -1.32689     0.06646     0.66880     0.02560
  largest force 20.4 meV/Å
point 4
DAV:   9    -0.275856613840E+03   -0.48464E-06   -0.50407E-06  1240   0.136E-02
   1 F= -.27585661E+03 E0= -.27585661E+03  d E =-.561341E-28
  in kB      -1.92345     3.27438    -1.34764     0.02071     0.60905     0.02983
  largest force 4.3 meV/Å
point 5
DAV:  14    -0.275856585864E+03    0.70067E-08   -0.10797E-08   756   0.868E-04
   1 F= -.27585659E+03 E0= -.27585659E+03  d E =-.812593E-28
  in kB      -1.91464     3.19644    -1.36158     0.01226     0.60887     0.03363
  largest force 6.9 meV/Å
point 6
DAV:  14    -0.275856612937E+03    0.14788E-08   -0.15081E-08   732   0.850E-04
   1 F= -.27585661E+03 E0= -.27585661E+03  d E =-.817060E-28
  in kB      -1.92304     3.20285    -1.35182     0.00826     0.61324     0.03100
  largest force 1.8 meV/Å
point 7
DAV:  14    -0.275856612946E+03    0.18917E-09   -0.54080E-11   720   0.421E-05
   1 F= -.27585661E+03 E0= -.27585661E+03  d E =-.816816E-28
  in kB      -1.92272     3.20330    -1.35159     0.00821     0.61320     0.03097
  largest force 2.8 meV/Å
```

The last point's cell, positions and forces are:

```
  volume of cell :      415.85
      direct lattice vectors                 reciprocal lattice vectors
     5.800297600 -0.000074400 -0.002273200     0.172404775 -0.000352540 -0.000427251
     0.015981600  7.796559300  0.015691000    -0.000006005  0.128301005 -0.019520594
     0.025657400  1.399525200  9.198507700     0.000042616 -0.000218946  0.108746479

 POSITION                                       TOTAL-FORCE (eV/Angst)
 -----------------------------------------------------------------------------------
      2.91146      3.47184      1.48697        -0.000025      0.000082      0.000043
      1.53595      6.32364      6.58166        -0.000233      0.000094      0.000083
      2.91282      1.87630      3.46662         0.000001      0.000107     -0.000065
      0.05264      8.67996      7.27940         0.000015      0.000126     -0.000066
      1.17026      1.80806      1.76160         0.000030      0.000174     -0.000100
      4.65206      1.80913      1.76254        -0.000008      0.000201     -0.000081
      0.01378      3.91884      1.90388         0.000020      0.000110     -0.000215
      1.77523      8.68214      9.02273         0.000073     -0.000171     -0.000147
      4.11044      8.68099      9.01763        -0.000002     -0.000203     -0.000098
      0.03065      2.64471      8.91478         0.000045      0.000143     -0.000189
      2.91117      1.69072      0.07825         0.000044      0.000161     -0.000188
      1.31441      7.03717      6.66116         0.000557      0.000102     -0.000314
      5.81541      7.36260      1.49081         0.000076     -0.000007      0.000201
      4.56011      6.38905      6.36364         0.000117      0.000063      0.000073
      1.75476      5.69960      1.74623         0.000068      0.000371      0.000160
      2.92140      4.62998      7.27956        -0.000035      0.000259      0.000007
      5.81462      5.76646      3.46230        -0.000388     -0.000288      0.000287
      4.07668      5.69681      1.74445         0.000053      0.000242      0.000096
      2.92151      7.80531      1.90798         0.000240      0.000108     -0.000209
      4.67024      4.77197      9.00827        -0.000007     -0.000018     -0.000090
      1.20032      4.77357      9.01290         0.000047      0.000003     -0.000074
      2.94337      6.53799      8.87635        -0.000030      0.000145      0.000168
      0.01599      5.59501      0.06044         0.000105      0.000128     -0.000208
      4.16017      7.01948      6.43895        -0.000085      0.000130      0.000127
      2.91128      1.75109      1.81110        -0.000081      0.000317      0.000084
      0.04230      8.70896      8.91234        -0.000064      0.000144      0.000086
      0.01009      2.59773      0.76924         0.000007     -0.000123      0.000063
      5.81537      5.64778      1.79881         0.000005      0.000165     -0.000209
      2.93503      4.81341      8.90833         0.000007     -0.000044     -0.000060
      2.91713      6.48137      0.74798        -0.000031      0.000130      0.000097
      0.02486      0.79786      4.26538         0.000521     -0.000065      0.000080
      2.90587      4.78827      4.25210         0.000088      0.000296     -0.000529
      5.80687      3.72502      6.43701        -0.000145     -0.002589      0.000930
      2.92328      1.94465      6.62713        -0.000983     -0.000293      0.000257
 -----------------------------------------------------------------------------------
    total drift:                               -0.003485     -0.004605      0.001734
```

Strain 3 is ε₃ = 1%.

```
point 1
DAV:  12    -0.275851599011E+03    0.91729E-06   -0.28539E-07   936   0.350E-03
   1 F= -.27585160E+03 E0= -.27585160E+03  d E =-.323333E-26
  in kB      -4.17533    -4.69661   -12.59943     0.00047     0.63615    -0.00160
  largest force 145.3 meV/Å
point 2
DAV:  10    -0.275860259575E+03    0.30421E-06   -0.23386E-06  1128   0.157E-02
   1 F= -.27586026E+03 E0= -.27586026E+03  d E =-.744954E-21
  in kB      -3.29335    -3.18903    -5.30589     0.00785     0.19154    -0.02363
  largest force 34.5 meV/Å
point 3
DAV:  13    -0.275858183295E+03   -0.73489E-06   -0.58916E-06  1224   0.105E-02
   1 F= -.27585818E+03 E0= -.27585818E+03  d E =-.248826E-24
  in kB      -3.15957    -3.36113    -5.06246    -0.02488     0.07617     0.05021
  largest force 51.2 meV/Å
point 4
DAV:  12    -0.275860628056E+03    0.52925E-06   -0.36935E-06  1064   0.157E-02
   1 F= -.27586063E+03 E0= -.27586063E+03  d E =-.170597E-21
  in kB      -3.39222    -3.39206    -5.97097    -0.01086     0.23693    -0.00678
  largest force 12.1 meV/Å
point 5
DAV:  14    -0.275860617874E+03   -0.10279E-07   -0.11539E-08   768   0.759E-04
   1 F= -.27586062E+03 E0= -.27586062E+03  d E =-.369278E-21
  in kB      -3.37473    -3.33046    -5.93706    -0.00100     0.25880     0.00786
  largest force 5.5 meV/Å
point 6
DAV:  14    -0.275860637358E+03    0.25830E-09   -0.69467E-09   732   0.669E-04
   1 F= -.27586064E+03 E0= -.27586064E+03  d E =-.312758E-21
  in kB      -3.36655    -3.34246    -5.88136    -0.00042     0.24084     0.00506
  largest force 3.1 meV/Å
point 7
DAV:  14    -0.275860643572E+03    0.19172E-08   -0.17858E-09   708   0.324E-04
   1 F= -.27586064E+03 E0= -.27586064E+03  d E =-.225838E-21
  in kB      -3.36502    -3.34753    -5.88529    -0.00408     0.23745     0.00623
  largest force 1.2 meV/Å
point 8
DAV:  14    -0.275860643576E+03   -0.14552E-09   -0.44912E-11   696   0.330E-05
   1 F= -.27586064E+03 E0= -.27586064E+03  d E =-.225862E-21
  in kB      -3.36553    -3.34805    -5.88577    -0.00408     0.23745     0.00624
  largest force 1.1 meV/Å
```

The last point's cell, positions and forces are:

```
  volume of cell :      424.25
      direct lattice vectors                 reciprocal lattice vectors
     5.800297600 -0.000075200 -0.002295900     0.172404775 -0.000349015 -0.000423021
     0.015981600  7.875312400  0.015847900    -0.000006003  0.127017995 -0.019327321
     0.025657400  1.413661800  9.290492800     0.000042616 -0.000216756  0.107669781

 POSITION                                       TOTAL-FORCE (eV/Angst)
 -----------------------------------------------------------------------------------
      2.91166      3.49729      1.49813        -0.000028     -0.000092     -0.000069
      1.54468      6.39332      6.64760        -0.000199      0.000955      0.000107
      2.91298      1.88898      3.47563         0.000034     -0.000107      0.000243
      0.05048      8.77298      7.37783         0.000004      0.000059     -0.000175
      1.16914      1.83815      1.77537         0.000021      0.000030     -0.000019
      4.65361      1.83893      1.77615        -0.000005     -0.000010      0.000021
      0.01386      3.97105      1.89856        -0.000011     -0.000147      0.000084
      1.77607      8.76008      9.11894         0.000004      0.000011     -0.000120
      4.10934      8.75968      9.11480        -0.000061      0.000039     -0.000069
      0.03099      2.66579      9.02677         0.000086     -0.000124     -0.000227
      2.91137      1.71889      0.08349         0.000031      0.000015     -0.000183
      1.30819      7.10197      6.72714         0.000407     -0.000997      0.000129
      5.81573      7.43075      1.50145        -0.000026     -0.000078      0.000164
      4.55183      6.45272      6.41239         0.000153      0.000047      0.000168
      1.75630      5.76981      1.76193        -0.000052      0.000041      0.000046
      2.92324      4.68525      7.37748        -0.000000     -0.000008     -0.000267
      5.81498      5.82556      3.47217        -0.000167     -0.000251      0.000382
      4.07539      5.76737      1.76029         0.000033     -0.000044      0.000048
      2.92130      7.89627      1.90139         0.000077      0.000038      0.000099
      4.67082      4.81158      9.10716        -0.000055     -0.000007     -0.000057
      1.20041      4.81316      9.11134         0.000079      0.000049     -0.000024
      2.94339      6.59657      8.99280        -0.000006     -0.000039     -0.000001
      0.01604      5.66426      0.06829        -0.000007     -0.000137     -0.000089
      4.16266      7.08915      6.49121        -0.000089     -0.000029     -0.000108
      2.91148      1.76954      1.81677         0.000025      0.000078      0.000283
      0.04219      8.79947      9.01403        -0.000046     -0.000289      0.000501
      0.01032      2.62522      0.77779        -0.000003     -0.000173     -0.000042
      5.81548      5.70867      1.80617         0.000020     -0.000001     -0.000129
      2.93543      4.86384      9.00915         0.000033     -0.000023     -0.000267
      2.91711      6.54755      0.75734         0.000011     -0.000024      0.000017
      0.02605      0.80130      4.29645         0.000227     -0.000015      0.000031
      2.90581      4.80884      4.28066        -0.000079     -0.000080     -0.000175
      5.80744      3.73279      6.51460        -0.000116      0.000925     -0.000652
      2.92179      1.97715      6.70583        -0.000295      0.000389      0.000351
 -----------------------------------------------------------------------------------
    total drift:                               -0.003665     -0.006106      0.002173
```

Strain 3 reversed is ε₃ = −1%.

```
point 1
DAV:  12    -0.275849884988E+03    0.12281E-05   -0.42992E-07   936   0.485E-03
   1 F= -.27584988E+03 E0= -.27584988E+03  d E =-.334910E-15
  in kB      -0.74095     0.15524     8.63462     0.03472    -0.52484     0.01130
  largest force 155.4 meV/Å
point 2
DAV:   9    -0.275858646267E+03    0.82769E-06   -0.61903E-06  1760   0.147E-02
   1 F= -.27585865E+03 E0= -.27585865E+03  d E =-.342720E-13
  in kB      -1.58135    -1.33709     1.33284     0.03175    -0.03127     0.05269
  largest force 16.2 meV/Å
point 3
DAV:  11    -0.275858461901E+03    0.14511E-06   -0.54910E-07   800   0.602E-03
   1 F= -.27585846E+03 E0= -.27585846E+03  d E =-.966612E-34
  in kB      -1.70919    -1.32021     1.29428    -0.00238    -0.12642    -0.06841
  largest force 22.8 meV/Å
point 4
DAV:   9    -0.275858919532E+03   -0.41924E-07   -0.20753E-06  1088   0.129E-02
   1 F= -.27585892E+03 E0= -.27585892E+03  d E =-.263768E-34
  in kB      -1.58022    -1.25383     1.51901     0.01075    -0.12143     0.02601
  largest force 6.2 meV/Å
point 5
DAV:  14    -0.275858901008E+03    0.34452E-08   -0.76604E-09   768   0.705E-04
   1 F= -.27585890E+03 E0= -.27585890E+03  d E =-.905803E-34
  in kB      -1.59674    -1.31451     1.56629     0.00360    -0.15748    -0.00410
  largest force 7.1 meV/Å
point 6
DAV:  14    -0.275858950877E+03   -0.13133E-07   -0.33776E-08   756   0.113E-03
   1 F= -.27585895E+03 E0= -.27585895E+03  d E =-.122309E-33
  in kB      -1.61407    -1.30147     1.55078     0.01491    -0.13385     0.00098
  largest force 4.7 meV/Å
point 7
DAV:  14    -0.275858961296E+03   -0.19285E-07   -0.17066E-08   756   0.907E-04
   1 F= -.27585896E+03 E0= -.27585896E+03  d E =-.574222E-34
  in kB      -1.61994    -1.28750     1.51888     0.01540    -0.12023     0.00525
  largest force 2.3 meV/Å
point 8
DAV:  14    -0.275858961307E+03    0.30923E-09   -0.46279E-11   732   0.358E-05
   1 F= -.27585896E+03 E0= -.27585896E+03  d E =-.574486E-34
  in kB      -1.61805    -1.28530     1.52087     0.01538    -0.12000     0.00523
  largest force 2.3 meV/Å
```

The last point's cell, positions and forces are:

```
  volume of cell :      415.85
      direct lattice vectors                 reciprocal lattice vectors
     5.800297600 -0.000075200 -0.002250500     0.172404775 -0.000349015 -0.000431566
     0.015981600  7.875312400  0.015534100    -0.000006004  0.127017995 -0.019717772
     0.025657400  1.413661800  9.106522600     0.000042617 -0.000216756  0.109844929

 POSITION                                       TOTAL-FORCE (eV/Angst)
 -----------------------------------------------------------------------------------
      2.91184      3.49893      1.47925         0.000009      0.000070      0.000321
      1.51712      6.38684      6.50814        -0.001050      0.001981      0.000580
      2.91302      1.89165      3.44945        -0.000054      0.000014     -0.000096
      0.05423      8.77475      7.19086        -0.000071      0.000093     -0.000158
      1.17015      1.83927      1.75256        -0.000072     -0.000248      0.000028
      4.65241      1.83992      1.75312         0.000093     -0.000106     -0.000001
      0.01334      3.96783      1.88213         0.000011      0.000099     -0.000041
      1.77616      8.76316      8.92312        -0.000061     -0.000258      0.000125
      4.11049      8.76195      8.91747         0.000216     -0.000109      0.000147
      0.03145      2.66677      8.82903        -0.000322     -0.000274      0.000124
      2.91109      1.72054      0.06685         0.000007     -0.000097     -0.000414
      1.31608      7.10464      6.60080         0.000443     -0.002062     -0.000775
      5.81583      7.42744      1.48499         0.000073      0.000101     -0.000236
      4.56514      6.45632      6.30669        -0.000163      0.000263      0.000496
      1.75534      5.76902      1.73740         0.000122     -0.000192     -0.000054
      2.92040      4.68738      7.18868         0.000059      0.000146      0.000050
      5.81508      5.81891      3.44572         0.000180      0.000777     -0.000818
      4.07715      5.76659      1.73548        -0.000061     -0.000123     -0.000035
      2.92195      7.89385      1.88743        -0.000052     -0.000119     -0.000115
      4.67115      4.81406      8.90599         0.000038      0.000077      0.000303
      1.19952      4.81632      8.91171        -0.000064     -0.000052      0.000179
      2.94373      6.60009      8.79031        -0.000032     -0.000130     -0.000082
      0.01639      5.66418      0.04922        -0.000093     -0.000060      0.000000
      4.15992      7.08159      6.39295         0.000682     -0.000905     -0.000499
      2.91134      1.76826      1.79636         0.000069      0.000070      0.000311
      0.04276      8.80251      8.82154         0.000114      0.000577     -0.001068
      0.01014      2.62688      0.76015         0.000040      0.000204     -0.000029
      5.81593      5.70261      1.78398        -0.000046      0.000217      0.000013
      2.93509      4.86854      8.81474         0.000012     -0.000559      0.000139
      2.91762      6.54873      0.73975         0.000019      0.000130      0.000127
      0.02481      0.78244      4.22752        -0.000157     -0.000130     -0.000412
      2.90880      4.81868      4.21312         0.000175     -0.000200     -0.000055
      5.80925      3.74493      6.35416        -0.000064      0.000102      0.001202
      2.92281      1.96834      6.55925        -0.000003      0.000701      0.000741
 -----------------------------------------------------------------------------------
    total drift:                               -0.003606     -0.006458     -0.004733
```

Strain 4 is ε₄ = 1.5%.

```
point 1
DAV:  12    -0.275854484068E+03    0.11365E-05   -0.34931E-07   960   0.413E-03
   1 F= -.27585448E+03 E0= -.27585448E+03  d E =-.416071E-17
  in kB      -1.55142    -2.55294    -1.39871     0.10080    -5.25112     0.00267
  largest force 97.3 meV/Å
point 2
DAV:  11    -0.275861101652E+03   -0.94521E-06   -0.95442E-07   952   0.708E-03
   1 F= -.27586110E+03 E0= -.27586110E+03  d E =-.109893E-28
  in kB      -2.27556    -3.17319    -2.16126     0.04968    -1.40248    -0.10544
  largest force 30.3 meV/Å
point 3
DAV:  11    -0.275860746062E+03   -0.60189E-06   -0.51205E-06  1120   0.106E-02
   1 F= -.27586075E+03 E0= -.27586075E+03  d E =-.419129E-24
  in kB      -2.22570    -3.30874    -1.97417    -0.03356    -1.62172    -0.06284
  largest force 24.2 meV/Å
point 4
DAV:  11    -0.275861248052E+03   -0.67396E-06   -0.88460E-06  1184   0.160E-02
   1 F= -.27586125E+03 E0= -.27586125E+03  d E =-.489019E-22
  in kB      -2.23289    -3.16225    -2.07124     0.02359    -1.67129    -0.09828
  largest force 8.1 meV/Å
point 5
DAV:  14    -0.275861264728E+03    0.60572E-09   -0.86495E-08   768   0.193E-03
   1 F= -.27586126E+03 E0= -.27586126E+03  d E =-.254920E-22
  in kB      -2.21428    -3.07911    -2.00525     0.01153    -1.85117    -0.10846
  largest force 10.6 meV/Å
point 6
DAV:  14    -0.275861251762E+03   -0.18099E-08   -0.20728E-08   768   0.144E-03
   1 F= -.27586125E+03 E0= -.27586125E+03  d E =-.519231E-22
  in kB      -2.22112    -3.07553    -2.01354     0.02948    -1.84996    -0.12474
  largest force 5.3 meV/Å
point 7
DAV:  14    -0.275861260738E+03   -0.67866E-08   -0.14009E-08   768   0.913E-04
   1 F= -.27586126E+03 E0= -.27586126E+03  d E =-.205617E-21
  in kB      -2.23683    -3.14216    -2.10769     0.04500    -1.72941    -0.12203
  largest force 17.1 meV/Å
point 8
DAV:  14    -0.275861290211E+03   -0.10514E-08   -0.35180E-09   744   0.506E-04
   1 F= -.27586129E+03 E0= -.27586129E+03  d E =-.702213E-22
  in kB      -2.23312    -3.09813    -2.06986     0.01835    -1.72774    -0.11544
  largest force 3.9 meV/Å
point 9
DAV:  14    -0.275861294145E+03   -0.69122E-10   -0.28025E-09   696   0.411E-04
   1 F= -.27586129E+03 E0= -.27586129E+03  d E =-.794494E-22
  in kB      -2.22664    -3.10381    -2.05223     0.02604    -1.76826    -0.11439
  largest force 1.8 meV/Å
point 10
DAV:  14    -0.275861294145E+03   -0.11096E-09   -0.31740E-11   696   0.441E-05
   1 F= -.27586129E+03 E0= -.27586129E+03  d E =-.794555E-22
  in kB      -2.22667    -3.10385    -2.05229     0.02604    -1.76826    -0.11439
  largest force 1.8 meV/Å
```

The last point's cell, positions and forces are:

```
  volume of cell :      420.03
      direct lattice vectors                 reciprocal lattice vectors
     5.800297600 -0.000092200 -0.002273800     0.172404775 -0.000345830 -0.000424657
     0.015981600  7.875430100  0.074755800    -0.000006005  0.127171553 -0.020474380
     0.025657400  1.482650600  9.209110200     0.000042617 -0.001032412  0.108754222

 POSITION                                       TOTAL-FORCE (eV/Angst)
 -----------------------------------------------------------------------------------
      2.91293      3.50049      1.51156         0.000007     -0.000298     -0.000217
      1.51774      6.45233      6.61653        -0.000344      0.000911      0.000405
      2.91441      1.88456      3.47730         0.000043     -0.000092      0.000029
      0.05187      8.85254      7.35122         0.000056      0.000117     -0.000054
      1.17032      1.83865      1.77579        -0.000034      0.000053     -0.000055
      4.65431      1.83878      1.77638         0.000140     -0.000032      0.000108
      0.01394      3.96899      1.92206         0.000042      0.000013      0.000087
      1.77714      8.84277      9.08608        -0.000024      0.000245     -0.000045
      4.11054      8.84278      9.08238         0.000017      0.000126     -0.000160
      0.03215      2.74649      8.94559         0.000301     -0.000112     -0.000143
      2.91202      1.72820      0.08955         0.000052      0.000222      0.000241
      1.30018      7.16201      6.73203         0.000213     -0.000777     -0.000447
      5.81708      7.43303      1.54855         0.000057     -0.000228     -0.000106
      4.54661      6.50647      6.41488        -0.000832      0.001541      0.000185
      1.75672      5.76793      1.79149         0.000018     -0.000183     -0.000009
      2.92188      4.76549      7.31614         0.000042     -0.000063      0.000038
      5.81662      5.82329      3.50411        -0.000129     -0.000498      0.000568
      4.07739      5.76619      1.79001         0.000052     -0.000175     -0.000039
      2.92197      7.89343      1.95432        -0.000011      0.000094      0.000448
      4.67204      4.89414      9.03972         0.000127     -0.000067     -0.000080
      1.20055      4.89644      9.04568         0.000060      0.000017     -0.000149
      2.94447      6.67968      8.93741        -0.000019     -0.000114     -0.000061
      0.01688      5.67446      0.10504         0.000044      0.000137      0.000174
      4.16074      7.14450      6.49687         0.000578     -0.001428      0.000128
      2.91242      1.77018      1.82029        -0.000006     -0.000253     -0.000389
      0.04321      8.88087      8.98560        -0.000047     -0.000358      0.000214
      0.01097      2.63361      0.78636        -0.000088     -0.000169      0.000005
      0.01646      5.70784      1.84293         0.000066      0.000044     -0.000075
      2.93595      4.94461      8.94459         0.000151      0.000622      0.000272
      2.91817      6.55335      0.79690        -0.000022     -0.000054     -0.000123
      0.02927      0.81077      4.27266         0.000676      0.000068     -0.000294
      2.91135      4.83374      4.28093         0.000028      0.000008     -0.000214
      5.81277      3.77728      6.45244        -0.000433      0.001111      0.000032
      2.92617      2.02706      6.65470        -0.000780     -0.000428     -0.000274
 -----------------------------------------------------------------------------------
    total drift:                               -0.005325     -0.001239      0.003667
```

Strain 4 reversed is ε₄ = −1.5%.

```
point 1
DAV:  12    -0.275853725728E+03    0.11130E-05   -0.33990E-07   888   0.410E-03
   1 F= -.27585373E+03 E0= -.27585373E+03  d E =-.281762E-19
  in kB      -3.45173    -1.92669    -3.14567    -0.06471     5.33151     0.00415
  largest force 91.6 meV/Å
point 2
DAV:  11    -0.275860357903E+03    0.87237E-07   -0.40421E-06  1304   0.832E-03
   1 F= -.27586036E+03 E0= -.27586036E+03  d E =-.574084E-17
  in kB      -2.65853    -1.64314    -2.50060    -0.01872     1.44977     0.08969
  largest force 97.9 meV/Å
point 3
DAV:  13    -0.275847529632E+03    0.10620E-05   -0.73323E-06  1352   0.163E-02
   1 F= -.27584753E+03 E0= -.27584753E+03  d E =-.748643E-28
  in kB      -2.30659    -0.09390    -1.55758     0.17738    -0.64654     0.07372
  largest force 112.8 meV/Å
point 4
DAV:  12    -0.275860037497E+03   -0.15317E-06   -0.35017E-06  1104   0.142E-02
   1 F= -.27586004E+03 E0= -.27586004E+03  d E =-.676496E-14
  in kB      -2.76212    -1.26282    -2.56568    -0.00831     1.84465     0.08270
  largest force 39.7 meV/Å
point 5
DAV:  14    -0.275860510699E+03    0.80476E-07   -0.89409E-08   768   0.381E-03
   1 F= -.27586051E+03 E0= -.27586051E+03  d E =-.284700E-15
  in kB      -2.73233    -1.50905    -2.54200    -0.02523     1.62383     0.08893
  largest force 6.7 meV/Å
point 6
DAV:  14    -0.275860566798E+03   -0.72941E-08   -0.87125E-09   768   0.752E-04
   1 F= -.27586057E+03 E0= -.27586057E+03  d E =-.775106E-15
  in kB      -2.77937    -1.51467    -2.62656    -0.01024     1.90488     0.13201
  largest force 17.2 meV/Å
point 7
DAV:  14    -0.275860616822E+03    0.10186E-09   -0.47909E-09   756   0.517E-04
   1 F= -.27586062E+03 E0= -.27586062E+03  d E =-.765548E-15
  in kB      -2.79135    -1.60530    -2.62896    -0.00205     1.90421     0.10975
  largest force 9.1 meV/Å
point 8
DAV:  14    -0.275860630187E+03    0.14552E-09   -0.52127E-09   736   0.506E-04
   1 F= -.27586063E+03 E0= -.27586063E+03  d E =-.611570E-15
  in kB      -2.76658    -1.56665    -2.62726    -0.00255     1.81103     0.11906
  largest force 6.8 meV/Å
point 9
DAV:  14    -0.275860637952E+03   -0.12460E-08   -0.28147E-09   732   0.477E-04
   1 F= -.27586064E+03 E0= -.27586064E+03  d E =-.698540E-15
  in kB      -2.77089    -1.53972    -2.61511    -0.01687     1.84002     0.11180
  largest force 6.9 meV/Å
point 10
DAV:  14    -0.275860638508E+03   -0.76761E-09   -0.16254E-09   712   0.311E-04
   1 F= -.27586064E+03 E0= -.27586064E+03  d E =-.639645E-15
  in kB      -2.77996    -1.57638    -2.61803    -0.00722     1.86366     0.12258
  largest force 4.6 meV/Å
point 11
DAV:  14    -0.275860638504E+03    0.26193E-09   -0.33885E-11   696   0.251E-05
   1 F= -.27586064E+03 E0= -.27586064E+03  d E =-.642436E-15
  in kB      -2.77976    -1.57621    -2.61789    -0.00723     1.86372     0.12259
  largest force 4.6 meV/Å
```

The last point's cell, positions and forces are:

```
  volume of cell :      420.03
      direct lattice vectors                 reciprocal lattice vectors
     5.800297600 -0.000058200 -0.002272600     0.172404775 -0.000352239 -0.000429893
     0.015981600  7.875194700 -0.043373800    -0.000006002  0.126878728 -0.018569004
     0.025657400  1.344673000  9.187905200     0.000042615  0.000598876  0.108750971

 POSITION                                       TOTAL-FORCE (eV/Angst)
 -----------------------------------------------------------------------------------
      2.91041      3.49593      1.46485        -0.000019      0.000168      0.000262
      1.55021      6.32787      6.54880        -0.001116      0.004011     -0.000099
      2.91152      1.89539      3.44695        -0.000016      0.000315      0.000008
      0.05277      8.69496      7.21587         0.000031     -0.000344      0.000219
      1.16885      1.83845      1.75123         0.000030      0.000101     -0.000153
      4.65169      1.84002      1.75210         0.000026      0.000237     -0.000169
      0.01336      3.97026      1.85768        -0.000007      0.000155     -0.000300
      1.77505      8.67998      8.95472         0.000233     -0.000160      0.000020
      4.10927      8.67826      8.94858        -0.000319     -0.000117      0.000065
      0.02987      2.58617      8.90938        -0.000153     -0.000231     -0.000222
      2.91042      1.71125      0.05965         0.000023     -0.000190     -0.000397
      1.31958      7.04119      6.59868         0.001443     -0.004368      0.000151
      5.81440      7.42584      1.43682        -0.000052      0.000262      0.000262
      4.56793      6.39957      6.31004         0.000174      0.000017      0.000164
      1.75492      5.77094      1.70729         0.000061      0.000345     -0.000129
      2.92139      4.60766      7.24837         0.000023     -0.000198      0.000021
      5.81312      5.82207      3.41302         0.000454      0.000236      0.000053
      4.07500      5.76757      1.70510        -0.000186      0.000354     -0.000093
      2.92159      7.89697      1.83278        -0.000349      0.000169     -0.000071
      4.66980      4.73132      8.97241        -0.000066     -0.000039      0.000182
      1.19930      4.73268      8.97635         0.000001     -0.000057      0.000173
      2.94262      6.51672      8.84516         0.000020     -0.000083      0.000023
      0.01553      5.65427      0.01184        -0.000052     -0.000438     -0.000194
      4.16514      7.02739      6.38938         0.000112     -0.000251     -0.000076
      2.91035      1.76814      1.79201         0.000024      0.000001     -0.000043
      0.04174      8.72137      8.84880         0.000004     -0.001376      0.001178
      0.00940      2.61867      0.75107         0.000128     -0.000080      0.000011
      5.81455      5.70439      1.74903        -0.000121      0.000055     -0.000089
      2.93446      4.78759      8.87820        -0.000100     -0.000417      0.000356
      2.91654      6.54284      0.69948         0.000062      0.000229     -0.000032
      0.02125      0.77486      4.25251        -0.000216      0.000003     -0.000223
      2.90251      4.79633      4.21468        -0.000049      0.000102      0.000194
      5.80421      3.70198      6.41761        -0.000105      0.001298     -0.001282
      2.91880      1.91608      6.61073         0.000076      0.000293      0.000229
 -----------------------------------------------------------------------------------
    total drift:                               -0.002132      0.000317     -0.000187
```

Strain 5 is ε₅ = 1.5%.

```
point 1
DAV:  12    -0.275855263083E+03    0.92195E-06   -0.31636E-07   944   0.379E-03
   1 F= -.27585526E+03 E0= -.27585526E+03  d E =-.730184E-19
  in kB      -2.41035    -2.24624    -2.32107     1.08242     0.05989    -4.74897
  largest force 49.3 meV/Å
point 2
DAV:  10    -0.275861763809E+03    0.20710E-06   -0.34640E-06  1216   0.737E-03
   1 F= -.27586176E+03 E0= -.27586176E+03  d E =-.618532E-33
  in kB      -2.57091    -2.56830    -2.37989     0.49682    -0.07810    -0.63982
  largest force 33.9 meV/Å
point 3
DAV:  12    -0.275860480902E+03   -0.33015E-06   -0.28923E-06   984   0.992E-03
   1 F= -.27586048E+03 E0= -.27586048E+03  d E =-.109209E-31
  in kB      -2.44449    -2.20789    -2.36685     0.30468     0.02158    -0.87050
  largest force 24.5 meV/Å
point 4
DAV:  12    -0.275862059305E+03    0.50596E-06   -0.69339E-07   848   0.669E-03
   1 F= -.27586206E+03 E0= -.27586206E+03  d E =-.370729E-31
  in kB      -2.48594    -2.36230    -2.35471     0.41316    -0.04265    -1.12903
  largest force 16.6 meV/Å
point 5
DAV:  14    -0.275861777736E+03   -0.58935E-08   -0.15698E-08   768   0.901E-04
   1 F= -.27586178E+03 E0= -.27586178E+03  d E =-.460698E-32
  in kB      -2.42470    -2.25999    -2.41891     0.25446    -0.02459    -1.56604
  largest force 37.2 meV/Å
point 6
DAV:  14    -0.275862194144E+03    0.45909E-07   -0.37600E-06  1112   0.815E-03
   1 F= -.27586219E+03 E0= -.27586219E+03  d E =-.405318E-31
  in kB      -2.49101    -2.37527    -2.37989     0.40159    -0.03053    -1.24700
  largest force 16.1 meV/Å
point 7
DAV:  14    -0.275862166363E+03    0.70941E-08   -0.12244E-08   756   0.832E-04
   1 F= -.27586217E+03 E0= -.27586217E+03  d E =-.127871E-30
  in kB      -2.47732    -2.30101    -2.32471     0.38885    -0.01082    -1.31317
  largest force 9.5 meV/Å
point 8
DAV:  14    -0.275862201051E+03   -0.37890E-08   -0.28333E-09   744   0.339E-04
   1 F= -.27586220E+03 E0= -.27586220E+03  d E =-.771679E-31
  in kB      -2.48053    -2.33419    -2.33553     0.37266    -0.02675    -1.22875
  largest force 6.0 meV/Å
point 9
DAV:  14    -0.275862218335E+03    0.61264E-08   -0.27124E-09   732   0.518E-04
   1 F= -.27586222E+03 E0= -.27586222E+03  d E =-.578416E-31
  in kB      -2.48939    -2.34288    -2.34982     0.36265    -0.03099    -1.22195
  largest force 5.2 meV/Å
point 10
DAV:  14    -0.275862218340E+03   -0.34561E-10   -0.25367E-11   708   0.330E-05
   1 F= -.27586222E+03 E0= -.27586222E+03  d E =-.578628E-31
  in kB      -2.48941    -2.34288    -2.34979     0.36260    -0.03100    -1.22195
  largest force 5.2 meV/Å
```

The last point's cell, positions and forces are:

```
  volume of cell :      420.03
      direct lattice vectors                 reciprocal lattice vectors
     5.800280600 -0.000075200  0.041229000     0.172417676 -0.000349015 -0.001720383
     0.016099300  7.875312400  0.015810900     0.000140409  0.127017995 -0.019521647
     0.094646200  1.413661800  9.198700100    -0.000773025 -0.000216757  0.108752277

 POSITION                                       TOTAL-FORCE (eV/Angst)
 -----------------------------------------------------------------------------------
      2.91685      3.49930      1.51004         0.000421     -0.000084      0.000061
      1.59585      6.37487      6.61057         0.000577     -0.000561      0.000392
      2.90549      1.89200      3.48365         0.000401     -0.000137      0.000091
      0.13944      8.77210      7.28399         0.000212     -0.000018      0.000040
      1.17224      1.84263      1.77228         0.000311     -0.000075      0.000135
      4.65554      1.83698      1.79802         0.000389     -0.000141      0.000176
      5.80883      3.97000      1.93121         0.000476     -0.000256      0.000073
      1.85752      8.75877      9.03154        -0.000100     -0.000095      0.000115
      4.19126      8.76480      9.04920         0.000158     -0.000158      0.000072
      0.11879      2.66653      8.92722        -0.000007     -0.000343     -0.000102
      2.92388      1.72074      0.09640         0.000132     -0.000115     -0.000119
      1.36660      7.08799      6.66710         0.000004      0.000788      0.000107
      5.81980      7.42980      1.53667         0.000150     -0.000059      0.000208
      4.60671      6.46017      6.38095        -0.002141      0.004152      0.001210
      1.75798      5.76697      1.76250         0.000328      0.000031      0.000124
      3.01153      4.68708      7.30471        -0.000049     -0.000008     -0.000126
      5.80856      5.82311      3.50278         0.000145      0.000190     -0.000133
      4.07810      5.77104      1.77909         0.000335     -0.000173     -0.000004
      2.91573      7.89627      1.91581         0.000678     -0.000214      0.000042
      4.75385      4.81175      9.03904         0.000353     -0.000202      0.000246
      1.28272      4.81767      9.02195         0.000240     -0.000160     -0.000045
      3.02947      6.59926      8.91308        -0.000049     -0.000179     -0.000040
      0.02666      5.66459      0.05933         0.000056     -0.000127      0.000181
      4.21280      7.09081      6.48089         0.003018     -0.004081     -0.001092
      2.91425      1.77012      1.82784         0.000364     -0.000203      0.000046
      0.12350      8.80091      8.91781         0.000038      0.000992     -0.000993
      0.01828      2.62675      0.76819         0.000173     -0.000097      0.000242
      5.81807      5.70629      1.83902         0.000469     -0.000331      0.000053
      3.01761      4.86714      8.93378         0.000407     -0.000452      0.000105
      2.92448      6.54893      0.77039         0.000131     -0.000028     -0.000052
      5.84366      0.79287      4.30226        -0.000056      0.000217      0.000022
      2.92246      4.81630      4.27094         0.000786     -0.000056     -0.000410
      5.83442      3.73635      6.47731        -0.004135      0.002430     -0.000005
      2.96412      1.97286      6.65442        -0.004213     -0.000449     -0.000622
 -----------------------------------------------------------------------------------
    total drift:                                0.002697     -0.007276      0.001752
```

Strain 5 reversed is ε₅ = −1.5%.

```
point 1
DAV:  12    -0.275855116827E+03    0.11089E-05   -0.32005E-07   960   0.396E-03
   1 F= -.27585512E+03 E0= -.27585512E+03  d E =-.460372E-33
  in kB      -2.44176    -2.41112    -2.30053    -1.04962     0.06180     4.76050
  largest force 49.8 meV/Å
point 2
DAV:  11    -0.275861290594E+03   -0.75256E-06   -0.63407E-06  1504   0.202E-02
   1 F= -.27586129E+03 E0= -.27586129E+03  d E =-.232736E-28
  in kB      -2.56945    -2.39934    -2.24122    -0.31403     0.13737     0.58410
  largest force 37.6 meV/Å
point 3
DAV:  11    -0.275860023794E+03    0.39960E-06   -0.90089E-07   888   0.112E-02
   1 F= -.27586002E+03 E0= -.27586002E+03  d E =-.104434E-32
  in kB      -2.41233    -2.21997    -2.55758    -0.34977     0.14772     0.83859
  largest force 42.7 meV/Å
point 4
DAV:  10    -0.275862013317E+03   -0.16300E-05   -0.68625E-06  1576   0.206E-02
   1 F= -.27586201E+03 E0= -.27586201E+03  d E =-.206954E-29
  in kB      -2.46828    -2.20071    -2.25985    -0.36424     0.18569     1.12429
  largest force 7.8 meV/Å
point 5
DAV:  14    -0.275861888874E+03    0.52805E-08   -0.42759E-08   768   0.159E-03
   1 F= -.27586189E+03 E0= -.27586189E+03  d E =-.100970E-29
  in kB      -2.51854    -2.17508    -2.35933    -0.34310     0.21321     1.33066
  largest force 12.2 meV/Å
point 6
DAV:  14    -0.275862090779E+03    0.13892E-07   -0.72910E-08   768   0.158E-03
   1 F= -.27586209E+03 E0= -.27586209E+03  d E =-.194574E-29
  in kB      -2.51399    -2.25103    -2.33487    -0.36142     0.18345     1.18563
  largest force 2.9 meV/Å
point 7
DAV:  14    -0.275862090803E+03   -0.32549E-07   -0.27758E-07   768   0.371E-03
   1 F= -.27586209E+03 E0= -.27586209E+03  d E =-.401764E-30
  in kB      -2.51964    -2.30019    -2.37702    -0.37152     0.16641     1.21360
  largest force 4.0 meV/Å
point 8
DAV:  14    -0.275861987931E+03    0.70650E-08   -0.84357E-08   756   0.183E-03
   1 F= -.27586199E+03 E0= -.27586199E+03  d E =-.194406E-30
  in kB      -2.50694    -2.34314    -2.41015    -0.32477     0.16350     1.20752
  largest force 9.9 meV/Å
point 9
DAV:  14    -0.275862093113E+03    0.22177E-07   -0.68868E-07   732   0.465E-03
   1 F= -.27586209E+03 E0= -.27586209E+03  d E =-.545150E-30
  in kB      -2.50848    -2.28843    -2.37368    -0.34267     0.17786     1.19334
  largest force 1.7 meV/Å
point 10
DAV:  14    -0.275862093203E+03   -0.29104E-10   -0.14076E-10   696   0.676E-05
   1 F= -.27586209E+03 E0= -.27586209E+03  d E =-.544908E-30
  in kB      -2.51261    -2.29173    -2.37816    -0.34256     0.17704     1.19235
  largest force 3.6 meV/Å
```

The last point's cell, positions and forces are:

```
  volume of cell :      420.03
      direct lattice vectors                 reciprocal lattice vectors
     5.800314600 -0.000075200 -0.045775400     0.172411270 -0.000349014  0.000865834
     0.015863900  7.875312400  0.015571100    -0.000152416  0.127017995 -0.019521737
    -0.043331400  1.413661800  9.198315300     0.000858262 -0.000216756  0.108752916

 POSITION                                       TOTAL-FORCE (eV/Angst)
 -----------------------------------------------------------------------------------
      2.90590      3.49711      1.46645         0.000163      0.000088      0.000012
      1.46739      6.40805      6.54719         0.000359     -0.000180     -0.000550
      2.91945      1.88878      3.44018         0.000087      0.000021      0.000102
      5.76431      8.77458      7.23850         0.000013      0.000114     -0.000311
      1.16581      1.83535      1.75479         0.000128      0.000034     -0.000181
      4.64928      1.84110      1.72986         0.000105      0.000122      0.000022
      0.01576      3.96880      1.88989         0.000193      0.000109      0.000049
      1.69420      8.76390      9.00946         0.000107      0.000030     -0.000115
      4.02796      8.75694      8.98380         0.000065      0.000111     -0.000192
      5.74333      2.66574      8.88193        -0.000211      0.000116     -0.000071
      2.89684      1.71911      0.05255        -0.000030      0.000017      0.000028
      1.25234      7.11826      6.66367         0.000166      0.000536      0.000394
      0.01102      7.42862      1.49579         0.000266      0.000076     -0.000136
      4.50768      6.44557      6.34229         0.000634     -0.000745      0.000275
      1.75276      5.77127      1.73700         0.000141      0.000060     -0.000164
      2.83014      4.68704      7.26010         0.000112      0.000081     -0.000118
      0.02028      5.82114      3.46134         0.000843      0.000546     -0.000416
      4.07319      5.76368      1.71732         0.000125      0.000201     -0.000209
      2.92512      7.89441      1.87192        -0.000191     -0.000435      0.000225
      4.58722      4.81345      8.97229         0.000045      0.000141      0.000100
      1.11616      4.81266      9.00118         0.000070     -0.000002     -0.000126
      2.85724      6.59765      8.86992         0.000043      0.000030     -0.000094
      5.80481      5.66378      0.01285         0.000028      0.000006     -0.000116
      4.11065      7.07872      6.40621        -0.000219      0.000881     -0.000251
      2.90746      1.76798      1.78422         0.000281      0.000117     -0.000343
      5.76143      8.80076      8.87206         0.000085     -0.000133      0.000145
      5.80110      2.62521      0.72306         0.000246      0.000122     -0.000345
      0.01196      5.70513      1.79754         0.000102     -0.000068     -0.000380
      2.85216      4.86570      8.88933         0.000073      0.000120      0.000119
      2.90910      6.54737      0.72683         0.000275      0.000050     -0.000307
      0.00981      0.79018      4.26389         0.000113      0.000085      0.000656
      2.89595      4.80988      4.22418         0.000119      0.000115     -0.000158
     -0.00283      3.74308      6.43579        -0.001984     -0.002884      0.000978
      2.89395      1.97290      6.61031        -0.002352      0.000516      0.001478
 -----------------------------------------------------------------------------------
    total drift:                               -0.002874     -0.006499      0.002173
```

Strain 6 is ε₆ = 1.5%.

```
point 1
DAV:  12    -0.275855978018E+03    0.12064E-05   -0.35133E-07   936   0.423E-03
   1 F= -.27585598E+03 E0= -.27585598E+03  d E =-.290388E-33
  in kB      -2.30550    -1.65280    -2.39885    -4.31618     0.14361     1.06788
  largest force 179.1 meV/Å
point 2
DAV:   8    -0.275860377708E+03   -0.10150E-05   -0.17514E-06  1232   0.617E-03
   1 F= -.27586038E+03 E0= -.27586038E+03  d E =-.104364E-31
  in kB      -2.76269    -2.63082    -2.73614    -1.84944     0.06783     0.36446
  largest force 24.4 meV/Å
point 3
DAV:  12    -0.275859320353E+03    0.39299E-06   -0.14497E-06   944   0.682E-03
   1 F= -.27585932E+03 E0= -.27585932E+03  d E =-.201192E-30
  in kB      -2.64996    -2.50294    -2.36523    -1.52434     0.06512    -0.01199
  largest force 34.1 meV/Å
point 4
DAV:  11    -0.275860465111E+03   -0.19812E-06   -0.40794E-06  1016   0.100E-02
   1 F= -.27586047E+03 E0= -.27586047E+03  d E =-.181179E-31
  in kB      -2.55133    -2.37251    -2.41644    -1.90362     0.07717     0.26965
  largest force 9.7 meV/Å
point 5
DAV:  14    -0.275860478900E+03   -0.33308E-07   -0.17996E-07   764   0.210E-03
   1 F= -.27586048E+03 E0= -.27586048E+03  d E =-.895371E-32
  in kB      -2.56690    -2.42491    -2.37598    -2.01467     0.05366     0.27653
  largest force 12.0 meV/Å
point 6
DAV:  14    -0.275860552468E+03    0.12478E-08   -0.85861E-09   756   0.569E-04
   1 F= -.27586055E+03 E0= -.27586055E+03  d E =-.102052E-31
  in kB      -2.56731    -2.41573    -2.43835    -1.97988     0.06807     0.31108
  largest force 3.6 meV/Å
point 7
DAV:  14    -0.275860567433E+03   -0.15098E-09   -0.52069E-09   752   0.508E-04
   1 F= -.27586057E+03 E0= -.27586057E+03  d E =-.141416E-31
  in kB      -2.56653    -2.40517    -2.44729    -1.96223     0.07252     0.32320
  largest force 3.9 meV/Å
point 8
DAV:  14    -0.275860583841E+03   -0.16835E-07   -0.42625E-09   720   0.741E-04
   1 F= -.27586058E+03 E0= -.27586058E+03  d E =-.118101E-31
  in kB      -2.56739    -2.40566    -2.43911    -1.97031     0.07092     0.33377
  largest force 2.4 meV/Å
point 9
DAV:  14    -0.275860583835E+03    0.18008E-09   -0.38054E-11   696   0.330E-05
   1 F= -.27586058E+03 E0= -.27586058E+03  d E =-.118125E-31
  in kB      -2.56654    -2.40487    -2.43833    -1.97028     0.07090     0.33374
  largest force 2.4 meV/Å
```

The last point's cell, positions and forces are:

```
  volume of cell :      420.03
      direct lattice vectors                 reciprocal lattice vectors
     5.800297000  0.043427000 -0.002273200     0.172417092 -0.001642142 -0.000427252
     0.075046400  7.875432300  0.015691000    -0.000958692  0.127025185 -0.019520593
     0.036259900  1.413854200  9.198507700     0.000044244 -0.000217088  0.108746479

 POSITION                                       TOTAL-FORCE (eV/Angst)
 -----------------------------------------------------------------------------------
      2.90449      3.51946      1.48846         0.000061     -0.000031     -0.000023
      1.58814      6.40155      6.56865         0.000880     -0.002235     -0.000428
      2.91794      1.91130      3.46233         0.000006     -0.000017      0.000027
      0.12234      8.77342      7.28455         0.000247      0.000074     -0.000038
      1.18937      1.82287      1.74499         0.000012     -0.000182      0.000083
      4.67245      1.89903      1.78361         0.000188      0.000019     -0.000112
      0.07486      3.96920      1.88973        -0.000013      0.000157      0.000039
      1.83045      8.79847      9.04033         0.000173      0.000091      0.000029
      4.16472      8.76651      8.99680         0.000022      0.000022      0.000204
      5.81406      2.70962      8.92614        -0.000006      0.000165      0.000004
      2.95451      1.74171      0.07501         0.000191     -0.000031     -0.000039
      1.35291      7.10845      6.66444        -0.000776      0.001849      0.000341
      5.83758      7.47238      1.49339        -0.000046      0.000086     -0.000088
      4.60855      6.49259      6.36634         0.000284     -0.000597     -0.000022
      1.80421      5.80717      1.76795         0.000151      0.000001     -0.000016
      2.96722      4.70947      7.28253        -0.000051      0.000089      0.000102
      5.85032      5.86541      3.45931        -0.000099     -0.000138     -0.000004
      4.12494      5.77361      1.73053         0.000247     -0.000067      0.000099
      3.01026      7.91677      1.89356         0.000537      0.000072     -0.000095
      4.69721      4.87147      9.02595        -0.000075      0.000007     -0.000085
      1.22648      4.79854      8.99194         0.000092     -0.000070      0.000064
      2.95807      6.62031      8.89253         0.000102     -0.000101      0.000012
      0.08822      5.66431      0.05946         0.000252     -0.000010     -0.000066
      4.21061      7.12463      6.43796        -0.000263      0.000654      0.000001
      2.93043      1.79042      1.80640         0.000031      0.000089      0.000061
      5.89894      8.84451      8.91591         0.000136     -0.000447      0.000205
      0.02796      2.62579      0.76903         0.000168      0.000141     -0.000122
      0.06342      5.70560      1.79792         0.000402      0.000030      0.000135
      2.96340      4.88828      8.91185        -0.000035     -0.000263     -0.000029
      2.96385      6.56984      0.74875        -0.000041      0.000051      0.000118
      0.05051      0.79055      4.26338        -0.000840     -0.000092     -0.000239
      2.96054      4.83407      4.24733        -0.000296     -0.000012     -0.000076
      0.05566      3.73991      6.43738        -0.002240      0.000529     -0.000092
      2.94025      1.99573      6.63406         0.000600      0.000166      0.000049
 -----------------------------------------------------------------------------------
    total drift:                               -0.001690     -0.006742      0.002278
```

Strain 6 reversed is ε₆ = −1.5%.

```
point 1
DAV:  12    -0.275855836582E+03    0.11383E-05   -0.36604E-07   944   0.420E-03
   1 F= -.27585584E+03 E0= -.27585584E+03  d E =-.209748E-30
  in kB      -2.61490    -2.90465    -2.34192     4.35187    -0.02162    -1.06155
  largest force 175.0 meV/Å
point 2
DAV:   8    -0.275860027895E+03   -0.56790E-06   -0.64721E-06  1520   0.116E-02
   1 F= -.27586003E+03 E0= -.27586003E+03  d E =-.403334E-29
  in kB      -2.94250    -2.94593    -2.95878     1.82985    -0.00879    -0.34700
  largest force 28.7 meV/Å
point 3
DAV:  11    -0.275859285094E+03    0.14976E-07   -0.39820E-06  1008   0.122E-02
   1 F= -.27585929E+03 E0= -.27585929E+03  d E =-.113488E-27
  in kB      -2.49908    -2.43251    -2.35121     1.60417    -0.05758     0.04104
  largest force 28.5 meV/Å
point 4
DAV:  11    -0.275860294167E+03    0.20312E-06   -0.99610E-07   888   0.705E-03
   1 F= -.27586029E+03 E0= -.27586029E+03  d E =-.563491E-29
  in kB      -2.50944    -2.44434    -2.46165     1.90786    -0.01297    -0.25330
  largest force 13.2 meV/Å
point 5
DAV:  14    -0.275860400006E+03    0.81818E-08   -0.49478E-08   768   0.166E-03
   1 F= -.27586040E+03 E0= -.27586040E+03  d E =-.105733E-27
  in kB      -2.52532    -2.36318    -2.38267     2.01042     0.01337    -0.24444
  largest force 16.0 meV/Å
point 6
DAV:  14    -0.275860480200E+03    0.13970E-08   -0.62806E-09   756   0.577E-04
   1 F= -.27586048E+03 E0= -.27586048E+03  d E =-.694091E-28
  in kB      -2.53293    -2.43134    -2.42695     1.99928     0.01637    -0.30155
  largest force 5.2 meV/Å
point 7
DAV:  14    -0.275860508682E+03   -0.37689E-08   -0.18855E-08   732   0.110E-03
   1 F= -.27586051E+03 E0= -.27586051E+03  d E =-.104529E-27
  in kB      -2.53525    -2.39314    -2.41802     1.98512     0.02708    -0.33885
  largest force 4.9 meV/Å
point 8
DAV:  14    -0.275860520238E+03    0.72196E-08   -0.16892E-08   756   0.799E-04
   1 F= -.27586052E+03 E0= -.27586052E+03  d E =-.128106E-27
  in kB      -2.53834    -2.39957    -2.43689     1.96942     0.03263    -0.35325
  largest force 2.7 meV/Å
point 9
DAV:  14    -0.275860520231E+03   -0.80399E-09   -0.46006E-11   720   0.434E-05
   1 F= -.27586052E+03 E0= -.27586052E+03  d E =-.128230E-27
  in kB      -2.53634    -2.39760    -2.43509     1.96965     0.03306    -0.35300
  largest force 2.7 meV/Å
```

The last point's cell, positions and forces are:

```
  volume of cell :      420.03
      direct lattice vectors                 reciprocal lattice vectors
     5.800298200 -0.043577400 -0.002273200     0.172411854  0.000944073 -0.000427250
    -0.043083200  7.875192500  0.015691000     0.000946684  0.127025096 -0.019520594
     0.015054900  1.413469400  9.198507700     0.000040993 -0.000216449  0.108746479

 POSITION                                       TOTAL-FORCE (eV/Angst)
 -----------------------------------------------------------------------------------
      2.91901      3.47641      1.48797        -0.000215      0.000070     -0.000136
      1.47245      6.37975      6.58592         0.000688     -0.002458     -0.000096
      2.90796      1.86856      3.46202        -0.000106      0.000023     -0.000201
     -0.01854      8.77436      7.28425        -0.000247      0.000054     -0.000052
      1.15008      1.85539      1.78254        -0.000258      0.000630      0.000057
      4.63300      1.78042      1.74526        -0.000122     -0.000186     -0.000098
      5.75209      3.92606      1.88733        -0.000092      0.000212      0.000096
      1.72100      8.72361      9.00152        -0.000348     -0.000193     -0.000134
      4.05523      8.75452      9.03594         0.000013     -0.000072      0.000184
      0.04859      2.66641      8.92808        -0.000267      0.000355      0.000065
      2.86756      1.69828      0.07490         0.000122      0.000375     -0.000142
      1.27247      7.09970      6.66232        -0.000318      0.002388      0.000143
     -0.00638      7.42929      1.49565         0.000020     -0.000284     -0.000039
      4.51101      6.41418      6.35281         0.000323     -0.000708     -0.000158
      1.70697      5.73227      1.73183         0.000081     -0.000146     -0.000046
      2.87607      4.66372      7.28274        -0.000063      0.000127      0.000043
     -0.01956      5.82194      3.46198        -0.001616      0.001291     -0.001774
      4.02761      5.76154      1.76619         0.000337      0.000218      0.000372
      2.83156      7.87379      1.89334         0.000806     -0.001206      0.000717
      4.64429      4.75362      8.98680        -0.000265     -0.000172     -0.000091
      1.17376      4.83050      9.03100        -0.000163      0.000043      0.000043
      2.92900      6.57672      8.89127         0.000016     -0.000361      0.000148
      5.74383      5.62105      0.05699         0.000019      0.000137      0.000439
      4.11312      7.04304      6.44486        -0.000701      0.001158      0.000406
      2.89221      1.74747      1.80607        -0.000343      0.000287      0.000040
     -0.01401      8.80081      8.91782        -0.000223      0.001160     -0.001367
     -0.00773      2.62628      0.76856         0.000605     -0.000313      0.000367
      5.76756      5.66245      1.79565        -0.000602     -0.000448      0.000080
      2.90709      4.84433      8.91139        -0.000151     -0.000191      0.000047
      2.87051      6.52650      0.74858         0.000354      0.000113     -0.000448
      5.80072      0.75003      4.25988         0.000518     -0.000128      0.000313
      2.85472      4.79107      4.24736         0.000905     -0.000304      0.000036
      5.76364      3.69793      6.43460         0.000672     -0.001415      0.000962
      2.90362      1.94931      6.63284         0.000622     -0.000056      0.000221
 -----------------------------------------------------------------------------------
    total drift:                               -0.001240     -0.007166      0.002290
```

### From the stresses to their changes

With a finite basis, VASP's normal stresses carry an offset, which its energies don't, and which falls as one over the volume. It can be read from any strain that changes the volume, provided that both its cells settled and stayed in the same state. Between the two signs, Simpson's rule gives the work per volume as (σ₊ + 4σ₀ + σ₋)·ε/3, and the excess of that over the rise in energy per volume, divided by the change in relative volume, is the offset.

| strain | work (MPa) | rise in energy (MPa) | change in relative volume | offset (GPa) |
| --- | --- | --- | --- | --- |
| 1 | 4.94 | -0.20 | 0.020 | 0.257 |
| 2 | 4.63 | -0.54 | 0.020 | 0.258 |
| 3 | 4.65 | -0.64 | 0.020 | 0.264 |

Their median, 0.258 GPa, times the unstrained volume over the cell's own, is taken off every normal stress from here on. The values span 0.007 GPa. That leaves the unstrained cell with a stress of -0.005 -0.023 -0.019 -0.007 0.000 -0.002 GPa.

Strain 1. Less the offset, the relaxed stress is 0.752 0.036 0.068 -0.024 -0.002 0.001 GPa, and the opposite strain's -0.799 -0.084 -0.112 0.012 0.001 -0.002. Half their difference is 0.776 0.060 0.090 -0.018 -0.002 0.001 GPa. From the first points, with the atoms clamped, it is 0.930 0.120 0.173 -0.063 -0.001 -0.011 GPa. The atoms relaxed away from where the strain put them. Taking half the difference between the two signs, the root mean square and the largest shift of each element are, in mÅ: H 5.9 and 10.4; Al 1.5 and 2.4; Cs 5.6 and 7.3; Hg 5.8 and 7.1.

Strain 2. Less the offset, the relaxed stress is 0.051 0.511 0.087 0.043 0.003 -0.001 GPa, and the opposite strain's -0.069 -0.581 -0.126 -0.061 -0.003 -0.001. Half their difference is 0.060 0.546 0.107 0.052 0.003 0.000 GPa. From the first points, with the atoms clamped, it is 0.119 0.979 0.244 0.021 -0.006 -0.042 GPa. The atoms relaxed away from where the strain put them. Taking half the difference between the two signs, the root mean square and the largest shift of each element are, in mÅ: H 10.6 and 17.3; Al 4.1 and 6.2; Cs 18.2 and 22.1; Hg 16.0 and 19.6.

Strain 3. Less the offset, the relaxed stress is 0.081 0.079 0.333 -0.024 -0.001 0.000 GPa, and the opposite strain's -0.099 -0.133 -0.413 0.012 -0.001 -0.002. Half their difference is 0.090 0.106 0.373 -0.018 0.000 0.001 GPa. From the first points, with the atoms clamped, it is 0.174 0.245 1.064 -0.058 0.001 0.002 GPa. The atoms relaxed away from where the strain put them. Taking half the difference between the two signs, the root mean square and the largest shift of each element are, in mÅ: H 12.4 and 21.6; Al 6.4 and 8.4; Cs 11.4 and 12.5; Hg 13.4 and 17.0.

Strain 4. Less the offset, the relaxed stress is -0.036 0.052 -0.053 0.177 0.011 -0.003 GPa, and the opposite strain's 0.020 -0.101 0.003 -0.186 -0.012 0.001. Half their difference is -0.028 0.076 -0.028 0.182 0.012 -0.002 GPa. From the first points, with the atoms clamped, it is -0.095 0.031 -0.087 0.529 0.000 -0.008 GPa. The atoms relaxed away from where the strain put them. Taking half the difference between the two signs, the root mean square and the largest shift of each element are, in mÅ: H 17.0 and 31.4; Al 10.3 and 13.1; Cs 14.7 and 15.2; Hg 13.1 and 15.6.

Strain 5. Less the offset, the relaxed stress is -0.010 -0.024 -0.023 0.003 0.122 -0.036 GPa, and the opposite strain's -0.007 -0.029 -0.021 -0.018 -0.119 0.034. Half their difference is -0.001 0.003 -0.001 0.010 0.121 -0.035 GPa. From the first points, with the atoms clamped, it is -0.002 -0.008 0.001 0.000 0.475 -0.107 GPa. The atoms relaxed away from where the strain put them. Taking half the difference between the two signs, the root mean square and the largest shift of each element are, in mÅ: H 19.8 and 36.1; Al 10.7 and 15.9; Cs 17.2 and 18.9; Hg 23.6 and 30.0.

Strain 6. Less the offset, the relaxed stress is -0.002 -0.018 -0.015 -0.007 -0.033 0.197 GPa, and the opposite strain's -0.005 -0.019 -0.015 -0.003 0.035 -0.197. Half their difference is 0.002 0.000 0.000 -0.002 -0.034 0.197 GPa. From the first points, with the atoms clamped, it is -0.015 -0.063 0.003 -0.008 -0.106 0.433 GPa. The atoms relaxed away from where the strain put them. Taking half the difference between the two signs, the root mean square and the largest shift of each element are, in mÅ: H 27.2 and 37.4; Al 6.3 and 9.7; Cs 18.0 and 19.2; Hg 13.1 and 18.1.

### Checks

The energies give a second estimate of each strain's stiffness, ε·Cε/|ε|², which owes nothing to the stresses. It can be much noisier, since the number of plane waves changes in steps with the cell, and so is only a check against gross errors. The sag is the work done on a cell, by the trapezoid rule, less its rise in energy, as a mean over the two signs. It is near zero if the response is linear, and large if the atoms or electrons fell into another state.

| strain | stiffness from the stresses (GPa) | from the energies (GPa) | mean sag (meV/atom) | largest shift of an atom (mÅ) | largest stress that the fit misses (GPa) |
| --- | --- | --- | --- | --- | --- |
| 1 | 77.6 | 77.4 | 0.001 | 10.8 | 0.001 |
| 2 | 54.6 | 54.5 | 0.000 | 23.4 | 0.001 |
| 3 | 37.3 | 35.6 | 0.007 | 22.5 | 0.001 |
| 4 | 12.1 | 11.9 | 0.002 | 31.5 | 0.001 |
| 5 | 8.0 | 7.8 | 0.002 | 37.4 | 0.001 |
| 6 | 13.1 | 13.3 | -0.001 | 37.5 | 0.000 |

To test the k-mesh, strain 1's relaxed cells were calculated again on a 4×3×3 mesh, without relaxing further. Less the offset, the stress came out, in GPa, as:

```
strain 1          0.7566 0.0839 0.0575 -0.0143 -0.0022 0.0017
strain 1 reversed -0.7887 -0.0313 -0.1257 0.0227 0.0007 -0.0006
```

Divided by the strain's smallest component, 1%, the change in half their difference moves a constant by at most 0.30 GPa.

To test the strain's size, strain 6 was repeated at half of it.

For ε₆ = 0.75%, the points were:

```
point 1
DAV:  12    -0.275862272767E+03    0.90242E-06   -0.30407E-07   952   0.351E-03
   1 F= -.27586227E+03 E0= -.27586227E+03  d E =-.139869E-14
  in kB      -2.42618    -2.01005    -2.38803    -2.14901     0.10660     0.53533
  largest force 88.9 meV/Å
point 2
DAV:   8    -0.275863361817E+03    0.42302E-06   -0.22651E-07   952   0.368E-03
   1 F= -.27586336E+03 E0= -.27586336E+03  d E =-.695366E-33
  in kB      -2.65506    -2.46045    -2.54079    -0.92352     0.08632     0.18629
  largest force 19.5 meV/Å
point 3
DAV:  11    -0.275862534921E+03   -0.18370E-07   -0.62722E-06  1232   0.173E-02
   1 F= -.27586253E+03 E0= -.27586253E+03  d E =-.413512E-30
  in kB      -2.62931    -2.38972    -2.32353    -0.50359     0.10551    -0.11439
  largest force 34.8 meV/Å
point 4
DAV:  11    -0.275863343484E+03    0.80492E-07   -0.98285E-07   928   0.689E-03
   1 F= -.27586334E+03 E0= -.27586334E+03  d E =-.689560E-31
  in kB      -2.54351    -2.32643    -2.37985    -0.91655     0.08769     0.11121
  largest force 13.1 meV/Å
point 5
DAV:  14    -0.275863366405E+03   -0.23956E-08   -0.67818E-09   768   0.621E-04
   1 F= -.27586337E+03 E0= -.27586337E+03  d E =-.351595E-31
  in kB      -2.55452    -2.38741    -2.39299    -0.96881     0.06674     0.10733
  largest force 6.6 meV/Å
point 6
DAV:  14    -0.275863402357E+03   -0.66193E-08   -0.23661E-08   756   0.863E-04
   1 F= -.27586340E+03 E0= -.27586340E+03  d E =-.351871E-31
  in kB      -2.54929    -2.36284    -2.42266    -0.98396     0.08193     0.15444
  largest force 2.1 meV/Å
point 7
DAV:  14    -0.275863402361E+03   -0.89130E-10   -0.48801E-11   744   0.398E-05
   1 F= -.27586340E+03 E0= -.27586340E+03  d E =-.356107E-31
  in kB      -2.54965    -2.36347    -2.42334    -0.98377     0.08190     0.15451
  largest force 3.0 meV/Å
```

For ε₆ = −0.75%, the points were:

```
point 1
DAV:  12    -0.275862273060E+03    0.80321E-06   -0.29433E-07   960   0.359E-03
   1 F= -.27586227E+03 E0= -.27586227E+03  d E =-.573106E-14
  in kB      -2.57985    -2.63732    -2.35783     2.18409     0.02636    -0.52801
  largest force 88.2 meV/Å
point 2
DAV:   8    -0.275863392855E+03   -0.14581E-06   -0.58454E-07   936   0.437E-03
   1 F= -.27586339E+03 E0= -.27586339E+03  d E =-.723149E-31
  in kB      -2.61169    -2.48677    -2.51056     0.89606     0.04506    -0.17585
  largest force 14.9 meV/Å
point 3
DAV:  11    -0.275863059157E+03    0.22453E-06   -0.74232E-07   840   0.821E-03
   1 F= -.27586306E+03 E0= -.27586306E+03  d E =-.171033E-29
  in kB      -2.51577    -2.40163    -2.41733     0.66908     0.01529     0.05193
  largest force 20.2 meV/Å
point 4
DAV:  11    -0.275863406331E+03    0.70031E-06   -0.28359E-06  1064   0.141E-02
   1 F= -.27586341E+03 E0= -.27586341E+03  d E =-.211358E-29
  in kB      -2.52779    -2.38596    -2.40807     0.92449     0.03987    -0.11863
  largest force 13.9 meV/Å
point 5
DAV:  14    -0.275863420865E+03   -0.17541E-07   -0.24168E-08   760   0.103E-03
   1 F= -.27586342E+03 E0= -.27586342E+03  d E =-.515870E-29
  in kB      -2.53113    -2.35552    -2.38749     1.01564     0.05931    -0.13314
  largest force 5.0 meV/Å
point 6
DAV:  14    -0.275863449431E+03   -0.78235E-08   -0.71939E-09   756   0.723E-04
   1 F= -.27586345E+03 E0= -.27586345E+03  d E =-.343462E-29
  in kB      -2.52924    -2.39116    -2.41671     1.00198     0.04893    -0.16005
  largest force 3.1 meV/Å
point 7
DAV:  14    -0.275863449864E+03   -0.38235E-08   -0.13305E-08   744   0.769E-04
   1 F= -.27586345E+03 E0= -.27586345E+03  d E =-.474554E-29
  in kB      -2.53750    -2.36682    -2.40036     0.97935     0.05742    -0.17055
  largest force 2.4 meV/Å
point 8
DAV:  14    -0.275863449862E+03    0.67303E-09   -0.38006E-11   720   0.392E-05
   1 F= -.27586345E+03 E0= -.27586345E+03  d E =-.475011E-29
  in kB      -2.53666    -2.36567    -2.39948     0.97923     0.05726    -0.17051
  largest force 2.6 meV/Å
```

Less the offset, the relaxed stress is -0.003 -0.022 -0.016 -0.008 -0.015 0.098 GPa, and the opposite strain's -0.005 -0.022 -0.019 -0.006 0.017 -0.098. Half their difference is 0.001 0.000 0.001 -0.001 -0.016 0.098 GPa. Doubled, that is 0.001 0.000 0.002 -0.002 -0.033 0.196 GPa, against the whole strain's 0.002 0.000 0.000 -0.002 -0.034 0.197. The difference has a part of 0.0005 GPa that is common to the three normal stresses, and at most 0.0018 GPa besides. The first is read as noise in the pressure, which any strain would have, and over a normal strain of 1% it is 0.05 GPa in a constant. The second holds noise as well as any curvature, and over the whole strain's smallest component, 1.5%, it is 0.12 GPa.

### The tensor

A least-squares fit of a tensor with the crystal's symmetry to all these stresses has 15 to spare. It leaves at most 0.09 GPa unexplained in a constant, and a standard deviation of 0.06 GPa. With the atoms relaxed it is, in GPa:

```
    77.6      6.0      9.0     -1.8     -0.1      0.1
     6.0     54.6     10.6      5.1      0.2      0.0
     9.0     10.6     37.3     -1.9     -0.1      0.0
    -1.8      5.1     -1.9     12.1      0.7     -0.1
    -0.1      0.2     -0.1      0.7      8.0     -2.3
     0.1      0.0      0.0     -0.1     -2.3     13.1
```

With the atoms clamped it is:

```
    93.0     12.0     17.4     -6.3     -0.1     -1.0
    12.0     97.9     24.4      2.1     -0.6     -4.2
    17.4     24.4    106.4     -5.8      0.1      0.2
    -6.3      2.1     -5.8     35.3      0.0     -0.6
    -0.1     -0.6      0.1      0.0     31.7     -7.1
    -1.0     -4.2      0.2     -0.6     -7.1     28.9
```

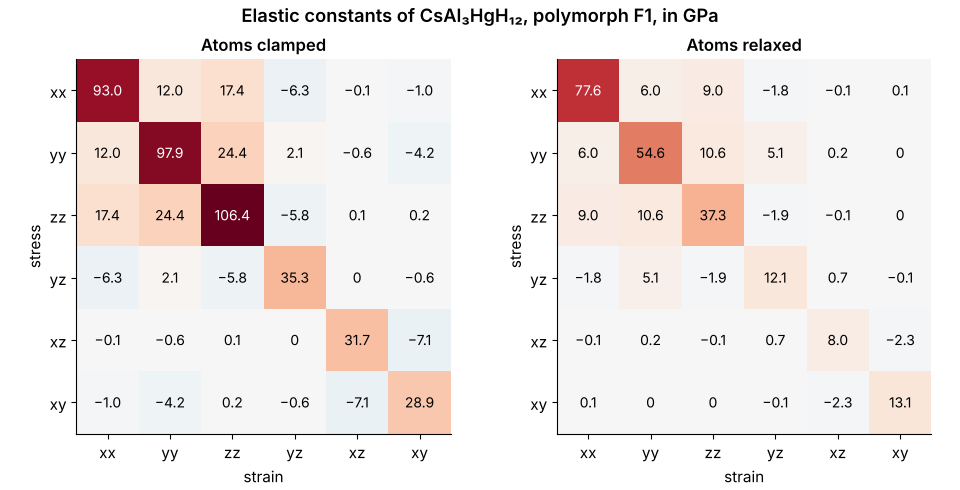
The elastic constants of polymorph F1 in GPa, with the atoms carried along by the strain (left) and after they relax (right). The atoms' own relaxation lowers the six diagonal constants by 17 to 75%.

The error bar of a constant is taken as the root of the summed squares of the fit's scatter, the change with the mesh and the change with the size of the strain, which is √(0.06² + 0.30² + 0.12²) = 0.32 GPa. A constant with an index of 1, 2 or 3 also has the noise in the pressure, which makes √(0.32² + 0.05²) = 0.33 GPa. It covers those alone, as far as the runs here test them. It leaves out the cutoff, the Fourier grids, the limit on forces, the stress left in the unstrained cell, the functional's error and the effect of temperature.

A crystal is mechanically stable if every strain costs energy, which needs all six eigenvalues to be positive in Kelvin's form, where each shear's row and column is multiplied by √2. They are 14.1, 20.9, 28.1, 33.7, 57.2 and 82.0 GPa. It is mechanically stable, since the tensor's least eigenvalue is 14.1 GPa, for a strain in the proportions ε₄ = −0.17, ε₅ = 1, ε₆ = 0.38. This tests uniform strains only. The atoms relax within each strained cell's own size and symmetry, so an unstable vibration need not show.

### A polycrystal's moduli

The compliance is the tensor's inverse. In 1/TPa it is:

```
   13.35    -1.12    -2.80     2.07    -0.04    -0.09
   -1.12    20.53    -6.06    -9.83     0.31    -0.04
   -2.80    -6.06    29.55     6.69    -0.26    -0.04
    2.07    -9.83     6.69    88.59    -8.02    -0.64
   -0.04     0.31    -0.26    -8.02   131.67    23.19
   -0.09    -0.04    -0.04    -0.64    23.19    80.23
```

Voigt's bound gives every grain the same strain. With A = C₁₁ + C₂₂ + C₃₃ = 169.5, B = C₁₂ + C₁₃ + C₂₃ = 25.6 and D = C₄₄ + C₅₅ + C₆₆ = 33.3 GPa, the bulk modulus is (A + 2B)/9 = 24.5 GPa and the shear modulus (A − B + 3D)/15 = 16.2 GPa. Reuss's bound gives every grain the same stress. The same sums of the compliance are A′ = 63.43, B′ = -9.98 and D′ = 300.50 per TPa, so the bulk modulus is 1/(A′ + 2B′) = 23.0 GPa and the shear modulus 15/(4A′ − 4B′ + 3D′) = 12.6 GPa.

Hill's means of the two bounds are K = 23.8 GPa and G = 14.4 GPa. Young's modulus is then 9KG/(3K + G) = 35.9 GPa, and Poisson's ratio (3K − 2G)/(6K + 2G) = 0.248. The universal index of anisotropy comes from the ratios of the bounds, as 5 × 16.248/12.551 + 24.518/22.999 − 6 = 1.54, where an isotropic solid has 0.

Pugh's ratio K/G is 1.65. The larger it is, the more easily the crystal shears for its resistance to compression.

### How it depends on direction

Written with four indices, C_ijkl is the entry of Voigt's matrix, and S_ijkl is that of the compliance above, halved for each of its two pairs of indices that is a shear. Along a unit vector n, Young's modulus is 1/(S_ijkl n_i n_j n_k n_l), and the linear compressibility, by which a pressure shortens that direction, is S_ijkk n_i n_j. The shear modulus and Poisson's ratio also depend on a second direction at right angles, so the table has their ranges. The squares of the three sound speeds are the eigenvalues of C_ijkl n_j n_l over the density. The directions are those of the conventional cell.

| direction | Young's modulus (GPa) | linear compressibility (1/TPa) | shear modulus (GPa) | Poisson's ratio | sound speeds (km/s) |
| --- | --- | --- | --- | --- | --- |
| [1 0 0] | 74.9 | 9.44 | 7.1 to 14.0 | 0.05 to 0.25 | 1.46, 2.04, 4.80 |
| [0 1 0] | 48.8 | 13.35 | 11.3 to 12.5 | 0.05 to 0.29 | 1.84, 1.97, 4.05 |
| [0 0 1] | 31.4 | 20.36 | 7.2 to 13.2 | 0.08 to 0.28 | 1.48, 2.08, 3.28 |
| [1 1 0] | 35.7 | 11.89 | 10.1 to 27.0 | 0.04 to 0.54 | 1.79, 2.94, 3.75 |
| [1 −1 0] | 35.6 | 12.06 | 8.8 to 26.6 | 0.05 to 0.53 | 1.68, 2.93, 3.74 |
| [1 0 1] | 23.1 | 17.27 | 12.9 to 15.0 | 0.14 to 0.46 | 2.04, 2.46, 3.22 |
| [1 0 −1] | 22.1 | 17.33 | 13.1 to 15.2 | 0.17 to 0.45 | 2.05, 2.47, 3.22 |
| [0 1 1] | 33.4 | 16.46 | 7.8 to 16.0 | 0.03 to 0.42 | 1.57, 2.14, 3.69 |
| [0 1 −1] | 32.0 | 18.76 | 10.7 to 13.3 | 0.10 to 0.30 | 1.88, 2.09, 3.33 |
| [1 1 1] | 27.1 | 15.25 | 11.7 to 15.3 | 0.25 to 0.34 | 2.07, 2.35, 3.51 |
| [1 1 −1] | 30.7 | 16.76 | 10.5 to 16.8 | 0.05 to 0.43 | 2.00, 2.40, 3.40 |
| [1 −1 1] | 27.6 | 16.83 | 11.4 to 17.3 | 0.04 to 0.49 | 2.01, 2.42, 3.33 |
| [1 −1 −1] | 24.7 | 15.36 | 12.3 to 15.3 | 0.23 to 0.39 | 2.06, 2.36, 3.48 |

Over all directions, given as Cartesian unit vectors, Young's modulus runs from 20.3 GPa along (-0.61, 0.35, 0.71) to 74.9 GPa along (1.00, 0.00, 0.00), and the linear compressibility runs from 9.44 per TPa along (1.00, 0.02, 0.00) to 20.73 per TPa along (0.00, -0.07, 1.00). The shear modulus runs from 7.1 to 30.2 GPa, and Poisson's ratio from 0.00 to 0.60.

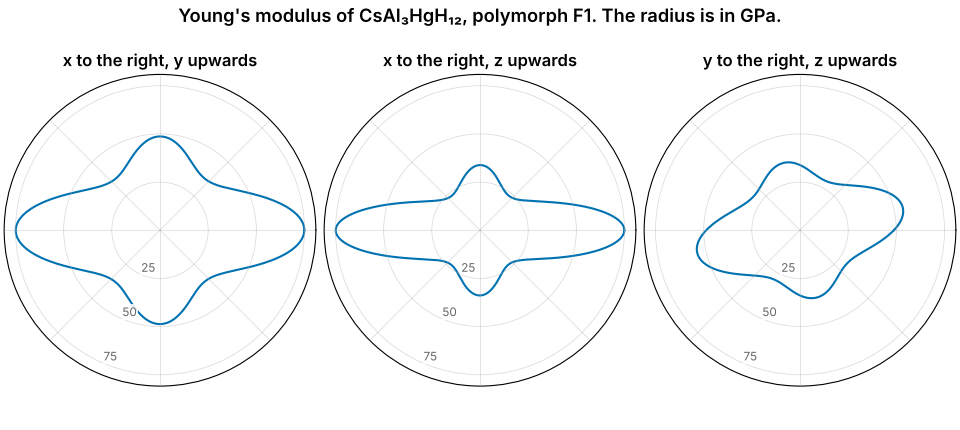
Young's modulus of polymorph F1 along each direction in the three Cartesian planes. An isotropic solid would give three equal circles. Over all directions, in these planes or not, it runs from 20.3 to 74.9 GPa.

### Sound and the Debye temperature

With the standard atomic masses, the cell's 853.08 u in 420.05 Å³ make a density ρ of 3.372 g/cm³. In a polycrystal the longitudinal speed is √((K + 4G/3)/ρ) = 3.569 km/s and the transverse √(G/ρ) = 2.066 km/s. With these as v_l and v_t, Debye's mean speed is v = [(2/v_t³ + 1/v_l³)/3]^(−1/3) = 2.294 km/s. Averaging the single crystal's own 1/v³ over directions gives 2.223 km/s instead. With 34 atoms in the cell, Debye's wave number is k_D = (6π² N/V)^(1/3) = 1.6861 per Å, and the Debye temperature is ħ k_D v/k_B = 295 K. It governs the lattice's heat capacity at low temperatures, and ignores the optical branches.

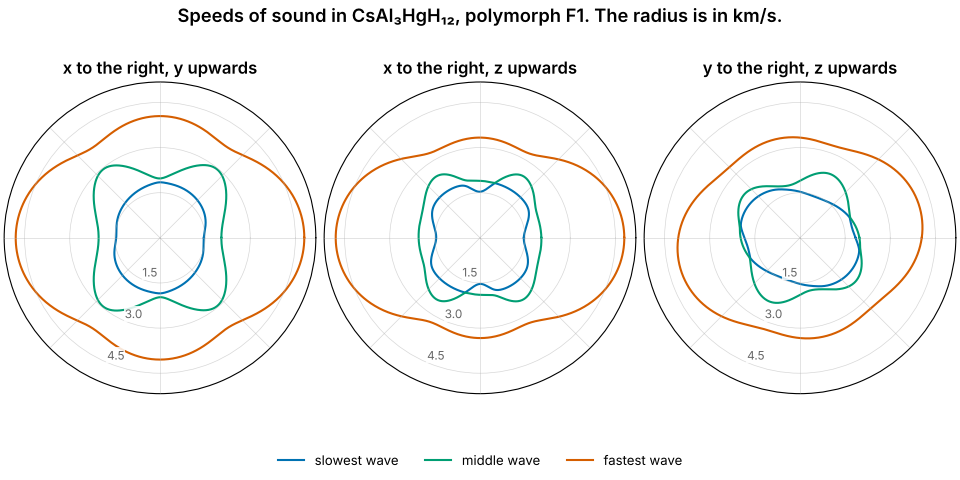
The phase speeds of the three sound waves of polymorph F1 along each direction in the three Cartesian planes. In these planes the slowest falls to 1.45 km/s, and the fastest reaches 4.80 km/s.

For error bars, the working above was repeated on 1,000 tensors. In each, every independent constant was shifted by a Gaussian draw with a standard deviation of 0.32 GPa. The noise in the pressure, 0.05 GPa, was drawn once for all the constants whose indices are both at most 3, and separately for each that has one such index. Half the range that holds the middle 68% of the results gives K = 23.8 ± 0.1 GPa, G = 14.4 ± 0.2 GPa, a Young's modulus of 35.9 ± 0.4 GPa, a Poisson's ratio of 0.248 ± 0.003, a longitudinal speed of 3.57 ± 0.01 km/s, a transverse speed of 2.07 ± 0.01 km/s and a Debye temperature of 295 ± 2 K. These leave out the uncertainty of Hill's mean itself, which the bounds put within ±0.8 GPa for K and ±1.8 GPa for G.

### Films

A film that is held to a substrate has an equal strain e in its plane and no stress on its faces. Its energy per volume is M e², where M is the plane's biaxial modulus, and its strain along the normal is proportional to e. The tensor gives these for the low-index planes:

| plane | biaxial modulus (GPa) | normal strain over e | energy at a misfit of 2% (meV/atom) |
| --- | --- | --- | --- |
| (1 0 0) | 55.1 | -0.19 | 1.7 |
| (0 1 0) | 59.8 | -0.46 | 1.8 |
| (0 0 1) | 66.2 | -0.54 | 2.0 |
| (1 1 0) | 43.2 | -0.60 | 1.3 |
| (1 0 1) | 43.1 | -0.73 | 1.3 |
| (1 0 −1) | 43.0 | -0.73 | 1.3 |
| (1 −1 0) | 43.3 | -0.61 | 1.3 |
| (0 1 1) | 62.8 | -0.43 | 1.9 |
| (0 1 −1) | 56.6 | -0.68 | 1.7 |
| (1 1 1) | 36.6 | -0.85 | 1.1 |
| (1 1 −1) | 45.7 | -0.67 | 1.4 |
| (1 −1 1) | 44.0 | -0.73 | 1.4 |
| (1 −1 −1) | 35.2 | -0.91 | 1.1 |

### How far to trust it

These are the constants of a perfect crystal at 0 K without vibrations. Warming usually softens a crystal, and pores soften a polycrystal much more. No error bar here covers the functional's own error. The cell has no centre of inversion, so a strain may polarise it. These constants are at zero electric field, and the sound speeds leave out the stiffening that such a polarisation would bring.

## Compression and biaxial strain of CsAl3HgH12, polymorph F1

The elastic constants hold for small strains. These calculations go further, to see how the crystal stiffens under pressure, which of its bonds give way, and what it would cost to hold it to a substrate. They also follow its gap.

The values are for this polymorph's structure F1-1.

### The set-up

The settings and the unstrained structure are those of the elastic constants: VASP with plane waves up to 600 eV and r²SCAN+rVV10, in a cell of 34 atoms with a 3×2×2 k-mesh. There is no spin polarisation or spin–orbit coupling. Normal stresses first have the finite basis's offset taken off, which the strained cells put at 0.258 GPa, with tension positive, times the unstrained volume over the cell's own. The unstrained cell keeps a stress of -0.005 -0.023 -0.019 -0.007 0.000 -0.002 GPa, with tension positive and in the order xx, yy, zz, yz, xz, xy. All pressures, stresses and energies here are counted from the unstrained cell's. A gap is the least over the k-mesh and the two k-points at which an earlier k-mesh had its band edges, so an edge that moved elsewhere, or to another k-point that was equivalent before the strain, would be missed. The k-points are in the calculated cell's reciprocal vectors. A relaxation starts from a guess in the open learned potential PET-OMat, as far as that stays near the start, and DFT takes it to forces under 10 meV/Å, or 20 after eight points. One that doesn't get there may end by repeating its best geometry. For each point the listings have VASP's last cycle, its energy in eV and its stress, and then the largest force. The stress is in kbar, in the order xx, yy, zz, xy, yz, zx, and is positive in compression, so a tenth of the mean of the first three is a pressure in GPa. The unstrained cell's last point was:

```
DAV:  14    -0.275864467810E+03   -0.98225E-10   -0.23691E-11   708   0.213E-05
   1 F= -.27586447E+03 E0= -.27586447E+03  d E =-.400567E-30
  in kB      -2.53311    -2.35426    -2.39449     0.01584     0.07078     0.00290
```

The levels, in eV, are:

```
on the mesh  k = 0.0000 0.0000 0.0000  highest filled 0.9460  lowest empty 4.0550
on the mesh  k = 0.0000 0.5000 0.0000  highest filled 0.8605  lowest empty 3.8470
at an edge   k = 0.0000 0.0000 0.0000  highest filled 0.9460  lowest empty 4.0550
at an edge   k = 0.0000 0.3333 0.0000  highest filled 0.8580  lowest empty 3.9003
```

The gap is 3.8470 − 0.9460 = 2.9010 eV.

### Under pressure

At each pressure the cell and the atoms relax to the least enthalpy, E + PV. The cell keeps its atoms and whatever symmetry it has, so a transition that needs a larger or less symmetric one would not show. Space groups are those found within 0.01 Å.

At a target of 2.00 GPa the points were:

```
point 1
DAV:   9    -0.275642781998E+03    0.67716E-06   -0.37295E-06  1416   0.103E-02
   1 F= -.27564278E+03 E0= -.27564278E+03  d E =-.140483E-57
  in kB      16.36739    15.55337    16.54962    -0.73530     0.65226    -0.12772
  largest force 537.1 meV/Å
point 2
DAV:  14    -0.275661748424E+03   -0.11883E-07   -0.39620E-07   768   0.497E-03
   1 F= -.27566175E+03 E0= -.27566175E+03  d E =-.370568E-56
  in kB      15.63320    16.95486    17.37143     0.24292    -0.04579     0.21136
  largest force 474.2 meV/Å
point 3
DAV:   9    -0.275661125557E+03   -0.46909E-06   -0.11041E-06  1024   0.736E-03
   1 F= -.27566113E+03 E0= -.27566113E+03  d E =-.213369E-52
  in kB      16.14753    18.11269    17.32224     0.12078    -0.84106     0.81713
  largest force 374.7 meV/Å
point 4
DAV:  11    -0.275647520514E+03   -0.16106E-05   -0.33204E-06  1128   0.163E-02
   1 F= -.27564752E+03 E0= -.27564752E+03  d E =-.179765E-53
  in kB      19.68494    18.44283    18.66794    -1.14984    -0.08044    -0.49149
  largest force 788.2 meV/Å
point 5
DAV:  13    -0.275640589012E+03   -0.12126E-05   -0.10136E-05  1504   0.144E-02
   1 F= -.27564059E+03 E0= -.27564059E+03  d E =-.767041E-59
  in kB      15.45560    16.66905    17.25307     1.67562     0.65143     0.23342
  largest force 976.4 meV/Å
point 6
DAV:  12    -0.275663860760E+03   -0.23542E-06   -0.38576E-07   832   0.500E-03
   1 F= -.27566386E+03 E0= -.27566386E+03  d E =-.232844E-53
  in kB      17.83262    17.74953    17.50334    -0.42305     0.11185    -0.12840
  largest force 270.6 meV/Å
point 7
DAV:   8    -0.275663966380E+03   -0.11430E-06   -0.12105E-05  1696   0.194E-02
   1 F= -.27566397E+03 E0= -.27566397E+03  d E =-.285316E-52
  in kB      15.75371    16.12139    17.13046     0.26169    -0.24905     0.59432
  largest force 606.0 meV/Å
point 8
DAV:   8    -0.275666399998E+03   -0.53402E-07   -0.44350E-06  1196   0.122E-02
   1 F= -.27566640E+03 E0= -.27566640E+03  d E =-.400851E-53
  in kB      17.45030    17.96421    17.59767    -0.12081     0.09182     0.07241
  largest force 67.9 meV/Å
point 9
DAV:   8    -0.275670860489E+03    0.19052E-06   -0.50060E-07   880   0.453E-03
   1 F= -.27567086E+03 E0= -.27567086E+03  d E =-.187597E-53
  in kB      16.62085    17.18859    17.29697     0.11537    -0.02942     0.24669
  largest force 226.1 meV/Å
point 10
DAV:   8    -0.275672006829E+03    0.42221E-07   -0.29112E-06  1072   0.109E-02
   1 F= -.27567201E+03 E0= -.27567201E+03  d E =-.530186E-53
  in kB      16.35820    17.40147    17.26211     0.42802    -0.04640     0.36651
  largest force 381.6 meV/Å
point 11
DAV:   8    -0.275673911262E+03    0.67782E-06   -0.50649E-06  1216   0.124E-02
   1 F= -.27567391E+03 E0= -.27567391E+03  d E =-.401610E-52
  in kB      16.46310    17.34077    17.34496     0.19086     0.12038     0.11213
  largest force 289.9 meV/Å
point 12
DAV:  10    -0.275672628465E+03   -0.90249E-06   -0.87011E-06  1360   0.151E-02
   1 F= -.27567263E+03 E0= -.27567263E+03  d E =-.191310E-52
  in kB      17.33954    17.21332    17.75158    -0.32419     0.01244     0.08368
  largest force 297.0 meV/Å
point 13
DAV:  11    -0.275675535076E+03   -0.27474E-06   -0.32274E-06  1160   0.104E-02
   1 F= -.27567554E+03 E0= -.27567554E+03  d E =-.624663E-54
  in kB      17.52498    18.49255    17.97489     0.20369     0.26168    -0.03647
  largest force 75.9 meV/Å
point 14
DAV:   8    -0.275673799451E+03    0.93220E-06   -0.13959E-05  1560   0.193E-02
   1 F= -.27567380E+03 E0= -.27567380E+03  d E =-.168231E-51
  in kB      15.98372    15.54293    17.38483     1.23941    -0.23300     0.06267
  largest force 803.0 meV/Å
point 15
DAV:   8    -0.275683644115E+03    0.61471E-06   -0.20744E-06  1144   0.745E-03
   1 F= -.27568364E+03 E0= -.27568364E+03  d E =-.138272E-50
  in kB      17.11083    17.64223    17.13377     0.01171     0.22838     0.02043
  largest force 99.0 meV/Å
point 16
DAV:  10    -0.275684812139E+03    0.27990E-06   -0.53416E-06  1248   0.160E-02
   1 F= -.27568481E+03 E0= -.27568481E+03  d E =-.176710E-50
  in kB      17.09113    16.54868    17.19608     0.00786    -0.08848    -0.09019
  largest force 178.9 meV/Å
point 17
DAV:   8    -0.275685070318E+03    0.90762E-07   -0.53075E-07   920   0.515E-03
   1 F= -.27568507E+03 E0= -.27568507E+03  d E =-.134711E-50
  in kB      17.22510    17.23681    17.41470     0.11286    -0.06630     0.03283
  largest force 126.5 meV/Å
point 18
DAV:   8    -0.275686268571E+03    0.87914E-06   -0.80250E-06  1424   0.156E-02
   1 F= -.27568627E+03 E0= -.27568627E+03  d E =-.558149E-50
  in kB      17.17031    17.48591    17.50717     0.14633     0.04945     0.02827
  largest force 65.3 meV/Å
point 19
DAV:   8    -0.275688076600E+03    0.49770E-06   -0.11875E-05  1472   0.196E-02
   1 F= -.27568808E+03 E0= -.27568808E+03  d E =-.326233E-50
  in kB      17.13577    17.43374    17.51934     0.16778     0.08946     0.07317
  largest force 75.3 meV/Å
point 20
DAV:   8    -0.275686198627E+03   -0.51505E-06   -0.22255E-06   984   0.942E-03
   1 F= -.27568620E+03 E0= -.27568620E+03  d E =-.183617E-49
  in kB      17.21545    17.51789    17.45028     0.07522     0.09654     0.02993
  largest force 36.9 meV/Å
point 21
DAV:   7    -0.275685359400E+03   -0.66743E-06   -0.40963E-06  1184   0.873E-03
   1 F= -.27568536E+03 E0= -.27568536E+03  d E =-.169853E-49
  in kB      17.45763    17.61534    17.57231    -0.02892     0.05466    -0.00022
  largest force 12.5 meV/Å
```

The last point's cell, positions and forces are:

```
  volume of cell :      390.33
      direct lattice vectors                 reciprocal lattice vectors
     5.702938760 -0.000795751 -0.002474012     0.175347963 -0.000330639 -0.000420827
     0.014551201  7.686232881  0.024129713     0.000009353  0.130166481 -0.020307969
     0.024002332  1.389952904  8.909089137     0.000048668 -0.000352640  0.112299806

 POSITION                                       TOTAL-FORCE (eV/Angst)
 -----------------------------------------------------------------------------------
      2.85953      3.44211      1.46235        -0.000446     -0.000930      0.000153
      1.35188      6.21353      6.31037        -0.003381      0.003049     -0.000454
      2.86028      1.86793      3.43817        -0.000103     -0.000201      0.000260
      0.05055      8.57776      6.99353         0.000079     -0.001181     -0.000560
      1.14049      1.76179      1.73495        -0.000511     -0.000011     -0.001095
      4.57902      1.76585      1.73668        -0.000211      0.000026     -0.000368
      0.01360      3.84512      1.91106        -0.000181      0.000032      0.000125
      1.75130      8.60576      8.72748        -0.000523     -0.000059     -0.000816
      4.02957      8.59996      8.71786        -0.000021     -0.000101     -0.000307
      0.02566      2.63544      8.59120         0.000015      0.000016     -0.000355
      2.86072      1.65753      0.06495         0.000019      0.000511     -0.000221
      1.42685      6.95401      6.41042         0.002988     -0.003863     -0.000701
      5.71537      7.26515      1.47325        -0.000509     -0.000528     -0.000305
      4.53362      6.30351      6.20445        -0.011178      0.004148      0.003792
      1.73164      5.59502      1.71674        -0.000619      0.000093     -0.000995
      2.87212      4.54889      6.98907        -0.000296      0.000104      0.000713
      5.71610      5.67840      3.43256        -0.000393     -0.000200     -0.000351
      4.00053      5.58911      1.71164        -0.000019     -0.000111     -0.000446
      2.87377      7.67747      1.92627        -0.000326     -0.000211     -0.000538
      4.60000      4.74821      8.69874        -0.000189     -0.000203      0.000336
      1.16579      4.74673      8.70115        -0.000056     -0.000309     -0.000100
      2.88676      6.47801      8.53859        -0.000360     -0.000060      0.000070
      0.01589      5.50468      0.03988        -0.000426      0.000306     -0.000447
      4.08767      6.89990      6.29915         0.010731     -0.004569     -0.002998
      2.85974      1.72828      1.79218        -0.001071     -0.001505      0.000669
      0.03852      8.60309      8.61358         0.001706     -0.000541      0.004876
      0.00788      2.56634      0.75067         0.000264     -0.000075     -0.000838
      5.71731      5.55790      1.77627         0.001075     -0.000256     -0.000544
      2.88276      4.76279      8.60257        -0.000208      0.000767     -0.000093
      2.86685      6.39370      0.73142        -0.000137      0.000224      0.000632
      5.71319      0.76348      4.15214         0.001239      0.000444      0.003095
      2.86490      4.76506      4.15464        -0.000524      0.000286     -0.000251
      5.71184      3.69364      6.19737         0.001521      0.002093     -0.002657
      2.86613      1.89227      6.38763         0.002050      0.002815      0.000720
 -----------------------------------------------------------------------------------
    total drift:                                0.000069      0.001387      0.004751
```

The levels, in eV, are:

```
on the mesh  k = 0.0000 0.0000 0.0000  highest filled 1.4954  lowest empty 4.5649
on the mesh  k = 0.0000 0.5000 0.0000  highest filled 1.4091  lowest empty 4.2742
at an edge   k = 0.0000 0.0000 0.0000  highest filled 1.4954  lowest empty 4.5649
at an edge   k = 0.0000 0.3333 0.0000  highest filled 1.3990  lowest empty 4.3343
```

The gap is 4.2742 − 1.4954 = 2.7788 eV.

At a target of 5.00 GPa the points were:

```
point 1
DAV:   9    -0.274899337441E+03   -0.24505E-06   -0.25959E-06  1096   0.871E-03
   1 F= -.27489934E+03 E0= -.27489934E+03  d E =-.430426-107
  in kB      41.23510    42.98796    45.06953     1.65060     0.15241    -1.23351
  largest force 818.9 meV/Å
point 2
DAV:  12    -0.274953454249E+03   -0.68645E-07   -0.52526E-06  1392   0.200E-02
   1 F= -.27495345E+03 E0= -.27495345E+03  d E =-.109405-110
  in kB      45.68326    43.73215    47.69642    -1.90431    -0.99958    -0.31884
  largest force 1360.9 meV/Å
point 3
DAV:  15    -0.274921231136E+03   -0.50027E-06   -0.20450E-06   944   0.894E-03
   1 F= -.27492123E+03 E0= -.27492123E+03  d E =-.787639E-15
  in kB      55.67436    53.99644    51.60759     0.64673     0.83329     2.20124
  largest force 1187.1 meV/Å
point 4
DAV:  16    -0.274958824711E+03   -0.78933E-06   -0.15466E-06  1136   0.667E-03
   1 F= -.27495882E+03 E0= -.27495882E+03  d E =-.451452E-15
  in kB      44.80541    47.91595    47.48723     1.26106     0.32624     0.33271
  largest force 868.5 meV/Å
point 5
DAV:  13    -0.274977739982E+03   -0.16508E-05   -0.47460E-06  1192   0.107E-02
   1 F= -.27497774E+03 E0= -.27497774E+03  d E =-.179360-109
  in kB      45.37416    45.10828    45.04326    -0.43233    -0.55004    -1.51574
  largest force 810.9 meV/Å
point 6
DAV:  14    -0.274981221694E+03   -0.44799E-06   -0.15749E-06   920   0.108E-02
   1 F= -.27498122E+03 E0= -.27498122E+03  d E =-.195337E-13
  in kB      48.40145    47.94937    47.66571    -0.43677    -0.01721     0.02927
  largest force 331.1 meV/Å
point 7
DAV:  11    -0.274999623737E+03   -0.10539E-05   -0.14582E-05  1464   0.277E-02
   1 F= -.27499962E+03 E0= -.27499962E+03  d E =-.139165E-13
  in kB      46.98704    47.74469    47.54193    -0.41453    -0.00352     0.09932
  largest force 136.2 meV/Å
point 8
DAV:   9    -0.274997506856E+03   -0.56794E-06   -0.76828E-07   968   0.830E-03
   1 F= -.27499751E+03 E0= -.27499751E+03  d E =-.318996E-12
  in kB      43.28249    44.69136    46.94350    -0.58317    -1.18691     0.13730
  largest force 909.2 meV/Å
point 9
DAV:  12    -0.275004400092E+03   -0.11940E-05   -0.13814E-06   880   0.107E-02
   1 F= -.27500440E+03 E0= -.27500440E+03  d E =-.667380E-13
  in kB      46.64484    47.35729    47.34878    -0.24121    -0.06611    -0.13428
  largest force 197.4 meV/Å
point 10
DAV:  11    -0.275009330205E+03    0.43890E-06   -0.27613E-06   976   0.142E-02
   1 F= -.27500933E+03 E0= -.27500933E+03  d E =-.235940E-12
  in kB      44.86598    45.92315    46.15233     0.07329    -0.16724    -0.31134
  largest force 343.7 meV/Å
point 11
DAV:   8    -0.275007408834E+03    0.48017E-06   -0.88184E-07  1008   0.573E-03
   1 F= -.27500741E+03 E0= -.27500741E+03  d E =-.284169E-15
  in kB      45.25096    46.15438    47.12063    -0.36416    -0.20458    -0.37468
  largest force 453.8 meV/Å
point 12
DAV:   8    -0.274998270334E+03   -0.36705E-06   -0.48963E-06  1288   0.115E-02
   1 F= -.27499827E+03 E0= -.27499827E+03  d E =-.146006E-18
  in kB      47.62189    50.11171    50.58063     0.17797     0.33813     1.01061
  largest force 506.2 meV/Å
point 13
DAV:   8    -0.275008944646E+03    0.12242E-05   -0.37736E-06  1184   0.997E-03
   1 F= -.27500894E+03 E0= -.27500894E+03  d E =-.340450E-14
  in kB      48.47148    48.54223    47.58577    -0.33444     0.53571     0.08795
  largest force 402.0 meV/Å
point 14
DAV:   7    -0.275013813978E+03   -0.80550E-06   -0.49365E-06  1248   0.137E-02
   1 F= -.27501381E+03 E0= -.27501381E+03  d E =-.357479E-15
  in kB      46.94230    48.15228    47.94239     0.38737     0.21295     0.24543
  largest force 271.5 meV/Å
point 15
DAV:   8    -0.275023644944E+03    0.80814E-06   -0.26367E-06  1112   0.906E-03
   1 F= -.27502364E+03 E0= -.27502364E+03  d E =-.625135E-15
  in kB      46.26460    46.65025    47.66466    -0.11926    -0.28045     0.13927
  largest force 312.9 meV/Å
point 16
DAV:   8    -0.275028585408E+03    0.13404E-06   -0.68104E-07  1032   0.489E-03
   1 F= -.27502859E+03 E0= -.27502859E+03  d E =-.165019E-16
  in kB      46.48707    46.97228    47.20853    -0.17698    -0.02848     0.11879
  largest force 237.3 meV/Å
point 17
DAV:   8    -0.275017568267E+03   -0.78854E-06   -0.36896E-06  1120   0.101E-02
   1 F= -.27501757E+03 E0= -.27501757E+03  d E =-.142793E-15
  in kB      47.21259    48.03660    47.83538    -0.00825     0.05204     0.16496
  largest force 71.9 meV/Å
point 18
DAV:   8    -0.275010525480E+03    0.17351E-06   -0.71898E-07  1024   0.520E-03
   1 F= -.27501053E+03 E0= -.27501053E+03  d E =-.217321E-18
  in kB      46.45006    46.57066    47.72040     1.62171    -0.32939    -0.01756
  largest force 681.1 meV/Å
point 19
DAV:   8    -0.275026542965E+03   -0.61635E-07   -0.24377E-06  1092   0.896E-03
   1 F= -.27502654E+03 E0= -.27502654E+03  d E =-.346529E-16
  in kB      47.18153    47.78262    47.25795    -0.07672     0.10882     0.10420
  largest force 108.3 meV/Å
point 20
DAV:   8    -0.275032802609E+03   -0.77349E-07   -0.38413E-06  1184   0.113E-02
   1 F= -.27503280E+03 E0= -.27503280E+03  d E =-.308164E-16
  in kB      47.13157    47.34457    47.36696     0.21887     0.11251     0.11780
  largest force 79.9 meV/Å
point 21
DAV:   8    -0.275030980735E+03    0.40171E-06   -0.82214E-06  1296   0.168E-02
   1 F= -.27503098E+03 E0= -.27503098E+03  d E =-.110942E-16
  in kB      46.64570    45.81453    47.19161     0.57201    -0.01804     0.15681
  largest force 392.1 meV/Å
point 22
DAV:   8    -0.275030469179E+03    0.63312E-06   -0.60967E-06  1376   0.130E-02
   1 F= -.27503047E+03 E0= -.27503047E+03  d E =-.211988E-16
  in kB      47.25136    47.53298    47.49287     0.13657     0.12935     0.07990
  largest force 43.4 meV/Å
point 23
DAV:   8    -0.275032743582E+03   -0.16906E-06   -0.33490E-06  1052   0.110E-02
   1 F= -.27503274E+03 E0= -.27503274E+03  d E =-.159974E-16
  in kB      47.11721    47.41681    47.42667     0.20052     0.07637     0.12041
  largest force 89.4 meV/Å
point 24
DAV:   8    -0.275034891108E+03    0.30211E-06   -0.33758E-06  1112   0.973E-03
   1 F= -.27503489E+03 E0= -.27503489E+03  d E =-.696512E-16
  in kB      46.81814    46.77896    47.13699     0.19740     0.05336    -0.00821
  largest force 153.8 meV/Å
point 25
DAV:   8    -0.275030465513E+03   -0.67025E-06   -0.36329E-06  1096   0.112E-02
   1 F= -.27503047E+03 E0= -.27503047E+03  d E =-.150160E-16
  in kB      47.27869    47.28636    47.40408     0.10255     0.05028     0.06836
  largest force 54.6 meV/Å
point 26
DAV:   8    -0.275029339484E+03    0.44911E-07   -0.18796E-06  1008   0.876E-03
   1 F= -.27502934E+03 E0= -.27502934E+03  d E =-.134752E-15
  in kB      47.33244    47.79822    47.45717     0.05064     0.14734     0.05538
  largest force 68.9 meV/Å
point 27
DAV:   8    -0.275031007546E+03    0.31712E-07   -0.71380E-07   812   0.618E-03
   1 F= -.27503101E+03 E0= -.27503101E+03  d E =-.437584E-16
  in kB      47.17349    47.50414    47.35657     0.08602     0.09795     0.07261
  largest force 54.0 meV/Å
point 28
DAV:   8    -0.275030987499E+03    0.12026E-06   -0.55911E-07   776   0.659E-03
   1 F= -.27503099E+03 E0= -.27503099E+03  d E =-.691546E-16
  in kB      47.25972    47.29032    47.37654     0.02451     0.05665    -0.00093
  largest force 17.5 meV/Å
```

The last point's cell, positions and forces are:

```
  volume of cell :      360.00
      direct lattice vectors                 reciprocal lattice vectors
     5.585005292  0.059500217  0.013807888     0.179077729 -0.002303125 -0.000943296
     0.096130255  7.462297022  0.029880108    -0.001376728  0.134108966 -0.021037082
     0.062984156  1.356689311  8.644615701    -0.000281279 -0.000459869  0.115753164

 POSITION                                       TOTAL-FORCE (eV/Angst)
 -----------------------------------------------------------------------------------
      2.74656      3.40317      1.44131        -0.000901     -0.000237     -0.000284
      1.31201      6.00536      6.11197        -0.015163     -0.000555     -0.008630
      2.76781      1.87214      3.41858        -0.001129      0.000054      0.000835
      0.23124      8.33470      6.73284        -0.000070      0.000059      0.000071
      1.14135      1.59711      1.63526         0.000294      0.000440     -0.000057
      4.52192      1.82900      1.79138        -0.001122     -0.000060     -0.000848
      0.18606      3.69798      1.92474        -0.000534      0.000062     -0.000545
      1.82565      8.51621      8.54128        -0.003326     -0.000165      0.000061
      4.04251      8.35289      8.37541        -0.001588     -0.000585      0.000356
      5.52396      2.65193      8.29215        -0.000913      0.000527      0.000292
      2.91453      1.61788      0.06821        -0.002314      0.001227      0.000351
      1.51775      6.71951      6.21788         0.013408      0.002679      0.008518
      5.58477      7.12913      1.46347        -0.001130     -0.000215     -0.000481
      4.53574      6.18368      6.11226        -0.011342      0.005115      0.000344
      1.77429      5.50551      1.74350        -0.001822      0.000813     -0.000520
      2.96630      4.41821      6.73572        -0.001103      0.000630      0.000049
      5.62513      5.55830      3.41266        -0.000911      0.000957     -0.000182
      3.98475      5.34487      1.62008        -0.000290      0.000301     -0.000565
      3.01560      7.45419      1.96303        -0.000121      0.000924     -0.000002
      4.58246      4.79486      8.50152        -0.002074      0.000406     -0.000914
      1.19841      4.57408      8.34169         0.000404      0.000271     -0.000153
      2.80852      6.35778      8.22348        -0.001123      0.001856      0.000766
      0.22978      6.67608      8.66509        -0.001393      0.000586     -0.000311
      4.09359      6.78860      6.17372         0.009647     -0.004171     -0.002425
      2.82849      1.71125      1.78586        -0.000518      0.000460     -0.001658
      5.73382      8.42455      8.34890         0.007122     -0.002598      0.002588
      0.03833      2.49349      0.72808        -0.001196     -0.001749      0.000815
      0.08578      5.38225      1.75265        -0.002433      0.000730      0.000134
      2.89767      4.66554      8.32900        -0.001124     -0.000770     -0.000897
      2.87989      6.24409      0.71757        -0.001287     -0.000761     -0.000511
      0.04160      0.72154      4.04259        -0.002007     -0.001263     -0.000575
      2.88258      4.73245      4.06295         0.000689     -0.000480      0.000685
      5.65935      3.68131      5.98016         0.011559     -0.007193     -0.001258
      2.81928      1.83879      6.16556         0.013811      0.002705      0.004950
 -----------------------------------------------------------------------------------
    total drift:                                0.017013     -0.006363      0.005821
```

The levels, in eV, are:

```
on the mesh  k = 0.0000 0.0000 0.0000  highest filled 2.1785  lowest empty 5.1185
on the mesh  k = 0.0000 0.5000 0.0000  highest filled 2.1003  lowest empty 4.8032
at an edge   k = 0.0000 0.0000 0.0000  highest filled 2.1786  lowest empty 5.1186
at an edge   k = 0.0000 0.3333 0.0000  highest filled 2.0786  lowest empty 4.8702
```

The gap is 4.8032 − 2.1786 = 2.6246 eV.

At a target of 10.00 GPa the points were:

```
point 1
DAV:   9    -0.273172721927E+03    0.12055E-05   -0.15089E-06   960   0.610E-03
   1 F= -.27317272E+03 E0= -.27317272E+03  d E =-.107358-107
  in kB      98.04930    96.62600    95.46236     2.31711     1.25629    -2.11710
  largest force 396.8 meV/Å
point 2
DAV:  11    -0.273394878400E+03   -0.42665E-06   -0.64640E-07   952   0.540E-03
   1 F= -.27339488E+03 E0= -.27339488E+03  d E =-.106122E-94
  in kB      93.04010    93.18231    96.99524    -0.58049    -0.59660    -0.79932
  largest force 1184.0 meV/Å
point 3
DAV:  10    -0.273513503199E+03   -0.12326E-05   -0.71327E-06  1680   0.128E-02
   1 F= -.27351350E+03 E0= -.27351350E+03  d E =-.150653E-82
  in kB      98.96861    99.72385    99.32459     0.12961    -0.86466     2.99200
  largest force 1440.1 meV/Å
point 4
DAV:  10    -0.273420546973E+03    0.34398E-06   -0.13001E-06   968   0.105E-02
   1 F= -.27342055E+03 E0= -.27342055E+03  d E =-.244324E-76
  in kB      97.22324    99.07042    96.98158     0.53319     0.10682     0.39055
  largest force 255.6 meV/Å
point 5
DAV:   8    -0.273350002903E+03    0.58313E-06   -0.68451E-07  1020   0.609E-03
   1 F= -.27335000E+03 E0= -.27335000E+03  d E =-.677815E-61
  in kB      94.13371    91.27659    96.48933     4.11312     1.50296    -1.69172
  largest force 1928.7 meV/Å
point 6
DAV:   8    -0.273447389751E+03    0.14007E-05   -0.83549E-06  1696   0.216E-02
   1 F= -.27344739E+03 E0= -.27344739E+03  d E =-.119792E-81
  in kB      96.13242    97.72460    96.40825    -0.09946    -0.00835    -0.15525
  largest force 154.3 meV/Å
point 7
DAV:   8    -0.273454505943E+03    0.51901E-07   -0.61341E-07   976   0.559E-03
   1 F= -.27345451E+03 E0= -.27345451E+03  d E =-.181551E-83
  in kB      94.86730    95.67971    96.79362    -0.59974    -0.16585    -0.53775
  largest force 644.0 meV/Å
point 8
DAV:  11    -0.273449557286E+03    0.88477E-06   -0.85592E-07   896   0.691E-03
   1 F= -.27344956E+03 E0= -.27344956E+03  d E =-.521645E-80
  in kB      96.02143    96.79633    97.31217    -1.78632    -0.24789    -0.44849
  largest force 657.8 meV/Å
point 9
DAV:   8    -0.273446178231E+03    0.41668E-06   -0.60244E-06  1208   0.121E-02
   1 F= -.27344618E+03 E0= -.27344618E+03  d E =-.640028E-70
  in kB      98.42782    97.30938    98.25362     2.87662     0.57407    -0.00448
  largest force 1009.9 meV/Å
point 10
DAV:  11    -0.273460455015E+03   -0.13324E-05   -0.18378E-06   920   0.860E-03
   1 F= -.27346046E+03 E0= -.27346046E+03  d E =-.480025E-74
  in kB      96.89589    97.64947    97.29493    -0.21549     0.08987    -0.25041
  largest force 142.6 meV/Å
point 11
DAV:   9    -0.273466196009E+03   -0.90289E-06   -0.69870E-06  1472   0.258E-02
   1 F= -.27346620E+03 E0= -.27346620E+03  d E =-.864824E-67
  in kB      96.72683    96.91668    97.14391     0.68231     0.26631    -0.07697
  largest force 254.3 meV/Å
point 12
DAV:   8    -0.273467419634E+03    0.14698E-06   -0.67160E-06  1248   0.136E-02
   1 F= -.27346742E+03 E0= -.27346742E+03  d E =-.832986E-51
  in kB      95.88963    96.36840    97.03899     0.34971     0.24317    -0.20938
  largest force 289.4 meV/Å
point 13
DAV:  11    -0.273470585313E+03   -0.77386E-06   -0.90287E-07   776   0.606E-03
   1 F= -.27347059E+03 E0= -.27347059E+03  d E =-.193511E-46
  in kB      96.22577    96.45550    97.14527     0.07462     0.07505    -0.47854
  largest force 229.9 meV/Å
point 14
DAV:  11    -0.273472682915E+03    0.11718E-05   -0.24256E-06  1032   0.115E-02
   1 F= -.27347268E+03 E0= -.27347268E+03  d E =-.295318E-41
  in kB      97.10355    97.83896    97.23108     0.10165     0.22001    -0.27774
  largest force 104.9 meV/Å
point 15
DAV:  11    -0.273494419898E+03    0.42060E-06   -0.22790E-06  1032   0.845E-03
   1 F= -.27349442E+03 E0= -.27349442E+03  d E =-.167605E-43
  in kB      96.35511    96.52428    97.27226    -0.14041    -0.17873    -0.18447
  largest force 176.5 meV/Å
point 16
DAV:   7    -0.273486308494E+03   -0.15263E-05   -0.11570E-05  1416   0.213E-02
   1 F= -.27348631E+03 E0= -.27348631E+03  d E =-.231422E-44
  in kB      96.85384    97.01777    97.09106     0.02811     0.07945    -0.02442
  largest force 25.8 meV/Å
point 17
DAV:   8    -0.273478532280E+03    0.25697E-06   -0.74789E-07   928   0.555E-03
   1 F= -.27347853E+03 E0= -.27347853E+03  d E =-.346540E-43
  in kB      96.91228    96.90378    97.14967    -0.22733     0.04400    -0.21111
  largest force 115.4 meV/Å
point 18
DAV:   7    -0.273478396324E+03   -0.12646E-05   -0.90524E-06  1384   0.155E-02
   1 F= -.27347840E+03 E0= -.27347840E+03  d E =-.413888E-43
  in kB      96.97054    97.13499    97.16957     0.00799     0.04961    -0.12277
  largest force 39.6 meV/Å
point 19
DAV:   8    -0.273481188150E+03    0.53651E-07   -0.80543E-07   852   0.561E-03
   1 F= -.27348119E+03 E0= -.27348119E+03  d E =-.268900E-42
  in kB      96.95970    97.38711    97.11281    -0.08545     0.03437     0.03624
  largest force 67.1 meV/Å
point 20
DAV:   8    -0.273479824858E+03    0.20385E-06   -0.61856E-07   812   0.559E-03
   1 F= -.27347982E+03 E0= -.27347982E+03  d E =-.230462E-41
  in kB      96.96437    97.06231    97.20772    -0.02835    -0.00732     0.10095
  largest force 32.6 meV/Å
point 21
DAV:   7    -0.273478034870E+03   -0.76958E-06   -0.58607E-06  1216   0.118E-02
   1 F= -.27347803E+03 E0= -.27347803E+03  d E =-.132799E-41
  in kB      97.08139    97.24912    97.24056    -0.03680     0.08437    -0.00622
  largest force 15.8 meV/Å
```

The last point's cell, positions and forces are:

```
  volume of cell :      326.22
      direct lattice vectors                 reciprocal lattice vectors
     5.439542966  0.114623215  0.029303269     0.183939387 -0.004369478 -0.001547736
     0.170874256  7.179793251  0.037831880    -0.002820711  0.139462394 -0.021917251
     0.101657439  1.316580889  8.364496749    -0.000631635 -0.000615469  0.119657471

 POSITION                                       TOTAL-FORCE (eV/Angst)
 -----------------------------------------------------------------------------------
      2.63156      3.35421      1.40478         0.000199      0.000433      0.000023
      1.22277      5.77356      5.92262         0.010126      0.005176      0.004105
      2.65355      1.88941      3.39133         0.000665      0.000591      0.000289
      0.39918      8.03719      6.46397        -0.000655     -0.001909     -0.001399
      1.13085      1.44914      1.55115        -0.000309     -0.000113      0.000253
      4.43274      1.88219      1.83815         0.000408     -0.000028      0.000017
      0.32716      3.51909      1.92393         0.000541      0.000614     -0.000034
      1.88394      8.34620      8.31767         0.000432      0.000546      0.000020
      4.03488      8.05052      8.02687         0.000014      0.000490      0.000098
      5.30632      2.65100      7.98202         0.000258      0.000171      0.000097
      2.92876      1.56111      0.08327         0.000295      0.000041      0.000542
      1.62136      6.39370      6.06813        -0.011290     -0.004247     -0.001968
      5.42771      6.93755      1.44254         0.000003      0.000174      0.000529
      4.51991      5.97531      6.00481         0.011454     -0.008507      0.002937
      1.78930      5.38527      1.75898         0.001092     -0.002277     -0.001571
      3.05728      4.23272      6.47588         0.000805      0.000378      0.001500
      5.51061      5.36940      3.38244         0.000300     -0.000201     -0.000327
      3.93373      5.08377      1.54743         0.000394      0.000305     -0.000178
      3.10026      7.18166      2.00175        -0.000701     -0.000205     -0.000292
      4.54085      4.78476      8.26180        -0.000351     -0.000567      0.000343
      1.22732      4.37206      7.96601        -0.001020      0.000131      0.000150
      2.74051      6.19777      7.89564         0.000208     -0.000201      0.001041
      0.39546      6.40432      8.37040         0.000680     -0.000379      0.000063
      4.12465      6.61438      6.04948        -0.012616      0.008104     -0.004998
      2.77386      1.69586      1.78003        -0.000643     -0.000580      0.000079
      5.69651      8.18091      8.07079         0.000826      0.000314      0.001889
      0.06365      2.40204      0.69797         0.000593      0.000400      0.000625
      0.14199      5.16147      1.72096        -0.000921      0.000526      0.000562
      2.89792      4.53416      8.03532        -0.000745      0.000651     -0.001696
      2.87212      6.05517      0.70443        -0.000154      0.000287     -0.000163
      0.08409      0.64938      3.91202         0.001224      0.000212      0.002550
      2.87550      4.68160      3.96678         0.001452      0.000447      0.000839
      0.14386      3.49082      5.70689         0.000424     -0.005156     -0.005307
      2.77639      1.76116      5.92851        -0.002988      0.004378     -0.000616
 -----------------------------------------------------------------------------------
    total drift:                               -0.003307     -0.001876      0.000206
```

The levels, in eV, are:

```
on the mesh  k = 0.0000 0.0000 0.0000  highest filled 3.0987  lowest empty 5.8234
on the mesh  k = 0.0000 0.5000 0.0000  highest filled 3.0445  lowest empty 5.4497
at an edge   k = 0.0000 0.0000 0.0000  highest filled 3.0987  lowest empty 5.8234
at an edge   k = 0.0000 0.3333 0.0000  highest filled 3.0027  lowest empty 5.5731
```

The gap is 5.4497 − 3.0987 = 2.3510 eV.

Together, the points are:

| pressure (GPa) | volume (Å³/atom) | energy (meV/atom) | a, b, c (Å) | space group | gap (eV) | Al–H (Å) | Cs–H (Å) |
| --- | --- | --- | --- | --- | --- | --- | --- |
| 0.000 | 12.354 | 0.00 | 5.8003, 7.8753, 9.3065 | P1 | 2.901 | 1.7266 | 3.0931 |
| 2.017 | 11.480 | 5.27 | 5.7029, 7.6863, 9.0169 | P1 | 2.779 | 1.7113 | 2.9940 |
| 5.017 | 10.588 | 24.51 | 5.5853, 7.4630, 8.7507 | P1 | 2.625 | 1.6942 | 2.9035 |
| 10.036 | 9.595 | 70.19 | 5.4408, 7.1819, 8.4681 | P1 | 2.351 | 1.6740 | 2.8107 |

By 10.04 GPa the crystal's lengths have changed by -8.08% on average, and its mean bond lengths by -3.05% for Al–H and -9.13% for Cs–H. The columns of bonds follow the same pairs of atoms at every pressure, those that at rest are within 1.2 times an atom's nearest distance and under 1 Å longer than the sum of the covalent radii, or else under 1.1 times that sum, counting only a cation's distances to anions.

The Birch–Murnaghan equation of third order is P = (3K/2)(x⁷ − x⁵)[1 + (3/4)(K′ − 4)(x² − 1)], with x = (V₀/V)^(1/3). With V₀ held at 12.354 Å³/atom, a fit to 4 points gives K = 23.8 ± 0.1 GPa and K′ = 4.05 ± 0.02, where the error bars are the standard errors of the fit. It returns the pressures 0.000 2.023 5.012 10.037 GPa, and misses none by more than 0.006. A single crystal under pressure has the same stress everywhere, so K should equal Reuss's bound from the elastic tensor, which is 23.0 GPa.

The parabola through the three points nearest to zero pressure gives the gap a slope of -64.3 ± 8.1 meV/GPa. Against the logarithm of the volume the slope, which is the gap's deformation potential, is +1.55 ± 0.27 eV. The error bar is the largest change as further points join the fit.

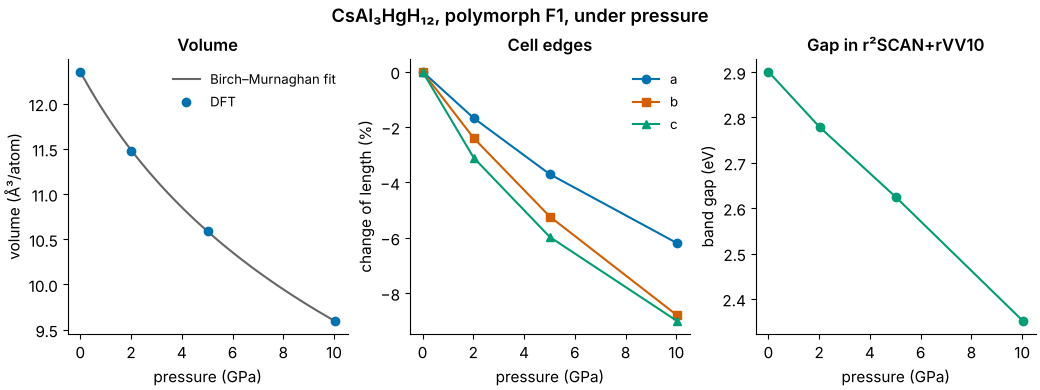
The volume of polymorph F1 against pressure (left), and the change in its cell's edges (middle) and its gap in DFT (right). That is the conventional P1 cell of these runs, whose a, b and c at rest are 5.80, 7.88 and 9.31 Å. At 10.04 GPa the volume is 22.3% smaller than at rest.

### As a strained film

The (0 0 1) planes are the lattice's most widely spaced, with the normal (0.00, 0.00, 1.00), and are the one orientation tried for a film. That plane is stretched or squeezed equally in all directions, as a substrate would hold it, with a positive misfit for a stretch, while the atoms, the thickness and the tilt of the cell's third axis relax. The cell is bulk crystal, with no surface or interface.

At a misfit of -2.0% the points were:

```
point 1
DAV:   9    -0.275744231958E+03    0.16072E-05   -0.60104E-06  1776   0.125E-02
   1 F= -.27574423E+03 E0= -.27574423E+03  d E =-.207800E-27
  in kB      20.37354    21.60588     6.41317    -1.10306    -0.85209    -0.14074
  largest force 536.2 meV/Å
point 2
DAV:  10    -0.275789822550E+03   -0.10875E-05   -0.28889E-06  1120   0.883E-03
   1 F= -.27578982E+03 E0= -.27578982E+03  d E =-.468797E-34
  in kB      13.88343     9.13789    -2.66959     0.03608     0.82293    -0.01428
  largest force 37.5 meV/Å
point 3
DAV:  11    -0.275790143013E+03    0.30745E-06   -0.61893E-06  1304   0.180E-02
   1 F= -.27579014E+03 E0= -.27579014E+03  d E =-.200162E-29
  in kB      14.05058     9.13432    -2.48380     0.11449     0.04963    -0.00111
  largest force 43.2 meV/Å
point 4
DAV:  11    -0.275790892113E+03   -0.75680E-06   -0.11867E-05  1544   0.234E-02
   1 F= -.27579089E+03 E0= -.27579089E+03  d E =-.479164E-33
  in kB      14.31422     9.23283    -2.43316     0.06864     0.07323     0.01154
  largest force 23.8 meV/Å
point 5
DAV:   8    -0.275791217423E+03    0.41582E-06   -0.11729E-05  1680   0.188E-02
   1 F= -.27579122E+03 E0= -.27579122E+03  d E =-.494234E-34
  in kB      14.26805     9.06281    -2.38295     0.00864     0.17473     0.00147
  largest force 21.9 meV/Å
point 6
DAV:   8    -0.275791404479E+03   -0.35198E-06   -0.98055E-06  1464   0.171E-02
   1 F= -.27579140E+03 E0= -.27579140E+03  d E =-.189660E-32
  in kB      14.25066     9.04479    -2.35170     0.02707     0.24586    -0.01084
  largest force 33.5 meV/Å
point 7
DAV:   8    -0.275791320558E+03   -0.10076E-05   -0.87615E-06  1304   0.169E-02
   1 F= -.27579132E+03 E0= -.27579132E+03  d E =-.180824E-33
  in kB      14.20804     8.98315    -2.48265     0.02733     0.13882    -0.00924
  largest force 20.1 meV/Å
point 8
DAV:   8    -0.275791384446E+03    0.81276E-07   -0.61351E-07   760   0.587E-03
   1 F= -.27579138E+03 E0= -.27579138E+03  d E =-.494732E-33
  in kB      14.20227     8.98846    -2.45493     0.03660     0.16371    -0.00472
  largest force 6.4 meV/Å
```

The last point's cell, positions and forces are:

```
  volume of cell :      407.96
      direct lattice vectors                 reciprocal lattice vectors
     5.684291723 -0.000074327 -0.001912894     0.175923263 -0.000354856 -0.000433037
     0.015672724  7.717751656  0.042741779    -0.000004950  0.129680800 -0.019749507
     0.025768574  1.417409067  9.307099006     0.000036180 -0.000595617  0.107535474

 POSITION                                       TOTAL-FORCE (eV/Angst)
 -----------------------------------------------------------------------------------
      2.85429      3.44666      1.50799        -0.000172     -0.000788      0.000058
      1.51432      6.28415      6.67110        -0.001064      0.001856     -0.000072
      2.85613      1.86222      3.49648        -0.000049      0.000161      0.000177
      0.05003      8.62026      7.40826        -0.000368     -0.000445      0.000434
      1.13486      1.76879      1.78851         0.000235     -0.000634     -0.000405
      4.57306      1.76958      1.78952        -0.000441     -0.000709     -0.000314
      0.01414      3.87035      1.94608        -0.000051     -0.000322      0.000296
      1.75317      8.65254      9.15769        -0.000247      0.000013      0.000312
      4.01574      8.65180      9.15347        -0.000177      0.000106      0.000384
      0.03123      2.66346      9.01845        -0.000026      0.000991      0.000937
      2.85375      1.66751      0.09795        -0.000143     -0.000036      0.001340
      1.28781      6.99578      6.75687        -0.000227     -0.001695      0.000015
      5.69910      7.30018      1.52516        -0.000124     -0.000273     -0.001238
      4.46180      6.34386      6.44688        -0.001561      0.001614      0.001150
      1.73232      5.62158      1.78583        -0.000291     -0.000082      0.000018
      2.86540      4.60586      7.39507        -0.000034      0.000588      0.000470
      5.69721      5.71629      3.50417        -0.000278     -0.000442     -0.001058
      3.98205      5.61804      1.78403        -0.000028     -0.000166     -0.000186
      2.86371      7.71677      1.96317        -0.000390      0.000106     -0.000038
      4.59127      4.78043      9.13014        -0.000041     -0.000273      0.000893
      1.16540      4.78213      9.13454        -0.000409     -0.000425      0.000779
      2.88549      6.51693      8.99441        -0.000286     -0.000365      0.000579
      0.01578      5.53312      0.09376        -0.000117      0.000318      0.000472
      4.06783      6.97877      6.51982         0.001667     -0.001850     -0.000895
      2.85417      1.73600      1.83656         0.000360     -0.000524     -0.000403
      0.04198      8.65526      9.04422        -0.000440     -0.002673      0.000022
      0.01078      2.57239      0.79018         0.000055      0.001126     -0.001459
      5.69882      5.59509      1.83788        -0.000335      0.000017      0.000908
      2.87806      4.79697      9.02630        -0.000085      0.001831     -0.000092
      2.85882      6.41647      0.78195        -0.000077     -0.000384      0.000162
      0.02530      0.80965      4.31768         0.000880     -0.000910     -0.000027
      2.84748      4.75893      4.30947         0.000144     -0.000126      0.001881
      5.69193      3.71305      6.53356         0.000972      0.005836     -0.002454
      2.86461      1.94470      6.70642         0.003147     -0.001442     -0.002648
 -----------------------------------------------------------------------------------
    total drift:                                0.005343      0.005911      0.002645
```

The levels, in eV, are:

```
on the mesh  k = 0.0000 0.0000 0.0000  highest filled 1.2016  lowest empty 4.2554
on the mesh  k = 0.0000 0.5000 0.0000  highest filled 1.0909  lowest empty 4.0384
at an edge   k = 0.0000 0.0000 0.0000  highest filled 1.2015  lowest empty 4.2555
at an edge   k = 0.0000 0.3333 0.0000  highest filled 1.0911  lowest empty 4.0968
```

The gap is 4.0384 − 1.2016 = 2.8368 eV.

At a misfit of +2.0% the points were:

```
point 1
DAV:  11    -0.275758761406E+03   -0.84446E-06   -0.54705E-07   944   0.593E-03
   1 F= -.27575876E+03 E0= -.27575876E+03  d E =-.702523E-97
  in kB     -21.46655   -22.28740   -10.05284     0.99834     0.78774     0.12955
  largest force 491.6 meV/Å
point 2
DAV:  10    -0.275795953157E+03   -0.17992E-06   -0.11986E-06  1016   0.722E-03
   1 F= -.27579595E+03 E0= -.27579595E+03  d E =-.276601E-11
  in kB     -16.95947   -11.57728    -1.62715     0.01015    -0.25506    -0.09718
  largest force 63.5 meV/Å
point 3
DAV:  14    -0.275790910242E+03   -0.36885E-06   -0.15164E-06   848   0.819E-03
   1 F= -.27579091E+03 E0= -.27579091E+03  d E =-.223249-104
  in kB     -17.13052   -11.31605    -1.78052    -0.27602    -0.30651     0.27744
  largest force 109.9 meV/Å
point 4
DAV:  11    -0.275798400105E+03    0.10196E-05   -0.98564E-06  1456   0.310E-02
   1 F= -.27579840E+03 E0= -.27579840E+03  d E =-.394763-102
  in kB     -17.30371   -12.23135    -2.12778     0.00260    -0.05139    -0.02800
  largest force 11.9 meV/Å
point 5
DAV:   9    -0.275797881260E+03    0.49689E-06   -0.44961E-06  1296   0.155E-02
   1 F= -.27579788E+03 E0= -.27579788E+03  d E =-.299594-105
  in kB     -17.39192   -12.34900    -2.40818    -0.07859     0.11611     0.14069
  largest force 21.1 meV/Å
point 6
DAV:   8    -0.275798625062E+03    0.86375E-06   -0.11740E-05  1656   0.181E-02
   1 F= -.27579863E+03 E0= -.27579863E+03  d E =-.851451-103
  in kB     -17.37032   -12.19117    -2.31222    -0.03106     0.05320     0.01152
  largest force 10.2 meV/Å
point 7
DAV:   8    -0.275798552295E+03    0.30651E-06   -0.58987E-06  1168   0.125E-02
   1 F= -.27579855E+03 E0= -.27579855E+03  d E =-.842048-104
  in kB     -17.33684   -12.20286    -2.33630    -0.04570    -0.03292     0.03001
  largest force 20.7 meV/Å
point 8
DAV:   8    -0.275798645036E+03    0.10098E-06   -0.44455E-06  1120   0.102E-02
   1 F= -.27579865E+03 E0= -.27579865E+03  d E =-.358447-103
  in kB     -17.38829   -12.22548    -2.36419    -0.03086     0.00186     0.01900
  largest force 6.1 meV/Å
```

The last point's cell, positions and forces are:

```
  volume of cell :      432.54
      direct lattice vectors                 reciprocal lattice vectors
     5.916303385 -0.000075607 -0.002867141     0.169024257 -0.000343226 -0.000414842
     0.016291723  8.032866804 -0.008179163    -0.000007788  0.124468869 -0.019352024
     0.025207009  1.414815133  9.099835691     0.000053249  0.000111768  0.109874569

 POSITION                                       TOTAL-FORCE (eV/Angst)
 -----------------------------------------------------------------------------------
      2.96956      3.54764      1.47141        -0.000134     -0.000253     -0.000017
      1.55306      6.50323      6.49094        -0.000457      0.000102      0.000517
      2.97053      1.91751      3.43069        -0.000213     -0.000335     -0.000275
      0.05366      8.92993      7.17367         0.000121      0.000059     -0.000100
      1.20393      1.90670      1.74267        -0.000117     -0.000153     -0.000117
      4.73430      1.90731      1.74262        -0.000090      0.000033      0.000063
      0.01303      4.06773      1.83699         0.000028      0.000009      0.000012
      1.79928      8.87419      8.89796         0.000049     -0.000064     -0.000238
      4.20300      8.87374      8.89249        -0.000011     -0.000367     -0.000395
      0.03096      2.67395      8.84861        -0.000296     -0.000021     -0.000071
      2.96888      1.77192      0.05419         0.000033     -0.000027     -0.000135
      1.33513      7.21595      6.58095         0.001079     -0.000181      0.000072
      5.93249      7.55776      1.46576        -0.000206      0.000028     -0.000431
      4.65446      6.57076      6.27157        -0.000240      0.001022     -0.000259
      1.78007      5.91600      1.71884        -0.000022      0.000022     -0.000249
      2.97802      4.77143      7.18211         0.000046     -0.000453      0.000244
      5.93207      5.92979      3.41921         0.000474      0.000758     -0.000567
      4.16929      5.91457      1.71707        -0.000091     -0.000176     -0.000230
      2.98028      8.07214      1.82881        -0.000640      0.000011     -0.000379
      4.75147      4.84893      8.89464         0.000034     -0.000002      0.000257
      1.23378      4.85118      8.90045        -0.000075     -0.000218      0.000003
      3.00169      6.68433      8.80295        -0.000125     -0.000329     -0.000084
      0.01633      5.79578      0.02952         0.000123     -0.000029     -0.000193
      4.24954      7.19433      6.36723        -0.000382     -0.001065      0.000808
      2.96911      1.80078      1.77883         0.000072     -0.000273     -0.000182
      0.04247      8.95105      8.80448         0.000068     -0.000124     -0.000148
      0.01006      2.67806      0.75042         0.000051     -0.000048      0.000074
      5.93226      5.81694      1.75819        -0.000149      0.000169     -0.000159
      2.99260      4.93927      8.80886         0.000008     -0.000238     -0.000013
      2.97588      6.67900      0.71949        -0.000053     -0.000149     -0.000297
      0.02468      0.78107      4.21439        -0.000153      0.000347      0.000145
      2.96641      4.86856      4.18637         0.000023     -0.000738     -0.000122
      5.92448      3.78769      6.33955        -0.001595      0.005104      0.002891
      2.97864      2.00794      6.56945         0.002839     -0.002421     -0.000428
 -----------------------------------------------------------------------------------
    total drift:                               -0.002670      0.010211     -0.006190
```

The levels, in eV, are:

```
on the mesh  k = 0.0000 0.0000 0.0000  highest filled 0.6992  lowest empty 3.8583
on the mesh  k = 0.0000 0.5000 0.0000  highest filled 0.6436  lowest empty 3.6717
at an edge   k = 0.0000 0.0000 0.0000  highest filled 0.6992  lowest empty 3.8583
at an edge   k = 0.0000 0.3333 0.0000  highest filled 0.6374  lowest empty 3.7214
```

The gap is 3.6717 − 0.6992 = 2.9725 eV.

The stress that the unstrained cell keeps does work on any strain, which would favour one sign. So the strain energy is the energy less V₀ σ₀:ε, where ε is the whole strain of the relaxed cell. Together, the points are:

| misfit (%) | energy (meV/atom) | strain energy (meV/atom) | from the elastic tensor (meV/atom) | mean tension in the plane (GPa) | strain along the normal (%) | space group | gap (eV) |
| --- | --- | --- | --- | --- | --- | --- | --- |
| -2.0 | 2.15 | 2.13 | 2.04 | -1.412 | 1.13 | P1 | 2.837 |
| 0.0 | 0.00 | 0.00 | 0.00 | 0.000 | 0.00 | P1 | 2.901 |
| 2.0 | 1.94 | 1.96 | 2.04 | 1.244 | -1.03 | P1 | 2.973 |

The elastic tensor gives this plane a biaxial modulus M of 66.2 GPa, an energy of M e² per volume, and a strain along the normal of -0.54 e. The strain energies depart from that as the response stops being linear.

A strain can split a band edge or change which band it is, so the gap's slope is given for each side, from the unstrained point and the nearest other. For each 1% by which the misfit rises it is +32 meV when squeezed and +36 meV when stretched.

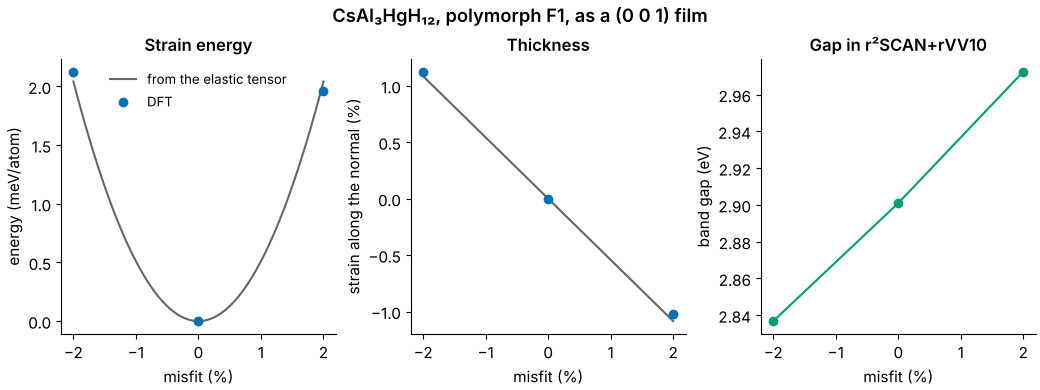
The strain energy of polymorph F1 when its (0 0 1) plane is stretched or squeezed equally in all directions (left), and its strain along the normal (middle) and its gap in DFT (right). The grey lines are what the elastic tensor predicts.

### How far to trust it

The error bars are those of the fits, and leave out the functional's error and the effect of temperature. These runs follow this polymorph alone, in its own cell and symmetry, so they would miss most transitions. These gaps are those of r²SCAN+rVV10, which are usually too small, so their changes mean more than their sizes.

## Ideal strength of CsAl3HgH12, polymorph F1

The ideal strength is the highest stress that a perfect crystal bears before it gives way. A real one fails at its flaws far sooner, but the ideal strength sets the limit, and shows which bonds go first and whether shear or tension is the easier way to fail.

The values are for this polymorph's structure F1-1.

The settings and the unstrained structure are those of the elastic constants: VASP with plane waves up to 600 eV and r²SCAN+rVV10, in a cell of 34 atoms with a 3×2×2 k-mesh. There is no spin polarisation or spin–orbit coupling. A load is applied in steps, each to the last one's relaxed cell. One strain is imposed, and the other five and the atoms relax until those stresses match the unstrained cell's, to forces under 10 meV/Å, or 20 after eight points. A relaxation starts from a guess in the open learned potential PET-OMat, where that stays near the start. That guess could break a bond too soon, so where the stress falls by over 3% straight after its highest, the step is done again without it. A load ends once its stress has fallen by about 2% from its highest, or after twelve steps, or at a step that doesn't settle. So only the first peak is found, which may be a slip or a change of structure rather than a fracture. The first pull is across the most widely spaced planes. The shear slides the most widely spaced planes along their shortest repeat, in one sense only. The cell keeps whatever symmetry the load leaves it, so a weaker way of failing that breaks that symmetry, or needs a larger cell, would be missed. The numbers of k-points and of points in the Fourier grids stay as they were, so along a stretch the k-mesh gets finer and the grids coarser.

For each point the listings have VASP's last cycle, its energy in eV and its stress, and then the largest force. The stress is in kbar, in the order xx, yy, zz, xy, yz, zx, and is positive in compression. In the tables it is multiplied by −0.1 and resolved on the load. It is the true stress, and the strain is the engineering one. Normal stresses first have the finite basis's offset taken off, which is 0.258 GPa, with tension positive, times the unstrained volume over the cell's own. The unstrained cell keeps a stress of -0.005 -0.023 -0.019 -0.007 0.000 -0.002 GPa, with tension positive and in the order xx, yy, zz, yz, xz, xy. Indices are the conventional cell's, and Cartesian directions refer to the frame that has x along a and y along b. The unstrained cell's last point was:

```
DAV:  14    -0.275864467810E+03   -0.98225E-10   -0.23691E-11   708   0.213E-05
   1 F= -.27586447E+03 E0= -.27586447E+03  d E =-.400567E-30
  in kB      -2.53311    -2.35426    -2.39449     0.01584     0.07078     0.00290
```

Gaps are followed on the k-mesh alone, whose points are in the calculated cell's reciprocal vectors, so the true one may be smaller.

The levels, in eV, are:

```
on the mesh  k = 0.0000 0.0000 0.0000  highest filled 0.9460  lowest empty 4.0550
on the mesh  k = 0.0000 0.5000 0.0000  highest filled 0.8605  lowest empty 3.8470
```

The gap is 3.8470 − 0.9460 = 2.9010 eV.

### The pull across (0 0 1)

In Cartesian axes the pull is along (0.00, 0.00, 1.00). Each step adds a strain of 4% to the last cell.

Step 1:

```
point 1
DAV:  11    -0.275663138381E+03    0.16534E-06   -0.76663E-07   920   0.670E-03
   1 F= -.27566314E+03 E0= -.27566314E+03  d E =-.267031E-52
  in kB      -8.65602   -11.14282   -39.30113    -0.04362     2.26690    -0.02783
  largest force 528.4 meV/Å
point 2
DAV:  12    -0.275795297777E+03   -0.11194E-05   -0.83400E-06  1632   0.140E-02
   1 F= -.27579530E+03 E0= -.27579530E+03  d E =-.131529E-79
  in kB      -2.82655    -2.60800    -8.90070     0.33105    -0.37013    -0.03638
  largest force 139.3 meV/Å
point 3
DAV:  14    -0.275802710825E+03   -0.32339E-06   -0.12681E-06   880   0.688E-03
   1 F= -.27580271E+03 E0= -.27580271E+03  d E =-.181550E-78
  in kB      -2.09912    -1.61915   -11.87704    -0.15186     0.11249    -0.04117
  largest force 115.3 meV/Å
point 4
DAV:  12    -0.275804137793E+03    0.32237E-06   -0.38555E-06  1032   0.129E-02
   1 F= -.27580414E+03 E0= -.27580414E+03  d E =-.123815E-68
  in kB      -2.70194    -2.53184   -15.31354    -0.08755     0.21590     0.01966
  largest force 66.1 meV/Å
point 5
DAV:   8    -0.275805641595E+03    0.21020E-06   -0.11960E-05  1584   0.175E-02
   1 F= -.27580564E+03 E0= -.27580564E+03  d E =-.167372E-74
  in kB      -2.47328    -2.31534   -13.16002     0.04403     0.08772    -0.01927
  largest force 25.2 meV/Å
point 6
DAV:  11    -0.275805022601E+03    0.16053E-05   -0.54226E-06  1144   0.192E-02
   1 F= -.27580502E+03 E0= -.27580502E+03  d E =-.128073E-76
  in kB      -2.41264    -2.32878   -12.35242     0.04006     0.12758    -0.00360
  largest force 22.7 meV/Å
point 7
DAV:   8    -0.275805468292E+03    0.87635E-07   -0.20650E-06  1016   0.832E-03
   1 F= -.27580547E+03 E0= -.27580547E+03  d E =-.985878E-74
  in kB      -2.44104    -2.24656   -13.20817     0.00277     0.04395     0.00582
  largest force 13.3 meV/Å
point 8
DAV:   9    -0.275805457762E+03    0.34197E-08   -0.60159E-06  1304   0.156E-02
   1 F= -.27580546E+03 E0= -.27580546E+03  d E =-.774904E-76
  in kB      -2.55699    -2.36598   -13.68315     0.00002     0.09369     0.00015
  largest force 16.4 meV/Å
point 9
DAV:  14    -0.275795622172E+03   -0.25934E-06   -0.11299E-06   880   0.102E-02
   1 F= -.27579562E+03 E0= -.27579562E+03  d E =-.357450E-85
  in kB      -3.04089    -2.77513   -15.73112     0.00841     0.28131    -0.02245
  largest force 104.6 meV/Å
point 10
DAV:  12    -0.275805293149E+03    0.50007E-06   -0.14252E-05  1624   0.307E-02
   1 F= -.27580529E+03 E0= -.27580529E+03  d E =-.259885E-77
  in kB      -2.56495    -2.38454   -13.57997     0.01143     0.12249     0.00569
  largest force 28.9 meV/Å
point 11
DAV:   8    -0.275805555361E+03   -0.86301E-06   -0.10595E-05  1248   0.170E-02
   1 F= -.27580556E+03 E0= -.27580556E+03  d E =-.363562E-76
  in kB      -2.51158    -2.33883   -13.40437     0.02111     0.11887    -0.00936
  largest force 14.2 meV/Å
```

The last point's cell, positions and forces are:

```
  volume of cell :      432.19
      direct lattice vectors                 reciprocal lattice vectors
     5.781163815 -0.001278216 -0.004233406     0.172975223 -0.000314317 -0.000353716
     0.014301946  7.817091202  0.047610383     0.000014193  0.128042214 -0.019278796
     0.022193072  1.441246361  9.572210546     0.000076429 -0.000636997  0.104564810

 POSITION                                       TOTAL-FORCE (eV/Angst)
 -----------------------------------------------------------------------------------
      2.90246      3.47512      1.54116         0.000473      0.000125     -0.000192
      1.54952      6.38803      6.85209         0.002113     -0.006747      0.000682
      2.90474      1.87016      3.52763         0.000229      0.000906     -0.004673
      0.03969      8.74431      7.69844         0.000262      0.000638      0.004172
      1.16273      1.81297      1.81958        -0.000224      0.000749     -0.000484
      4.64178      1.81232      1.81898         0.001118      0.000668     -0.000777
      0.01407      3.93637      1.95686         0.000339      0.000543     -0.001242
      1.76694      8.74343      9.45261         0.000897      0.000419      0.000751
      4.08795      8.74450      9.45061        -0.000222      0.000395      0.000824
      0.02744      2.69294      9.32743         0.000664      0.000690      0.000372
      2.90142      1.69845      0.12281         0.000567      0.000953     -0.001492
      1.30178      7.09140      6.94284        -0.003117      0.005786      0.001257
      5.79587      7.38510      1.55675         0.000395      0.001204     -0.001002
      4.51778      6.43569      6.57498        -0.003858      0.007978      0.000700
      1.75193      5.71688      1.82195         0.000933      0.001050     -0.000622
      2.91418      4.67798      7.68395         0.000464      0.000284      0.004563
      5.79508      5.79067      3.54109         0.000149      0.000143     -0.003542
      4.05761      5.71412      1.82024        -0.000274      0.001123     -0.000641
      2.90982      7.83010      1.97095         0.000088      0.000043     -0.000980
      4.65318      4.82391      9.43082         0.000521      0.001015      0.001061
      1.19236      4.82587      9.43428         0.000308      0.000996      0.001167
      2.92881      6.59147      9.31260         0.000552      0.001749      0.001314
      0.01384      5.61817      0.12696         0.000251      0.000974     -0.000283
      4.13265      7.07651      6.64205         0.004359     -0.007819      0.000067
      2.90246      1.75606      1.85931         0.000220      0.001648      0.006177
      0.03634      8.77161      9.34023         0.000167     -0.001795      0.001194
      0.01058      2.60495      0.81726         0.000204      0.002028      0.004797
      5.79480      5.67242      1.86767         0.000376      0.000679      0.002979
      2.92263      4.86112      9.32025         0.000192     -0.001917     -0.004352
      2.90570      6.49894      0.81179         0.000270      0.000669      0.000531
      0.02776      0.84367      4.39820         0.001249     -0.000410     -0.003672
      2.89228      4.77994      4.38552         0.000061      0.001327     -0.000257
      5.78281      3.73322      6.76005        -0.002904     -0.012505     -0.006127
      2.91085      1.99788      6.92053        -0.006823     -0.003594     -0.002269
 -----------------------------------------------------------------------------------
    total drift:                               -0.013440     -0.012427     -0.004885
```

The levels, in eV, are:

```
on the mesh  k = 0.0000 0.0000 0.0000  highest filled 0.7817  lowest empty 3.8156
on the mesh  k = 0.0000 0.5000 0.0000  highest filled 0.6701  lowest empty 3.7051
```

The gap is 3.7051 − 0.7817 = 2.9234 eV.

Step 2:

```
point 1
DAV:  11    -0.275498177938E+03    0.53726E-06   -0.14835E-06  1040   0.651E-03
   1 F= -.27549818E+03 E0= -.27549818E+03  d E =-.933698E-41
  in kB      -8.26584   -10.76437   -46.76512    -0.04747     2.16697    -0.03337
  largest force 544.3 meV/Å
point 2
DAV:  14    -0.275647353612E+03    0.61571E-07   -0.81933E-06  1864   0.146E-02
   1 F= -.27564735E+03 E0= -.27564735E+03  d E =-.198391E-45
  in kB      -2.57849    -2.01526   -15.32955    -0.06986    -0.03002    -0.09646
  largest force 112.0 meV/Å
point 3
DAV:  12    -0.275649281807E+03   -0.55716E-06   -0.31237E-06  1088   0.110E-02
   1 F= -.27564928E+03 E0= -.27564928E+03  d E =-.108884E-59
  in kB      -1.87318    -2.18885   -19.39794     0.23580     0.30281     0.03230
  largest force 88.7 meV/Å
point 4
DAV:  11    -0.275653209500E+03   -0.69141E-06   -0.13478E-05  1448   0.253E-02
   1 F= -.27565321E+03 E0= -.27565321E+03  d E =-.108687E-51
  in kB      -2.56703    -2.32982   -20.83492    -0.06668     0.14828    -0.07557
  largest force 53.7 meV/Å
point 5
DAV:   8    -0.275654416931E+03   -0.13585E-06   -0.12049E-05  1680   0.197E-02
   1 F= -.27565442E+03 E0= -.27565442E+03  d E =-.226435E-50
  in kB      -2.45914    -2.32053   -19.07234    -0.04992     0.08094    -0.06803
  largest force 27.4 meV/Å
point 6
DAV:   8    -0.275654547763E+03    0.65467E-07   -0.20111E-06  1024   0.797E-03
   1 F= -.27565455E+03 E0= -.27565455E+03  d E =-.820782E-53
  in kB      -2.33948    -2.15337   -18.99722     0.03306     0.10173    -0.03140
  largest force 13.7 meV/Å
point 7
DAV:  12    -0.275654319776E+03    0.62400E-06   -0.78839E-07   768   0.835E-03
   1 F= -.27565432E+03 E0= -.27565432E+03  d E =-.138894E-54
  in kB      -2.43303    -2.28358   -19.35657     0.11829     0.14152    -0.02717
  largest force 33.2 meV/Å
point 8
DAV:   8    -0.275654589706E+03    0.96619E-07   -0.12105E-06   932   0.649E-03
   1 F= -.27565459E+03 E0= -.27565459E+03  d E =-.848202E-53
  in kB      -2.45357    -2.30220   -19.40577     0.00742     0.05734    -0.03518
  largest force 10.4 meV/Å
point 9
DAV:   8    -0.275654452862E+03   -0.55241E-06   -0.87688E-06  1256   0.155E-02
   1 F= -.27565445E+03 E0= -.27565445E+03  d E =-.129933E-52
  in kB      -2.36245    -2.19975   -19.13343    -0.04164     0.11571    -0.04426
  largest force 14.4 meV/Å
```

The last point's cell, positions and forces are:

```
  volume of cell :      445.65
      direct lattice vectors                 reciprocal lattice vectors
     5.767091554 -0.001949591 -0.006356674     0.173397220 -0.000295132 -0.000280344
     0.013355979  7.769573621  0.081460027     0.000022564  0.128907032 -0.019064294
     0.018612332  1.473168524  9.961145518     0.000110468 -0.001054361  0.100545785

 POSITION                                       TOTAL-FORCE (eV/Angst)
 -----------------------------------------------------------------------------------
      2.89652      3.45902      1.60870        -0.000902     -0.001146      0.001918
      1.52915      6.38173      7.10694         0.000233     -0.002343      0.000148
      2.89916      1.85286      3.59851        -0.001138     -0.000582     -0.004236
      0.02909      8.73466      8.15226         0.000276      0.000414      0.001822
      1.15813      1.79613      1.88442        -0.001061      0.000505     -0.001880
      4.63462      1.79493      1.88289        -0.000565      0.000513     -0.002485
      0.01579      3.90996      2.03640        -0.000566     -0.001044     -0.002959
      1.75921      8.74528      9.91799         0.000066      0.000272      0.000523
      4.07215      8.74689      9.91782        -0.000054      0.000564      0.000931
      0.02365      2.73099      9.75605         0.000565      0.000721     -0.000183
      2.89518      1.68493      0.18582         0.000458      0.001261     -0.007830
      1.29603      7.08797      7.21179        -0.001305      0.003928     -0.000395
      0.01540      7.35278      1.64053        -0.000688     -0.000226     -0.000212
      4.50166      6.42759      6.75864         0.003887     -0.004974     -0.000361
      1.75015      5.67805      1.90218        -0.000024      0.000271     -0.000975
      2.90981      4.67596      8.12646         0.000405     -0.000273      0.000508
      5.78219      5.76211      3.62727        -0.000115     -0.000124     -0.003321
      4.04563      5.67533      1.89983        -0.000858      0.000125     -0.001067
      2.90142      7.77749      2.06193         0.002217      0.001720      0.000809
      4.63854      4.85136      9.88868         0.001203      0.000564      0.000882
      1.18790      4.85174      9.89021        -0.000573      0.000632      0.000583
      2.91620      6.60064      9.76320         0.000402     -0.000244      0.001309
      0.01319      5.58545      0.20683        -0.000151      0.001291     -0.005376
      4.10469      7.06036      6.82736        -0.003982      0.006104     -0.000265
      2.89656      1.74608      1.91934        -0.002607      0.003964      0.013558
      0.03136      8.76442      9.79611        -0.000292      0.000256     -0.004883
      0.01168      2.59221      0.87498         0.000219     -0.000186     -0.001135
      0.01390      5.64642      1.95130        -0.000919      0.000950      0.009092
      2.91346      4.87144      9.76186        -0.000572     -0.003073     -0.006283
      2.89788      6.46305      0.88469         0.000450      0.000191      0.000276
      0.02254      0.87857      4.47972         0.006063     -0.000315      0.003814
      2.88680      4.74887      4.48468        -0.000509     -0.000533     -0.003232
      5.77148      3.68100      7.04414        -0.000094     -0.007384      0.007652
      2.89689      2.05974      7.21942         0.000531     -0.001802      0.003252
 -----------------------------------------------------------------------------------
    total drift:                               -0.005498     -0.000144     -0.003899
```

The levels, in eV, are:

```
on the mesh  k = 0.0000 0.0000 0.0000  highest filled 0.6274  lowest empty 3.5660
on the mesh  k = 0.0000 0.5000 0.0000  highest filled 0.5153  lowest empty 3.5378
```

The gap is 3.5378 − 0.6274 = 2.9104 eV.

Step 3:

```
point 1
DAV:  11    -0.275288620675E+03   -0.87130E-06   -0.30344E-06  1472   0.750E-03
   1 F= -.27528862E+03 E0= -.27528862E+03  d E =-.389174E-52
  in kB      -7.71354   -10.34198   -49.85525    -0.09920     2.04997    -0.05882
  largest force 555.8 meV/Å
point 2
DAV:  12    -0.275448731317E+03    0.16675E-05   -0.89311E-06  1608   0.149E-02
   1 F= -.27544873E+03 E0= -.27544873E+03  d E =-.710574E-76
  in kB      -2.77075    -2.73532   -21.26142    -0.05027     0.34650    -0.03637
  largest force 128.3 meV/Å
point 3
DAV:  14    -0.275452927739E+03    0.43096E-06   -0.87406E-07   832   0.558E-03
   1 F= -.27545293E+03 E0= -.27545293E+03  d E =-.156433E-56
  in kB      -2.36991    -2.12280   -21.66884     0.10663     0.07741    -0.05237
  largest force 49.5 meV/Å
point 4
DAV:  11    -0.275452412793E+03    0.90085E-06   -0.65316E-06  1624   0.223E-02
   1 F= -.27545241E+03 E0= -.27545241E+03  d E =-.621889E-48
  in kB      -2.40907    -1.68656   -21.74494     0.07073     0.26735    -0.03337
  largest force 76.3 meV/Å
point 5
DAV:  11    -0.275454481605E+03    0.17647E-06   -0.14518E-06   864   0.818E-03
   1 F= -.27545448E+03 E0= -.27545448E+03  d E =-.676632E-54
  in kB      -2.25734    -2.44713   -21.45235     0.12192    -0.02021    -0.01421
  largest force 64.7 meV/Å
point 6
DAV:  11    -0.275454914664E+03    0.92450E-06   -0.20428E-06   968   0.840E-03
   1 F= -.27545491E+03 E0= -.27545491E+03  d E =-.927231E-59
  in kB      -2.36886    -2.25402   -21.18269    -0.09671     0.04406    -0.03617
  largest force 52.3 meV/Å
point 7
DAV:  11    -0.275454596752E+03    0.14915E-05   -0.25876E-06   968   0.144E-02
   1 F= -.27545460E+03 E0= -.27545460E+03  d E =-.121471E-60
  in kB      -2.53327    -2.46000   -21.36481     0.00892     0.04904    -0.02230
  largest force 45.4 meV/Å
point 8
DAV:  10    -0.275454552849E+03   -0.98197E-06   -0.82545E-06  1272   0.131E-02
   1 F= -.27545455E+03 E0= -.27545455E+03  d E =-.180026E-59
  in kB      -2.45090    -2.02115   -21.57280     0.04605     0.12320    -0.01190
  largest force 26.7 meV/Å
point 9
DAV:  11    -0.275454585149E+03    0.36497E-06   -0.33337E-06  1040   0.164E-02
   1 F= -.27545459E+03 E0= -.27545459E+03  d E =-.777156E-52
  in kB      -2.38359    -2.19790   -21.65559     0.10408     0.07089     0.01780
  largest force 77.7 meV/Å
point 10
DAV:  11    -0.275455059313E+03    0.26976E-06   -0.35333E-06  1036   0.158E-02
   1 F= -.27545506E+03 E0= -.27545506E+03  d E =-.834074E-54
  in kB      -2.21663    -2.19889   -21.36203     0.02735     0.04712    -0.00179
  largest force 45.5 meV/Å
point 11
DAV:   9    -0.275455162442E+03    0.24846E-06   -0.82427E-06  1312   0.192E-02
   1 F= -.27545516E+03 E0= -.27545516E+03  d E =-.113461E-55
  in kB      -2.37529    -2.33060   -21.16871     0.00645     0.02396     0.01148
  largest force 35.6 meV/Å
point 12
DAV:  10    -0.275455115626E+03   -0.58662E-06   -0.16012E-05  1368   0.171E-02
   1 F= -.27545512E+03 E0= -.27545512E+03  d E =-.772520E-57
  in kB      -2.48053    -2.33535   -21.27857     0.01489     0.02913     0.03441
  largest force 28.2 meV/Å
point 13
DAV:  12    -0.275450378065E+03   -0.11520E-05   -0.12260E-05  1816   0.346E-02
   1 F= -.27545038E+03 E0= -.27545038E+03  d E =-.292422E-58
  in kB      -2.66665    -2.08883   -21.79345     0.09480     0.03461     0.15829
  largest force 106.1 meV/Å
point 14
DAV:  15    -0.275454864580E+03   -0.49366E-06   -0.36077E-06  1076   0.908E-03
   1 F= -.27545486E+03 E0= -.27545486E+03  d E =-.307772E-55
  in kB      -2.48974    -2.13282   -21.56690     0.05278     0.07076     0.05654
  largest force 38.6 meV/Å
point 15
DAV:   8    -0.275455065638E+03   -0.53433E-06   -0.73033E-06  1172   0.143E-02
   1 F= -.27545507E+03 E0= -.27545507E+03  d E =-.794769E-56
  in kB      -2.44626    -2.25925   -21.47882     0.03537     0.04211     0.06839
  largest force 22.6 meV/Å
point 16
DAV:  11    -0.275455046375E+03    0.87472E-06   -0.17722E-06   896   0.130E-02
   1 F= -.27545505E+03 E0= -.27545505E+03  d E =-.314846E-53
  in kB      -2.37019    -2.43333   -21.23757     0.01805     0.03421     0.04325
  largest force 65.5 meV/Å
point 17
DAV:  11    -0.275454896920E+03   -0.28362E-06   -0.12801E-05  1324   0.277E-02
   1 F= -.27545490E+03 E0= -.27545490E+03  d E =-.930956E-49
  in kB      -2.32438    -2.17551   -21.06506     0.03953     0.12167    -0.01303
  largest force 35.1 meV/Å
point 18
DAV:  11    -0.275455231057E+03   -0.77740E-07   -0.32368E-06  1020   0.983E-03
   1 F= -.27545523E+03 E0= -.27545523E+03  d E =-.105673E-52
  in kB      -2.35092    -2.17986   -21.31017     0.02344     0.06321     0.02437
  largest force 6.1 meV/Å
```

The last point's cell, positions and forces are:

```
  volume of cell :      460.67
      direct lattice vectors                 reciprocal lattice vectors
     5.761777129 -0.004101589 -0.018022247     0.173557632 -0.000232705  0.000074863
     0.010310700  7.730303962  0.125336751     0.000032847  0.129669187 -0.019009317
    -0.002434132  1.519859795 10.367490243     0.000301305 -0.001568027  0.096685301

 POSITION                                       TOTAL-FORCE (eV/Angst)
 -----------------------------------------------------------------------------------
      2.89935      3.44732      1.68776        -0.000159     -0.000173     -0.000036
      1.41474      6.38755      7.30592        -0.001482     -0.001396     -0.000901
      2.90623      1.83332      3.67596        -0.000243     -0.000363     -0.000077
      5.76580      8.75676      8.63464         0.000082     -0.000153      0.001744
      1.16203      1.78630      1.95853        -0.000174     -0.000399      0.000110
      4.63855      1.78421      1.95019        -0.000149     -0.000300      0.000032
      0.02244      3.88955      2.12968        -0.000101     -0.000198      0.000161
      1.73646      8.77522     10.42555        -0.000080     -0.000100      0.000065
      4.04806      8.77560     10.42027        -0.000019     -0.000226      0.000102
      0.00537      2.79051     10.22078        -0.000093      0.000269      0.000346
      2.89588      1.67829      0.25744         0.000063     -0.000377      0.001258
      1.27449      7.11007      7.45198         0.000569      0.002566      0.000707
      0.01882      7.32729      1.74422        -0.000194     -0.000359      0.000302
      4.45570      6.44591      6.92512         0.000577     -0.000429      0.000631
      1.75291      5.64912      1.99440        -0.000040     -0.000314      0.000225
      2.89108      4.69495      8.59797         0.000030      0.000507      0.002353
      0.02201      5.73592      3.73535        -0.000229     -0.000647     -0.000849
      4.04477      5.64409      1.98746        -0.000193     -0.000312      0.000096
      2.90480      7.73512      2.17079        -0.000126     -0.000206      0.000548
      4.61379      4.90144     10.37484        -0.000049     -0.000290      0.000013
      1.17122      4.90092     10.38048        -0.000027     -0.000355      0.000012
      2.89174      6.63300     10.24749        -0.000007     -0.000318      0.000064
      0.01367      5.56667      0.30244         0.000022     -0.000250      0.000040
      4.03451      7.06441      6.97502        -0.000854     -0.000187     -0.000167
      2.90059      1.74000      1.98756        -0.000186     -0.000098     -0.001114
      0.01015      8.78902     10.29606        -0.000011     -0.000361     -0.003285
      0.01634      2.58729      0.94621        -0.000136     -0.000301     -0.000487
      0.01741      5.62424      2.04544        -0.000028     -0.000777      0.002013
      2.89259      4.90338     10.22891        -0.000100     -0.000287     -0.002073
      2.89735      6.43742      0.97231        -0.000045     -0.000538     -0.000158
      0.03527      0.89803      4.53551        -0.000139     -0.000035      0.000379
      2.88956      4.70982      4.55787        -0.000137     -0.000024      0.000175
      5.72736      3.60017      7.31982         0.001973      0.005171      0.002488
      2.85330      2.12062      7.53772         0.001685      0.001260     -0.004716
 -----------------------------------------------------------------------------------
    total drift:                               -0.011858     -0.001659     -0.010889
```

The levels, in eV, are:

```
on the mesh  k = 0.0000 0.0000 0.0000  highest filled 0.4667  lowest empty 3.3117
```

The gap is 3.3117 − 0.4667 = 2.8450 eV.

Step 4:

```
point 1
DAV:  11    -0.275062028134E+03    0.12868E-05   -0.36070E-06  1408   0.816E-03
   1 F= -.27506203E+03 E0= -.27506203E+03  d E =-.942637E-19
  in kB      -7.29106   -10.05492   -50.20415    -0.00851     1.90623    -0.01481
  largest force 556.7 meV/Å
point 2
DAV:  13    -0.275222835992E+03    0.14172E-05   -0.79793E-06  1784   0.195E-02
   1 F= -.27522284E+03 E0= -.27522284E+03  d E =-.724120E-15
  in kB      -2.80746    -2.87991   -22.99692    -0.01264     0.25858     0.00942
  largest force 129.7 meV/Å
point 3
DAV:  12    -0.275229266494E+03    0.10616E-05   -0.22991E-06  1032   0.898E-03
   1 F= -.27522927E+03 E0= -.27522927E+03  d E =-.907997E-34
  in kB      -2.69362    -1.68926   -22.12061     0.09643     0.15802    -0.03621
  largest force 68.3 meV/Å
point 4
DAV:  11    -0.275231443698E+03    0.24886E-06   -0.58985E-06  1288   0.177E-02
   1 F= -.27523144E+03 E0= -.27523144E+03  d E =-.333991E-27
  in kB      -2.18048    -1.89391   -22.19377     0.00854     0.27427    -0.05945
  largest force 61.9 meV/Å
point 5
DAV:   8    -0.275232514924E+03    0.10110E-05   -0.14103E-05  1408   0.163E-02
   1 F= -.27523251E+03 E0= -.27523251E+03  d E =-.119915E-31
  in kB      -2.48696    -2.59717   -22.31319     0.00425     0.18919    -0.04582
  largest force 49.3 meV/Å
point 6
DAV:  11    -0.275232551417E+03   -0.28222E-06   -0.20634E-06   920   0.110E-02
   1 F= -.27523255E+03 E0= -.27523255E+03  d E =-.363743E-25
  in kB      -2.41099    -2.13183   -21.94381     0.04360     0.33156    -0.03073
  largest force 78.2 meV/Å
point 7
DAV:   8    -0.275233756233E+03    0.97893E-06   -0.16021E-05  1692   0.202E-02
   1 F= -.27523376E+03 E0= -.27523376E+03  d E =-.779009E-30
  in kB      -2.27477    -2.25515   -21.91748     0.04454     0.03042    -0.01032
  largest force 23.8 meV/Å
point 8
DAV:   8    -0.275234514184E+03    0.10481E-05   -0.46712E-06  1136   0.104E-02
   1 F= -.27523451E+03 E0= -.27523451E+03  d E =-.458896E-29
  in kB      -2.35631    -2.28501   -21.72118     0.06257    -0.04482     0.03282
  largest force 76.8 meV/Å
point 9
DAV:   8    -0.275234465050E+03    0.58170E-06   -0.91456E-06  1552   0.149E-02
   1 F= -.27523447E+03 E0= -.27523447E+03  d E =-.155430E-29
  in kB      -2.45916    -1.98568   -21.89273     0.00206     0.15552    -0.02033
  largest force 102.3 meV/Å
point 10
DAV:   8    -0.275234219024E+03   -0.15702E-05   -0.13734E-05  1680   0.165E-02
   1 F= -.27523422E+03 E0= -.27523422E+03  d E =-.515464E-27
  in kB      -2.20020    -2.85068   -21.89148     0.04462    -0.03860    -0.03813
  largest force 305.8 meV/Å
point 11
DAV:   8    -0.275235296467E+03    0.66027E-06   -0.96236E-06  1516   0.158E-02
   1 F= -.27523530E+03 E0= -.27523530E+03  d E =-.268385E-29
  in kB      -2.43457    -2.10031   -21.64419     0.02674     0.22627    -0.00707
  largest force 51.6 meV/Å
point 12
DAV:   8    -0.275235596338E+03   -0.46348E-06   -0.78546E-06  1540   0.153E-02
   1 F= -.27523560E+03 E0= -.27523560E+03  d E =-.261406E-26
  in kB      -2.18781    -2.15965   -21.50917     0.03374     0.01949     0.01535
  largest force 64.2 meV/Å
point 13
DAV:   8    -0.275235761037E+03   -0.10404E-05   -0.13184E-05  1584   0.189E-02
   1 F= -.27523576E+03 E0= -.27523576E+03  d E =-.664983E-28
  in kB      -2.14542    -2.15668   -21.59661     0.04612    -0.03143    -0.01074
  largest force 39.7 meV/Å
point 14
DAV:  10    -0.275235615061E+03    0.43194E-06   -0.18401E-06   944   0.102E-02
   1 F= -.27523562E+03 E0= -.27523562E+03  d E =-.417101E-29
  in kB      -2.47656    -2.43459   -21.68592    -0.00010    -0.02903    -0.00298
  largest force 33.2 meV/Å
point 15
DAV:   8    -0.275235858621E+03    0.72797E-06   -0.88246E-06  1312   0.119E-02
   1 F= -.27523586E+03 E0= -.27523586E+03  d E =-.821853E-28
  in kB      -2.47476    -2.25896   -21.73420     0.01921     0.05330    -0.05067
  largest force 15.3 meV/Å
```

The last point's cell, positions and forces are:

```
  volume of cell :      477.13
      direct lattice vectors                 reciprocal lattice vectors
     5.763520439 -0.003606811 -0.025272860     0.173506090 -0.000255128  0.000269792
     0.011015777  7.697524232  0.194775269    -0.000003309  0.130401907 -0.019364888
    -0.014428692  1.603107258 10.795223312     0.000406257 -0.002353403  0.092983590

 POSITION                                       TOTAL-FORCE (eV/Angst)
 -----------------------------------------------------------------------------------
      2.90682      3.43622      1.79289         0.000381     -0.000095     -0.002090
      1.28676      6.48083      7.46622        -0.007221      0.013534     -0.000033
      2.91652      1.80575      3.77089         0.000226     -0.000480     -0.001465
     -0.00003      8.84390      9.20851        -0.000278      0.000388      0.000636
      1.17033      1.77420      2.04747        -0.000181      0.000224     -0.000292
      4.64809      1.77458      2.03620         0.000507      0.000361     -0.000537
      0.03225      3.86746      2.24582         0.000236     -0.000778     -0.001261
      1.74504      7.24720      0.19786         0.000381      0.000284      0.000152
      4.06066      7.24390      0.18560        -0.000083      0.000296      0.000213
     -0.00283      2.88924     10.72644        -0.000062      0.000902      0.000854
      2.90329      1.67818      0.34791        -0.000016      0.000338      0.000472
      1.26210      7.20139      7.67313         0.004138     -0.012145     -0.001576
      0.02691      7.30312      1.88345         0.000381      0.000269     -0.000120
      4.39243      6.48423      7.10114         0.001361     -0.003463     -0.000197
      1.76305      5.62257      2.11574         0.000490      0.000272     -0.000903
      2.88436      4.77321      9.11622        -0.000703      0.000625      0.000630
      0.03336      5.70056      3.86421         0.000180     -0.000186      0.000654
      4.05619      5.61588      2.10351        -0.000205      0.000190     -0.000529
      2.91700      7.69571      2.31681         0.000217      0.000072     -0.000910
      4.61953      3.39066      0.11334        -0.000050      0.000032      0.000406
      1.18291      3.38750      0.12173         0.000058      0.000161      0.000263
      2.88420      6.71018     10.78535        -0.000141     -0.000236      0.000336
      0.02245      5.55574      0.42685         0.000038     -0.000121      0.000728
      3.95399      7.09097      7.13319        -0.003353      0.003283      0.000156
      2.90965      1.73188      2.07342         0.000182     -0.000344     -0.000226
      0.00565      8.86114     10.85126        -0.000221     -0.000462     -0.001823
      0.02303      2.58343      1.03678        -0.000415     -0.000220      0.000318
      0.02766      5.60175      2.16781        -0.000651      0.000295     -0.001458
      2.88667      4.98160     10.74416        -0.000168      0.000611      0.002557
      2.90658      6.41792      1.09328        -0.000304      0.000039      0.000394
      0.04381      0.89950      4.58237        -0.000877      0.001586      0.001534
      2.90694      4.67369      4.64097         0.001132      0.001409      0.000820
      5.72522      3.58946      7.56794         0.002655     -0.001577     -0.000862
      2.84650      2.23986      7.90848         0.002368     -0.005064      0.003161
 -----------------------------------------------------------------------------------
    total drift:                                0.003932      0.004015      0.024722
```

The levels, in eV, are:

```
on the mesh  k = 0.0000 0.0000 0.0000  highest filled 0.2947  lowest empty 3.0597
```

The gap is 3.0597 − 0.2947 = 2.7650 eV.

Step 5:

```
point 1
DAV:  12    -0.274831984689E+03   -0.32749E-06   -0.54889E-07   952   0.415E-03
   1 F= -.27483198E+03 E0= -.27483198E+03  d E =-.297972E-92
  in kB      -6.89774    -9.75915   -49.15173    -0.00937     1.81423    -0.05907
  largest force 560.5 meV/Å
point 2
DAV:  13    -0.274992194960E+03   -0.64510E-06   -0.35356E-06  1624   0.111E-02
   1 F= -.27499219E+03 E0= -.27499219E+03  d E =-.181824E-80
  in kB      -2.29434    -1.65130   -18.64774    -0.03878     0.16655    -0.05972
  largest force 212.0 meV/Å
point 3
DAV:  12    -0.274991421429E+03    0.55943E-06   -0.26715E-06  1224   0.965E-03
   1 F= -.27499142E+03 E0= -.27499142E+03  d E =-.465662E-46
  in kB      -1.80470    -2.11808   -20.22993    -0.14508    -0.50251     0.22089
  largest force 197.0 meV/Å
point 4
DAV:  12    -0.275002971221E+03   -0.23928E-06   -0.31563E-06  1032   0.110E-02
   1 F= -.27500297E+03 E0= -.27500297E+03  d E =-.204470E-49
  in kB      -2.59036    -2.07524   -23.05278     0.03027     0.65267    -0.00935
  largest force 100.2 meV/Å
point 5
DAV:  12    -0.274996296309E+03    0.15793E-05   -0.81058E-07   912   0.111E-02
   1 F= -.27499630E+03 E0= -.27499630E+03  d E =-.199350E-67
  in kB      -2.09868    -2.37631   -22.43514     0.17669     0.02897    -0.13604
  largest force 151.1 meV/Å
point 6
DAV:  12    -0.275008217260E+03   -0.33926E-06   -0.68354E-06  1232   0.141E-02
   1 F= -.27500822E+03 E0= -.27500822E+03  d E =-.132850E-50
  in kB      -2.42667    -2.17855   -21.25073    -0.01153     0.29316    -0.00229
  largest force 46.7 meV/Å
point 7
DAV:  11    -0.275010252666E+03    0.65766E-06   -0.16922E-05  1448   0.183E-02
   1 F= -.27501025E+03 E0= -.27501025E+03  d E =-.367963E-44
  in kB      -2.11225    -2.07908   -20.50766    -0.04386     0.12649     0.03586
  largest force 91.9 meV/Å
point 8
DAV:  15    -0.275010862520E+03   -0.41621E-06   -0.20600E-06  1096   0.103E-02
   1 F= -.27501086E+03 E0= -.27501086E+03  d E =-.911563E-46
  in kB      -2.09855    -2.09156   -21.03680    -0.03334    -0.25714     0.03049
  largest force 86.9 meV/Å
point 9
DAV:  12    -0.275013409239E+03    0.98615E-06   -0.15912E-06   912   0.873E-03
   1 F= -.27501341E+03 E0= -.27501341E+03  d E =-.362797E-56
  in kB      -2.49921    -1.70673   -21.27848     0.21173     0.25550    -0.22724
  largest force 106.6 meV/Å
point 10
DAV:  12    -0.275014559475E+03   -0.85538E-06   -0.40135E-06  1164   0.109E-02
   1 F= -.27501456E+03 E0= -.27501456E+03  d E =-.133070E-73
  in kB      -2.81608    -2.56370   -20.55633     0.14831     0.21987     0.34265
  largest force 142.5 meV/Å
point 11
DAV:  15    -0.275019446200E+03    0.26568E-06   -0.48099E-06  1312   0.901E-03
   1 F= -.27501945E+03 E0= -.27501945E+03  d E =-.100896E-78
  in kB      -2.50992    -1.71271   -19.49447    -0.16050     0.20279     0.33720
  largest force 222.7 meV/Å
point 12
DAV:  17    -0.275020836845E+03    0.59055E-06   -0.16307E-06  1144   0.865E-03
   1 F= -.27502084E+03 E0= -.27502084E+03  d E =-.108563E-79
  in kB      -2.08058    -2.50706   -18.95987     0.29242    -0.45143    -0.04827
  largest force 75.8 meV/Å
point 13
DAV:  12    -0.275028235961E+03   -0.14026E-05   -0.30448E-06  1344   0.137E-02
   1 F= -.27502824E+03 E0= -.27502824E+03  d E =-.708810E-93
  in kB      -2.28087    -2.71772   -19.14234     0.26984    -0.36306     0.23600
  largest force 144.3 meV/Å
point 14
DAV:  12    -0.275031124041E+03   -0.12572E-05   -0.82529E-06  1380   0.140E-02
   1 F= -.27503112E+03 E0= -.27503112E+03  d E =-.111839-105
  in kB      -2.71691    -2.13767   -18.69050     0.17140     0.23727     0.36758
  largest force 276.2 meV/Å
point 15
DAV:  15    -0.275026476155E+03   -0.10579E-05   -0.76494E-06  1368   0.114E-02
   1 F= -.27502648E+03 E0= -.27502648E+03  d E =-.184623E-18
  in kB      -1.99002    -1.36879   -17.77143    -0.82483    -0.17972     0.68301
  largest force 637.6 meV/Å
point 16
DAV:  14    -0.275033792311E+03   -0.95784E-06   -0.62987E-07   784   0.577E-03
   1 F= -.27503379E+03 E0= -.27503379E+03  d E =-.230051-109
  in kB      -2.21582    -2.00634   -18.47217    -0.13208    -0.12710     0.35956
  largest force 140.6 meV/Å
point 17
DAV:  13    -0.275032644434E+03   -0.16355E-05   -0.21761E-06  1176   0.814E-03
   1 F= -.27503264E+03 E0= -.27503264E+03  d E =-.185942E-11
  in kB      -2.35451    -3.71879   -18.03735     0.60009    -0.44965     0.21145
  largest force 493.8 meV/Å
point 18
DAV:   8    -0.275035490481E+03    0.12407E-05   -0.23936E-06  1144   0.895E-03
   1 F= -.27503549E+03 E0= -.27503549E+03  d E =-.510926-110
  in kB      -2.41491    -2.39962   -18.37231     0.03799    -0.07372     0.31015
  largest force 42.7 meV/Å
```

The last point's cell, positions and forces are:

```
  volume of cell :      493.69
      direct lattice vectors                 reciprocal lattice vectors
     5.774243522 -0.007406838 -0.090453568     0.173216889 -0.000271030  0.002194578
     0.005208402  7.667427649  0.535830752    -0.000211812  0.132122980 -0.024340308
    -0.139891757  2.081259149 11.298615852     0.001396771 -0.006268031  0.089678312

 POSITION                                       TOTAL-FORCE (eV/Angst)
 -----------------------------------------------------------------------------------
      2.94715      3.46206      1.97011         0.000282     -0.001368     -0.002077
      0.85228      6.99024      8.30338         0.005337      0.019576      0.003285
      2.97857      1.74194      3.87500        -0.001224     -0.002629      0.006723
      5.65262      1.79324      9.47731         0.003063      0.001338     -0.002669
      1.20968      1.79512      2.16788         0.000465     -0.001382     -0.001037
      4.69203      1.79180      2.11593        -0.000061     -0.001816     -0.001833
      0.07015      3.86798      2.48234        -0.001741     -0.002296      0.000088
      1.76467      7.33400      0.56660         0.001441      0.001620      0.000202
      4.08790      7.32713      0.52351         0.001742      0.001159      0.000331
     -0.11363      3.48206     11.34134         0.001464      0.000674     -0.001148
      2.92337      1.76657      0.45096         0.001570     -0.000578     -0.002309
      0.73308      7.69615      8.52565        -0.013725     -0.019916      0.001019
      0.06244      7.31705      2.27114        -0.000017     -0.001790     -0.002621
      3.92042      6.67213      7.40277        -0.027783      0.031007      0.009450
      1.79963      5.62673      2.40221         0.000004     -0.001840     -0.000133
      2.75537      5.42779      9.78270         0.003109      0.001361     -0.007254
      0.08773      5.63821      4.17001        -0.001631     -0.003240     -0.001672
      4.10172      5.62041      2.36534        -0.000461     -0.001489      0.000350
      2.95900      7.68373      2.68701        -0.000508     -0.001852     -0.001115
      4.63848      3.49089      0.28105         0.001058      0.000679     -0.001170
      1.20404      3.49387      0.32952         0.002360      0.000475      0.000234
      2.77697      7.28892     11.54334         0.001874     -0.000475      0.000065
      0.03875      5.63706      0.73824         0.001870     -0.000693     -0.000822
      3.52012      7.29151      7.27190         0.019616     -0.030142     -0.011047
      2.95164      1.75283      2.17023         0.000078     -0.000541     -0.005166
     -0.10059      9.43527     11.75037         0.000759      0.002183      0.005344
      0.04778      2.64855      1.20229         0.001562      0.000018      0.000094
      0.06409      5.60096      2.47513        -0.001119      0.000310      0.003844
      2.77887      5.55961     11.40473         0.000526      0.005696      0.010846
      2.93756      6.46116      1.40496         0.000707     -0.001803      0.000752
      0.10831      8.47968      5.15404        -0.003549     -0.001945     -0.002521
      2.96341      4.57773      4.84136        -0.001626     -0.002500      0.002729
      0.00050      3.62426      7.75754         0.001095     -0.009644     -0.013780
      2.88332      2.55082      8.51938         0.003465      0.021843      0.013015
 -----------------------------------------------------------------------------------
    total drift:                                0.019503      0.003358     -0.007823
```

The levels, in eV, are:

```
on the mesh  k = 0.0000 0.0000 0.0000  highest filled 0.1750  lowest empty 2.7438
```

The gap is 2.7438 − 0.1750 = 2.5688 eV.

The table follows the longest of each kind of bond that the unstrained crystal has, which are the contacts within 1.2 times an atom's nearest distance and under 1 Å longer than the sum of the covalent radii, or else under 1.1 times that sum, counting only a cation's distances to anions. Together, the steps are:

| strain (%) | stress (GPa) | energy (meV/atom) | volume (Å³/atom) | space group | gap on the mesh (eV) | longest Al–H (Å) | longest Cs–H (Å) |
| --- | --- | --- | --- | --- | --- | --- | --- |
| 0.00 | -0.019 | 0.00 | 12.354 | P1 | 2.901 | 1.777 | 3.398 |
| 4.00 | 1.089 | 1.73 | 12.711 | P1 | 2.923 | 1.794 | 3.450 |
| 8.16 | 1.670 | 6.18 | 13.107 | P1 | 2.910 | 1.809 | 3.643 |
| 12.49 | 1.895 | 12.04 | 13.549 | P1 | 2.845 | 1.827 | 4.040 |
| 17.01 | 1.946 | 18.49 | 14.033 | P1 | 2.765 | 1.845 | 4.476 |
| 21.80 | 1.617 | 24.38 | 14.520 | P1 | 2.569 | 1.864 | 5.052 |

At step 5 the atoms were still moving when the relaxation stopped, with a force of 43 meV/Å, so that row is no relaxed state. In the relaxed steps the other five stresses stay within 0.025 GPa of the unstrained cell's. The first step's rise in stress over its strain is 27.7 GPa, where the elastic tensor, calculated separately, gives 33.9 for a very small one. The work of a step is the mean of stress times volume at its two ends, times its logarithmic strain, summed over the components. Up to step 4 that comes to 18.4 meV per atom, against a rise in energy of 18.5.

The stress was at its highest in the last relaxed step, and the next step did not settle, so that stress, 1.95 GPa at a strain of 17.0%, is only a lower bound on this path's strength.

### The shear on (0 0 −1) along [1 0 0]

In Cartesian axes the plane's normal is (0.00, 0.00, -1.00), and the side that it faces slides along (1.00, 0.00, 0.00). Each step adds a strain of 5.3% to the last cell.

Step 1:

```
point 1
DAV:  12    -0.275746056502E+03    0.11943E-05   -0.41378E-07   936   0.453E-03
   1 F= -.27574606E+03 E0= -.27574606E+03  d E =-.918859E-19
  in kB      -2.28504    -2.75342    -1.84745    -3.81591    -0.11058    16.94088
  largest force 183.2 meV/Å
point 2
DAV:  11    -0.275825132178E+03   -0.28317E-06   -0.16782E-05  1888   0.313E-02
   1 F= -.27582513E+03 E0= -.27582513E+03  d E =-.208232E-25
  in kB      -2.08406    -4.68652    -2.26369     0.70972    -0.12601     1.93909
  largest force 500.7 meV/Å
point 3
DAV:  11    -0.275827835098E+03   -0.13468E-05   -0.69451E-06  1384   0.130E-02
   1 F= -.27582784E+03 E0= -.27582784E+03  d E =-.121561E-29
  in kB      -2.37777    -1.42785    -2.32776     0.04463     0.18680     1.67012
  largest force 289.7 meV/Å
point 4
DAV:  11    -0.275831297667E+03    0.63558E-06   -0.36997E-06  1096   0.173E-02
   1 F= -.27583130E+03 E0= -.27583130E+03  d E =-.855502E-31
  in kB      -2.85002    -2.05185    -2.61777    -0.20758    -0.02403     5.16802
  largest force 188.8 meV/Å
point 5
DAV:  11    -0.275833344053E+03   -0.64626E-06   -0.11707E-05  1528   0.239E-02
   1 F= -.27583334E+03 E0= -.27583334E+03  d E =-.335857E-31
  in kB      -2.20336    -1.75347    -2.45714    -0.70642     0.12733     5.12118
  largest force 209.1 meV/Å
point 6
DAV:  15    -0.275834372762E+03   -0.36924E-06   -0.17519E-06   948   0.668E-03
   1 F= -.27583437E+03 E0= -.27583437E+03  d E =-.418674E-26
  in kB      -2.34322    -2.74293    -2.31948     0.14182    -0.00207     3.23405
  largest force 118.2 meV/Å
point 7
DAV:  10    -0.275836447361E+03   -0.25207E-06   -0.61730E-06  1248   0.156E-02
   1 F= -.27583645E+03 E0= -.27583645E+03  d E =-.686974E-27
  in kB      -2.60371    -2.06798    -2.35834     0.12740     0.17877     3.24305
  largest force 80.8 meV/Å
point 8
DAV:  10    -0.275836766944E+03   -0.58205E-06   -0.73855E-06  1304   0.199E-02
   1 F= -.27583677E+03 E0= -.27583677E+03  d E =-.197522E-28
  in kB      -2.59956    -2.84819    -2.50496     0.04164    -0.01965     4.33329
  largest force 140.6 meV/Å
point 9
DAV:  10    -0.275837404058E+03   -0.64204E-06   -0.64280E-06  1264   0.129E-02
   1 F= -.27583740E+03 E0= -.27583740E+03  d E =-.415338E-28
  in kB      -2.58991    -2.31333    -2.35675     0.01404     0.03967     4.13563
  largest force 56.7 meV/Å
point 10
DAV:   8    -0.275837255030E+03    0.92366E-06   -0.12889E-06   968   0.123E-02
   1 F= -.27583726E+03 E0= -.27583726E+03  d E =-.261434E-26
  in kB      -2.48578    -2.28411    -2.39261     0.01188     0.04734     3.58229
  largest force 96.5 meV/Å
point 11
DAV:   8    -0.275837630996E+03   -0.20766E-06   -0.37034E-06  1188   0.104E-02
   1 F= -.27583763E+03 E0= -.27583763E+03  d E =-.781462E-28
  in kB      -2.53378    -2.32432    -2.41262    -0.01280     0.06395     3.87576
  largest force 9.2 meV/Å
```

The last point's cell, positions and forces are:

```
  volume of cell :      420.73
      direct lattice vectors                 reciprocal lattice vectors
     5.803634694 -0.028204053 -0.002330575     0.172311569  0.000459873  0.008765358
    -0.022198204  7.880380507  0.022935059     0.000609090  0.126956271 -0.019629308
    -0.471990829  1.425297197  9.203734019     0.000042115 -0.000316250  0.108702688

 POSITION                                       TOTAL-FORCE (eV/Angst)
 -----------------------------------------------------------------------------------
      2.85751      3.48631      1.49087        -0.000661     -0.000116     -0.000517
      1.11993      6.45872      6.54355        -0.002754     -0.003204     -0.001973
      2.84227      1.87491      3.46168         0.000402      0.000065     -0.000921
      5.29742      8.76786      7.29435         0.000088     -0.000500      0.000942
      1.09750      1.84414      1.77543         0.000231     -0.000748     -0.000669
      4.58262      1.81246      1.75309        -0.000598      0.000076      0.000298
     -0.06842      3.97367      1.89094         0.000750      0.000008     -0.000213
      1.20778      8.76457      9.02529         0.000512      0.000563      0.000665
      3.54324      8.76556      9.03463         0.001526      0.000210     -0.000854
      5.29356      2.65301      8.93102        -0.000459     -0.000536     -0.000205
      2.83048      1.71041      0.07406         0.001252      0.000203     -0.000242
      0.90177      7.15834      6.70671        -0.001943      0.004478      0.003807
     -0.05333      7.43488      1.50215        -0.000723     -0.000297      0.000063
      4.18783      6.38570      6.42793         0.001981     -0.005818      0.001582
      1.66862      5.75909      1.74289        -0.000248      0.000306      0.000293
      2.37353      4.69416      7.28907        -0.000067      0.000269      0.000222
     -0.07687      5.82540      3.46421         0.000234     -0.000345     -0.000367
      3.99111      5.76168      1.76464         0.000073     -0.000740     -0.000110
      2.82636      7.88775      1.89918         0.000849      0.000031      0.000029
      4.11638      4.79498      9.00543         0.000441      0.000650     -0.000034
      0.64439      4.83677      9.02616         0.000717     -0.000109     -0.000621
      2.39262      6.60152      8.90400        -0.000132     -0.000156     -0.000463
      5.72824      5.64353      0.06022         0.001020     -0.000017      0.000305
      3.81288      7.03416      6.45819        -0.004814      0.007801     -0.001076
      2.83919      1.75639      1.80552         0.000528      0.000464      0.000143
      5.28010      8.79299      8.92869         0.000096      0.001367     -0.002328
      5.74838      2.60140      0.76657        -0.000303     -0.000161      0.000466
     -0.07405      5.71009      1.80103         0.000482     -0.000018      0.000262
      2.38361      4.86952      8.91956         0.000609     -0.000467     -0.000563
      2.83974      6.54033      0.75439        -0.001926     -0.001163      0.001403
     -0.16608      0.78204      4.26449         0.000874     -0.000010      0.000607
      2.71495      4.78708      4.24687         0.000363      0.000125     -0.000505
     -0.25259      3.73972      6.43477         0.002954     -0.003407     -0.002209
      2.61437      1.96769      6.63371        -0.001353      0.001198      0.002785
 -----------------------------------------------------------------------------------
    total drift:                                0.005480     -0.008680      0.003931
```

The levels, in eV, are:

```
on the mesh  k = 0.0000 0.0000 0.0000  highest filled 0.9440  lowest empty 4.0297
on the mesh  k = 0.0000 0.5000 0.0000  highest filled 0.8566  lowest empty 3.8634
```

The gap is 3.8634 − 0.9440 = 2.9194 eV.

Step 2:

```
point 1
DAV:  12    -0.275664367367E+03    0.91229E-06   -0.32421E-07   936   0.372E-03
   1 F= -.27566437E+03 E0= -.27566437E+03  d E =-.309014E-22
  in kB      -1.79972    -2.63145    -1.32808    -3.87145    -0.31261    20.85627
  largest force 187.3 meV/Å
point 2
DAV:  11    -0.275744148510E+03    0.13635E-05   -0.14217E-05  1544   0.417E-02
   1 F= -.27574415E+03 E0= -.27574415E+03  d E =-.125615E-22
  in kB      -2.39024    -4.38791    -2.54035     0.95835    -0.19238     5.68458
  largest force 489.1 meV/Å
point 3
DAV:  11    -0.275746952069E+03   -0.45736E-06   -0.76180E-06  1448   0.136E-02
   1 F= -.27574695E+03 E0= -.27574695E+03  d E =-.174868E-22
  in kB      -2.38808    -1.27220    -2.10320     0.00014     0.14753     5.72547
  largest force 301.3 meV/Å
point 4
DAV:  12    -0.275751495438E+03    0.12968E-05   -0.32168E-06  1192   0.158E-02
   1 F= -.27575150E+03 E0= -.27575150E+03  d E =-.129098E-24
  in kB      -2.83697    -2.68858    -2.42750     0.03896    -0.09626     8.87592
  largest force 150.6 meV/Å
point 5
DAV:  13    -0.275751488838E+03   -0.15996E-07   -0.50234E-06  1216   0.117E-02
   1 F= -.27575149E+03 E0= -.27575149E+03  d E =-.957079E-24
  in kB      -2.79015    -1.95694    -2.88172    -0.58693    -0.05213     9.68854
  largest force 178.1 meV/Å
point 6
DAV:  12    -0.275732923741E+03    0.10760E-05   -0.12674E-05  1672   0.183E-02
   1 F= -.27573292E+03 E0= -.27573292E+03  d E =-.212711E-16
  in kB      -2.18627    -3.31944    -2.85139    -0.19516    -0.77231     8.81610
  largest force 709.3 meV/Å
point 7
DAV:  13    -0.275753427801E+03   -0.16293E-06   -0.13169E-06   872   0.786E-03
   1 F= -.27575343E+03 E0= -.27575343E+03  d E =-.114716E-22
  in kB      -2.19408    -1.45212    -2.39194    -0.39615     0.18527     7.70347
  largest force 171.3 meV/Å
point 8
DAV:  11    -0.275752345156E+03    0.10751E-05   -0.80130E-06  1568   0.242E-02
   1 F= -.27575235E+03 E0= -.27575235E+03  d E =-.100499E-21
  in kB      -2.34003    -3.57312    -2.11303     0.69782     0.08441     6.35047
  largest force 264.5 meV/Å
point 9
DAV:  11    -0.275755149956E+03    0.40445E-06   -0.37564E-06  1096   0.186E-02
   1 F= -.27575515E+03 E0= -.27575515E+03  d E =-.190133E-22
  in kB      -2.37937    -2.05633    -2.41408    -0.10412     0.05571     7.79275
  largest force 65.9 meV/Å
point 10
DAV:  11    -0.275756216518E+03    0.98241E-06   -0.18926E-06   912   0.140E-02
   1 F= -.27575622E+03 E0= -.27575622E+03  d E =-.150167E-21
  in kB      -2.58799    -2.60649    -2.41987     0.11123     0.07481     7.83839
  largest force 96.7 meV/Å
point 11
DAV:  11    -0.275756744996E+03    0.60745E-07   -0.39503E-06  1056   0.154E-02
   1 F= -.27575674E+03 E0= -.27575674E+03  d E =-.250203E-20
  in kB      -2.57366    -2.75844    -2.32497     0.29535     0.06966     7.43707
  largest force 90.0 meV/Å
point 12
DAV:   8    -0.275757058772E+03   -0.40338E-06   -0.10475E-05  1600   0.180E-02
   1 F= -.27575706E+03 E0= -.27575706E+03  d E =-.272279E-20
  in kB      -2.56943    -2.62651    -2.34658     0.18531    -0.01325     7.51023
  largest force 80.1 meV/Å
point 13
DAV:  10    -0.275757094472E+03   -0.26496E-06   -0.27234E-06   960   0.101E-02
   1 F= -.27575709E+03 E0= -.27575709E+03  d E =-.207332E-20
  in kB      -2.46858    -2.27806    -2.32655    -0.07017     0.01974     7.77620
  largest force 34.4 meV/Å
point 14
DAV:   8    -0.275757313776E+03    0.56589E-08   -0.99707E-07   928   0.574E-03
   1 F= -.27575731E+03 E0= -.27575731E+03  d E =-.328173E-20
  in kB      -2.56885    -2.45164    -2.48347    -0.02192     0.08438     7.77237
  largest force 65.2 meV/Å
point 15
DAV:   8    -0.275757495617E+03   -0.10604E-06   -0.21640E-06   952   0.904E-03
   1 F= -.27575750E+03 E0= -.27575750E+03  d E =-.119346E-19
  in kB      -2.49882    -2.40938    -2.33996     0.08743     0.07670     7.63681
  largest force 65.5 meV/Å
point 16
DAV:   8    -0.275757710236E+03    0.27007E-06   -0.28598E-06  1016   0.933E-03
   1 F= -.27575771E+03 E0= -.27575771E+03  d E =-.181590E-19
  in kB      -2.57689    -2.43474    -2.41331     0.06901     0.01638     7.52877
  largest force 20.1 meV/Å
point 17
DAV:  11    -0.275757195815E+03   -0.38811E-06   -0.33788E-06  1128   0.971E-03
   1 F= -.27575720E+03 E0= -.27575720E+03  d E =-.569909E-19
  in kB      -2.65605    -2.73741    -2.48110     0.06774    -0.05123     7.25006
  largest force 79.4 meV/Å
point 18
DAV:   9    -0.275757828399E+03   -0.14196E-05   -0.31714E-06  1304   0.961E-03
   1 F= -.27575783E+03 E0= -.27575783E+03  d E =-.289327E-19
  in kB      -2.86335    -2.61225    -2.71610     0.00568     0.06273     7.47961
  largest force 31.1 meV/Å
```

The last point's cell, positions and forces are:

```
  volume of cell :      422.86
      direct lattice vectors                 reciprocal lattice vectors
     5.812461730 -0.055524554 -0.002394263     0.172063410  0.001243925  0.017925678
    -0.059641513  7.895257193  0.024602279     0.001202526  0.126728444 -0.019589040
    -0.970918288  1.434398007  9.220026626     0.000041473 -0.000337833  0.108516482

 POSITION                                       TOTAL-FORCE (eV/Angst)
 -----------------------------------------------------------------------------------
      2.81278      3.48046      1.48891        -0.000946      0.000770      0.000081
      0.66053      6.52473      6.55656         0.005468     -0.021189     -0.005610
      2.78207      1.86579      3.45244        -0.000305      0.000737     -0.000022
      4.75640      8.76336      7.31002         0.000107     -0.000346      0.000993
      1.03903      1.85069      1.77471        -0.000344      0.000454      0.000105
      4.52831      1.79692      1.73895        -0.000659      0.000942      0.000454
     -0.13079      3.98573      1.88114         0.000232      0.000665      0.000519
      0.64817      8.77739      9.03633         0.000081      0.001718      0.000194
      2.98843      8.77328      9.05180         0.000214      0.000568      0.000610
      4.76289      2.63967      8.94016         0.000162      0.000523      0.000248
      2.76956      1.70833      0.06590         0.000632      0.000746      0.000470
      0.39415      7.18326      6.79720        -0.010927      0.018373      0.006862
     -0.11547      7.45077      1.50101        -0.000588      0.000819      0.000491
      3.67800      6.31712      6.57538        -0.006042     -0.010121      0.007455
      1.59406      5.76580      1.73314        -0.000708      0.000912      0.000360
      1.84869      4.71259      7.30309         0.000182      0.000650      0.000851
     -0.15797      5.83587      3.45596        -0.000133      0.000567      0.000056
      3.92160      5.76559      1.77200        -0.000122      0.000296      0.000409
      2.75120      7.89489      1.89347         0.000193      0.002131     -0.000523
      3.57500      4.78656      9.01545        -0.000440      0.001676      0.000464
      0.10020      4.85445      9.03884         0.000125      0.000886      0.000096
      1.84731      6.60955      8.92623        -0.000184      0.000904      0.000167
      5.65952      5.63432      0.05651         0.000997      0.001178      0.000464
      3.44483      7.02578      6.50453         0.000561      0.009736     -0.001115
      2.78164      1.74848      1.79684        -0.000732      0.001042      0.000986
      4.73019      8.79534      8.94676         0.000157      0.000679      0.000965
      5.70368      2.58178      0.75784        -0.001193      0.000651      0.000449
     -0.15218      5.72233      1.79458        -0.000542      0.001057      0.000674
      1.84349      4.87900      8.93678         0.001261     -0.001004     -0.001576
      2.77511      6.54322      0.75314        -0.000436      0.001054      0.001137
     -0.34568      0.75392      4.25792        -0.000382      0.000521      0.000300
      2.53647      4.75450      4.23783        -0.001685     -0.000400      0.001565
     -0.50758      3.71872      6.41311         0.006683      0.006518     -0.000680
      2.31069      1.96216      6.62955         0.009312     -0.023714     -0.017899
 -----------------------------------------------------------------------------------
    total drift:                                0.019164     -0.034257     -0.019386
```

The levels, in eV, are:

```
on the mesh  k = 0.0000 0.0000 0.0000  highest filled 0.9401  lowest empty 3.9762
on the mesh  k = 0.0000 0.5000 0.0000  highest filled 0.8493  lowest empty 3.9105
```

The gap is 3.9105 − 0.9401 = 2.9704 eV.

Step 3:

```
point 1
DAV:  12    -0.275532828632E+03    0.91551E-06   -0.42041E-07   928   0.434E-03
   1 F= -.27553283E+03 E0= -.27553283E+03  d E =-.364048E-33
  in kB      -1.42195    -2.47380    -0.76732    -3.81504    -0.62152    24.49270
  largest force 189.5 meV/Å
point 2
DAV:  11    -0.275621854038E+03   -0.16113E-05   -0.18866E-06  1040   0.929E-03
   1 F= -.27562185E+03 E0= -.27562185E+03  d E =-.277451E-18
  in kB      -1.87579    -2.56761    -2.12653    -0.50440    -0.28856    12.10315
  largest force 87.7 meV/Å
point 3
DAV:  16    -0.275611093439E+03   -0.24513E-06   -0.27609E-07   864   0.421E-03
   1 F= -.27561109E+03 E0= -.27561109E+03  d E =-.132954E-93
  in kB      -2.97285    -2.30576    -2.04673    -0.39765     0.38379    10.00896
  largest force 151.7 meV/Å
point 4
DAV:  14    -0.275627195678E+03   -0.60834E-06   -0.51095E-07   768   0.569E-03
   1 F= -.27562720E+03 E0= -.27562720E+03  d E =-.793631-107
  in kB      -2.40278    -2.15513    -2.05448     0.00254    -0.00779    11.24372
  largest force 29.7 meV/Å
point 5
DAV:  11    -0.275628606551E+03   -0.13017E-05   -0.24676E-06   968   0.101E-02
   1 F= -.27562861E+03 E0= -.27562861E+03  d E =-.143742-101
  in kB      -2.68943    -3.03840    -2.38575     0.18139     0.18221    10.81384
  largest force 258.6 meV/Å
point 6
DAV:  11    -0.275629271330E+03    0.99793E-06   -0.12085E-06  1016   0.689E-03
   1 F= -.27562927E+03 E0= -.27562927E+03  d E =-.120783E-89
  in kB      -3.07588    -3.40306    -2.82861     0.20975     0.00520    10.28536
  largest force 140.1 meV/Å
point 7
DAV:  11    -0.275629635286E+03   -0.23996E-07   -0.11028E-05  1520   0.220E-02
   1 F= -.27562964E+03 E0= -.27562964E+03  d E =-.169836-100
  in kB      -2.63344    -2.11550    -2.41096    -0.00397    -0.01936    10.82046
  largest force 113.2 meV/Å
point 8
DAV:   7    -0.275631041969E+03   -0.15048E-05   -0.93933E-06  1504   0.158E-02
   1 F= -.27563104E+03 E0= -.27563104E+03  d E =-.106776E-98
  in kB      -2.65074    -2.71961    -2.49919     0.08355     0.05951    10.70604
  largest force 81.2 meV/Å
point 9
DAV:   8    -0.275631847105E+03    0.11311E-05   -0.50673E-06  1296   0.119E-02
   1 F= -.27563185E+03 E0= -.27563185E+03  d E =-.138358E-97
  in kB      -2.31406    -2.93924    -2.21973     0.09865     0.18181    10.64640
  largest force 278.7 meV/Å
point 10
DAV:  17    -0.275632886244E+03   -0.63711E-06   -0.92241E-07   848   0.528E-03
   1 F= -.27563289E+03 E0= -.27563289E+03  d E =-.294669E-92
  in kB      -2.62257    -3.03507    -2.54422     0.19652     0.06135    10.45466
  largest force 205.8 meV/Å
point 11
DAV:  11    -0.275634007798E+03    0.14568E-05   -0.55405E-07   832   0.602E-03
   1 F= -.27563401E+03 E0= -.27563401E+03  d E =-.223127E-94
  in kB      -2.40719    -2.16173    -2.52536    -0.06722     0.07324    10.30953
  largest force 152.8 meV/Å
point 12
DAV:  10    -0.275633872850E+03    0.19666E-06   -0.63646E-06  1192   0.104E-02
   1 F= -.27563387E+03 E0= -.27563387E+03  d E =-.913684E-94
  in kB      -2.43349    -1.82372    -2.41158    -0.07626     0.04102    10.44153
  largest force 122.8 meV/Å
point 13
DAV:   8    -0.275635641619E+03   -0.62908E-06   -0.17976E-06   992   0.770E-03
   1 F= -.27563564E+03 E0= -.27563564E+03  d E =-.848197E-96
  in kB      -2.53516    -2.46917    -2.47445    -0.10271     0.10488    10.48229
  largest force 75.5 meV/Å
point 14
DAV:   9    -0.275636899505E+03   -0.50179E-06   -0.13905E-06   880   0.851E-03
   1 F= -.27563690E+03 E0= -.27563690E+03  d E =-.212018E-99
  in kB      -2.42717    -2.92194    -2.36847    -0.07119     0.16593    10.58275
  largest force 233.7 meV/Å
point 15
DAV:   8    -0.275638240164E+03    0.15763E-05   -0.14241E-06  1080   0.112E-02
   1 F= -.27563824E+03 E0= -.27563824E+03  d E =-.125594E-97
  in kB      -2.73176    -3.13469    -2.59839    -0.07039     0.26568    10.45029
  largest force 241.1 meV/Å
point 16
DAV:  15    -0.275636670227E+03   -0.16991E-05   -0.16867E-06   856   0.925E-03
   1 F= -.27563667E+03 E0= -.27563667E+03  d E =-.472645-102
  in kB      -2.42987    -1.69073    -2.16575     0.78174    -0.33504    10.45874
  largest force 336.9 meV/Å
point 17
DAV:  10    -0.275640003236E+03    0.13082E-05   -0.56481E-06  1400   0.120E-02
   1 F= -.27564000E+03 E0= -.27564000E+03  d E =-.826278-101
  in kB      -2.41192    -2.21474    -2.35115    -0.00971     0.09436    10.37746
  largest force 33.7 meV/Å
point 18
DAV:  10    -0.275641229818E+03   -0.10994E-05   -0.75914E-06  1304   0.122E-02
   1 F= -.27564123E+03 E0= -.27564123E+03  d E =-.988423-102
  in kB      -2.30748    -2.29790    -2.29510     0.00213     0.08094    10.33004
  largest force 49.5 meV/Å
```

The last point's cell, positions and forces are:

```
  volume of cell :      426.71
      direct lattice vectors                 reciprocal lattice vectors
     5.820624367 -0.082841406 -0.002317230     0.171843346  0.002089119  0.026971327
    -0.097107620  7.916480680  0.005518151     0.001790709  0.126354050 -0.019119942
    -1.471246612  1.422623945  9.263612207     0.000041919 -0.000074744  0.107967387

 POSITION                                       TOTAL-FORCE (eV/Angst)
 -----------------------------------------------------------------------------------
      2.77621      3.48071      1.48282         0.000256     -0.000757     -0.000109
      0.16160      6.53968      6.58956        -0.023111      0.032000      0.014693
      2.73077      1.86353      3.43787         0.000288     -0.001045      0.000839
      4.22491      8.71693      7.33478         0.000275     -0.000773      0.001543
      0.99359      1.86160      1.76406        -0.000200     -0.000133     -0.001802
      4.48621      1.78888      1.72115        -0.000239     -0.000978     -0.001230
     -0.17850      4.00327      1.86177         0.001234     -0.001475      0.001150
      0.09643      8.77381      9.05964         0.000688      0.000302      0.000267
      2.44186      8.75961      9.07483        -0.000467     -0.000113      0.001422
      4.23911      2.60098      8.97113         0.000465     -0.002026     -0.001399
      2.72240      1.71235      0.05106         0.000380      0.000774      0.000298
     -0.17636      7.16019      6.84668         0.018193     -0.034145     -0.012005
     -0.16807      7.47294      1.48316         0.000020     -0.000818     -0.001739
      2.86920      6.28228      6.76458        -0.011091      0.047877     -0.005951
      1.53330      5.78591      1.71902        -0.000518     -0.002250     -0.000280
      1.34704      4.73225      7.34052        -0.000782      0.000829      0.000504
     -0.22701      5.85403      3.43594         0.000624     -0.002678      0.000673
      3.86402      5.78008      1.76833         0.000491     -0.000361     -0.000710
      2.68845      7.91649      1.86415         0.000067      0.000527      0.000013
      3.04129      4.76333      9.05116        -0.001691      0.000641     -0.001149
     -0.43557      4.84893      9.06423         0.002113     -0.001717      0.002104
      1.30326      6.60051      8.97032         0.000646     -0.000772     -0.001672
      5.60330      5.62565      0.04407         0.000067      0.000437     -0.000066
      3.09534      6.98062      6.60086         0.002796     -0.047641      0.011593
      2.73705      1.74665      1.78302        -0.000655     -0.000679     -0.000184
      4.18783      8.77535      8.97514         0.001976     -0.000866     -0.001107
      5.67049      2.56484      0.73983         0.002105     -0.003241     -0.003497
     -0.21646      5.73996      1.77689        -0.000502      0.000640      0.001894
      1.31029      4.87361      8.97920        -0.000771      0.000844     -0.003331
      2.72137      6.55340      0.73819         0.001784      0.001335     -0.000333
     -0.48888      0.72059      4.23208         0.000957     -0.004087     -0.005368
      2.38207      4.72234      4.22962         0.000831     -0.001186     -0.001908
     -0.76451      3.64171      6.39056        -0.003073      0.007738      0.011451
      2.01588      1.96130      6.64887         0.006844      0.013796     -0.004604
 -----------------------------------------------------------------------------------
    total drift:                                0.003974     -0.008589     -0.003253
```

The levels, in eV, are:

```
on the mesh  k = 0.0000 0.0000 0.0000  highest filled 0.9489  lowest empty 3.9057
```

The gap is 3.9057 − 0.9489 = 2.9568 eV.

The table follows the longest of each kind of bond that the unstrained crystal has, which are the contacts within 1.2 times an atom's nearest distance and under 1 Å longer than the sum of the covalent radii, or else under 1.1 times that sum, counting only a cation's distances to anions. Together, the steps are:

| strain (%) | stress (GPa) | energy (meV/atom) | volume (Å³/atom) | space group | gap on the mesh (eV) | longest Al–H (Å) | longest Cs–H (Å) |
| --- | --- | --- | --- | --- | --- | --- | --- |
| 0.00 | 0.000 | 0.00 | 12.354 | P1 | 2.901 | 1.777 | 3.398 |
| 5.34 | 0.388 | 0.79 | 12.374 | P1 | 2.919 | 1.776 | 3.418 |
| 10.69 | 0.748 | 3.14 | 12.437 | P1 | 2.970 | 1.773 | 3.666 |
| 16.06 | 1.033 | 6.57 | 12.550 | P1 | 2.957 | 1.772 | 4.142 |

At step 3 the atoms were still moving when the relaxation stopped, with a force of 50 meV/Å, so that row is no relaxed state. In the relaxed steps the other five stresses stay within 0.035 GPa of the unstrained cell's. The first step's rise in stress over its strain is 7.3 GPa, where the elastic tensor, calculated separately, gives 7.6 for a very small one. The work of a step is the mean of stress times volume at its two ends, times its logarithmic strain, summed over the components. Up to step 2 that comes to 3.1 meV per atom, against a rise in energy of 3.1.

The stress was at its highest in the last relaxed step, and the next step did not settle, so that stress, 0.75 GPa at a strain of 10.7%, is only a lower bound on this path's strength.

### All the loads

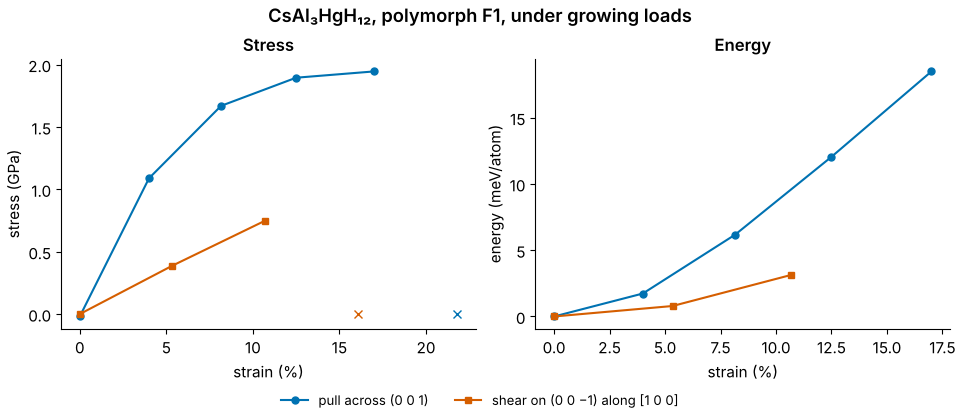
The stress (left) and the energy (right) of polymorph F1 along each load, with the other strains and the atoms relaxed at every step. A curve that ends without a peak gives only a lower bound on its strength. A cross at zero stress marks the strain of a further step, which isn't drawn since its atoms didn't settle.

In the pull across (0 0 1), the atoms were still moving when the last step stopped, with a force of 43 meV/Å. By then the volume had changed by +3.5% in that step, so the structure may have been changing into another. In the shear on (0 0 −1) along [1 0 0], step 2 stopped short of the limits, with a force of 31 meV/Å. In the shear on (0 0 −1) along [1 0 0], the atoms were still moving when the last step stopped, with a force of 50 meV/Å. These strengths are for a perfect crystal at 0 K, with its symmetry kept, and along these loads alone. The weakest direction may be another, and vibrations and flaws would lower them all. Their ranges come from the steps' size alone, and leave out the k-mesh and the functional's error.

## Vibrations at the zone centre, in DFT: polymorph F1 of CsAl3HgH12

The state of this polymorph that was run is F1-1.

### The relaxed cell

Frequencies are curvatures of the energy at its minimum, and a low one moves a lot with a small error in the structure. So the cell and the atoms were relaxed again with the settings that give the forces: r²SCAN+rVV10 in our DFT code, with projector-augmented waves up to 500 eV and a mesh of 4×3×3 k-points through Γ. All the runs here are without spin polarisation or spin–orbit coupling. Our DFT code's steps follow, between which the energy can also shift slightly as the basis follows the cell. The aim was forces under 0.004 eV/Å and stresses under 0.01 GPa.

| Step | Energy above the lowest (meV/atom) | Largest force component (eV/Å) | Pressure (GPa) |
| --- | --- | --- | --- |
| 1 | 0.226 | 0.0669 | -0.007 |
| 2 | 0.086 | 0.0464 | -0.046 |
| 3 | 0.027 | 0.0178 | 0.059 |
| 4 | 0.004 | 0.0074 | 0.008 |
| 5 | 0.001 | 0.0039 | 0.001 |
| 6 | 0.001 | 0.0100 | -0.005 |
| 7 | 0.000 | 0.0012 | 0.000 |

The volume went from 12.376 to 12.368 Å³ per atom. The total energy at rest is -1254.1831 eV per atom, which compares only with runs of the same build and settings. The space group is P1 and the point group 1. The gap on this mesh is 2.93 eV. The primitive cell that it returned, averaged over that symmetry, has these vectors, as rows in Å. They fix the Cartesian axes x, y and z of every tensor below:

```
 5.8042  -0.0001  -0.0026
 0.0160   7.8751   0.0222
 0.0252   1.4213   9.2039
```

| Atom | Fractional coordinates in the primitive cell |
| --- | --- |
| H1 | 0.50015 0.41525 0.16121 |
| H2 | 0.25570 0.68260 0.71316 |
| H3 | 0.50013 0.17217 0.37633 |
| H4 | 0.00284 0.97315 0.79004 |
| H5 | 0.20030 0.19869 0.19144 |
| H6 | 0.80085 0.19877 0.19167 |
| H7 | 1.00022 0.46682 0.20502 |
| H8 | 0.29932 0.93725 0.97923 |
| H9 | 0.70166 0.93718 0.97877 |
| H10 | 0.00061 0.16489 0.97014 |
| H11 | 0.50130 0.21703 0.00799 |
| H12 | 0.22399 0.77273 0.72242 |
| H13 | 0.99946 0.91443 0.16097 |
| H14 | 0.77964 0.69507 0.69152 |
| H15 | 0.29999 0.69825 0.18896 |
| H16 | 0.49898 0.45317 0.79099 |
| H17 | 0.99908 0.67167 0.37512 |
| H18 | 0.70006 0.69791 0.18881 |
| H19 | 0.50024 0.96529 0.20473 |
| H20 | 0.79977 0.43587 0.97867 |
| H21 | 0.20137 0.43598 0.97904 |
| H22 | 0.50126 0.66507 0.96526 |
| H23 | 0.00085 0.71851 0.00513 |
| H24 | 0.71263 0.77450 0.69966 |
| Al1 | 0.50060 0.18919 0.19632 |
| Al2 | 0.00046 0.94416 0.96768 |
| Al3 | 0.00054 0.31862 0.08313 |
| Al4 | 0.99995 0.68943 0.19430 |
| Al5 | 0.50056 0.44444 0.96803 |
| Al6 | 0.50039 0.81717 0.08007 |
| Cs1 | 0.00215 0.01700 0.46332 |
| Cs2 | 0.49801 0.52871 0.46098 |
| Hg1 | 0.99758 0.34742 0.69953 |
| Hg2 | 0.50025 0.12241 0.72103 |

### Displaced cells and force constants

Each atom that symmetry doesn't relate to an earlier one was moved by 0.015 Å, in as many directions as its site's symmetry needs, and in both senses unless symmetry turns one into the other. That takes 204 cells, where there would be 204 without symmetry. Our DFT code returned these energies in eV (at zero smearing) and forces along x, y and z in eV/Å, with the shifts in Å:

```
at rest; energy -42642.226779
H1 0.00014 -0.00013 0.00002
H2 -0.00071 0.00123 0.00005
H3 0.00000 -0.00007 -0.00003
H4 0.00033 -0.00044 -0.00026
H5 0.00007 -0.00008 0.00007
H6 0.00002 0.00007 0.00005
H7 -0.00014 -0.00011 -0.00002
H8 0.00001 0.00011 -0.00001
H9 0.00015 0.00012 -0.00010
H10 -0.00012 0.00006 -0.00001
H11 -0.00002 -0.00019 0.00001
H12 -0.00002 -0.00013 0.00013
H13 -0.00004 -0.00010 -0.00003
H14 0.00008 0.00035 -0.00003
H15 0.00007 -0.00005 0.00004
H16 0.00017 -0.00022 0.00007
H17 -0.00001 0.00004 -0.00003
H18 0.00007 -0.00010 -0.00019
H19 0.00003 -0.00012 -0.00009
H20 -0.00007 0.00013 -0.00001
H21 -0.00022 -0.00009 0.00014
H22 -0.00002 -0.00020 0.00012
H23 -0.00011 0.00003 0.00008
H24 0.00031 -0.00014 -0.00011
Al1 -0.00033 0.00019 -0.00002
Al2 -0.00010 -0.00002 0.00007
Al3 0.00049 0.00005 -0.00015
Al4 0.00014 0.00016 -0.00003
Al5 -0.00007 0.00009 -0.00021
Al6 -0.00003 0.00030 0.00020
Cs1 0.00008 -0.00017 0.00013
Cs2 0.00007 0.00009 0.00032
Hg1 -0.00007 -0.00037 -0.00004
Hg2 -0.00016 -0.00028 -0.00014

H1 moved by 0.01500 0.00000 -0.00001; energy -42642.226513
H1 -0.03561 -0.00032 -0.00013
H2 -0.00070 0.00120 0.00006
H3 -0.00124 -0.00006 -0.00006
H4 0.00045 -0.00046 -0.00026
H5 0.00523 0.00390 0.00056
H6 0.00526 -0.00405 -0.00041
H7 0.00067 -0.00012 -0.00002
H8 0.00038 -0.00012 0.00010
H9 0.00051 0.00034 -0.00022
H10 0.00291 0.00004 -0.00003
H11 -0.00069 -0.00010 0.00006
H12 -0.00003 -0.00010 0.00016
H13 -0.00008 -0.00010 -0.00004
H14 0.00009 0.00035 -0.00003
H15 0.00013 -0.00126 0.00018
H16 -0.00095 -0.00023 0.00008
H17 0.00014 0.00004 -0.00003
H18 0.00013 0.00111 -0.00034
H19 -0.00116 -0.00011 -0.00010
H20 0.00656 -0.00178 -0.00416
H21 0.00640 0.00184 0.00417
H22 -0.00071 -0.00023 0.00012
H23 0.00008 0.00003 0.00008
H24 0.00030 -0.00016 -0.00013
Al1 0.01016 0.00036 0.00002
Al2 0.00002 -0.00002 0.00007
Al3 -0.00698 0.00003 -0.00011
Al4 -0.00118 0.00017 -0.00003
Al5 0.00923 0.00018 -0.00005
Al6 0.00063 0.00029 0.00022
Cs1 0.00012 -0.00017 0.00013
Cs2 0.00031 0.00009 0.00031
Hg1 -0.00023 -0.00036 -0.00004
Hg2 -0.00014 -0.00028 -0.00014

H1 moved by -0.01500 0.00000 0.00001; energy -42642.226509
H1 0.03589 -0.00033 -0.00005
H2 -0.00073 0.00127 0.00005
H3 0.00124 -0.00007 -0.00003
H4 0.00022 -0.00044 -0.00026
H5 -0.00516 -0.00415 -0.00043
H6 -0.00515 0.00411 0.00051
H7 -0.00094 -0.00012 -0.00003
H8 -0.00034 0.00033 -0.00012
H9 -0.00022 -0.00011 0.00001
H10 -0.00316 0.00003 -0.00002
H11 0.00066 -0.00013 0.00007
H12 -0.00001 -0.00016 0.00010
H13 0.00001 -0.00010 -0.00003
H14 0.00008 0.00034 -0.00004
H15 0.00001 0.00116 -0.00010
H16 0.00130 -0.00022 0.00006
H17 -0.00015 0.00004 -0.00003
H18 0.00000 -0.00130 -0.00004
H19 0.00122 -0.00012 -0.00010
H20 -0.00663 0.00202 0.00405
H21 -0.00692 -0.00205 -0.00396
H22 0.00067 -0.00022 0.00014
H23 -0.00031 0.00003 0.00007
H24 0.00033 -0.00013 -0.00009
Al1 -0.01083 0.00038 0.00001
Al2 -0.00021 0.00000 0.00006
Al3 0.00796 0.00004 -0.00021
Al4 0.00146 0.00015 -0.00003
Al5 -0.00937 0.00014 -0.00007
Al6 -0.00070 0.00031 0.00021
Cs1 0.00003 -0.00017 0.00014
Cs2 -0.00016 0.00009 0.00031
Hg1 0.00010 -0.00037 -0.00004
Hg2 -0.00018 -0.00028 -0.00014

H1 moved by 0.00003 0.01500 0.00004; energy -42642.226006
H1 0.00007 -0.10222 0.00074
H2 -0.00076 0.00134 -0.00009
H3 -0.00001 0.00319 -0.00435
H4 0.00032 0.00003 -0.00061
H5 0.00424 0.00169 0.00104
H6 -0.00412 0.00183 0.00100
H7 -0.00013 -0.00136 -0.00017
H8 -0.00082 0.00210 -0.00017
H9 0.00099 0.00211 -0.00026
H10 -0.00012 0.00039 0.00097
H11 -0.00002 0.01042 0.01315
H12 0.00001 -0.00030 0.00013
H13 -0.00004 0.00042 0.00016
H14 0.00009 0.00041 -0.00016
H15 -0.00027 0.00233 0.00012
H16 0.00018 -0.00244 0.00040
H17 -0.00001 0.00012 0.00040
H18 0.00040 0.00225 -0.00013
H19 0.00005 0.00466 0.00040
H20 0.00278 -0.00205 -0.00141
H21 -0.00313 -0.00232 -0.00121
H22 0.00005 0.00836 -0.00470
H23 -0.00010 0.00080 -0.00003
H24 0.00031 -0.00029 0.00000
Al1 -0.00032 0.04978 -0.00301
Al2 -0.00009 -0.00198 0.00032
Al3 0.00048 0.00801 -0.00571
Al4 0.00015 -0.00031 -0.00061
Al5 -0.00001 0.02001 0.00624
Al6 -0.00004 -0.00728 -0.00361
Cs1 0.00008 -0.00062 0.00052
Cs2 0.00005 0.00161 0.00108
Hg1 -0.00006 -0.00008 0.00004
Hg2 -0.00018 -0.00061 -0.00049

H1 moved by -0.00003 -0.01500 -0.00004; energy -42642.225985
H1 0.00021 0.10687 -0.00206
H2 -0.00066 0.00113 0.00020
H3 0.00002 -0.00334 0.00436
H4 0.00034 -0.00092 0.00010
H5 -0.00417 -0.00187 -0.00092
H6 0.00423 -0.00170 -0.00091
H7 -0.00014 0.00114 0.00012
H8 0.00083 -0.00186 0.00014
H9 -0.00068 -0.00186 0.00005
H10 -0.00012 -0.00024 -0.00100
H11 -0.00001 -0.01086 -0.01339
H12 -0.00005 0.00005 0.00013
H13 -0.00004 -0.00062 -0.00024
H14 0.00007 0.00028 0.00009
H15 0.00039 -0.00240 -0.00003
H16 0.00017 0.00201 -0.00025
H17 -0.00001 -0.00004 -0.00046
H18 -0.00025 -0.00242 -0.00025
H19 0.00001 -0.00487 -0.00059
H20 -0.00302 0.00234 0.00144
H21 0.00278 0.00216 0.00155
H22 -0.00009 -0.00870 0.00487
H23 -0.00012 -0.00074 0.00018
H24 0.00032 0.00000 -0.00022
Al1 -0.00034 -0.05454 0.00418
Al2 -0.00010 0.00193 -0.00018
Al3 0.00050 -0.00800 0.00553
Al4 0.00012 0.00064 0.00055
Al5 -0.00012 -0.01975 -0.00640
Al6 -0.00002 0.00791 0.00399
Cs1 0.00008 0.00028 -0.00026
Cs2 0.00010 -0.00142 -0.00042
Hg1 -0.00007 -0.00065 -0.00013
Hg2 -0.00015 0.00005 0.00022

H1 moved by 0.00004 0.00229 0.01482; energy -42642.226075
H1 -0.00003 -0.01463 -0.09199
H2 -0.00081 0.00149 0.00009
H3 0.00002 -0.00926 0.00659
H4 0.00033 -0.00017 0.00035
H5 -0.00259 -0.00216 -0.00173
H6 0.00269 -0.00204 -0.00173
H7 -0.00014 -0.00028 -0.00141
H8 0.00054 -0.00017 -0.00059
H9 -0.00038 -0.00016 -0.00068
H10 -0.00012 0.00186 -0.00095
H11 -0.00001 0.01560 0.00569
H12 0.00002 -0.00028 0.00021
H13 -0.00004 0.00016 -0.00138
H14 0.00002 0.00053 0.00006
H15 0.00017 0.00084 -0.00085
H16 0.00023 -0.00050 0.00259
H17 -0.00001 0.00009 -0.00043
H18 -0.00004 0.00080 -0.00109
H19 0.00003 -0.00096 -0.00335
H20 -0.00583 0.00244 0.00178
H21 0.00566 0.00227 0.00191
H22 -0.00006 -0.00753 0.00186
H23 -0.00012 0.00009 -0.00067
H24 0.00043 -0.00024 -0.00009
Al1 -0.00028 0.00879 0.02455
Al2 -0.00009 -0.00128 0.00066
Al3 0.00045 -0.00383 0.01137
Al4 0.00014 -0.00087 0.00168
Al5 -0.00002 0.00767 0.04176
Al6 -0.00004 0.00284 0.00677
Cs1 0.00008 0.00020 -0.00067
Cs2 0.00004 -0.00015 0.00117
Hg1 -0.00006 -0.00048 -0.00060
Hg2 -0.00017 -0.00067 -0.00088

H1 moved by -0.00004 -0.00229 -0.01482; energy -42642.226052
H1 0.00032 0.01399 0.09678
H2 -0.00061 0.00098 0.00001
H3 -0.00001 0.00903 -0.00659
H4 0.00034 -0.00071 -0.00086
H5 0.00282 0.00205 0.00187
H6 -0.00273 0.00223 0.00184
H7 -0.00013 0.00005 0.00137
H8 -0.00051 0.00040 0.00057
H9 0.00068 0.00040 0.00047
H10 -0.00013 -0.00173 0.00096
H11 -0.00003 -0.01618 -0.00564
H12 -0.00006 0.00002 0.00006
H13 -0.00004 -0.00036 0.00131
H14 0.00014 0.00017 -0.00013
H15 -0.00004 -0.00095 0.00093
H16 0.00012 0.00004 -0.00242
H17 0.00000 0.00000 0.00037
H18 0.00018 -0.00100 0.00071
H19 0.00003 0.00074 0.00317
H20 0.00577 -0.00219 -0.00181
H21 -0.00619 -0.00247 -0.00163
H22 0.00002 0.00721 -0.00162
H23 -0.00011 -0.00002 0.00083
H24 0.00020 -0.00005 -0.00013
Al1 -0.00039 -0.00819 -0.02455
Al2 -0.00010 0.00120 -0.00053
Al3 0.00053 0.00403 -0.01178
Al4 0.00014 0.00119 -0.00174
Al5 -0.00012 -0.00736 -0.04719
Al6 -0.00003 -0.00229 -0.00639
Cs1 0.00007 -0.00054 0.00095
Cs2 0.00011 0.00044 -0.00033
Hg1 -0.00007 -0.00024 0.00052
Hg2 -0.00016 0.00011 0.00060

H2 moved by 0.01500 0.00000 -0.00001; energy -42642.226504
H1 0.00016 -0.00019 -0.00007
H2 -0.03701 0.12305 0.01732
H3 0.00000 -0.00009 -0.00013
H4 0.00122 -0.00246 -0.00148
H5 0.00007 -0.00009 -0.00003
H6 0.00005 0.00006 -0.00002
H7 -0.00013 -0.00017 -0.00010
H8 -0.00003 0.00018 -0.00003
H9 0.00037 0.00011 -0.00031
H10 -0.00013 -0.00021 -0.00017
H11 0.00002 0.00002 -0.00030
H12 0.03267 -0.11994 -0.01480
H13 -0.00004 -0.00007 -0.00010
H14 0.00086 -0.00001 0.00001
H15 0.00011 -0.00004 -0.00002
H16 -0.00005 0.00084 -0.00093
H17 -0.00005 0.00002 -0.00026
H18 0.00002 -0.00007 -0.00027
H19 0.00005 -0.00011 -0.00017
H20 -0.00019 0.00004 -0.00012
H21 0.00002 -0.00001 -0.00010
H22 0.00026 -0.00072 0.00039
H23 -0.00011 0.00005 0.00000
H24 0.00055 -0.00006 -0.00015
Al1 -0.00031 0.00016 0.00027
Al2 0.00026 -0.00031 0.00104
Al3 0.00046 0.00013 -0.00003
Al4 0.00015 0.00020 0.00025
Al5 0.00001 0.00019 0.00184
Al6 -0.00020 0.00019 0.00027
Cs1 0.00030 -0.00012 -0.00005
Cs2 0.00048 -0.00078 -0.00100
Hg1 0.00017 0.00029 -0.00037
Hg2 -0.00001 -0.00008 -0.00040

H2 moved by -0.01500 0.00000 0.00001; energy -42642.226557
H1 0.00013 -0.00008 0.00011
H2 0.02934 -0.11541 -0.01654
H3 0.00001 -0.00006 0.00007
H4 -0.00055 0.00156 0.00095
H5 0.00007 -0.00008 0.00016
H6 -0.00001 0.00009 0.00012
H7 -0.00014 -0.00005 0.00005
H8 0.00006 0.00005 0.00001
H9 -0.00007 0.00013 0.00011
H10 -0.00011 0.00032 0.00015
H11 -0.00005 -0.00039 0.00031
H12 -0.02646 0.11448 0.01443
H13 -0.00003 -0.00013 0.00002
H14 -0.00070 0.00069 -0.00009
H15 0.00003 -0.00006 0.00011
H16 0.00040 -0.00125 0.00103
H17 0.00003 0.00006 0.00020
H18 0.00012 -0.00014 -0.00011
H19 0.00002 -0.00014 -0.00002
H20 0.00004 0.00022 0.00010
H21 -0.00046 -0.00017 0.00038
H22 -0.00030 0.00031 -0.00014
H23 -0.00012 0.00002 0.00015
H24 0.00009 -0.00022 -0.00007
Al1 -0.00035 0.00021 -0.00031
Al2 -0.00044 0.00027 -0.00089
Al3 0.00051 -0.00003 -0.00026
Al4 0.00013 0.00012 -0.00031
Al5 -0.00016 0.00000 -0.00221
Al6 0.00013 0.00042 0.00015
Cs1 -0.00014 -0.00021 0.00032
Cs2 -0.00035 0.00095 0.00162
Hg1 -0.00030 -0.00101 0.00029
Hg2 -0.00033 -0.00048 0.00012

H2 moved by 0.00003 0.01500 0.00004; energy -42642.223143
H1 0.00011 -0.00003 0.00026
H2 0.12675 -0.49353 -0.06254
H3 0.00004 -0.00006 0.00010
H4 -0.00158 0.00192 0.00207
H5 0.00010 -0.00011 0.00031
H6 -0.00005 0.00009 0.00021
H7 -0.00017 0.00013 0.00022
H8 0.00015 -0.00011 0.00002
H9 -0.00013 -0.00002 0.00031
H10 -0.00016 0.00057 0.00040
H11 -0.00007 -0.00036 0.00039
H12 -0.12527 0.48850 0.06006
H13 0.00002 -0.00030 0.00013
H14 -0.00031 0.00009 -0.00011
H15 -0.00002 -0.00012 0.00019
H16 0.00045 0.00009 0.00098
H17 0.00007 0.00024 0.00037
H18 0.00017 -0.00018 0.00001
H19 0.00001 -0.00020 0.00008
H20 -0.00010 0.00034 0.00020
H21 -0.00049 -0.00008 0.00060
H22 -0.00009 0.00032 0.00039
H23 -0.00001 -0.00020 0.00008
H24 0.00109 0.00032 -0.00006
Al1 -0.00041 0.00029 -0.00053
Al2 -0.00057 0.00104 -0.00224
Al3 0.00068 -0.00022 -0.00087
Al4 0.00010 0.00003 -0.00043
Al5 -0.00033 -0.00046 -0.00242
Al6 0.00020 0.00060 -0.00017
Cs1 0.00013 0.00053 0.00038
Cs2 -0.00071 0.00005 0.00158
Hg1 0.00021 0.00013 0.00012
Hg2 0.00020 0.00070 -0.00011

H2 moved by -0.00003 -0.01500 -0.00004; energy -42642.223317
H1 0.00018 -0.00024 -0.00022
H2 -0.11251 0.45367 0.05533
H3 -0.00003 -0.00008 -0.00015
H4 0.00225 -0.00282 -0.00260
H5 0.00004 -0.00005 -0.00018
H6 0.00009 0.00006 -0.00012
H7 -0.00010 -0.00036 -0.00026
H8 -0.00012 0.00034 -0.00004
H9 0.00043 0.00026 -0.00052
H10 -0.00009 -0.00045 -0.00043
H11 0.00004 -0.00001 -0.00039
H12 0.10959 -0.44645 -0.05240
H13 -0.00009 0.00011 -0.00020
H14 0.00048 0.00060 0.00004
H15 0.00015 0.00001 -0.00011
H16 -0.00015 -0.00050 -0.00092
H17 -0.00009 -0.00016 -0.00043
H18 -0.00004 -0.00002 -0.00039
H19 0.00005 -0.00004 -0.00027
H20 -0.00005 -0.00007 -0.00023
H21 0.00006 -0.00011 -0.00031
H22 0.00004 -0.00074 -0.00017
H23 -0.00022 0.00027 0.00008
H24 -0.00047 -0.00061 -0.00017
Al1 -0.00025 0.00008 0.00050
Al2 0.00039 -0.00111 0.00239
Al3 0.00030 0.00031 0.00059
Al4 0.00018 0.00029 0.00037
Al5 0.00018 0.00067 0.00209
Al6 -0.00028 0.00000 0.00058
Cs1 0.00002 -0.00088 -0.00010
Cs2 0.00088 0.00014 -0.00098
Hg1 -0.00032 -0.00083 -0.00020
Hg2 -0.00053 -0.00127 -0.00017

H2 moved by 0.00004 0.00229 0.01482; energy -42642.226487
H1 0.00014 -0.00026 0.00012
H2 0.03349 -0.12588 -0.01925
H3 0.00002 -0.00010 0.00005
H4 -0.00105 0.00154 0.00071
H5 0.00011 -0.00006 0.00012
H6 -0.00003 0.00007 0.00017
H7 -0.00010 -0.00022 -0.00002
H8 0.00006 0.00004 0.00001
H9 -0.00020 0.00009 0.00023
H10 -0.00016 0.00063 0.00039
H11 -0.00005 -0.00008 -0.00020
H12 -0.03150 0.12354 0.01484
H13 -0.00006 -0.00004 0.00011
H14 0.00005 0.00023 -0.00002
H15 0.00008 -0.00007 0.00015
H16 -0.00033 0.00034 0.00025
H17 -0.00005 0.00011 0.00001
H18 0.00007 -0.00012 -0.00012
H19 0.00000 0.00004 0.00003
H20 -0.00015 0.00018 -0.00010
H21 -0.00001 0.00010 0.00003
H22 0.00045 -0.00080 0.00081
H23 -0.00021 0.00004 0.00043
H24 0.00039 0.00002 -0.00003
Al1 -0.00031 0.00017 -0.00004
Al2 0.00003 -0.00015 -0.00165
Al3 0.00027 -0.00042 -0.00024
Al4 0.00013 0.00031 -0.00046
Al5 0.00088 -0.00012 0.00147
Al6 -0.00005 0.00037 -0.00029
Cs1 0.00003 -0.00013 0.00010
Cs2 -0.00153 0.00155 0.00251
Hg1 -0.00020 -0.00054 -0.00005
Hg2 -0.00021 -0.00039 -0.00012

H2 moved by -0.00004 -0.00229 -0.01482; energy -42642.226447
H1 0.00014 -0.00001 -0.00008
H2 -0.03616 0.13378 0.02514
H3 -0.00002 -0.00005 -0.00011
H4 0.00173 -0.00246 -0.00125
H5 0.00003 -0.00011 0.00001
H6 0.00007 0.00007 -0.00007
H7 -0.00017 0.00000 -0.00002
H8 -0.00003 0.00018 -0.00004
H9 0.00049 0.00014 -0.00044
H10 -0.00009 -0.00052 -0.00042
H11 0.00002 -0.00029 0.00022
H12 0.03259 -0.12913 -0.02033
H13 -0.00002 -0.00016 -0.00019
H14 0.00012 0.00046 -0.00005
H15 0.00006 -0.00004 -0.00007
H16 0.00068 -0.00079 -0.00008
H17 0.00005 -0.00002 -0.00007
H18 0.00006 -0.00008 -0.00027
H19 0.00006 -0.00030 -0.00022
H20 0.00001 0.00009 0.00008
H21 -0.00043 -0.00028 0.00026
H22 -0.00049 0.00040 -0.00056
H23 -0.00002 0.00003 -0.00028
H24 0.00023 -0.00030 -0.00020
Al1 -0.00035 0.00020 0.00000
Al2 -0.00022 0.00012 0.00181
Al3 0.00069 0.00051 -0.00005
Al4 0.00015 0.00000 0.00041
Al5 -0.00097 0.00025 -0.00189
Al6 -0.00001 0.00025 0.00071
Cs1 0.00010 -0.00018 0.00015
Cs2 0.00174 -0.00144 -0.00193
Hg1 0.00008 -0.00017 -0.00005
Hg2 -0.00012 -0.00017 -0.00016

H3 moved by 0.01500 0.00000 -0.00001; energy -42642.226579
H1 -0.00110 -0.00018 0.00010
H2 -0.00072 0.00127 0.00007
H3 -0.02669 -0.00015 -0.00032
H4 0.00038 -0.00045 -0.00025
H5 0.01075 -0.00188 0.01007
H6 0.01077 0.00193 -0.01012
H7 0.00034 -0.00010 -0.00001
H8 0.00009 0.00007 0.00005
H9 0.00020 0.00015 -0.00014
H10 0.00084 0.00004 -0.00004
H11 -0.00120 -0.00018 0.00002
H12 -0.00002 -0.00015 0.00015
H13 0.00009 -0.00011 -0.00003
H14 0.00012 0.00030 -0.00005
H15 0.00005 -0.00001 0.00007
H16 -0.00030 -0.00022 0.00008
H17 -0.00007 0.00005 -0.00003
H18 0.00003 -0.00013 -0.00021
H19 -0.00149 -0.00004 -0.00002
H20 -0.00003 0.00084 -0.00141
H21 -0.00016 -0.00079 0.00153
H22 0.00004 -0.00021 0.00013
H23 0.00002 0.00003 0.00008
H24 0.00028 -0.00010 -0.00015
Al1 0.01421 0.00019 0.00034
Al2 -0.00009 0.00000 0.00006
Al3 -0.00953 0.00002 -0.00014
Al4 0.00018 0.00016 -0.00002
Al5 0.00192 0.00008 -0.00027
Al6 -0.00002 0.00026 0.00016
Cs1 0.00105 -0.00016 0.00016
Cs2 0.00055 0.00008 0.00034
Hg1 -0.00032 -0.00037 -0.00005
Hg2 -0.00015 -0.00027 -0.00014

H3 moved by -0.01500 0.00000 0.00001; energy -42642.226579
H1 0.00138 -0.00016 0.00006
H2 -0.00071 0.00120 0.00004
H3 0.02670 0.00005 -0.00053
H4 0.00028 -0.00044 -0.00025
H5 -0.01065 0.00171 -0.01000
H6 -0.01069 -0.00178 0.01015
H7 -0.00061 -0.00012 -0.00002
H8 -0.00004 0.00015 -0.00006
H9 0.00008 0.00008 -0.00005
H10 -0.00109 0.00006 0.00000
H11 0.00117 -0.00019 0.00002
H12 -0.00002 -0.00010 0.00012
H13 -0.00016 -0.00010 -0.00004
H14 0.00004 0.00039 -0.00001
H15 0.00010 -0.00009 0.00002
H16 0.00064 -0.00022 0.00007
H17 0.00005 0.00003 -0.00004
H18 0.00009 -0.00006 -0.00017
H19 0.00155 -0.00008 -0.00006
H20 -0.00012 -0.00056 0.00139
H21 -0.00027 0.00061 -0.00124
H22 -0.00007 -0.00021 0.00013
H23 -0.00024 0.00003 0.00008
H24 0.00035 -0.00018 -0.00008
Al1 -0.01488 0.00021 0.00040
Al2 -0.00010 -0.00003 0.00006
Al3 0.01051 0.00005 -0.00019
Al4 0.00009 0.00016 -0.00002
Al5 -0.00205 0.00010 -0.00023
Al6 -0.00004 0.00028 0.00019
Cs1 -0.00090 -0.00026 0.00016
Cs2 -0.00040 0.00010 0.00032
Hg1 0.00019 -0.00036 -0.00004
Hg2 -0.00018 -0.00029 -0.00016

H3 moved by 0.00003 0.01500 0.00004; energy -42642.226560
H1 0.00014 0.00315 -0.00974
H2 -0.00073 0.00124 0.00003
H3 -0.00016 -0.02919 -0.01026
H4 0.00032 -0.00049 0.00009
H5 0.00001 -0.00206 0.00001
H6 0.00009 -0.00192 -0.00003
H7 -0.00014 0.00003 0.00001
H8 0.00101 0.00050 0.00138
H9 -0.00084 0.00049 0.00130
H10 -0.00012 -0.00056 0.00003
H11 -0.00002 -0.00275 -0.00011
H12 -0.00002 -0.00019 0.00018
H13 -0.00004 -0.00006 0.00007
H14 0.00011 0.00036 -0.00004
H15 0.00098 0.00141 -0.00016
H16 0.00016 -0.00033 0.00000
H17 -0.00001 0.00048 -0.00050
H18 -0.00085 0.00136 -0.00039
H19 0.00009 0.01009 0.01157
H20 0.00085 -0.00014 -0.00081
H21 -0.00117 -0.00037 -0.00064
H22 -0.00001 0.00154 -0.00003
H23 -0.00011 0.00052 0.00026
H24 0.00037 -0.00014 -0.00001
Al1 -0.00030 0.01935 0.00734
Al2 -0.00010 0.00084 0.00000
Al3 0.00048 0.00130 -0.00135
Al4 0.00014 -0.00096 0.00073
Al5 -0.00005 0.00020 0.00530
Al6 -0.00004 -0.00807 -0.00507
Cs1 0.00015 0.00132 0.00065
Cs2 0.00003 0.00340 0.00067
Hg1 -0.00007 -0.00023 -0.00007
Hg2 -0.00016 -0.00015 -0.00041

H3 moved by -0.00003 -0.01500 -0.00004; energy -42642.226565
H1 0.00014 -0.00341 0.00974
H2 -0.00070 0.00123 0.00008
H3 0.00016 0.02863 0.00940
H4 0.00035 -0.00039 -0.00060
H5 0.00023 0.00187 0.00023
H6 -0.00015 0.00204 0.00023
H7 -0.00013 -0.00028 -0.00006
H8 -0.00100 -0.00027 -0.00142
H9 0.00115 -0.00025 -0.00151
H10 -0.00012 0.00069 -0.00003
H11 -0.00001 0.00237 0.00015
H12 -0.00002 -0.00007 0.00008
H13 -0.00004 -0.00014 -0.00014
H14 0.00005 0.00033 -0.00003
H15 -0.00086 -0.00153 0.00025
H16 0.00018 -0.00011 0.00016
H17 0.00000 -0.00040 0.00043
H18 0.00099 -0.00157 0.00002
H19 -0.00003 -0.01041 -0.01187
H20 -0.00099 0.00039 0.00081
H21 0.00072 0.00018 0.00094
H22 -0.00003 -0.00195 0.00027
H23 -0.00012 -0.00046 -0.00010
H24 0.00026 -0.00015 -0.00021
Al1 -0.00037 -0.01879 -0.00668
Al2 -0.00009 -0.00090 0.00013
Al3 0.00049 -0.00112 0.00096
Al4 0.00013 0.00129 -0.00078
Al5 -0.00008 0.00000 -0.00575
Al6 -0.00002 0.00869 0.00547
Cs1 0.00000 -0.00167 -0.00034
Cs2 0.00012 -0.00291 0.00005
Hg1 -0.00007 -0.00051 -0.00002
Hg2 -0.00017 -0.00041 0.00011

H3 moved by 0.00004 0.00229 0.01482; energy -42642.225784
H1 0.00013 -0.00395 0.00582
H2 -0.00082 0.00136 0.00011
H3 -0.00004 -0.01359 -0.13082
H4 0.00031 -0.00038 0.00118
H5 0.00660 -0.00153 0.00526
H6 -0.00650 -0.00140 0.00522
H7 -0.00015 -0.00194 -0.00042
H8 0.00049 -0.00013 0.00150
H9 -0.00032 -0.00014 0.00143
H10 -0.00011 0.00112 0.00149
H11 -0.00002 0.00000 0.00260
H12 0.00010 -0.00016 0.00014
H13 -0.00004 0.00010 -0.00025
H14 0.00008 0.00038 0.00003
H15 0.00087 0.00067 -0.00009
H16 0.00019 0.00045 0.00215
H17 -0.00001 -0.00038 -0.00156
H18 -0.00074 0.00063 -0.00032
H19 0.00008 0.00947 0.00611
H20 -0.00009 -0.00024 0.00154
H21 -0.00019 -0.00047 0.00168
H22 -0.00002 -0.00062 0.00078
H23 -0.00011 -0.00051 0.00099
H24 0.00029 -0.00003 -0.00010
Al1 -0.00017 0.00884 0.10629
Al2 -0.00011 -0.00035 -0.00173
Al3 0.00045 0.00390 -0.00538
Al4 0.00014 0.00114 0.00163
Al5 -0.00007 0.00028 -0.00591
Al6 -0.00003 -0.00348 -0.00432
Cs1 -0.00003 -0.00028 0.00315
Cs2 0.00005 0.00232 0.00281
Hg1 -0.00007 -0.00073 -0.00084
Hg2 -0.00014 -0.00033 -0.00019

H3 moved by -0.00004 -0.00229 -0.01482; energy -42642.225742
H1 0.00015 0.00370 -0.00571
H2 -0.00061 0.00111 0.00000
H3 0.00005 0.01391 0.13936
H4 0.00036 -0.00051 -0.00169
H5 -0.00649 0.00137 -0.00509
H6 0.00657 0.00155 -0.00508
H7 -0.00013 0.00171 0.00038
H8 -0.00046 0.00035 -0.00151
H9 0.00062 0.00037 -0.00162
H10 -0.00013 -0.00100 -0.00151
H11 -0.00001 -0.00038 -0.00252
H12 -0.00014 -0.00009 0.00013
H13 -0.00004 -0.00030 0.00019
H14 0.00008 0.00031 -0.00010
H15 -0.00074 -0.00078 0.00018
H16 0.00016 -0.00089 -0.00200
H17 0.00000 0.00047 0.00150
H18 0.00088 -0.00083 -0.00006
H19 -0.00001 -0.00976 -0.00626
H20 -0.00006 0.00051 -0.00156
H21 -0.00025 0.00029 -0.00139
H22 -0.00002 0.00021 -0.00053
H23 -0.00011 0.00058 -0.00083
H24 0.00033 -0.00025 -0.00012
Al1 -0.00050 -0.00897 -0.11516
Al2 -0.00008 0.00031 0.00185
Al3 0.00052 -0.00379 0.00504
Al4 0.00014 -0.00082 -0.00169
Al5 -0.00006 -0.00007 0.00544
Al6 -0.00003 0.00408 0.00470
Cs1 0.00019 -0.00007 -0.00286
Cs2 0.00010 -0.00207 -0.00215
Hg1 -0.00006 -0.00001 0.00075
Hg2 -0.00019 -0.00023 -0.00009

H4 moved by 0.01500 0.00000 -0.00001; energy -42642.226613
H1 0.00026 -0.00015 0.00002
H2 0.00017 -0.00071 -0.00107
H3 0.00005 -0.00008 -0.00005
H4 -0.02251 -0.00032 0.00046
H5 0.00013 -0.00009 0.00007
H6 0.00014 0.00007 0.00001
H7 -0.00001 -0.00008 -0.00003
H8 0.00958 -0.00172 0.00862
H9 0.00985 0.00197 -0.00871
H10 -0.00163 -0.00027 -0.00021
H11 0.00003 -0.00021 0.00005
H12 -0.00023 0.00051 0.00064
H13 -0.00102 -0.00012 -0.00010
H14 0.00104 0.00112 0.00068
H15 0.00013 -0.00073 0.00119
H16 0.00032 -0.00028 0.00019
H17 -0.00049 0.00005 -0.00008
H18 0.00020 0.00056 -0.00140
H19 0.00082 -0.00013 -0.00011
H20 -0.00007 0.00017 0.00015
H21 -0.00034 -0.00022 0.00004
H22 0.00062 -0.00018 0.00018
H23 -0.00077 0.00015 -0.00023
H24 0.00001 0.00044 -0.00005
Al1 -0.00047 0.00020 -0.00001
Al2 0.00987 -0.00005 -0.00059
Al3 0.00036 0.00023 -0.00006
Al4 0.00193 0.00012 0.00018
Al5 0.00018 0.00011 -0.00037
Al6 -0.00868 0.00022 0.00025
Cs1 0.00018 -0.00018 0.00020
Cs2 0.00001 0.00012 0.00045
Hg1 0.00018 -0.00028 -0.00010
Hg2 0.00015 -0.00026 -0.00020

H4 moved by -0.01500 0.00000 0.00001; energy -42642.226603
H1 0.00003 -0.00012 0.00003
H2 -0.00159 0.00312 0.00116
H3 -0.00005 -0.00006 -0.00001
H4 0.02317 -0.00046 -0.00011
H5 0.00000 -0.00008 0.00006
H6 -0.00008 0.00008 0.00008
H7 -0.00027 -0.00013 -0.00002
H8 -0.00953 0.00193 -0.00855
H9 -0.00959 -0.00176 0.00860
H10 0.00139 0.00026 0.00010
H11 -0.00006 -0.00017 -0.00003
H12 0.00019 -0.00074 -0.00038
H13 0.00095 -0.00010 0.00002
H14 -0.00088 -0.00046 -0.00076
H15 -0.00001 0.00061 -0.00110
H16 0.00003 -0.00016 -0.00004
H17 0.00048 0.00004 0.00001
H18 -0.00005 -0.00078 0.00102
H19 -0.00075 -0.00010 -0.00006
H20 -0.00006 0.00008 -0.00017
H21 -0.00011 0.00003 0.00025
H22 -0.00066 -0.00022 0.00006
H23 0.00054 -0.00003 0.00027
H24 0.00062 -0.00074 -0.00017
Al1 -0.00020 0.00015 -0.00003
Al2 -0.01005 0.00002 -0.00018
Al3 0.00061 -0.00008 -0.00019
Al4 -0.00165 0.00020 -0.00017
Al5 -0.00032 0.00007 -0.00006
Al6 0.00862 0.00041 0.00017
Cs1 -0.00003 -0.00015 0.00009
Cs2 0.00013 0.00006 0.00020
Hg1 -0.00031 -0.00044 0.00000
Hg2 -0.00048 -0.00029 -0.00011

H4 moved by 0.00003 0.01500 0.00004; energy -42642.226583
H1 0.00013 0.00034 0.00022
H2 -0.00269 0.00356 0.00170
H3 0.00000 -0.00013 0.00005
H4 0.00035 -0.02578 -0.00628
H5 0.00085 0.00017 0.00111
H6 -0.00077 0.00033 0.00109
H7 -0.00014 0.00156 -0.00021
H8 -0.00097 -0.00126 -0.00085
H9 0.00117 -0.00124 -0.00097
H10 -0.00011 0.00886 0.00919
H11 -0.00002 -0.00044 0.00002
H12 0.00125 -0.00015 -0.00050
H13 -0.00003 -0.00217 -0.00062
H14 0.00113 0.00078 0.00073
H15 -0.00074 -0.00007 -0.00094
H16 0.00005 0.00022 -0.00005
H17 -0.00001 0.00029 -0.00061
H18 0.00085 -0.00013 -0.00120
H19 0.00003 -0.00084 -0.00031
H20 -0.00129 0.00140 0.00017
H21 0.00093 0.00117 0.00032
H22 -0.00006 0.00066 0.00029
H23 -0.00014 0.00330 -0.00863
H24 0.00025 0.00119 0.00022
Al1 -0.00034 0.00122 0.00016
Al2 -0.00018 0.01360 0.00538
Al3 0.00045 -0.00647 -0.00460
Al4 0.00015 -0.00011 0.00542
Al5 -0.00001 -0.00101 0.00037
Al6 -0.00003 0.00051 0.00015
Cs1 0.00005 0.00078 -0.00014
Cs2 0.00013 -0.00044 0.00042
Hg1 -0.00012 -0.00006 -0.00041
Hg2 -0.00014 0.00032 -0.00067

H4 moved by -0.00003 -0.01500 -0.00004; energy -42642.226595
H1 0.00015 -0.00061 -0.00018
H2 0.00132 -0.00118 -0.00163
H3 0.00001 -0.00002 -0.00011
H4 0.00030 0.02500 0.00673
H5 -0.00070 -0.00034 -0.00096
H6 0.00080 -0.00019 -0.00098
H7 -0.00013 -0.00178 0.00017
H8 0.00092 0.00151 0.00074
H9 -0.00079 0.00150 0.00069
H10 -0.00014 -0.00868 -0.00910
H11 -0.00001 0.00005 0.00000
H12 -0.00130 -0.00008 0.00077
H13 -0.00004 0.00197 0.00054
H14 -0.00099 -0.00013 -0.00082
H15 0.00088 -0.00002 0.00102
H16 0.00029 -0.00067 0.00019
H17 0.00000 -0.00020 0.00054
H18 -0.00072 -0.00006 0.00081
H19 0.00003 0.00058 0.00011
H20 0.00113 -0.00112 -0.00019
H21 -0.00136 -0.00134 -0.00003
H22 0.00002 -0.00104 -0.00004
H23 -0.00009 -0.00325 0.00883
H24 0.00036 -0.00149 -0.00045
Al1 -0.00033 -0.00083 -0.00020
Al2 0.00000 -0.01374 -0.00618
Al3 0.00052 0.00656 0.00430
Al4 0.00013 0.00041 -0.00546
Al5 -0.00013 0.00118 -0.00079
Al6 -0.00003 0.00000 0.00034
Cs1 0.00010 -0.00112 0.00044
Cs2 0.00002 0.00064 0.00023
Hg1 -0.00001 -0.00063 0.00029
Hg2 -0.00019 -0.00088 0.00037

H4 moved by 0.00004 0.00229 0.01482; energy -42642.225591
H1 0.00014 -0.00041 0.00071
H2 -0.00220 0.00388 0.00094
H3 0.00000 0.00025 0.00137
H4 0.00054 -0.01022 -0.16005
H5 0.00078 -0.00012 0.00134
H6 -0.00069 0.00003 0.00131
H7 -0.00014 -0.00050 0.00050
H8 0.00659 -0.00137 0.00500
H9 -0.00615 -0.00132 0.00466
H10 -0.00010 0.01065 0.00640
H11 -0.00002 0.00025 -0.00067
H12 0.00141 -0.00168 0.00029
H13 -0.00004 -0.00013 0.00222
H14 0.00078 0.00146 0.00054
H15 0.00017 -0.00058 0.00149
H16 0.00005 -0.00070 -0.00206
H17 -0.00001 0.00011 0.00211
H18 -0.00005 -0.00061 0.00120
H19 0.00004 0.00099 0.00119
H20 -0.00098 0.00094 -0.00046
H21 0.00067 0.00071 -0.00026
H22 -0.00005 -0.00233 -0.00063
H23 -0.00014 -0.00340 0.00519
H24 0.00018 0.00031 0.00033
Al1 -0.00034 -0.00058 -0.00120
Al2 -0.00086 0.00261 0.13370
Al3 0.00049 -0.00482 -0.00353
Al4 0.00017 0.00084 -0.00511
Al5 -0.00003 0.00091 0.00255
Al6 -0.00012 0.00465 -0.00391
Cs1 0.00009 0.00032 0.00225
Cs2 0.00009 -0.00007 -0.00170
Hg1 -0.00007 -0.00013 0.00211
Hg2 -0.00019 0.00005 0.00215

H4 moved by -0.00004 -0.00229 -0.01482; energy -42642.225645
H1 0.00014 0.00015 -0.00067
H2 0.00080 -0.00146 -0.00082
H3 0.00000 -0.00040 -0.00142
H4 0.00022 0.00950 0.15042
H5 -0.00064 -0.00004 -0.00122
H6 0.00073 0.00012 -0.00122
H7 -0.00013 0.00030 -0.00054
H8 -0.00654 0.00158 -0.00506
H9 0.00643 0.00155 -0.00491
H10 -0.00015 -0.01048 -0.00644
H11 -0.00001 -0.00063 0.00069
H12 -0.00148 0.00147 -0.00004
H13 -0.00003 -0.00008 -0.00235
H14 -0.00063 -0.00079 -0.00061
H15 -0.00003 0.00047 -0.00141
H16 0.00030 0.00026 0.00220
H17 -0.00001 -0.00002 -0.00218
H18 0.00018 0.00041 -0.00159
H19 0.00002 -0.00124 -0.00139
H20 0.00084 -0.00067 0.00044
H21 -0.00111 -0.00090 0.00055
H22 0.00001 0.00194 0.00088
H23 -0.00008 0.00346 -0.00510
H24 0.00044 -0.00060 -0.00056
Al1 -0.00033 0.00096 0.00116
Al2 0.00060 -0.00279 -0.12390
Al3 0.00049 0.00492 0.00324
Al4 0.00011 -0.00054 0.00509
Al5 -0.00010 -0.00074 -0.00298
Al6 0.00006 -0.00407 0.00434
Cs1 0.00006 -0.00068 -0.00232
Cs2 0.00005 0.00025 0.00235
Hg1 -0.00006 -0.00062 -0.00220
Hg2 -0.00014 -0.00061 -0.00244

H5 moved by 0.01500 0.00000 -0.00001; energy -42642.225751
H1 0.00534 0.00411 -0.00340
H2 -0.00072 0.00126 0.00009
H3 0.01071 -0.00021 0.00666
H4 0.00040 0.00033 0.00034
H5 -0.13791 0.02166 -0.02906
H6 0.02101 0.00213 -0.00136
H7 0.00250 -0.00879 0.00010
H8 -0.00057 0.00021 -0.00024
H9 0.00184 0.00019 -0.00066
H10 0.00295 0.00376 0.00555
H11 0.00666 0.00297 -0.00600
H12 0.00002 -0.00015 0.00011
H13 -0.00002 0.00004 -0.00015
H14 0.00009 0.00041 -0.00003
H15 -0.00104 -0.00084 0.00016
H16 0.00029 0.00079 -0.00029
H17 -0.00002 -0.00086 -0.00070
H18 0.00127 -0.00110 -0.00025
H19 0.00479 -0.00572 -0.00049
H20 0.00361 -0.00029 0.00051
H21 -0.00232 -0.00211 0.00249
H22 0.00012 0.00013 -0.00019
H23 0.00026 -0.00095 0.00084
H24 0.00033 -0.00008 -0.00018
Al1 0.04568 -0.00225 0.00350
Al2 0.00018 -0.00310 0.00032
Al3 0.02955 -0.01594 0.01802
Al4 0.00028 0.00450 -0.00024
Al5 0.00304 -0.00352 0.00263
Al6 0.00048 0.00328 0.00278
Cs1 0.00161 0.00048 -0.00085
Cs2 -0.00007 -0.00009 0.00023
Hg1 -0.00017 -0.00018 -0.00030
Hg2 -0.00016 -0.00007 0.00007

H5 moved by -0.01500 0.00000 0.00001; energy -42642.225771
H1 -0.00504 -0.00429 0.00340
H2 -0.00071 0.00121 0.00001
H3 -0.01069 0.00008 -0.00657
H4 0.00027 -0.00122 -0.00085
H5 0.13371 -0.02296 0.03078
H6 -0.02126 -0.00203 0.00151
H7 -0.00273 0.00856 -0.00012
H8 0.00059 0.00001 0.00021
H9 -0.00153 0.00004 0.00045
H10 -0.00316 -0.00364 -0.00557
H11 -0.00667 -0.00332 0.00590
H12 -0.00006 -0.00010 0.00016
H13 -0.00005 -0.00023 0.00009
H14 0.00007 0.00028 -0.00004
H15 0.00117 0.00072 -0.00007
H16 0.00004 -0.00123 0.00044
H17 0.00001 0.00094 0.00064
H18 -0.00112 0.00089 -0.00013
H19 -0.00472 0.00537 0.00030
H20 -0.00370 0.00056 -0.00053
H21 0.00185 0.00185 -0.00211
H22 -0.00017 -0.00055 0.00043
H23 -0.00048 0.00100 -0.00068
H24 0.00029 -0.00021 -0.00004
Al1 -0.04036 0.00230 -0.00331
Al2 -0.00037 0.00303 -0.00019
Al3 -0.03018 0.01762 -0.02031
Al4 0.00000 -0.00416 0.00019
Al5 -0.00311 0.00367 -0.00301
Al6 -0.00054 -0.00264 -0.00233
Cs1 -0.00145 -0.00081 0.00111
Cs2 0.00022 0.00028 0.00040
Hg1 0.00003 -0.00055 0.00022
Hg2 -0.00016 -0.00048 -0.00034

H5 moved by 0.00003 0.01500 0.00004; energy -42642.226433
H1 0.00420 0.00167 -0.00242
H2 -0.00072 0.00120 0.00008
H3 -0.00176 -0.00202 -0.00118
H4 0.00033 -0.00018 -0.00033
H5 0.02266 -0.04624 0.02443
H6 -0.00197 -0.00213 0.00056
H7 -0.00467 0.01001 -0.00019
H8 0.00022 0.00064 0.00013
H9 -0.00008 0.00134 0.00057
H10 0.00153 -0.00054 0.00199
H11 -0.00203 -0.00237 0.00251
H12 -0.00002 -0.00015 0.00010
H13 0.00107 0.00202 0.00055
H14 0.00013 0.00036 -0.00007
H15 0.00084 0.00132 -0.00008
H16 0.00088 -0.00057 -0.00050
H17 -0.00002 0.00149 0.00065
H18 -0.00090 0.00148 -0.00019
H19 -0.00538 0.00518 0.00051
H20 -0.00060 -0.00045 -0.00086
H21 0.00193 0.00259 -0.00400
H22 0.00048 0.00156 -0.00010
H23 -0.00039 0.00217 -0.00051
H24 0.00032 -0.00013 -0.00014
Al1 0.00421 0.01043 -0.00217
Al2 0.00034 -0.00145 -0.00034
Al3 -0.01800 0.02197 -0.01714
Al4 -0.00013 -0.00737 0.00045
Al5 -0.00218 0.00282 0.00124
Al6 -0.00068 -0.00472 -0.00231
Cs1 0.00052 0.00066 -0.00077
Cs2 0.00006 -0.00028 -0.00015
Hg1 -0.00002 -0.00011 -0.00002
Hg2 -0.00018 -0.00023 -0.00032

H5 moved by -0.00003 -0.01500 -0.00004; energy -42642.226435
H1 -0.00388 -0.00192 0.00245
H2 -0.00071 0.00126 0.00002
H3 0.00173 0.00189 0.00108
H4 0.00034 -0.00070 -0.00018
H5 -0.02123 0.04610 -0.02366
H6 0.00208 0.00228 -0.00046
H7 0.00431 -0.01007 0.00016
H8 -0.00020 -0.00041 -0.00015
H9 0.00038 -0.00110 -0.00079
H10 -0.00176 0.00069 -0.00199
H11 0.00195 0.00198 -0.00243
H12 -0.00002 -0.00010 0.00017
H13 -0.00116 -0.00224 -0.00063
H14 0.00004 0.00033 0.00000
H15 -0.00071 -0.00143 0.00017
H16 -0.00053 0.00011 0.00064
H17 0.00001 -0.00139 -0.00069
H18 0.00103 -0.00168 -0.00019
H19 0.00553 -0.00551 -0.00070
H20 0.00046 0.00071 0.00084
H21 -0.00235 -0.00275 0.00423
H22 -0.00052 -0.00196 0.00034
H23 0.00017 -0.00209 0.00064
H24 0.00030 -0.00016 -0.00008
Al1 -0.00538 -0.01014 0.00216
Al2 -0.00053 0.00135 0.00049
Al3 0.01816 -0.02195 0.01620
Al4 0.00039 0.00765 -0.00052
Al5 0.00205 -0.00259 -0.00169
Al6 0.00064 0.00532 0.00275
Cs1 -0.00038 -0.00099 0.00107
Cs2 0.00008 0.00047 0.00078
Hg1 -0.00012 -0.00062 -0.00006
Hg2 -0.00015 -0.00033 0.00004

H5 moved by 0.00004 0.00229 0.01482; energy -42642.226365
H1 0.00123 0.00110 -0.00229
H2 -0.00081 0.00147 0.00008
H3 0.00974 -0.00053 0.00502
H4 0.00034 0.00061 0.00085
H5 -0.02569 0.01660 -0.05851
H6 0.00119 0.00026 -0.00289
H7 -0.00144 0.00223 -0.00199
H8 -0.00020 0.00020 -0.00037
H9 0.00075 0.00093 -0.00035
H10 0.00497 0.00438 0.00647
H11 -0.00437 -0.00192 0.00242
H12 0.00007 -0.00031 0.00011
H13 0.00000 0.00019 -0.00075
H14 0.00003 0.00043 0.00009
H15 0.00010 -0.00001 -0.00034
H16 -0.00088 -0.00070 0.00169
H17 -0.00003 -0.00002 -0.00011
H18 -0.00019 0.00011 -0.00056
H19 0.00010 -0.00064 -0.00110
H20 0.00035 -0.00076 -0.00045
H21 -0.00234 -0.00380 0.00386
H22 -0.00033 -0.00051 -0.00017
H23 -0.00004 0.00016 -0.00059
H24 0.00030 -0.00029 -0.00003
Al1 -0.00319 0.00015 0.01303
Al2 0.00057 -0.00450 0.00145
Al3 0.01997 -0.01399 0.02884
Al4 -0.00020 -0.00125 0.00086
Al5 0.00204 0.00198 0.00254
Al6 -0.00023 0.00074 0.00237
Cs1 -0.00131 -0.00109 0.00244
Cs2 -0.00013 -0.00057 -0.00036
Hg1 -0.00023 -0.00015 -0.00064
Hg2 -0.00014 -0.00052 -0.00064

H5 moved by -0.00004 -0.00229 -0.01482; energy -42642.226363
H1 -0.00100 -0.00142 0.00238
H2 -0.00062 0.00100 0.00003
H3 -0.00961 0.00036 -0.00501
H4 0.00033 -0.00151 -0.00137
H5 0.02741 -0.01740 0.05873
H6 -0.00109 -0.00012 0.00299
H7 0.00119 -0.00248 0.00193
H8 0.00023 0.00003 0.00036
H9 -0.00047 -0.00071 0.00015
H10 -0.00531 -0.00435 -0.00663
H11 0.00438 0.00154 -0.00241
H12 -0.00011 0.00006 0.00016
H13 -0.00006 -0.00039 0.00069
H14 0.00013 0.00026 -0.00016
H15 0.00004 -0.00009 0.00043
H16 0.00123 0.00025 -0.00156
H17 0.00002 0.00010 0.00005
H18 0.00032 -0.00031 0.00018
H19 -0.00007 0.00046 0.00093
H20 -0.00051 0.00102 0.00044
H21 0.00192 0.00368 -0.00362
H22 0.00029 0.00010 0.00042
H23 -0.00019 -0.00010 0.00074
H24 0.00033 0.00000 -0.00020
Al1 0.00206 0.00021 -0.01300
Al2 -0.00078 0.00447 -0.00135
Al3 -0.02006 0.01489 -0.02928
Al4 0.00048 0.00159 -0.00093
Al5 -0.00219 -0.00177 -0.00302
Al6 0.00017 -0.00016 -0.00200
Cs1 0.00136 0.00065 -0.00199
Cs2 0.00028 0.00075 0.00100
Hg1 0.00011 -0.00059 0.00056
Hg2 -0.00019 -0.00004 0.00036

H6 moved by 0.01500 0.00000 -0.00001; energy -42642.225772
H1 0.00534 -0.00428 0.00338
H2 -0.00068 0.00117 0.00001
H3 0.01072 0.00005 -0.00662
H4 0.00044 -0.00123 -0.00085
H5 0.02135 -0.00218 0.00151
H6 -0.13367 -0.02265 0.03100
H7 0.00250 0.00857 -0.00012
H8 0.00169 0.00003 0.00053
H9 -0.00041 0.00002 0.00011
H10 0.00284 -0.00365 -0.00560
H11 0.00662 -0.00334 0.00592
H12 -0.00005 -0.00013 0.00023
H13 -0.00003 -0.00025 0.00008
H14 0.00007 0.00031 -0.00006
H15 0.00124 0.00091 0.00010
H16 0.00035 -0.00123 0.00044
H17 -0.00002 0.00095 0.00064
H18 -0.00103 0.00068 -0.00031
H19 0.00477 0.00526 0.00029
H20 -0.00215 0.00204 -0.00227
H21 0.00340 0.00035 -0.00038
H22 0.00011 -0.00055 0.00043
H23 0.00025 0.00100 -0.00068
H24 0.00031 -0.00018 -0.00011
Al1 0.03982 0.00232 -0.00327
Al2 0.00022 0.00300 -0.00020
Al3 0.03114 0.01765 -0.02038
Al4 0.00028 -0.00418 0.00020
Al5 0.00295 0.00369 -0.00301
Al6 0.00044 -0.00263 -0.00229
Cs1 0.00158 -0.00078 0.00101
Cs2 -0.00008 0.00027 0.00039
Hg1 -0.00015 -0.00055 0.00021
Hg2 -0.00018 -0.00048 -0.00034

H6 moved by -0.01500 0.00000 0.00001; energy -42642.225749
H1 -0.00507 0.00411 -0.00337
H2 -0.00074 0.00130 0.00010
H3 -0.01073 -0.00018 0.00670
H4 0.00022 0.00034 0.00034
H5 -0.02092 0.00197 -0.00133
H6 0.13806 0.02167 -0.02931
H7 -0.00282 -0.00881 0.00010
H8 -0.00167 0.00019 -0.00057
H9 0.00072 0.00021 -0.00032
H10 -0.00313 0.00377 0.00557
H11 -0.00668 0.00300 -0.00602
H12 0.00001 -0.00013 0.00003
H13 -0.00005 0.00005 -0.00015
H14 0.00009 0.00038 -0.00001
H15 -0.00112 -0.00103 -0.00002
H16 0.00001 0.00079 -0.00030
H17 0.00001 -0.00086 -0.00070
H18 0.00118 -0.00089 -0.00007
H19 -0.00472 -0.00561 -0.00048
H20 0.00203 -0.00185 0.00234
H21 -0.00390 -0.00054 0.00066
H22 -0.00014 0.00014 -0.00019
H23 -0.00048 -0.00094 0.00084
H24 0.00031 -0.00011 -0.00012
Al1 -0.04649 -0.00228 0.00345
Al2 -0.00040 -0.00306 0.00033
Al3 -0.02856 -0.01597 0.01809
Al4 0.00000 0.00452 -0.00025
Al5 -0.00315 -0.00354 0.00263
Al6 -0.00051 0.00326 0.00274
Cs1 -0.00143 0.00044 -0.00074
Cs2 0.00022 -0.00009 0.00024
Hg1 0.00002 -0.00018 -0.00030
Hg2 -0.00015 -0.00008 0.00006

H6 moved by 0.00003 0.01500 0.00004; energy -42642.226435
H1 -0.00395 0.00165 -0.00241
H2 -0.00073 0.00125 0.00005
H3 0.00187 -0.00204 -0.00124
H4 0.00033 -0.00018 -0.00034
H5 0.00216 -0.00230 0.00059
H6 -0.02295 -0.04599 0.02441
H7 0.00444 0.01005 -0.00018
H8 0.00023 0.00133 0.00065
H9 -0.00006 0.00065 0.00004
H10 -0.00176 -0.00056 0.00198
H11 0.00205 -0.00240 0.00257
H12 -0.00005 -0.00013 0.00006
H13 -0.00117 0.00210 0.00057
H14 0.00011 0.00033 -0.00003
H15 0.00102 0.00151 0.00004
H16 -0.00053 -0.00057 -0.00047
H17 0.00001 0.00151 0.00065
H18 -0.00070 0.00127 -0.00032
H19 0.00541 0.00510 0.00051
H20 -0.00226 0.00277 -0.00418
H21 0.00031 -0.00067 -0.00070
H22 -0.00051 0.00159 -0.00008
H23 0.00017 0.00215 -0.00050
H24 0.00030 -0.00015 -0.00011
Al1 -0.00471 0.01046 -0.00223
Al2 -0.00053 -0.00141 -0.00038
Al3 0.01902 0.02194 -0.01723
Al4 0.00042 -0.00743 0.00049
Al5 0.00206 0.00286 0.00126
Al6 0.00058 -0.00471 -0.00231
Cs1 -0.00036 0.00064 -0.00067
Cs2 0.00008 -0.00028 -0.00016
Hg1 -0.00012 -0.00011 -0.00002
Hg2 -0.00015 -0.00023 -0.00032

H6 moved by -0.00003 -0.01500 -0.00004; energy -42642.226433
H1 0.00419 -0.00190 0.00244
H2 -0.00069 0.00122 0.00005
H3 -0.00183 0.00192 0.00114
H4 0.00034 -0.00070 -0.00018
H5 -0.00208 0.00213 -0.00045
H6 0.02170 0.04616 -0.02367
H7 -0.00463 -0.01010 0.00015
H8 -0.00021 -0.00110 -0.00069
H9 0.00036 -0.00040 -0.00025
H10 0.00149 0.00071 -0.00198
H11 -0.00203 0.00201 -0.00249
H12 0.00001 -0.00012 0.00020
H13 0.00112 -0.00233 -0.00065
H14 0.00005 0.00036 -0.00004
H15 -0.00088 -0.00162 0.00004
H16 0.00088 0.00012 0.00061
H17 -0.00003 -0.00141 -0.00069
H18 0.00084 -0.00148 -0.00006
H19 -0.00543 -0.00542 -0.00070
H20 0.00209 -0.00248 0.00411
H21 -0.00075 0.00048 0.00099
H22 0.00047 -0.00199 0.00032
H23 -0.00039 -0.00207 0.00064
H24 0.00033 -0.00014 -0.00011
Al1 0.00454 -0.01016 0.00222
Al2 0.00035 0.00130 0.00053
Al3 -0.01722 -0.02192 0.01627
Al4 -0.00012 0.00771 -0.00055
Al5 -0.00219 -0.00262 -0.00171
Al6 -0.00067 0.00531 0.00275
Cs1 0.00053 -0.00098 0.00097
Cs2 0.00007 0.00047 0.00079
Hg1 -0.00001 -0.00061 -0.00006
Hg2 -0.00018 -0.00033 0.00004

H6 moved by 0.00004 0.00229 0.01482; energy -42642.226366
H1 -0.00090 0.00105 -0.00225
H2 -0.00078 0.00140 0.00015
H3 -0.00976 -0.00051 0.00500
H4 0.00030 0.00060 0.00084
H5 -0.00100 0.00009 -0.00287
H6 0.02525 0.01654 -0.05843
H7 0.00117 0.00226 -0.00199
H8 -0.00058 0.00093 -0.00026
H9 0.00036 0.00021 -0.00047
H10 -0.00517 0.00439 0.00652
H11 0.00434 -0.00193 0.00246
H12 0.00009 -0.00034 0.00019
H13 -0.00007 0.00020 -0.00075
H14 0.00005 0.00048 0.00001
H15 0.00033 0.00016 -0.00032
H16 0.00124 -0.00069 0.00164
H17 0.00001 -0.00002 -0.00010
H18 0.00003 -0.00006 -0.00057
H19 -0.00001 -0.00060 -0.00108
H20 0.00203 -0.00347 0.00370
H21 -0.00063 -0.00097 -0.00030
H22 0.00030 -0.00052 -0.00017
H23 -0.00019 0.00017 -0.00059
H24 0.00033 -0.00026 -0.00009
Al1 0.00272 0.00014 0.01303
Al2 -0.00078 -0.00450 0.00148
Al3 -0.01892 -0.01397 0.02889
Al4 0.00047 -0.00126 0.00084
Al5 -0.00211 0.00200 0.00250
Al6 0.00018 0.00072 0.00235
Cs1 0.00150 -0.00103 0.00226
Cs2 0.00027 -0.00057 -0.00036
Hg1 0.00010 -0.00014 -0.00063
Hg2 -0.00019 -0.00051 -0.00064

H6 moved by -0.00004 -0.00229 -0.01482; energy -42642.226364
H1 0.00123 -0.00137 0.00233
H2 -0.00064 0.00107 -0.00004
H3 0.00965 0.00035 -0.00500
H4 0.00037 -0.00151 -0.00135
H5 0.00108 -0.00026 0.00300
H6 -0.02678 -0.01703 0.05862
H7 -0.00147 -0.00251 0.00193
H8 0.00063 -0.00071 0.00024
H9 -0.00007 0.00003 0.00027
H10 0.00501 -0.00435 -0.00668
H11 -0.00441 0.00155 -0.00245
H12 -0.00013 0.00008 0.00008
H13 -0.00001 -0.00039 0.00069
H14 0.00012 0.00021 -0.00007
H15 -0.00019 -0.00026 0.00041
H16 -0.00090 0.00025 -0.00151
H17 -0.00003 0.00010 0.00004
H18 0.00010 -0.00015 0.00019
H19 0.00010 0.00042 0.00091
H20 -0.00219 0.00380 -0.00377
H21 0.00019 0.00079 0.00060
H22 -0.00034 0.00011 0.00042
H23 -0.00004 -0.00011 0.00075
H24 0.00029 -0.00003 -0.00013
Al1 -0.00293 0.00022 -0.01299
Al2 0.00061 0.00447 -0.00138
Al3 0.02095 0.01486 -0.02933
Al4 -0.00020 0.00160 -0.00091
Al5 0.00199 -0.00180 -0.00298
Al6 -0.00025 -0.00014 -0.00198
Cs1 -0.00125 0.00059 -0.00182
Cs2 -0.00012 0.00075 0.00101
Hg1 -0.00024 -0.00059 0.00056
Hg2 -0.00014 -0.00004 0.00036

H7 moved by 0.01500 0.00000 -0.00001; energy -42642.226573
H1 0.00095 -0.00014 0.00001
H2 -0.00071 0.00120 0.00010
H3 0.00048 -0.00007 -0.00004
H4 0.00046 -0.00045 -0.00026
H5 0.00268 -0.00459 -0.00058
H6 0.00269 0.00459 0.00068
H7 -0.02737 -0.00004 -0.00016
H8 0.00013 0.00063 -0.00034
H9 0.00027 -0.00039 0.00022
H10 -0.00104 0.00007 -0.00001
H11 0.00299 -0.00020 0.00000
H12 0.00000 -0.00010 0.00014
H13 -0.00120 -0.00010 -0.00004
H14 0.00008 0.00038 -0.00007
H15 0.00507 0.00554 -0.00100
H16 0.00100 -0.00022 0.00006
H17 -0.00156 0.00007 -0.00002
H18 0.00504 -0.00569 0.00083
H19 0.00100 -0.00013 -0.00009
H20 0.00277 0.00186 0.00455
H21 0.00258 -0.00184 -0.00444
H22 0.00118 -0.00021 0.00011
H23 -0.00081 0.00002 0.00007
H24 0.00034 -0.00016 -0.00012
Al1 -0.00519 0.00018 -0.00002
Al2 0.00041 -0.00003 0.00007
Al3 0.01033 0.00021 0.00002
Al4 0.00916 -0.00012 0.00007
Al5 -0.00552 0.00009 -0.00022
Al6 -0.00504 0.00032 0.00022
Cs1 0.00049 -0.00017 0.00013
Cs2 -0.00155 0.00010 0.00029
Hg1 0.00006 -0.00037 -0.00005
Hg2 -0.00017 -0.00028 -0.00014

H7 moved by -0.01500 0.00000 0.00001; energy -42642.226577
H1 -0.00067 -0.00014 0.00002
H2 -0.00072 0.00127 0.00001
H3 -0.00047 -0.00006 -0.00002
H4 0.00020 -0.00045 -0.00025
H5 -0.00256 0.00440 0.00071
H6 -0.00263 -0.00447 -0.00058
H7 0.02710 0.00004 -0.00021
H8 -0.00011 -0.00041 0.00031
H9 0.00003 0.00063 -0.00043
H10 0.00079 0.00005 -0.00002
H11 -0.00302 -0.00019 0.00000
H12 -0.00004 -0.00015 0.00013
H13 0.00112 -0.00011 -0.00004
H14 0.00008 0.00031 0.00000
H15 -0.00489 -0.00559 0.00107
H16 -0.00066 -0.00022 0.00008
H17 0.00155 0.00000 -0.00006
H18 -0.00495 0.00555 -0.00123
H19 -0.00094 -0.00010 -0.00009
H20 -0.00290 -0.00160 -0.00459
H21 -0.00305 0.00165 0.00471
H22 -0.00122 -0.00020 0.00013
H23 0.00059 -0.00001 0.00012
H24 0.00029 -0.00013 -0.00010
Al1 0.00453 0.00016 -0.00002
Al2 -0.00060 0.00002 0.00006
Al3 -0.00935 0.00018 0.00001
Al4 -0.00889 -0.00010 -0.00001
Al5 0.00538 0.00009 -0.00021
Al6 0.00498 0.00029 0.00022
Cs1 -0.00034 -0.00016 0.00014
Cs2 0.00170 0.00009 0.00032
Hg1 -0.00019 -0.00036 -0.00004
Hg2 -0.00016 -0.00028 -0.00014

H7 moved by 0.00003 0.01500 0.00004; energy -42642.225713
H1 0.00014 -0.00138 0.00005
H2 -0.00078 0.00148 -0.00010
H3 0.00002 0.00009 -0.00189
H4 0.00036 0.00123 -0.00092
H5 -0.00852 0.00990 0.00092
H6 0.00864 0.01007 0.00088
H7 -0.00024 -0.14268 -0.03032
H8 0.00041 0.00186 -0.00048
H9 -0.00025 0.00188 -0.00056
H10 -0.00010 0.00468 0.00210
H11 -0.00001 0.00012 0.00177
H12 -0.00001 -0.00026 0.00032
H13 -0.00004 0.00444 -0.00157
H14 0.00010 0.00054 -0.00015
H15 0.00583 0.00537 -0.00146
H16 0.00018 -0.00054 0.00137
H17 -0.00001 0.01018 0.00863
H18 -0.00573 0.00535 -0.00169
H19 0.00003 0.00450 0.00035
H20 0.00358 -0.00020 0.00442
H21 -0.00391 -0.00043 0.00458
H22 -0.00002 -0.00271 -0.00123
H23 -0.00011 0.00891 -0.00836
H24 0.00032 -0.00026 0.00004
Al1 -0.00035 -0.00080 0.00185
Al2 -0.00011 -0.00986 0.00281
Al3 0.00055 0.03016 0.01446
Al4 0.00022 0.06025 0.00029
Al5 -0.00004 0.00557 -0.00103
Al6 -0.00003 -0.00503 0.00537
Cs1 0.00005 -0.00303 0.00153
Cs2 0.00005 0.00155 -0.00108
Hg1 -0.00006 -0.00043 -0.00054
Hg2 -0.00017 -0.00056 -0.00037

H7 moved by -0.00003 -0.01500 -0.00004; energy -42642.225734
H1 0.00014 0.00113 0.00000
H2 -0.00065 0.00099 0.00020
H3 -0.00001 -0.00022 0.00186
H4 0.00031 -0.00211 0.00040
H5 0.00882 -0.01020 -0.00078
H6 -0.00875 -0.01006 -0.00078
H7 -0.00003 0.13877 0.03289
H8 -0.00038 -0.00162 0.00044
H9 0.00054 -0.00164 0.00035
H10 -0.00015 -0.00453 -0.00212
H11 -0.00002 -0.00046 -0.00179
H12 -0.00003 0.00000 -0.00005
H13 -0.00003 -0.00467 0.00151
H14 0.00006 0.00015 0.00008
H15 -0.00563 -0.00546 0.00153
H16 0.00017 0.00010 -0.00123
H17 0.00000 -0.01004 -0.00854
H18 0.00580 -0.00554 0.00130
H19 0.00003 -0.00476 -0.00054
H20 -0.00367 0.00052 -0.00437
H21 0.00341 0.00030 -0.00422
H22 -0.00002 0.00228 0.00147
H23 -0.00012 -0.00882 0.00843
H24 0.00030 -0.00003 -0.00027
Al1 -0.00031 0.00109 -0.00188
Al2 -0.00008 0.00979 -0.00268
Al3 0.00041 -0.03248 -0.01728
Al4 0.00006 -0.05378 -0.00068
Al5 -0.00010 -0.00539 0.00062
Al6 -0.00003 0.00565 -0.00491
Cs1 0.00010 0.00269 -0.00129
Cs2 0.00009 -0.00135 0.00173
Hg1 -0.00007 -0.00030 0.00045
Hg2 -0.00016 0.00000 0.00010

H7 moved by 0.00004 0.00229 0.01482; energy -42642.226254
H1 0.00014 -0.00046 -0.00134
H2 -0.00080 0.00151 0.00000
H3 0.00001 -0.00001 -0.00072
H4 0.00033 -0.00038 0.00020
H5 -0.00115 0.00129 -0.00173
H6 0.00125 0.00148 -0.00175
H7 -0.00022 -0.05116 -0.06260
H8 -0.00019 0.00001 -0.00038
H9 0.00036 0.00002 -0.00047
H10 -0.00011 0.00257 0.00004
H11 -0.00001 0.00079 -0.00097
H12 0.00008 -0.00032 0.00024
H13 -0.00004 0.00101 -0.00358
H14 0.00003 0.00054 -0.00014
H15 0.00132 0.00132 -0.00136
H16 0.00017 -0.00004 0.00160
H17 0.00000 0.01280 0.00576
H18 -0.00114 0.00124 -0.00160
H19 0.00003 0.00096 -0.00054
H20 0.00566 0.00217 0.00657
H21 -0.00603 0.00197 0.00677
H22 -0.00001 -0.00190 -0.00060
H23 -0.00013 -0.00365 0.00136
H24 0.00032 -0.00028 0.00004
Al1 -0.00035 -0.00065 0.00207
Al2 -0.00010 0.00067 0.00163
Al3 0.00057 0.02611 0.03434
Al4 0.00020 0.00177 0.01514
Al5 -0.00001 0.00167 0.00170
Al6 -0.00005 -0.00047 0.00395
Cs1 0.00006 -0.00030 -0.00083
Cs2 0.00004 0.00050 -0.00185
Hg1 -0.00006 -0.00042 -0.00058
Hg2 -0.00017 -0.00037 -0.00038

H7 moved by -0.00004 -0.00229 -0.01482; energy -42642.226245
H1 0.00014 0.00020 0.00139
H2 -0.00063 0.00096 0.00011
H3 -0.00001 -0.00014 0.00066
H4 0.00034 -0.00052 -0.00070
H5 0.00127 -0.00142 0.00188
H6 -0.00119 -0.00130 0.00186
H7 -0.00005 0.05389 0.06414
H8 0.00022 0.00019 0.00036
H9 -0.00007 0.00020 0.00027
H10 -0.00014 -0.00247 -0.00006
H11 -0.00002 -0.00118 0.00100
H12 -0.00012 0.00007 0.00002
H13 -0.00003 -0.00123 0.00350
H14 0.00013 0.00015 0.00007
H15 -0.00125 -0.00149 0.00146
H16 0.00018 -0.00041 -0.00148
H17 -0.00001 -0.01256 -0.00577
H18 0.00135 -0.00150 0.00124
H19 0.00003 -0.00123 0.00035
H20 -0.00592 -0.00193 -0.00670
H21 0.00571 -0.00218 -0.00659
H22 -0.00003 0.00152 0.00086
H23 -0.00009 0.00367 -0.00117
H24 0.00030 0.00000 -0.00026
Al1 -0.00031 0.00105 -0.00212
Al2 -0.00009 -0.00065 -0.00152
Al3 0.00040 -0.02869 -0.03608
Al4 0.00008 -0.00176 -0.01516
Al5 -0.00013 -0.00152 -0.00217
Al6 -0.00002 0.00111 -0.00361
Cs1 0.00009 -0.00002 0.00110
Cs2 0.00010 -0.00032 0.00250
Hg1 -0.00007 -0.00030 0.00050
Hg2 -0.00016 -0.00019 0.00009

H8 moved by 0.01500 0.00000 -0.00001; energy -42642.225700
H1 0.00050 -0.00096 0.00068
H2 -0.00075 0.00137 0.00007
H3 0.00007 0.00093 0.00030
H4 0.00988 -0.00143 0.00644
H5 -0.00050 0.00013 -0.00018
H6 0.00170 0.00029 -0.00059
H7 -0.00001 0.00029 -0.00029
H8 -0.14332 0.02940 -0.03961
H9 0.02101 0.00176 -0.00117
H10 0.00465 -0.00580 -0.00053
H11 0.00015 0.00033 -0.00013
H12 0.00034 -0.00058 -0.00006
H13 0.00647 0.00289 -0.00622
H14 0.00025 0.00045 0.00005
H15 -0.00205 -0.00219 0.00256
H16 0.00011 -0.00086 -0.00063
H17 0.00001 0.00093 -0.00023
H18 0.00377 -0.00058 0.00025
H19 0.00286 0.00347 0.00544
H20 0.00101 -0.00071 -0.00006
H21 -0.00122 -0.00075 0.00026
H22 0.00244 -0.00863 0.00004
H23 0.00531 0.00441 -0.00370
H24 0.00020 -0.00009 0.00004
Al1 -0.00005 -0.00297 0.00050
Al2 0.04230 -0.00077 0.00531
Al3 0.00101 0.00272 0.00242
Al4 0.00323 -0.00328 0.00287
Al5 0.00004 0.00415 0.00006
Al6 0.04001 -0.02418 0.02711
Cs1 0.00018 0.00011 -0.00034
Cs2 0.00012 0.00003 -0.00018
Hg1 -0.00015 0.00011 -0.00023
Hg2 0.00047 -0.00001 -0.00023

H8 moved by -0.01500 0.00000 0.00001; energy -42642.225679
H1 -0.00022 0.00070 -0.00064
H2 -0.00067 0.00110 0.00003
H3 -0.00006 -0.00108 -0.00035
H4 -0.00923 0.00054 -0.00709
H5 0.00065 -0.00029 0.00032
H6 -0.00166 -0.00014 0.00070
H7 -0.00025 -0.00051 0.00025
H8 0.14744 -0.02757 0.03798
H9 -0.02041 -0.00149 0.00094
H10 -0.00491 0.00603 0.00051
H11 -0.00018 -0.00070 0.00015
H12 -0.00038 0.00033 0.00033
H13 -0.00656 -0.00312 0.00627
H14 -0.00009 0.00024 -0.00012
H15 0.00221 0.00217 -0.00257
H16 0.00024 0.00042 0.00077
H17 0.00000 -0.00085 0.00016
H18 -0.00369 0.00037 -0.00062
H19 -0.00284 -0.00372 -0.00562
H20 -0.00116 0.00098 0.00004
H21 0.00079 0.00057 0.00003
H22 -0.00252 0.00825 0.00019
H23 -0.00555 -0.00444 0.00390
H24 0.00043 -0.00019 -0.00026
Al1 -0.00062 0.00336 -0.00054
Al2 -0.04861 0.00095 -0.00568
Al3 -0.00004 -0.00266 -0.00276
Al4 -0.00303 0.00362 -0.00297
Al5 -0.00017 -0.00399 -0.00049
Al6 -0.03810 0.02281 -0.02444
Cs1 -0.00003 -0.00044 0.00061
Cs2 0.00003 0.00015 0.00083
Hg1 0.00002 -0.00085 0.00015
Hg2 -0.00080 -0.00055 -0.00005

H8 moved by 0.00003 0.01500 0.00004; energy -42642.226421
H1 -0.00008 0.00184 -0.00057
H2 -0.00065 0.00101 0.00002
H3 -0.00003 0.00032 -0.00032
H4 -0.00143 -0.00184 -0.00148
H5 0.00017 0.00044 0.00007
H6 -0.00005 0.00129 0.00069
H7 0.00038 0.00163 -0.00038
H8 0.02735 -0.04805 0.02466
H9 -0.00145 -0.00195 0.00040
H10 -0.00528 0.00547 0.00042
H11 0.00121 0.00218 0.00061
H12 -0.00010 0.00013 0.00005
H13 -0.00187 -0.00230 0.00242
H14 0.00011 0.00021 0.00000
H15 0.00213 0.00274 -0.00426
H16 0.00008 0.00106 0.00068
H17 0.00069 -0.00020 -0.00060
H18 -0.00036 -0.00061 -0.00111
H19 0.00166 -0.00064 0.00190
H20 -0.00093 0.00161 -0.00010
H21 0.00048 0.00123 -0.00002
H22 -0.00424 0.00945 0.00006
H23 0.00403 0.00199 -0.00256
H24 0.00035 0.00002 -0.00017
Al1 0.00000 -0.00131 -0.00024
Al2 0.00425 0.00907 -0.00176
Al3 -0.00021 -0.00468 -0.00221
Al4 -0.00201 0.00278 0.00171
Al5 -0.00026 -0.00731 0.00006
Al6 -0.02385 0.02569 -0.01918
Cs1 -0.00014 0.00002 0.00018
Cs2 0.00022 -0.00021 0.00110
Hg1 -0.00001 -0.00087 0.00038
Hg2 -0.00012 -0.00022 -0.00047

H8 moved by -0.00003 -0.01500 -0.00004; energy -42642.226418
H1 0.00036 -0.00212 0.00063
H2 -0.00078 0.00146 0.00009
H3 0.00004 -0.00047 0.00027
H4 0.00213 0.00092 0.00101
H5 -0.00002 -0.00062 0.00006
H6 0.00009 -0.00115 -0.00058
H7 -0.00065 -0.00185 0.00034
H8 -0.02880 0.04821 -0.02548
H9 0.00169 0.00219 -0.00060
H10 0.00495 -0.00528 -0.00044
H11 -0.00122 -0.00252 -0.00057
H12 0.00006 -0.00038 0.00021
H13 0.00185 0.00211 -0.00255
H14 0.00006 0.00047 -0.00007
H15 -0.00201 -0.00287 0.00441
H16 0.00027 -0.00151 -0.00055
H17 -0.00071 0.00030 0.00054
H18 0.00049 0.00041 0.00073
H19 -0.00162 0.00036 -0.00211
H20 0.00080 -0.00134 0.00008
H21 -0.00093 -0.00142 0.00031
H22 0.00428 -0.01000 0.00017
H23 -0.00430 -0.00194 0.00272
H24 0.00028 -0.00030 -0.00005
Al1 -0.00066 0.00174 0.00019
Al2 -0.00391 -0.00903 0.00187
Al3 0.00116 0.00479 0.00189
Al4 0.00230 -0.00251 -0.00175
Al5 0.00015 0.00753 -0.00047
Al6 0.02480 -0.02499 0.02033
Cs1 0.00029 -0.00034 0.00009
Cs2 -0.00008 0.00039 -0.00046
Hg1 -0.00013 0.00014 -0.00046
Hg2 -0.00022 -0.00035 0.00020

H8 moved by 0.00004 0.00229 0.01482; energy -42642.226402
H1 0.00022 0.00002 -0.00062
H2 -0.00072 0.00124 0.00007
H3 0.00005 0.00138 0.00122
H4 0.00851 -0.00146 0.00467
H5 -0.00014 0.00014 -0.00032
H6 0.00057 0.00092 -0.00021
H7 -0.00038 -0.00029 -0.00038
H8 -0.03507 0.01818 -0.05359
H9 0.00089 0.00031 -0.00300
H10 -0.00012 -0.00046 -0.00089
H11 -0.00003 0.00030 -0.00090
H12 0.00020 -0.00072 -0.00016
H13 -0.00419 -0.00185 0.00234
H14 0.00016 0.00058 0.00012
H15 -0.00193 -0.00379 0.00382
H16 0.00025 -0.00025 -0.00035
H17 -0.00119 -0.00076 0.00164
H18 0.00052 -0.00101 -0.00062
H19 0.00487 0.00426 0.00642
H20 -0.00032 0.00036 -0.00043
H21 -0.00015 0.00004 -0.00034
H22 -0.00122 0.00185 -0.00164
H23 0.00122 0.00155 -0.00248
H24 0.00033 -0.00024 -0.00006
Al1 0.00022 -0.00468 0.00143
Al2 0.00109 0.00025 0.01101
Al3 0.00034 0.00022 0.00207
Al4 0.00231 0.00218 0.00293
Al5 -0.00036 -0.00131 0.00117
Al6 0.02462 -0.01660 0.02864
Cs1 0.00026 -0.00068 -0.00169
Cs2 -0.00011 0.00065 -0.00122
Hg1 -0.00007 0.00013 0.00012
Hg2 -0.00062 -0.00046 0.00121

H8 moved by -0.00004 -0.00229 -0.01482; energy -42642.226403
H1 0.00007 -0.00028 0.00067
H2 -0.00070 0.00124 0.00004
H3 -0.00005 -0.00150 -0.00127
H4 -0.00796 0.00059 -0.00524
H5 0.00027 -0.00030 0.00045
H6 -0.00051 -0.00077 0.00030
H7 0.00011 0.00008 0.00033
H8 0.03371 -0.01727 0.05339
H9 -0.00064 -0.00008 0.00281
H10 -0.00009 0.00051 0.00086
H11 -0.00001 -0.00068 0.00091
H12 -0.00024 0.00046 0.00042
H13 0.00408 0.00164 -0.00240
H14 0.00000 0.00011 -0.00019
H15 0.00204 0.00362 -0.00369
H16 0.00010 -0.00019 0.00049
H17 0.00117 0.00084 -0.00168
H18 -0.00037 0.00081 0.00023
H19 -0.00472 -0.00442 -0.00648
H20 0.00018 -0.00009 0.00040
H21 -0.00030 -0.00023 0.00063
H22 0.00116 -0.00223 0.00189
H23 -0.00139 -0.00143 0.00260
H24 0.00030 -0.00004 -0.00016
Al1 -0.00087 0.00502 -0.00144
Al2 -0.00085 -0.00025 -0.01086
Al3 0.00064 -0.00010 -0.00233
Al4 -0.00202 -0.00189 -0.00293
Al5 0.00023 0.00146 -0.00158
Al6 -0.02368 0.01645 -0.02827
Cs1 -0.00011 0.00035 0.00195
Cs2 0.00025 -0.00047 0.00186
Hg1 -0.00007 -0.00087 -0.00021
Hg2 0.00030 -0.00009 -0.00149

H9 moved by 0.01500 0.00000 -0.00001; energy -42642.225683
H1 0.00051 0.00071 -0.00064
H2 -0.00049 0.00095 -0.00026
H3 0.00006 -0.00107 -0.00035
H4 0.01007 0.00053 -0.00687
H5 0.00176 -0.00032 0.00072
H6 -0.00055 -0.00013 0.00031
H7 -0.00002 -0.00050 0.00026
H8 0.02057 -0.00149 0.00094
H9 -0.14702 -0.02696 0.03729
H10 0.00469 0.00599 0.00055
H11 0.00015 -0.00073 0.00016
H12 -0.00032 0.00020 0.00024
H13 0.00645 -0.00313 0.00627
H14 0.00014 0.00026 0.00002
H15 0.00388 0.00044 -0.00041
H16 0.00016 0.00040 0.00079
H17 -0.00002 -0.00083 0.00015
H18 -0.00208 0.00213 -0.00282
H19 0.00285 -0.00371 -0.00561
H20 -0.00108 0.00081 -0.00011
H21 0.00086 0.00075 0.00021
H22 0.00256 0.00829 0.00017
H23 0.00533 -0.00447 0.00401
H24 0.00042 -0.00001 -0.00012
Al1 -0.00002 0.00332 -0.00056
Al2 0.04893 0.00106 -0.00561
Al3 0.00100 -0.00268 -0.00278
Al4 0.00331 0.00361 -0.00302
Al5 0.00001 -0.00404 -0.00052
Al6 0.03735 0.02232 -0.02400
Cs1 0.00015 -0.00045 0.00061
Cs2 0.00011 0.00015 0.00085
Hg1 -0.00015 -0.00084 0.00016
Hg2 0.00043 -0.00057 -0.00002

H9 moved by -0.01500 0.00000 0.00001; energy -42642.225699
H1 -0.00022 -0.00096 0.00069
H2 -0.00093 0.00151 0.00036
H3 -0.00006 0.00092 0.00029
H4 -0.00938 -0.00142 0.00622
H5 -0.00161 0.00015 -0.00058
H6 0.00058 0.00028 -0.00020
H7 -0.00026 0.00029 -0.00030
H8 -0.02085 0.00175 -0.00099
H9 0.14318 0.02877 -0.03909
H10 -0.00492 -0.00577 -0.00056
H11 -0.00017 0.00035 -0.00014
H12 0.00028 -0.00045 0.00003
H13 -0.00651 0.00290 -0.00621
H14 0.00002 0.00043 -0.00009
H15 -0.00369 -0.00055 0.00050
H16 0.00019 -0.00084 -0.00065
H17 -0.00001 0.00092 -0.00021
H18 0.00218 -0.00225 0.00234
H19 -0.00275 0.00346 0.00543
H20 0.00093 -0.00053 0.00010
H21 -0.00129 -0.00092 0.00008
H22 -0.00255 -0.00867 0.00006
H23 -0.00554 0.00444 -0.00381
H24 0.00021 -0.00028 -0.00011
Al1 -0.00065 -0.00293 0.00052
Al2 -0.04297 -0.00087 0.00525
Al3 -0.00001 0.00274 0.00243
Al4 -0.00297 -0.00326 0.00292
Al5 -0.00015 0.00420 0.00009
Al6 -0.03936 -0.02365 0.02664
Cs1 0.00000 0.00012 -0.00034
Cs2 0.00003 0.00003 -0.00020
Hg1 0.00002 0.00010 -0.00024
Hg2 -0.00076 0.00001 -0.00025

H9 moved by 0.00003 0.01500 0.00004; energy -42642.226422
H1 0.00037 0.00185 -0.00056
H2 -0.00072 0.00109 0.00005
H3 0.00004 0.00029 -0.00034
H4 0.00218 -0.00183 -0.00148
H5 0.00015 0.00113 0.00072
H6 -0.00007 0.00059 0.00006
H7 -0.00064 0.00165 -0.00038
H8 0.00171 -0.00196 0.00049
H9 -0.02714 -0.04785 0.02444
H10 0.00504 0.00546 0.00046
H11 -0.00127 0.00226 0.00063
H12 -0.00011 0.00013 0.00017
H13 0.00184 -0.00232 0.00248
H14 0.00006 0.00017 -0.00002
H15 0.00051 -0.00056 -0.00090
H16 0.00031 0.00105 0.00069
H17 -0.00070 -0.00021 -0.00059
H18 -0.00197 0.00267 -0.00445
H19 -0.00156 -0.00068 0.00185
H20 -0.00079 0.00148 -0.00018
H21 0.00063 0.00137 0.00007
H22 0.00426 0.00952 0.00003
H23 -0.00429 0.00199 -0.00261
H24 0.00031 -0.00002 -0.00028
Al1 -0.00066 -0.00125 -0.00028
Al2 -0.00426 0.00913 -0.00183
Al3 0.00118 -0.00470 -0.00225
Al4 0.00227 0.00279 0.00175
Al5 0.00009 -0.00738 0.00003
Al6 0.02341 0.02539 -0.01896
Cs1 0.00029 0.00001 0.00018
Cs2 -0.00007 -0.00021 0.00111
Hg1 -0.00012 -0.00086 0.00039
Hg2 -0.00021 -0.00021 -0.00051

H9 moved by -0.00003 -0.01500 -0.00004; energy -42642.226418
H1 -0.00009 -0.00213 0.00062
H2 -0.00070 0.00138 0.00006
H3 -0.00003 -0.00045 0.00028
H4 -0.00154 0.00091 0.00101
H5 0.00000 -0.00130 -0.00057
H6 0.00011 -0.00046 0.00004
H7 0.00037 -0.00187 0.00034
H8 -0.00162 0.00219 -0.00052
H9 0.02892 0.04803 -0.02544
H10 -0.00521 -0.00527 -0.00048
H11 0.00121 -0.00259 -0.00060
H12 0.00008 -0.00038 0.00009
H13 -0.00196 0.00213 -0.00260
H14 0.00011 0.00052 -0.00005
H15 -0.00038 0.00046 0.00099
H16 0.00004 -0.00151 -0.00057
H17 0.00069 0.00030 0.00053
H18 0.00213 -0.00290 0.00413
H19 0.00165 0.00040 -0.00206
H20 0.00065 -0.00121 0.00016
H21 -0.00108 -0.00156 0.00022
H22 -0.00437 -0.01007 0.00020
H23 0.00411 -0.00194 0.00277
H24 0.00032 -0.00027 0.00006
Al1 0.00000 0.00168 0.00023
Al2 0.00354 -0.00910 0.00194
Al3 -0.00018 0.00481 0.00192
Al4 -0.00199 -0.00253 -0.00179
Al5 -0.00025 0.00760 -0.00044
Al6 -0.02448 -0.02470 0.02011
Cs1 -0.00014 -0.00034 0.00009
Cs2 0.00022 0.00039 -0.00047
Hg1 -0.00001 0.00013 -0.00047
Hg2 -0.00010 -0.00036 0.00024

H9 moved by 0.00004 0.00229 0.01482; energy -42642.226405
H1 0.00006 0.00002 -0.00062
H2 -0.00092 0.00162 0.00033
H3 -0.00004 0.00137 0.00124
H4 -0.00785 -0.00146 0.00444
H5 -0.00047 0.00078 -0.00019
H6 0.00022 0.00029 -0.00034
H7 0.00010 -0.00029 -0.00038
H8 -0.00071 0.00029 -0.00291
H9 0.03390 0.01779 -0.05322
H10 -0.00013 -0.00044 -0.00088
H11 -0.00002 0.00031 -0.00090
H12 0.00020 -0.00055 0.00000
H13 0.00420 -0.00187 0.00244
H14 -0.00001 0.00035 -0.00006
H15 -0.00038 -0.00098 -0.00038
H16 0.00006 -0.00026 -0.00036
H17 0.00118 -0.00078 0.00165
H18 0.00202 -0.00378 0.00355
H19 -0.00475 0.00424 0.00644
H20 -0.00016 0.00027 -0.00050
H21 0.00002 0.00012 -0.00027
H22 0.00119 0.00184 -0.00166
H23 -0.00145 0.00152 -0.00254
H24 0.00033 -0.00051 -0.00033
Al1 -0.00091 -0.00467 0.00141
Al2 -0.00091 0.00023 0.01102
Al3 0.00065 0.00021 0.00206
Al4 -0.00201 0.00225 0.00294
Al5 0.00022 -0.00132 0.00118
Al6 -0.02407 -0.01619 0.02840
Cs1 -0.00009 -0.00070 -0.00171
Cs2 0.00025 0.00066 -0.00124
Hg1 -0.00006 0.00012 0.00013
Hg2 0.00034 -0.00052 0.00128

H9 moved by -0.00004 -0.00229 -0.01482; energy -42642.226408
H1 0.00021 -0.00029 0.00066
H2 -0.00050 0.00084 -0.00022
H3 0.00004 -0.00150 -0.00129
H4 0.00863 0.00059 -0.00501
H5 0.00060 -0.00094 0.00032
H6 -0.00017 -0.00015 0.00043
H7 -0.00038 0.00007 0.00033
H8 0.00078 -0.00007 0.00290
H9 -0.03221 -0.01689 0.05283
H10 -0.00015 0.00049 0.00085
H11 -0.00001 -0.00069 0.00091
H12 -0.00024 0.00030 0.00026
H13 -0.00423 0.00167 -0.00249
H14 0.00018 0.00034 -0.00001
H15 0.00051 0.00087 0.00046
H16 0.00028 -0.00018 0.00050
H17 -0.00119 0.00086 -0.00169
H18 -0.00186 0.00352 -0.00388
H19 0.00472 -0.00440 -0.00649
H20 0.00002 -0.00001 0.00048
H21 -0.00047 -0.00031 0.00055
H22 -0.00120 -0.00221 0.00192
H23 0.00117 -0.00140 0.00266
H24 0.00030 0.00023 0.00011
Al1 0.00022 0.00501 -0.00142
Al2 0.00028 -0.00024 -0.01089
Al3 0.00032 -0.00009 -0.00233
Al4 0.00228 -0.00196 -0.00294
Al5 -0.00036 0.00147 -0.00160
Al6 0.02302 0.01605 -0.02802
Cs1 0.00025 0.00036 0.00197
Cs2 -0.00010 -0.00048 0.00188
Hg1 -0.00007 -0.00085 -0.00022
Hg2 -0.00068 -0.00003 -0.00156

H10 moved by 0.01500 0.00000 -0.00001; energy -42642.226583
H1 0.00318 -0.00013 0.00003
H2 -0.00072 0.00120 0.00002
H3 0.00097 -0.00008 -0.00002
H4 -0.00118 -0.00042 -0.00022
H5 0.00312 0.00154 0.00502
H6 0.00302 -0.00154 -0.00485
H7 -0.00105 -0.00009 -0.00001
H8 0.00482 -0.00504 0.00076
H9 0.00493 0.00521 -0.00089
H10 -0.02612 -0.00015 0.00007
H11 0.00074 -0.00020 0.00001
H12 0.00004 -0.00018 0.00015
H13 -0.00076 -0.00004 -0.00010
H14 0.00011 0.00038 -0.00002
H15 0.00019 -0.00053 0.00038
H16 0.00061 -0.00025 0.00007
H17 0.00007 0.00005 -0.00003
H18 0.00020 0.00038 -0.00053
H19 0.00114 -0.00013 -0.00010
H20 0.00265 -0.00435 -0.00056
H21 0.00255 0.00444 0.00072
H22 0.00092 -0.00020 0.00011
H23 -0.00118 0.00004 0.00008
H24 0.00030 -0.00010 -0.00012
Al1 -0.00592 0.00021 -0.00001
Al2 0.00748 0.00032 0.00007
Al3 0.00960 -0.00010 -0.00033
Al4 0.00061 0.00010 -0.00003
Al5 -0.00522 0.00009 -0.00020
Al6 -0.00461 0.00030 0.00021
Cs1 0.00020 -0.00016 0.00013
Cs2 0.00009 0.00009 0.00032
Hg1 0.00004 -0.00038 -0.00001
Hg2 -0.00079 -0.00028 -0.00013

H10 moved by -0.01500 0.00000 0.00001; energy -42642.226586
H1 -0.00289 -0.00012 0.00003
H2 -0.00070 0.00127 0.00008
H3 -0.00096 -0.00007 -0.00004
H4 0.00184 -0.00046 -0.00027
H5 -0.00300 -0.00170 -0.00486
H6 -0.00295 0.00169 0.00497
H7 0.00078 -0.00014 -0.00003
H8 -0.00475 0.00521 -0.00077
H9 -0.00468 -0.00503 0.00069
H10 0.02588 0.00015 0.00020
H11 -0.00077 -0.00016 0.00003
H12 -0.00007 -0.00007 0.00011
H13 0.00069 -0.00011 -0.00001
H14 0.00005 0.00031 -0.00005
H15 -0.00006 0.00043 -0.00029
H16 -0.00026 -0.00020 0.00007
H17 -0.00008 0.00004 -0.00003
H18 -0.00006 -0.00059 0.00015
H19 -0.00108 -0.00011 -0.00008
H20 -0.00278 0.00464 0.00055
H21 -0.00301 -0.00460 -0.00043
H22 -0.00096 -0.00023 0.00014
H23 0.00096 0.00002 0.00008
H24 0.00033 -0.00018 -0.00010
Al1 0.00525 0.00016 -0.00002
Al2 -0.00766 0.00017 0.00001
Al3 -0.00863 -0.00021 -0.00035
Al4 -0.00033 0.00019 -0.00003
Al5 0.00508 0.00012 -0.00021
Al6 0.00455 0.00029 0.00016
Cs1 -0.00004 -0.00017 0.00014
Cs2 0.00006 0.00009 0.00032
Hg1 -0.00017 -0.00037 -0.00004
Hg2 0.00047 -0.00028 -0.00014

H10 moved by 0.00003 0.01500 0.00004; energy -42642.225674
H1 0.00015 0.00016 0.00181
H2 -0.00098 0.00174 0.00055
H3 0.00000 -0.00070 0.00114
H4 0.00007 0.00831 0.00902
H5 0.00376 -0.00074 0.00456
H6 -0.00366 -0.00059 0.00455
H7 -0.00013 0.00447 0.00182
H8 -0.00586 0.00548 -0.00131
H9 0.00600 0.00548 -0.00142
H10 -0.00035 -0.14685 -0.04195
H11 -0.00001 -0.00134 -0.00007
H12 0.00059 -0.00075 -0.00038
H13 -0.00001 0.00916 -0.00934
H14 0.00027 0.00045 0.00026
H15 -0.00031 0.00173 -0.00058
H16 0.00007 -0.00042 -0.00214
H17 0.00000 0.00193 -0.00105
H18 0.00046 0.00167 -0.00080
H19 0.00003 -0.00250 -0.00145
H20 -0.00844 0.00965 0.00028
H21 0.00807 0.00935 0.00052
H22 -0.00003 0.00414 0.00050
H23 -0.00012 0.00434 -0.00141
H24 0.00007 -0.00009 -0.00028
Al1 -0.00034 0.00565 -0.00011
Al2 0.00004 0.05052 0.00514
Al3 0.00069 0.04313 0.02401
Al4 0.00013 -0.01006 0.00250
Al5 -0.00003 -0.00070 0.00214
Al6 -0.00004 -0.00493 0.00506
Cs1 0.00008 0.00089 -0.00097
Cs2 0.00008 -0.00050 0.00023
Hg1 -0.00010 0.00105 -0.00016
Hg2 -0.00014 0.00084 -0.00068

H10 moved by -0.00003 -0.01500 -0.00004; energy -42642.225658
H1 0.00013 -0.00046 -0.00172
H2 -0.00044 0.00072 -0.00045
H3 0.00001 0.00056 -0.00121
H4 0.00060 -0.00923 -0.00969
H5 -0.00368 0.00051 -0.00450
H6 0.00377 0.00068 -0.00453
H7 -0.00014 -0.00473 -0.00186
H8 0.00596 -0.00528 0.00130
H9 -0.00578 -0.00526 0.00122
H10 0.00010 0.14995 0.03944
H11 -0.00002 0.00095 0.00009
H12 -0.00063 0.00051 0.00065
H13 -0.00007 -0.00940 0.00937
H14 -0.00011 0.00023 -0.00033
H15 0.00044 -0.00185 0.00067
H16 0.00028 -0.00004 0.00226
H17 -0.00001 -0.00186 0.00100
H18 -0.00032 -0.00189 0.00043
H19 0.00003 0.00228 0.00127
H20 0.00814 -0.00925 -0.00030
H21 -0.00836 -0.00940 -0.00023
H22 -0.00001 -0.00454 -0.00025
H23 -0.00010 -0.00425 0.00156
H24 0.00056 -0.00020 0.00006
Al1 -0.00032 -0.00528 0.00004
Al2 -0.00024 -0.05664 -0.00518
Al3 0.00030 -0.03998 -0.02142
Al4 0.00015 0.01042 -0.00256
Al5 -0.00010 0.00096 -0.00257
Al6 -0.00002 0.00551 -0.00471
Cs1 0.00007 -0.00123 0.00125
Cs2 0.00007 0.00069 0.00041
Hg1 -0.00004 -0.00179 0.00009
Hg2 -0.00018 -0.00140 0.00041

H10 moved by 0.00004 0.00229 0.01482; energy -42642.226206
H1 0.00014 0.00090 -0.00082
H2 -0.00091 0.00171 0.00047
H3 -0.00001 -0.00015 0.00166
H4 0.00014 0.00984 0.00616
H5 0.00621 0.00177 0.00706
H6 -0.00612 0.00193 0.00710
H7 -0.00013 0.00268 -0.00001
H8 -0.00142 0.00138 -0.00116
H9 0.00164 0.00145 -0.00125
H10 -0.00032 -0.06407 -0.06782
H11 -0.00001 -0.00040 -0.00137
H12 0.00036 -0.00066 -0.00017
H13 -0.00005 -0.00374 0.00134
H14 0.00016 0.00066 0.00024
H15 0.00020 -0.00008 -0.00014
H16 0.00012 -0.00001 -0.00125
H17 -0.00001 -0.00001 0.00116
H18 -0.00006 -0.00013 -0.00037
H19 0.00003 -0.00182 -0.00074
H20 -0.00161 0.00172 -0.00176
H21 0.00131 0.00152 -0.00156
H22 -0.00001 0.00089 -0.00022
H23 -0.00012 0.00104 -0.00277
H24 0.00025 -0.00020 -0.00013
Al1 -0.00032 0.00207 0.00209
Al2 -0.00007 0.00700 0.01264
Al3 0.00065 0.03526 0.03526
Al4 0.00013 0.00026 0.00041
Al5 -0.00007 -0.00087 0.00263
Al6 -0.00005 -0.00037 0.00354
Cs1 0.00009 0.00040 -0.00132
Cs2 0.00007 -0.00006 -0.00111
Hg1 -0.00006 -0.00001 0.00238
Hg2 -0.00014 0.00008 -0.00018

H10 moved by -0.00004 -0.00229 -0.01482; energy -42642.226215
H1 0.00014 -0.00115 0.00085
H2 -0.00051 0.00074 -0.00037
H3 0.00002 0.00000 -0.00169
H4 0.00053 -0.01089 -0.00674
H5 -0.00593 -0.00191 -0.00681
H6 0.00603 -0.00176 -0.00688
H7 -0.00014 -0.00289 -0.00003
H8 0.00139 -0.00110 0.00112
H9 -0.00128 -0.00115 0.00103
H10 0.00006 0.06124 0.06632
H11 -0.00002 0.00002 0.00139
H12 -0.00040 0.00042 0.00043
H13 -0.00002 0.00358 -0.00146
H14 0.00001 0.00003 -0.00031
H15 -0.00006 -0.00001 0.00021
H16 0.00022 -0.00044 0.00139
H17 -0.00001 0.00010 -0.00124
H18 0.00020 -0.00006 -0.00002
H19 0.00003 0.00155 0.00054
H20 0.00148 -0.00149 0.00172
H21 -0.00178 -0.00174 0.00183
H22 -0.00003 -0.00128 0.00047
H23 -0.00010 -0.00096 0.00292
H24 0.00038 -0.00009 -0.00009
Al1 -0.00035 -0.00166 -0.00208
Al2 -0.00012 -0.00689 -0.01241
Al3 0.00033 -0.03234 -0.03429
Al4 0.00014 -0.00001 -0.00044
Al5 -0.00006 0.00103 -0.00304
Al6 -0.00001 0.00094 -0.00307
Cs1 0.00006 -0.00074 0.00158
Cs2 0.00007 0.00024 0.00175
Hg1 -0.00008 -0.00069 -0.00251
Hg2 -0.00019 -0.00064 -0.00011

H11 moved by 0.01500 0.00000 -0.00001; energy -42642.226521
H1 -0.00054 -0.00022 -0.00003
H2 -0.00068 0.00118 0.00003
H3 -0.00118 -0.00007 -0.00003
H4 0.00038 -0.00045 -0.00026
H5 0.00670 -0.00206 -0.00403
H6 0.00671 0.00210 0.00419
H7 0.00287 -0.00009 -0.00001
H8 0.00018 0.00132 -0.00021
H9 0.00031 -0.00113 0.00009
H10 0.00063 0.00007 0.00000
H11 -0.03442 0.00003 0.00022
H12 -0.00004 -0.00015 0.00020
H13 0.00017 -0.00010 -0.00003
H14 0.00007 0.00037 -0.00002
H15 0.00047 0.00022 -0.00010
H16 -0.00084 -0.00026 0.00010
H17 0.00013 0.00005 -0.00003
H18 0.00045 -0.00037 -0.00005
H19 -0.00075 -0.00010 -0.00011
H20 0.00512 0.00415 0.00048
H21 0.00485 -0.00401 -0.00032
H22 -0.00108 -0.00021 0.00013
H23 -0.00015 0.00003 0.00008
H24 0.00033 -0.00012 -0.00015
Al1 0.00862 0.00011 -0.00025
Al2 -0.00135 -0.00002 0.00007
Al3 -0.00726 0.00009 -0.00015
Al4 0.00030 0.00015 -0.00004
Al5 0.01003 -0.00009 -0.00025
Al6 0.00061 0.00028 0.00018
Cs1 -0.00013 -0.00016 0.00013
Cs2 0.00010 0.00009 0.00032
Hg1 -0.00049 -0.00036 -0.00002
Hg2 -0.00012 -0.00028 -0.00013

H11 moved by -0.01500 0.00000 0.00001; energy -42642.226522
H1 0.00082 -0.00020 -0.00005
H2 -0.00074 0.00129 0.00008
H3 0.00118 -0.00007 -0.00003
H4 0.00029 -0.00044 -0.00025
H5 -0.00663 0.00192 0.00424
H6 -0.00659 -0.00193 -0.00401
H7 -0.00314 -0.00008 0.00000
H8 -0.00015 -0.00111 0.00019
H9 -0.00001 0.00135 -0.00029
H10 -0.00088 0.00006 -0.00001
H11 0.03438 -0.00003 0.00018
H12 0.00000 -0.00010 0.00007
H13 -0.00024 -0.00010 -0.00003
H14 0.00010 0.00032 -0.00005
H15 -0.00032 -0.00032 0.00019
H16 0.00119 -0.00020 0.00007
H17 -0.00015 0.00005 -0.00003
H18 -0.00033 0.00017 -0.00033
H19 0.00081 -0.00011 -0.00009
H20 -0.00520 -0.00381 -0.00049
H21 -0.00537 0.00390 0.00061
H22 0.00104 -0.00021 0.00012
H23 -0.00008 0.00003 0.00007
H24 0.00030 -0.00017 -0.00007
Al1 -0.00928 0.00010 -0.00023
Al2 0.00116 -0.00004 0.00006
Al3 0.00824 0.00003 -0.00012
Al4 -0.00002 0.00015 -0.00002
Al5 -0.01017 -0.00006 -0.00025
Al6 -0.00068 0.00032 0.00020
Cs1 0.00029 -0.00016 0.00014
Cs2 0.00005 0.00010 0.00033
Hg1 0.00035 -0.00037 -0.00006
Hg2 -0.00020 -0.00027 -0.00013

H11 moved by 0.00003 0.01500 0.00004; energy -42642.226028
H1 0.00016 0.01054 0.01460
H2 -0.00051 0.00106 0.00019
H3 0.00000 -0.00263 0.00056
H4 0.00031 -0.00069 0.00023
H5 0.00326 -0.00227 -0.00138
H6 -0.00317 -0.00212 -0.00138
H7 -0.00013 0.00016 0.00093
H8 0.00052 0.00245 0.00012
H9 -0.00038 0.00252 0.00003
H10 -0.00014 -0.00108 -0.00005
H11 -0.00005 -0.10081 0.00449
H12 -0.00008 0.00001 0.00000
H13 -0.00004 0.00065 -0.00004
H14 0.00000 0.00035 0.00002
H15 0.00100 0.00204 -0.00010
H16 0.00007 0.00248 -0.00486
H17 -0.00001 0.00058 -0.00041
H18 -0.00086 0.00200 -0.00033
H19 0.00008 0.00901 -0.00531
H20 0.00425 0.00204 0.00106
H21 -0.00444 0.00175 0.00121
H22 -0.00002 0.00401 0.00036
H23 -0.00011 0.00042 0.00033
H24 0.00035 -0.00009 -0.00017
Al1 -0.00031 0.01973 0.00447
Al2 -0.00006 -0.00023 -0.00095
Al3 0.00046 0.00807 -0.00620
Al4 0.00014 -0.00181 0.00015
Al5 -0.00012 0.04898 -0.00445
Al6 -0.00007 -0.00669 -0.00386
Cs1 0.00007 -0.00020 0.00105
Cs2 0.00007 -0.00058 0.00029
Hg1 -0.00008 0.00015 -0.00001
Hg2 -0.00017 0.00020 -0.00059

H11 moved by -0.00003 -0.01500 -0.00004; energy -42642.226056
H1 0.00012 -0.01074 -0.01430
H2 -0.00091 0.00141 -0.00008
H3 0.00000 0.00248 -0.00063
H4 0.00035 -0.00019 -0.00074
H5 -0.00302 0.00208 0.00146
H6 0.00311 0.00224 0.00143
H7 -0.00014 -0.00042 -0.00096
H8 -0.00051 -0.00227 -0.00013
H9 0.00069 -0.00233 -0.00023
H10 -0.00011 0.00120 0.00003
H11 0.00003 0.09591 -0.00294
H12 0.00004 -0.00026 0.00027
H13 -0.00004 -0.00084 -0.00002
H14 0.00016 0.00034 -0.00009
H15 -0.00088 -0.00217 0.00019
H16 0.00028 -0.00292 0.00493
H17 -0.00001 -0.00050 0.00036
H18 0.00101 -0.00222 -0.00004
H19 -0.00002 -0.00932 0.00520
H20 -0.00433 -0.00176 -0.00107
H21 0.00392 -0.00192 -0.00090
H22 -0.00002 -0.00445 -0.00012
H23 -0.00011 -0.00035 -0.00017
H24 0.00027 -0.00020 -0.00005
Al1 -0.00036 -0.01944 -0.00493
Al2 -0.00013 0.00016 0.00108
Al3 0.00052 -0.00788 0.00578
Al4 0.00013 0.00213 -0.00020
Al5 -0.00003 -0.04407 0.00275
Al6 0.00000 0.00726 0.00429
Cs1 0.00008 -0.00014 -0.00077
Cs2 0.00008 0.00077 0.00035
Hg1 -0.00005 -0.00088 -0.00008
Hg2 -0.00015 -0.00074 0.00033

H11 moved by 0.00004 0.00229 0.01482; energy -42642.225951
H1 0.00014 0.01468 0.00585
H2 -0.00098 0.00159 -0.00019
H3 0.00000 -0.00059 0.00263
H4 0.00037 -0.00047 -0.00086
H5 -0.00535 0.00204 0.00190
H6 0.00549 0.00223 0.00191
H7 -0.00013 0.00169 -0.00114
H8 -0.00005 0.00106 -0.00099
H9 0.00021 0.00109 -0.00108
H10 -0.00013 -0.00018 -0.00138
H11 -0.00013 -0.01114 -0.11101
H12 0.00008 -0.00047 0.00043
H13 -0.00003 -0.00003 -0.00072
H14 0.00010 0.00047 -0.00009
H15 -0.00057 -0.00034 -0.00049
H16 0.00034 -0.00824 0.00687
H17 -0.00001 0.00029 0.00082
H18 0.00071 -0.00039 -0.00073
H19 -0.00002 -0.00749 0.00187
H20 -0.00288 -0.00181 -0.00178
H21 0.00251 -0.00202 -0.00159
H22 0.00000 -0.00102 -0.00245
H23 -0.00012 0.00039 -0.00119
H24 0.00032 -0.00047 0.00013
Al1 -0.00031 0.00797 0.06676
Al2 -0.00009 -0.00073 0.00182
Al3 0.00048 -0.00363 0.01068
Al4 0.00014 -0.00121 0.00032
Al5 0.00001 0.00594 0.02197
Al6 -0.00002 0.00260 0.00645
Cs1 0.00009 0.00009 -0.00219
Cs2 0.00005 -0.00036 -0.00242
Hg1 -0.00005 -0.00056 -0.00018
Hg2 -0.00017 -0.00098 0.00007

H11 moved by -0.00004 -0.00229 -0.01482; energy -42642.225982
H1 0.00014 -0.01477 -0.00585
H2 -0.00044 0.00087 0.00030
H3 0.00001 0.00047 -0.00272
H4 0.00030 -0.00042 0.00035
H5 0.00542 -0.00218 -0.00176
H6 -0.00538 -0.00207 -0.00179
H7 -0.00014 -0.00192 0.00108
H8 0.00007 -0.00084 0.00097
H9 0.00009 -0.00086 0.00088
H10 -0.00012 0.00032 0.00137
H11 0.00011 0.01094 0.10499
H12 -0.00013 0.00023 -0.00017
H13 -0.00004 -0.00017 0.00065
H14 0.00007 0.00022 0.00002
H15 0.00070 0.00022 0.00058
H16 0.00000 0.00791 -0.00678
H17 0.00000 -0.00022 -0.00088
H18 -0.00056 0.00018 0.00035
H19 0.00008 0.00717 -0.00205
H20 0.00265 0.00203 0.00175
H21 -0.00287 0.00179 0.00187
H22 -0.00004 0.00059 0.00269
H23 -0.00011 -0.00033 0.00134
H24 0.00031 0.00019 -0.00036
Al1 -0.00036 -0.00772 -0.06068
Al2 -0.00010 0.00068 -0.00168
Al3 0.00050 0.00362 -0.01088
Al4 0.00014 0.00156 -0.00038
Al5 -0.00014 -0.00591 -0.02244
Al6 -0.00004 -0.00197 -0.00603
Cs1 0.00007 -0.00042 0.00246
Cs2 0.00009 0.00056 0.00306
Hg1 -0.00009 -0.00017 0.00008
Hg2 -0.00016 0.00042 -0.00035

H12 moved by 0.01500 0.00000 -0.00001; energy -42642.226548
H1 0.00013 -0.00011 0.00005
H2 0.02573 -0.11319 -0.01408
H3 0.00000 -0.00008 0.00010
H4 0.00012 0.00080 0.00098
H5 0.00011 -0.00008 0.00016
H6 0.00000 0.00004 0.00017
H7 -0.00011 -0.00010 0.00008
H8 0.00037 0.00003 0.00021
H9 -0.00015 0.00002 0.00014
H10 -0.00007 0.00066 0.00027
H11 -0.00004 -0.00025 0.00012
H12 -0.02974 0.11531 0.01115
H13 0.00000 -0.00012 0.00010
H14 0.00044 0.00038 0.00008
H15 0.00008 -0.00006 0.00014
H16 0.00095 -0.00166 0.00098
H17 0.00005 0.00005 0.00020
H18 0.00005 -0.00013 -0.00008
H19 0.00003 -0.00008 -0.00003
H20 0.00010 0.00007 0.00021
H21 -0.00019 0.00006 0.00009
H22 0.00004 -0.00021 0.00022
H23 -0.00005 -0.00019 0.00039
H24 0.00108 -0.00037 -0.00014
Al1 -0.00032 0.00014 -0.00022
Al2 -0.00023 -0.00043 -0.00242
Al3 0.00028 -0.00017 -0.00034
Al4 0.00013 0.00017 -0.00053
Al5 0.00033 -0.00036 -0.00070
Al6 0.00016 0.00054 0.00030
Cs1 0.00038 -0.00095 0.00137
Cs2 0.00031 0.00026 0.00045
Hg1 0.00004 -0.00015 0.00045
Hg2 0.00000 0.00013 0.00012

H12 moved by -0.01500 0.00000 0.00001; energy -42642.226518
H1 0.00016 -0.00016 -0.00001
H2 -0.03340 0.12086 0.01481
H3 0.00000 -0.00007 -0.00015
H4 0.00053 -0.00175 -0.00155
H5 0.00003 -0.00009 -0.00003
H6 0.00005 0.00011 -0.00007
H7 -0.00016 -0.00012 -0.00012
H8 -0.00035 0.00019 -0.00025
H9 0.00045 0.00021 -0.00035
H10 -0.00018 -0.00056 -0.00030
H11 0.00001 -0.00012 -0.00011
H12 0.03596 -0.12070 -0.01146
H13 -0.00008 -0.00008 -0.00017
H14 -0.00030 0.00030 -0.00015
H15 0.00005 -0.00005 -0.00006
H16 -0.00060 0.00122 -0.00085
H17 -0.00006 0.00003 -0.00027
H18 0.00009 -0.00007 -0.00030
H19 0.00004 -0.00017 -0.00015
H20 -0.00025 0.00019 -0.00023
H21 -0.00025 -0.00024 0.00020
H22 -0.00007 -0.00020 0.00002
H23 -0.00018 0.00026 -0.00025
H24 -0.00045 0.00008 -0.00008
Al1 -0.00035 0.00023 0.00018
Al2 0.00006 0.00037 0.00261
Al3 0.00069 0.00028 0.00005
Al4 0.00015 0.00014 0.00048
Al5 -0.00047 0.00053 0.00030
Al6 -0.00023 0.00006 0.00012
Cs1 -0.00021 0.00063 -0.00112
Cs2 -0.00017 -0.00008 0.00019
Hg1 -0.00017 -0.00057 -0.00054
Hg2 -0.00034 -0.00069 -0.00040

H12 moved by 0.00003 0.01500 0.00004; energy -42642.223342
H1 0.00017 -0.00031 -0.00010
H2 -0.11050 0.44755 0.05266
H3 -0.00002 -0.00013 -0.00006
H4 0.00100 -0.00051 -0.00191
H5 0.00005 -0.00011 -0.00012
H6 0.00002 0.00007 -0.00016
H7 -0.00011 -0.00024 -0.00020
H8 -0.00045 0.00038 -0.00065
H9 0.00049 0.00038 -0.00059
H10 -0.00018 -0.00059 -0.00047
H11 -0.00004 -0.00006 -0.00036
H12 0.11050 -0.45152 -0.05033
H13 -0.00008 0.00009 -0.00035
H14 0.00091 0.00083 0.00007
H15 0.00010 0.00007 -0.00018
H16 -0.00117 0.00122 -0.00154
H17 -0.00007 -0.00005 -0.00052
H18 0.00008 0.00003 -0.00041
H19 0.00000 -0.00012 -0.00035
H20 -0.00010 -0.00002 -0.00023
H21 -0.00027 -0.00028 0.00016
H22 0.00031 -0.00043 0.00054
H23 -0.00011 0.00042 -0.00050
H24 -0.00018 -0.00037 -0.00012
Al1 -0.00032 0.00027 0.00046
Al2 -0.00037 -0.00021 0.00370
Al3 0.00059 0.00054 0.00041
Al4 0.00014 0.00016 0.00070
Al5 -0.00049 0.00140 0.00107
Al6 0.00001 -0.00070 0.00060
Cs1 -0.00070 -0.00010 -0.00129
Cs2 0.00016 0.00072 0.00020
Hg1 0.00064 0.00127 0.00005
Hg2 0.00002 0.00033 -0.00018

H12 moved by -0.00003 -0.01500 -0.00004; energy -42642.223134
H1 0.00011 0.00004 0.00015
H2 0.12473 -0.48741 -0.06001
H3 0.00003 -0.00001 0.00000
H4 -0.00025 -0.00045 0.00127
H5 0.00009 -0.00006 0.00025
H6 0.00002 0.00008 0.00026
H7 -0.00016 0.00002 0.00016
H8 0.00046 -0.00014 0.00062
H9 -0.00017 -0.00014 0.00036
H10 -0.00007 0.00067 0.00042
H11 0.00001 -0.00032 0.00038
H12 -0.12628 0.49365 0.05813
H13 0.00001 -0.00029 0.00027
H14 -0.00073 -0.00013 -0.00014
H15 0.00003 -0.00017 0.00026
H16 0.00152 -0.00167 0.00167
H17 0.00006 0.00013 0.00045
H18 0.00006 -0.00023 0.00002
H19 0.00006 -0.00013 0.00016
H20 -0.00004 0.00028 0.00021
H21 -0.00018 0.00009 0.00013
H22 -0.00034 0.00002 -0.00029
H23 -0.00011 -0.00034 0.00063
H24 0.00080 0.00008 -0.00010
Al1 -0.00034 0.00011 -0.00050
Al2 0.00021 0.00013 -0.00341
Al3 0.00039 -0.00042 -0.00069
Al4 0.00014 0.00015 -0.00074
Al5 0.00034 -0.00120 -0.00148
Al6 -0.00008 0.00127 -0.00019
Cs1 0.00083 -0.00023 0.00151
Cs2 -0.00002 -0.00052 0.00046
Hg1 -0.00076 -0.00198 -0.00014
Hg2 -0.00036 -0.00090 -0.00010

H12 moved by 0.00004 0.00229 0.01482; energy -42642.226457
H1 0.00018 -0.00016 0.00008
H2 -0.03351 0.13012 0.02054
H3 0.00001 -0.00003 -0.00004
H4 0.00094 -0.00109 -0.00022
H5 0.00004 -0.00012 0.00002
H6 0.00012 0.00000 0.00008
H7 -0.00013 0.00006 0.00003
H8 -0.00025 0.00007 -0.00039
H9 0.00030 0.00019 -0.00031
H10 -0.00011 -0.00055 -0.00030
H11 0.00005 -0.00030 0.00028
H12 0.02963 -0.12784 -0.02502
H13 -0.00002 -0.00012 -0.00013
H14 0.00041 0.00042 0.00005
H15 0.00003 0.00003 0.00004
H16 0.00073 -0.00084 0.00032
H17 0.00002 0.00002 -0.00003
H18 0.00014 -0.00006 -0.00021
H19 -0.00002 -0.00028 -0.00022
H20 0.00030 -0.00010 0.00026
H21 -0.00022 -0.00017 0.00020
H22 0.00037 -0.00009 0.00080
H23 -0.00014 0.00037 -0.00011
H24 0.00007 -0.00013 -0.00009
Al1 -0.00027 0.00040 -0.00015
Al2 -0.00118 0.00109 0.00273
Al3 0.00045 0.00049 -0.00025
Al4 0.00014 0.00003 0.00020
Al5 -0.00036 0.00027 -0.00106
Al6 0.00034 -0.00038 0.00056
Cs1 0.00144 -0.00172 0.00241
Cs2 0.00026 0.00003 0.00029
Hg1 0.00021 0.00030 -0.00013
Hg2 0.00002 0.00006 -0.00023

H12 moved by -0.00004 -0.00229 -0.01482; energy -42642.226487
H1 0.00011 -0.00011 -0.00003
H2 0.03097 -0.12235 -0.01466
H3 -0.00001 -0.00012 -0.00002
H4 -0.00026 0.00018 -0.00027
H5 0.00010 -0.00005 0.00012
H6 -0.00008 0.00014 0.00002
H7 -0.00015 -0.00027 -0.00007
H8 0.00028 0.00014 0.00036
H9 0.00000 0.00004 0.00011
H10 -0.00014 0.00066 0.00028
H11 -0.00008 -0.00007 -0.00025
H12 -0.02853 0.12220 0.01945
H13 -0.00005 -0.00009 0.00006
H14 -0.00023 0.00027 -0.00012
H15 0.00010 -0.00013 0.00004
H16 -0.00039 0.00041 -0.00019
H17 -0.00003 0.00007 -0.00003
H18 -0.00001 -0.00015 -0.00018
H19 0.00008 0.00003 0.00003
H20 -0.00044 0.00036 -0.00027
H21 -0.00022 -0.00001 0.00009
H22 -0.00041 -0.00031 -0.00055
H23 -0.00008 -0.00030 0.00026
H24 0.00055 -0.00016 -0.00014
Al1 -0.00040 -0.00002 0.00011
Al2 0.00095 -0.00109 -0.00255
Al3 0.00053 -0.00039 -0.00005
Al4 0.00014 0.00028 -0.00024
Al5 0.00023 -0.00011 0.00065
Al6 -0.00039 0.00099 -0.00013
Cs1 -0.00133 0.00143 -0.00217
Cs2 -0.00011 0.00014 0.00036
Hg1 -0.00033 -0.00102 0.00004
Hg2 -0.00035 -0.00062 -0.00006

H13 moved by 0.01500 0.00000 -0.00001; energy -42642.226512
H1 0.00009 -0.00013 0.00002
H2 -0.00071 0.00129 0.00002
H3 0.00013 -0.00007 -0.00003
H4 -0.00065 -0.00045 -0.00025
H5 0.00008 0.00104 -0.00008
H6 0.00003 -0.00107 0.00020
H7 -0.00130 -0.00010 -0.00002
H8 0.00657 -0.00176 -0.00397
H9 0.00659 0.00198 0.00382
H10 -0.00085 0.00007 -0.00002
H11 0.00019 -0.00019 0.00001
H12 0.00002 -0.00017 0.00016
H13 -0.03558 -0.00029 -0.00008
H14 0.00009 0.00031 -0.00003
H15 0.00547 -0.00412 -0.00061
H16 0.00032 -0.00024 0.00007
H17 -0.00134 0.00007 -0.00006
H18 0.00539 0.00387 0.00044
H19 0.00085 -0.00013 -0.00009
H20 0.00031 -0.00013 0.00011
H21 0.00015 0.00017 0.00003
H22 0.00287 -0.00022 0.00010
H23 -0.00079 0.00008 0.00016
H24 0.00032 -0.00014 -0.00013
Al1 -0.00155 0.00021 -0.00003
Al2 0.00898 0.00008 0.00016
Al3 0.00108 0.00002 -0.00016
Al4 0.01045 0.00035 -0.00001
Al5 0.00003 0.00009 -0.00022
Al6 -0.00726 0.00028 0.00019
Cs1 0.00026 -0.00016 0.00014
Cs2 0.00011 0.00009 0.00032
Hg1 -0.00003 -0.00037 -0.00004
Hg2 -0.00032 -0.00028 -0.00013

H13 moved by -0.01500 0.00000 0.00001; energy -42642.226513
H1 0.00019 -0.00013 0.00002
H2 -0.00071 0.00118 0.00008
H3 -0.00012 -0.00007 -0.00003
H4 0.00132 -0.00045 -0.00025
H5 0.00006 -0.00119 0.00021
H6 0.00002 0.00123 -0.00010
H7 0.00102 -0.00010 -0.00003
H8 -0.00647 0.00197 0.00386
H9 -0.00637 -0.00176 -0.00410
H10 0.00060 0.00000 0.00002
H11 -0.00022 -0.00019 0.00001
H12 -0.00006 -0.00008 0.00011
H13 0.03551 -0.00032 -0.00022
H14 0.00007 0.00038 -0.00004
H15 -0.00527 0.00392 0.00069
H16 0.00003 -0.00021 0.00006
H17 0.00133 0.00004 -0.00004
H18 -0.00533 -0.00415 -0.00082
H19 -0.00079 -0.00014 -0.00011
H20 -0.00044 0.00039 -0.00013
H21 -0.00060 -0.00036 0.00026
H22 -0.00291 -0.00024 0.00012
H23 0.00057 0.00012 0.00011
H24 0.00031 -0.00015 -0.00009
Al1 0.00089 0.00017 -0.00002
Al2 -0.00918 0.00002 0.00026
Al3 -0.00010 0.00007 -0.00012
Al4 -0.01017 0.00036 0.00003
Al5 -0.00016 0.00011 -0.00020
Al6 0.00720 0.00029 0.00020
Cs1 -0.00011 -0.00017 0.00010
Cs2 0.00004 0.00009 0.00031
Hg1 -0.00010 -0.00036 -0.00005
Hg2 -0.00001 -0.00028 -0.00014

H13 moved by 0.00003 0.01500 0.00004; energy -42642.225985
H1 0.00014 0.00038 0.00020
H2 -0.00068 0.00103 0.00015
H3 0.00000 -0.00003 0.00017
H4 0.00032 -0.00252 0.00005
H5 0.00021 0.00207 0.00003
H6 -0.00013 0.00230 0.00001
H7 -0.00013 0.00446 0.00040
H8 0.00297 -0.00208 -0.00142
H9 -0.00279 -0.00208 -0.00150
H10 -0.00009 0.00936 -0.00518
H11 -0.00001 0.00055 -0.00004
H12 -0.00004 0.00007 0.00009
H13 -0.00010 -0.10502 0.00063
H14 0.00005 0.00020 -0.00004
H15 -0.00419 0.00179 0.00098
H16 0.00015 0.00027 -0.00018
H17 -0.00001 0.00334 -0.00493
H18 0.00433 0.00177 0.00074
H19 0.00001 -0.00146 -0.00034
H20 -0.00090 0.00212 -0.00016
H21 0.00060 0.00189 0.00001
H22 -0.00001 0.00020 0.00107
H23 -0.00012 0.00975 0.01327
H24 0.00031 -0.00005 -0.00012
Al1 -0.00029 -0.00029 -0.00040
Al2 -0.00006 0.01946 0.00570
Al3 0.00045 -0.00675 -0.00365
Al4 0.00018 0.05294 -0.00286
Al5 -0.00005 -0.00192 -0.00012
Al6 -0.00006 0.00833 -0.00528
Cs1 0.00010 0.00140 0.00120
Cs2 0.00007 -0.00036 0.00090
Hg1 -0.00007 -0.00079 0.00048
Hg2 -0.00016 -0.00033 0.00014

H13 moved by -0.00003 -0.01500 -0.00004; energy -42642.225962
H1 0.00014 -0.00066 -0.00016
H2 -0.00074 0.00144 -0.00004
H3 0.00001 -0.00012 -0.00022
H4 0.00035 0.00163 -0.00055
H5 -0.00006 -0.00220 0.00010
H6 0.00016 -0.00212 0.00009
H7 -0.00014 -0.00464 -0.00044
H8 -0.00303 0.00232 0.00145
H9 0.00318 0.00233 0.00135
H10 -0.00016 -0.00917 0.00508
H11 -0.00002 -0.00093 0.00006
H12 0.00000 -0.00032 0.00018
H13 0.00002 0.10997 -0.00208
H14 0.00011 0.00050 -0.00003
H15 0.00438 -0.00191 -0.00091
H16 0.00019 -0.00071 0.00031
H17 -0.00001 -0.00326 0.00493
H18 -0.00426 -0.00199 -0.00113
H19 0.00005 0.00120 0.00014
H20 0.00074 -0.00183 0.00014
H21 -0.00103 -0.00206 0.00028
H22 -0.00003 -0.00057 -0.00084
H23 -0.00010 -0.00974 -0.01336
H24 0.00032 -0.00024 -0.00010
Al1 -0.00037 0.00068 0.00036
Al2 -0.00013 -0.01943 -0.00530
Al3 0.00052 0.00688 0.00333
Al4 0.00011 -0.05798 0.00400
Al5 -0.00008 0.00209 -0.00030
Al6 0.00000 -0.00781 0.00579
Cs1 0.00005 -0.00174 -0.00091
Cs2 0.00007 0.00055 -0.00026
Hg1 -0.00006 0.00006 -0.00055
Hg2 -0.00017 -0.00022 -0.00043

H13 moved by 0.00004 0.00229 0.01482; energy -42642.226070
H1 0.00014 0.00015 -0.00133
H2 -0.00077 0.00137 0.00019
H3 0.00001 0.00004 -0.00024
H4 0.00027 -0.00136 0.00218
H5 -0.00003 0.00083 -0.00075
H6 0.00011 0.00101 -0.00077
H7 -0.00014 -0.00091 -0.00326
H8 -0.00564 0.00222 0.00176
H9 0.00584 0.00227 0.00175
H10 -0.00016 -0.00774 0.00203
H11 -0.00002 -0.00008 -0.00068
H12 0.00011 -0.00040 0.00008
H13 -0.00010 -0.01510 -0.09259
H14 -0.00001 0.00047 -0.00006
H15 0.00278 -0.00215 -0.00196
H16 0.00016 0.00010 0.00073
H17 0.00000 -0.00899 0.00665
H18 -0.00260 -0.00215 -0.00216
H19 0.00001 -0.00031 -0.00149
H20 0.00050 0.00000 -0.00067
H21 -0.00079 -0.00020 -0.00053
H22 0.00001 0.00164 -0.00095
H23 -0.00010 0.01517 0.00612
H24 0.00035 -0.00035 -0.00006
Al1 -0.00032 -0.00097 0.00148
Al2 -0.00005 0.00983 0.04155
Al3 0.00048 0.00188 0.00609
Al4 0.00017 0.00860 0.02545
Al5 -0.00006 -0.00140 0.00028
Al6 -0.00006 -0.00335 0.01153
Cs1 0.00008 -0.00094 0.00124
Cs2 0.00008 0.00072 -0.00041
Hg1 -0.00007 0.00008 -0.00061
Hg2 -0.00016 0.00001 -0.00059

H13 moved by -0.00004 -0.00229 -0.01482; energy -42642.226049
H1 0.00015 -0.00041 0.00138
H2 -0.00066 0.00110 -0.00009
H3 0.00000 -0.00018 0.00018
H4 0.00040 0.00044 -0.00266
H5 0.00017 -0.00100 0.00089
H6 -0.00007 -0.00087 0.00087
H7 -0.00013 0.00072 0.00322
H8 0.00575 -0.00202 -0.00179
H9 -0.00562 -0.00205 -0.00196
H10 -0.00008 0.00793 -0.00206
H11 -0.00002 -0.00029 0.00070
H12 -0.00015 0.00015 0.00019
H13 0.00002 0.01451 0.09722
H14 0.00017 0.00022 -0.00001
H15 -0.00274 0.00209 0.00205
H16 0.00018 -0.00054 -0.00059
H17 -0.00001 0.00899 -0.00666
H18 0.00283 0.00200 0.00179
H19 0.00005 0.00004 0.00130
H20 -0.00065 0.00027 0.00066
H21 0.00035 0.00003 0.00082
H22 -0.00005 -0.00203 0.00122
H23 -0.00013 -0.01531 -0.00593
H24 0.00027 0.00006 -0.00017
Al1 -0.00035 0.00134 -0.00152
Al2 -0.00013 -0.00975 -0.04639
Al3 0.00050 -0.00182 -0.00641
Al4 0.00011 -0.00801 -0.02548
Al5 -0.00008 0.00155 -0.00070
Al6 0.00000 0.00405 -0.01123
Cs1 0.00008 0.00070 -0.00075
Cs2 0.00007 -0.00054 0.00106
Hg1 -0.00006 -0.00081 0.00053
Hg2 -0.00017 -0.00057 0.00031

H14 moved by 0.01500 0.00000 -0.00001; energy -42642.225711
H1 0.00015 -0.00013 -0.00004
H2 0.00007 0.00084 0.00008
H3 0.00004 -0.00004 -0.00003
H4 0.00130 0.00061 0.00029
H5 0.00008 -0.00004 0.00001
H6 0.00001 0.00010 0.00001
H7 -0.00014 -0.00009 -0.00007
H8 0.00018 0.00013 0.00007
H9 0.00021 0.00009 -0.00020
H10 -0.00009 0.00025 0.00003
H11 -0.00003 -0.00027 0.00003
H12 0.00036 0.00070 0.00033
H13 -0.00002 -0.00013 -0.00012
H14 -0.14331 0.21828 0.02483
H15 0.00006 -0.00006 -0.00001
H16 -0.00009 -0.00038 0.00015
H17 0.00009 0.00002 0.00003
H18 0.00008 -0.00011 -0.00024
H19 0.00003 -0.00013 -0.00013
H20 -0.00005 0.00016 -0.00006
H21 -0.00024 -0.00001 0.00009
H22 -0.00003 -0.00002 -0.00004
H23 -0.00008 0.00000 -0.00008
H24 0.13947 -0.22061 -0.02607
Al1 -0.00036 0.00016 0.00006
Al2 -0.00001 0.00015 -0.00018
Al3 0.00047 -0.00008 0.00005
Al4 0.00015 0.00015 0.00011
Al5 0.00022 0.00007 -0.00076
Al6 -0.00006 0.00044 0.00038
Cs1 0.00030 0.00046 -0.00030
Cs2 0.00112 0.00103 0.00149
Hg1 -0.00020 -0.00020 0.00028
Hg2 0.00034 -0.00137 -0.00002

H14 moved by -0.01500 0.00000 0.00001; energy -42642.225733
H1 0.00014 -0.00014 0.00008
H2 -0.00149 0.00163 0.00003
H3 -0.00003 -0.00010 -0.00002
H4 -0.00063 -0.00150 -0.00081
H5 0.00006 -0.00013 0.00012
H6 0.00003 0.00004 0.00009
H7 -0.00014 -0.00013 0.00003
H8 -0.00015 0.00009 -0.00009
H9 0.00009 0.00014 -0.00001
H10 -0.00015 -0.00013 -0.00006
H11 0.00000 -0.00010 -0.00002
H12 -0.00038 -0.00094 -0.00006
H13 -0.00005 -0.00007 0.00005
H14 0.13859 -0.22724 -0.02600
H15 0.00008 -0.00005 0.00009
H16 0.00044 -0.00005 -0.00003
H17 -0.00009 0.00007 -0.00009
H18 0.00005 -0.00009 -0.00014
H19 0.00003 -0.00011 -0.00006
H20 -0.00009 0.00011 0.00003
H21 -0.00020 -0.00017 0.00019
H22 -0.00001 -0.00039 0.00028
H23 -0.00014 0.00006 0.00023
H24 -0.13405 0.22992 0.02699
Al1 -0.00031 0.00021 -0.00009
Al2 -0.00018 -0.00020 0.00033
Al3 0.00050 0.00018 -0.00034
Al4 0.00013 0.00017 -0.00016
Al5 -0.00034 0.00011 0.00036
Al6 -0.00001 0.00016 0.00003
Cs1 -0.00014 -0.00077 0.00054
Cs2 -0.00096 -0.00087 -0.00088
Hg1 0.00006 -0.00049 -0.00037
Hg2 -0.00066 0.00078 -0.00026

H14 moved by 0.00003 0.01500 0.00004; energy -42642.223935
H1 0.00014 -0.00007 0.00019
H2 -0.00106 0.00098 -0.00002
H3 -0.00004 -0.00006 0.00001
H4 0.00113 0.00001 0.00081
H5 0.00013 -0.00006 0.00015
H6 -0.00001 0.00005 0.00019
H7 -0.00010 0.00008 0.00015
H8 0.00012 -0.00002 0.00025
H9 0.00007 -0.00005 -0.00007
H10 -0.00009 0.00017 0.00028
H11 0.00001 -0.00018 0.00013
H12 0.00002 0.00035 0.00013
H13 -0.00007 -0.00025 0.00012
H14 0.23550 -0.38395 -0.04763
H15 -0.00001 -0.00011 0.00019
H16 0.00072 0.00121 -0.00023
H17 -0.00008 0.00024 0.00028
H18 0.00012 -0.00015 -0.00008
H19 0.00005 -0.00018 0.00004
H20 0.00003 0.00008 0.00038
H21 -0.00004 0.00009 0.00015
H22 -0.00001 0.00004 0.00040
H23 -0.00017 -0.00009 0.00011
H24 -0.23739 0.37805 0.04627
Al1 -0.00027 0.00027 -0.00027
Al2 0.00015 0.00078 -0.00091
Al3 0.00024 -0.00018 -0.00074
Al4 0.00017 0.00010 -0.00035
Al5 0.00028 -0.00002 -0.00081
Al6 -0.00016 0.00048 -0.00012
Cs1 0.00018 0.00114 -0.00006
Cs2 0.00132 0.00035 0.00174
Hg1 -0.00006 -0.00054 -0.00046
Hg2 -0.00082 0.00143 -0.00024

H14 moved by -0.00003 -0.01500 -0.00004; energy -42642.224041
H1 0.00014 -0.00020 -0.00015
H2 -0.00036 0.00149 0.00013
H3 0.00005 -0.00008 -0.00006
H4 -0.00046 -0.00090 -0.00134
H5 0.00001 -0.00010 -0.00002
H6 0.00005 0.00009 -0.00009
H7 -0.00017 -0.00030 -0.00019
H8 -0.00009 0.00024 -0.00028
H9 0.00023 0.00030 -0.00014
H10 -0.00016 -0.00005 -0.00032
H11 -0.00004 -0.00019 -0.00012
H12 -0.00005 -0.00061 0.00013
H13 0.00000 0.00005 -0.00019
H14 -0.21044 0.36117 0.04278
H15 0.00015 0.00000 -0.00011
H16 -0.00038 -0.00167 0.00035
H17 0.00007 -0.00016 -0.00035
H18 0.00001 -0.00005 -0.00031
H19 0.00001 -0.00006 -0.00023
H20 -0.00017 0.00018 -0.00040
H21 -0.00041 -0.00028 0.00013
H22 -0.00003 -0.00045 -0.00016
H23 -0.00006 0.00017 0.00005
H24 0.21318 -0.35490 -0.04164
Al1 -0.00040 0.00010 0.00023
Al2 -0.00035 -0.00084 0.00107
Al3 0.00074 0.00029 0.00045
Al4 0.00011 0.00022 0.00029
Al5 -0.00041 0.00021 0.00043
Al6 0.00010 0.00012 0.00053
Cs1 -0.00002 -0.00149 0.00030
Cs2 -0.00121 -0.00017 -0.00116
Hg1 -0.00011 -0.00012 0.00039
Hg2 0.00050 -0.00201 -0.00004

H14 moved by 0.00004 0.00229 0.01482; energy -42642.226553
H1 0.00015 -0.00024 0.00016
H2 -0.00071 0.00112 0.00007
H3 -0.00002 -0.00007 0.00004
H4 0.00117 0.00038 0.00036
H5 0.00009 -0.00012 0.00021
H6 -0.00001 0.00008 0.00011
H7 -0.00017 -0.00019 -0.00008
H8 0.00012 0.00012 0.00018
H9 0.00019 0.00010 -0.00013
H10 -0.00010 0.00036 0.00026
H11 0.00000 -0.00013 -0.00003
H12 0.00010 0.00005 0.00020
H13 -0.00003 -0.00013 -0.00004
H14 0.05723 -0.09750 -0.01466
H15 0.00004 -0.00006 0.00009
H16 0.00033 -0.00020 0.00020
H17 0.00009 0.00004 -0.00031
H18 0.00010 -0.00010 -0.00010
H19 0.00005 -0.00002 0.00003
H20 -0.00014 0.00034 -0.00016
H21 -0.00033 -0.00014 0.00018
H22 -0.00033 -0.00067 0.00076
H23 -0.00009 -0.00006 0.00001
H24 -0.05897 0.09650 0.01111
Al1 -0.00036 0.00022 -0.00019
Al2 -0.00017 0.00030 -0.00075
Al3 0.00074 -0.00025 -0.00026
Al4 0.00016 0.00024 0.00023
Al5 -0.00066 0.00045 0.00036
Al6 0.00000 -0.00002 -0.00043
Cs1 -0.00025 -0.00095 0.00075
Cs2 0.00189 0.00142 0.00213
Hg1 0.00016 -0.00080 -0.00006
Hg2 -0.00025 -0.00008 -0.00026

H14 moved by -0.00004 -0.00229 -0.01482; energy -42642.226522
H1 0.00013 -0.00002 -0.00011
H2 -0.00071 0.00135 0.00004
H3 0.00003 -0.00007 -0.00010
H4 -0.00050 -0.00128 -0.00087
H5 0.00005 -0.00005 -0.00008
H6 0.00005 0.00007 -0.00001
H7 -0.00011 -0.00002 0.00004
H8 -0.00009 0.00010 -0.00020
H9 0.00011 0.00013 -0.00008
H10 -0.00015 -0.00025 -0.00029
H11 -0.00003 -0.00024 0.00005
H12 -0.00014 -0.00031 0.00006
H13 -0.00004 -0.00008 -0.00003
H14 -0.06010 0.10407 0.01988
H15 0.00010 -0.00005 -0.00001
H16 0.00002 -0.00024 -0.00005
H17 -0.00011 0.00004 0.00026
H18 0.00004 -0.00011 -0.00028
H19 0.00001 -0.00023 -0.00022
H20 0.00000 -0.00006 0.00014
H21 -0.00012 -0.00005 0.00011
H22 0.00029 0.00027 -0.00051
H23 -0.00013 0.00012 0.00013
H24 0.06270 -0.10262 -0.01658
Al1 -0.00031 0.00015 0.00015
Al2 -0.00001 -0.00032 0.00089
Al3 0.00025 0.00033 -0.00003
Al4 0.00012 0.00007 -0.00028
Al5 0.00050 -0.00029 -0.00077
Al6 -0.00007 0.00063 0.00084
Cs1 0.00043 0.00066 -0.00050
Cs2 -0.00182 -0.00131 -0.00154
Hg1 -0.00031 0.00009 -0.00005
Hg2 -0.00007 -0.00050 -0.00003

H15 moved by 0.01500 0.00000 -0.00001; energy -42642.225770
H1 0.00020 -0.00046 0.00019
H2 -0.00067 0.00115 0.00008
H3 -0.00002 0.00084 0.00065
H4 0.00041 -0.00125 -0.00003
H5 -0.00103 0.00069 -0.00002
H6 0.00120 0.00102 0.00016
H7 0.00484 0.00556 0.00038
H8 -0.00211 0.00215 -0.00229
H9 0.00391 0.00056 -0.00063
H10 0.00001 -0.00032 0.00018
H11 0.00038 0.00075 -0.00078
H12 -0.00001 -0.00009 0.00009
H13 0.00533 -0.00436 0.00339
H14 0.00007 0.00027 -0.00005
H15 -0.13393 -0.02234 0.03054
H16 0.00022 -0.00097 -0.00044
H17 0.01035 0.00012 -0.00660
H18 0.02105 -0.00213 0.00147
H19 0.00270 0.00868 0.00004
H20 0.00165 -0.00007 0.00062
H21 -0.00079 -0.00030 0.00043
H22 0.00292 -0.00395 -0.00520
H23 0.00640 -0.00341 0.00603
H24 0.00027 -0.00013 -0.00011
Al1 -0.00022 -0.00405 0.00011
Al2 0.00307 0.00365 -0.00286
Al3 0.00101 -0.00290 -0.00284
Al4 0.04082 0.00205 -0.00355
Al5 0.00023 0.00339 -0.00044
Al6 0.03017 0.01703 -0.02033
Cs1 -0.00010 0.00008 0.00020
Cs2 0.00181 -0.00053 0.00156
Hg1 -0.00001 -0.00043 0.00002
Hg2 -0.00013 -0.00029 0.00004

H15 moved by -0.01500 0.00000 0.00001; energy -42642.225746
H1 0.00008 0.00020 -0.00014
H2 -0.00075 0.00132 0.00003
H3 0.00003 -0.00099 -0.00070
H4 0.00027 0.00036 -0.00048
H5 0.00118 -0.00086 0.00016
H6 -0.00117 -0.00088 -0.00007
H7 -0.00512 -0.00588 -0.00043
H8 0.00216 -0.00201 0.00236
H9 -0.00366 -0.00032 0.00042
H10 -0.00025 0.00043 -0.00020
H11 -0.00041 -0.00113 0.00080
H12 -0.00003 -0.00016 0.00017
H13 -0.00542 0.00425 -0.00350
H14 0.00009 0.00042 -0.00002
H15 0.13844 0.02109 -0.02889
H16 0.00013 0.00053 0.00057
H17 -0.01038 -0.00002 0.00667
H18 -0.02062 0.00188 -0.00180
H19 -0.00269 -0.00894 -0.00020
H20 -0.00180 0.00033 -0.00065
H21 0.00035 0.00011 -0.00015
H22 -0.00299 0.00355 0.00544
H23 -0.00665 0.00351 -0.00600
H24 0.00036 -0.00016 -0.00011
Al1 -0.00044 0.00444 -0.00014
Al2 -0.00332 -0.00372 0.00304
Al3 -0.00004 0.00303 0.00258
Al4 -0.04660 -0.00204 0.00374
Al5 -0.00036 -0.00322 0.00002
Al6 -0.02862 -0.01486 0.01874
Cs1 0.00025 -0.00041 0.00006
Cs2 -0.00167 0.00072 -0.00092
Hg1 -0.00013 -0.00030 -0.00010
Hg2 -0.00019 -0.00026 -0.00032

H15 moved by 0.00003 0.01500 0.00004; energy -42642.226434
H1 -0.00106 0.00222 0.00056
H2 -0.00070 0.00117 0.00005
H3 0.00004 0.00140 0.00049
H4 -0.00033 -0.00048 -0.00078
H5 -0.00071 0.00129 -0.00010
H6 0.00100 0.00164 0.00002
H7 0.00539 0.00526 0.00055
H8 -0.00218 0.00294 -0.00421
H9 0.00065 -0.00040 -0.00096
H10 -0.00060 0.00185 -0.00033
H11 0.00025 0.00193 -0.00061
H12 -0.00003 -0.00001 0.00020
H13 -0.00407 0.00177 -0.00246
H14 0.00008 0.00029 -0.00003
H15 -0.02245 -0.04606 0.02427
H16 0.00012 0.00020 0.00000
H17 0.00166 -0.00177 -0.00127
H18 0.00208 -0.00221 0.00027
H19 0.00459 0.00995 -0.00010
H20 0.00008 0.00134 0.00067
H21 -0.00043 0.00040 0.00026
H22 -0.00166 -0.00063 0.00204
H23 0.00190 -0.00226 0.00257
H24 0.00030 -0.00008 -0.00014
Al1 -0.00009 -0.00731 0.00058
Al2 0.00204 0.00267 0.00145
Al3 0.00113 -0.00490 -0.00255
Al4 -0.00436 0.01027 -0.00201
Al5 -0.00046 -0.00147 -0.00071
Al6 0.01844 0.02171 -0.01675
Cs1 0.00010 -0.00051 -0.00035
Cs2 -0.00044 0.00073 -0.00073
Hg1 -0.00003 -0.00057 -0.00002
Hg2 -0.00025 -0.00039 0.00010

H15 moved by -0.00003 -0.01500 -0.00004; energy -42642.226435
H1 0.00136 -0.00252 -0.00053
H2 -0.00072 0.00130 0.00006
H3 -0.00004 -0.00154 -0.00053
H4 0.00099 -0.00042 0.00027
H5 0.00085 -0.00146 0.00024
H6 -0.00095 -0.00149 0.00008
H7 -0.00575 -0.00555 -0.00059
H8 0.00218 -0.00269 0.00413
H9 -0.00035 0.00062 0.00076
H10 0.00036 -0.00173 0.00030
H11 -0.00029 -0.00229 0.00061
H12 -0.00001 -0.00024 0.00007
H13 0.00395 -0.00195 0.00238
H14 0.00009 0.00040 -0.00004
H15 0.02132 0.04599 -0.02356
H16 0.00022 -0.00064 0.00013
H17 -0.00163 0.00188 0.00116
H18 -0.00200 0.00200 -0.00065
H19 -0.00445 -0.01005 -0.00007
H20 -0.00023 -0.00107 -0.00070
H21 -0.00001 -0.00057 0.00003
H22 0.00159 0.00026 -0.00177
H23 -0.00208 0.00232 -0.00236
H24 0.00032 -0.00020 -0.00009
Al1 -0.00055 0.00764 -0.00063
Al2 -0.00222 -0.00266 -0.00134
Al3 -0.00018 0.00499 0.00228
Al4 0.00514 -0.01003 0.00198
Al5 0.00033 0.00159 0.00030
Al6 -0.01770 -0.02121 0.01652
Cs1 0.00005 0.00018 0.00061
Cs2 0.00060 -0.00054 0.00140
Hg1 -0.00010 -0.00016 -0.00006
Hg2 -0.00008 -0.00016 -0.00038

H15 moved by 0.00004 0.00229 0.01482; energy -42642.226359
H1 0.00009 0.00031 -0.00079
H2 -0.00077 0.00137 0.00014
H3 0.00004 -0.00005 -0.00006
H4 0.00136 -0.00143 0.00125
H5 0.00006 0.00001 -0.00032
H6 0.00023 0.00031 -0.00032
H7 -0.00028 -0.00071 -0.00110
H8 0.00220 -0.00372 0.00373
H9 -0.00021 -0.00089 -0.00051
H10 0.00014 -0.00029 -0.00014
H11 -0.00011 0.00000 -0.00060
H12 0.00008 -0.00033 0.00017
H13 -0.00126 0.00109 -0.00253
H14 0.00003 0.00048 -0.00001
H15 0.02490 0.01631 -0.05939
H16 0.00016 0.00086 0.00110
H17 -0.00938 -0.00033 0.00488
H18 -0.00127 0.00004 -0.00309
H19 0.00140 0.00227 -0.00204
H20 -0.00074 0.00109 -0.00033
H21 0.00001 0.00014 -0.00027
H22 -0.00498 0.00431 0.00622
H23 0.00425 -0.00206 0.00237
H24 0.00039 -0.00022 -0.00011
Al1 0.00002 -0.00135 0.00082
Al2 -0.00217 0.00227 0.00291
Al3 0.00067 0.00026 0.00202
Al4 0.00330 0.00024 0.01332
Al5 -0.00071 -0.00503 0.00121
Al6 -0.01936 -0.01283 0.02927
Cs1 0.00029 -0.00106 -0.00061
Cs2 0.00172 -0.00072 0.00327
Hg1 -0.00005 -0.00022 -0.00016
Hg2 -0.00005 -0.00014 -0.00032

H15 moved by -0.00004 -0.00229 -0.01482; energy -42642.226358
H1 0.00018 -0.00057 0.00084
H2 -0.00065 0.00110 -0.00004
H3 -0.00003 -0.00010 0.00000
H4 -0.00070 0.00054 -0.00178
H5 0.00008 -0.00017 0.00046
H6 -0.00018 -0.00016 0.00042
H7 0.00004 0.00056 0.00108
H8 -0.00220 0.00401 -0.00380
H9 0.00052 0.00112 0.00031
H10 -0.00038 0.00040 0.00012
H11 0.00009 -0.00037 0.00062
H12 -0.00012 0.00008 0.00009
H13 0.00123 -0.00134 0.00249
H14 0.00013 0.00021 -0.00007
H15 -0.02638 -0.01704 0.05956
H16 0.00019 -0.00132 -0.00097
H17 0.00925 0.00040 -0.00488
H18 0.00134 -0.00024 0.00270
H19 -0.00136 -0.00255 0.00184
H20 0.00062 -0.00083 0.00032
H21 -0.00046 -0.00033 0.00057
H22 0.00503 -0.00481 -0.00610
H23 -0.00452 0.00212 -0.00223
H24 0.00024 -0.00007 -0.00011
Al1 -0.00069 0.00175 -0.00087
Al2 0.00199 -0.00228 -0.00283
Al3 0.00031 -0.00019 -0.00235
Al4 -0.00255 0.00007 -0.01330
Al5 0.00060 0.00523 -0.00167
Al6 0.02036 0.01421 -0.02902
Cs1 -0.00013 0.00072 0.00088
Cs2 -0.00146 0.00079 -0.00241
Hg1 -0.00008 -0.00051 0.00007
Hg2 -0.00028 -0.00042 0.00004

H16 moved by 0.01500 0.00000 -0.00001; energy -42642.226611
H1 -0.00098 -0.00013 0.00007
H2 -0.00093 0.00153 -0.00050
H3 -0.00047 -0.00008 -0.00001
H4 0.00048 -0.00057 -0.00036
H5 0.00020 0.00062 -0.00111
H6 0.00019 -0.00064 0.00124
H7 0.00069 -0.00010 -0.00002
H8 -0.00004 0.00001 0.00008
H9 0.00013 0.00024 -0.00023
H10 0.00031 -0.00005 -0.00005
H11 -0.00103 -0.00026 0.00014
H12 0.00075 -0.00145 0.00090
H13 0.00011 -0.00012 -0.00004
H14 -0.00018 0.00090 0.00004
H15 0.00012 -0.00010 0.00003
H16 -0.02257 -0.00034 0.00008
H17 0.00014 0.00005 -0.00001
H18 0.00016 -0.00005 -0.00014
H19 0.00009 -0.00015 -0.00009
H20 0.00964 -0.00165 0.00917
H21 0.00938 0.00164 -0.00898
H22 -0.00099 -0.00002 0.00030
H23 -0.00003 0.00003 0.00003
H24 0.00113 0.00063 -0.00071
Al1 0.00142 0.00021 -0.00012
Al2 0.00000 0.00003 0.00019
Al3 -0.00853 0.00010 -0.00019
Al4 -0.00001 0.00014 0.00000
Al5 0.01070 0.00003 -0.00008
Al6 0.00005 0.00019 0.00018
Cs1 0.00004 -0.00012 0.00004
Cs2 0.00027 0.00007 0.00033
Hg1 -0.00039 -0.00036 -0.00007
Hg2 0.00015 -0.00026 -0.00014

H16 moved by -0.01500 0.00000 0.00001; energy -42642.226606
H1 0.00126 -0.00014 -0.00004
H2 -0.00049 0.00093 0.00061
H3 0.00047 -0.00007 -0.00005
H4 0.00019 -0.00032 -0.00014
H5 -0.00005 -0.00080 0.00124
H6 -0.00016 0.00077 -0.00114
H7 -0.00096 -0.00011 0.00000
H8 0.00008 0.00020 -0.00010
H9 0.00015 -0.00002 0.00003
H10 -0.00056 0.00016 0.00002
H11 0.00100 -0.00005 -0.00023
H12 -0.00080 0.00124 -0.00065
H13 -0.00018 -0.00008 -0.00003
H14 0.00035 -0.00020 -0.00011
H15 0.00003 0.00000 0.00004
H16 0.02294 -0.00006 0.00088
H17 -0.00016 0.00004 -0.00005
H18 -0.00004 -0.00015 -0.00025
H19 -0.00003 -0.00009 -0.00010
H20 -0.00975 0.00191 -0.00910
H21 -0.00985 -0.00182 0.00935
H22 0.00095 -0.00050 -0.00015
H23 -0.00020 0.00003 0.00012
H24 -0.00050 -0.00090 0.00048
Al1 -0.00209 0.00017 0.00014
Al2 -0.00019 -0.00008 -0.00007
Al3 0.00950 0.00003 -0.00008
Al4 0.00028 0.00016 -0.00005
Al5 -0.01085 0.00003 -0.00121
Al6 -0.00012 0.00047 0.00027
Cs1 0.00011 -0.00021 0.00023
Cs2 -0.00012 0.00011 0.00034
Hg1 0.00026 -0.00036 -0.00005
Hg2 -0.00048 -0.00030 -0.00015

H16 moved by 0.00003 0.01500 0.00004; energy -42642.226583
H1 0.00013 -0.00235 0.00009
H2 0.00033 0.00152 0.00058
H3 0.00001 -0.00018 0.00066
H4 0.00027 0.00001 -0.00081
H5 0.00107 -0.00042 -0.00037
H6 -0.00098 -0.00027 -0.00037
H7 -0.00014 -0.00043 0.00021
H8 -0.00064 0.00140 -0.00024
H9 0.00077 0.00140 -0.00034
H10 -0.00015 -0.00012 0.00023
H11 -0.00005 0.00253 -0.00853
H12 -0.00147 0.00134 -0.00072
H13 -0.00005 0.00039 0.00021
H14 -0.00008 0.00179 -0.00025
H15 -0.00069 0.00036 0.00109
H16 -0.00002 -0.02589 -0.01062
H17 -0.00001 0.00021 0.00029
H18 0.00083 0.00032 0.00086
H19 0.00004 0.00146 -0.00009
H20 0.00069 -0.00162 0.00091
H21 -0.00098 -0.00187 0.00101
H22 -0.00003 0.00881 0.00851
H23 -0.00012 0.00016 0.00005
H24 0.00129 0.00017 -0.00064
Al1 -0.00033 0.00031 0.00393
Al2 -0.00005 -0.00053 0.00068
Al3 0.00048 0.00183 -0.00220
Al4 0.00013 0.00062 -0.00011
Al5 -0.00002 0.01389 0.00710
Al6 -0.00007 -0.00675 -0.00384
Cs1 0.00010 -0.00061 0.00020
Cs2 0.00007 0.00092 0.00047
Hg1 -0.00007 0.00008 0.00057
Hg2 -0.00025 0.00149 0.00146

H16 moved by -0.00003 -0.01500 -0.00004; energy -42642.226589
H1 0.00015 0.00210 -0.00006
H2 -0.00176 0.00093 -0.00047
H3 0.00000 0.00004 -0.00073
H4 0.00039 -0.00089 0.00031
H5 -0.00094 0.00026 0.00049
H6 0.00104 0.00043 0.00046
H7 -0.00014 0.00020 -0.00027
H8 0.00065 -0.00117 0.00021
H9 -0.00047 -0.00116 0.00014
H10 -0.00010 0.00028 -0.00025
H11 0.00002 -0.00289 0.00861
H12 0.00140 -0.00154 0.00097
H13 -0.00002 -0.00059 -0.00028
H14 0.00026 -0.00109 0.00016
H15 0.00082 -0.00047 -0.00099
H16 0.00037 0.02563 0.01154
H17 -0.00001 -0.00013 -0.00035
H18 -0.00068 -0.00053 -0.00123
H19 0.00002 -0.00171 -0.00010
H20 -0.00092 0.00190 -0.00102
H21 0.00062 0.00170 -0.00082
H22 -0.00001 -0.00915 -0.00820
H23 -0.00010 -0.00010 0.00010
H24 -0.00065 -0.00042 0.00041
Al1 -0.00034 0.00004 -0.00396
Al2 -0.00014 0.00046 -0.00056
Al3 0.00050 -0.00181 0.00199
Al4 0.00015 -0.00028 0.00006
Al5 -0.00012 -0.01402 -0.00822
Al6 0.00001 0.00735 0.00423
Cs1 0.00005 0.00026 0.00008
Cs2 0.00008 -0.00073 0.00019
Hg1 -0.00006 -0.00081 -0.00067
Hg2 -0.00008 -0.00213 -0.00179

H16 moved by 0.00004 0.00229 0.01482; energy -42642.225625
H1 0.00015 -0.00017 0.00246
H2 -0.00152 0.00221 0.00015
H3 0.00001 -0.00017 0.00216
H4 0.00043 -0.00049 -0.00245
H5 -0.00014 -0.00070 0.00171
H6 0.00023 -0.00052 0.00165
H7 -0.00014 0.00112 0.00135
H8 -0.00077 0.00092 -0.00056
H9 0.00095 0.00093 -0.00067
H10 -0.00013 -0.00214 -0.00096
H11 0.00000 -0.00464 0.00624
H12 0.00067 -0.00150 0.00051
H13 -0.00003 -0.00027 0.00070
H14 0.00014 0.00027 0.00010
H15 -0.00055 -0.00006 0.00124
H16 -0.00042 -0.01519 -0.15505
H17 0.00000 0.00042 0.00159
H18 0.00069 -0.00010 0.00101
H19 0.00002 -0.00080 0.00045
H20 0.00660 -0.00138 0.00523
H21 -0.00718 -0.00168 0.00564
H22 0.00004 0.00903 0.00598
H23 -0.00010 0.00069 -0.00056
H24 -0.00008 -0.00126 0.00041
Al1 -0.00036 0.00096 -0.00573
Al2 -0.00011 0.00086 0.00285
Al3 0.00059 0.00474 -0.00461
Al4 0.00013 -0.00091 -0.00154
Al5 0.00102 0.01458 0.12864
Al6 -0.00001 -0.00435 -0.00274
Cs1 0.00008 0.00030 -0.00201
Cs2 0.00005 -0.00005 0.00185
Hg1 -0.00003 -0.00087 0.00258
Hg2 -0.00020 0.00021 0.00238

H16 moved by -0.00004 -0.00229 -0.01482; energy -42642.225670
H1 0.00013 -0.00011 -0.00247
H2 0.00010 0.00023 -0.00006
H3 0.00000 0.00003 -0.00223
H4 0.00023 -0.00040 0.00194
H5 0.00028 0.00053 -0.00158
H6 -0.00019 0.00066 -0.00155
H7 -0.00013 -0.00135 -0.00140
H8 0.00080 -0.00069 0.00053
H9 -0.00066 -0.00070 0.00047
H10 -0.00012 0.00226 0.00094
H11 -0.00003 0.00425 -0.00628
H12 -0.00070 0.00125 -0.00023
H13 -0.00004 0.00007 -0.00077
H14 0.00002 0.00041 -0.00017
H15 0.00068 -0.00005 -0.00117
H16 0.00067 0.01375 0.14608
H17 -0.00001 -0.00034 -0.00165
H18 -0.00055 -0.00010 -0.00140
H19 0.00004 0.00056 -0.00064
H20 -0.00673 0.00164 -0.00529
H21 0.00672 0.00150 -0.00539
H22 -0.00007 -0.00941 -0.00576
H23 -0.00012 -0.00063 0.00072
H24 0.00071 0.00098 -0.00063
Al1 -0.00030 -0.00061 0.00574
Al2 -0.00008 -0.00091 -0.00272
Al3 0.00039 -0.00467 0.00434
Al4 0.00015 0.00124 0.00149
Al5 -0.00106 -0.01341 -0.11943
Al6 -0.00005 0.00496 0.00316
Cs1 0.00007 -0.00064 0.00228
Cs2 0.00010 0.00026 -0.00152
Hg1 -0.00010 0.00014 -0.00268
Hg2 -0.00013 -0.00075 -0.00267

H17 moved by 0.01500 0.00000 -0.00001; energy -42642.226574
H1 0.00028 -0.00014 0.00002
H2 -0.00075 0.00132 -0.00001
H3 -0.00006 -0.00008 -0.00003
H4 -0.00015 -0.00044 -0.00025
H5 0.00004 -0.00009 0.00004
H6 0.00001 0.00010 0.00007
H7 -0.00169 -0.00005 0.00003
H8 0.00001 0.00082 -0.00132
H9 0.00015 -0.00057 0.00120
H10 -0.00005 0.00005 -0.00001
H11 0.00012 -0.00019 0.00001
H12 0.00003 -0.00019 0.00017
H13 -0.00137 -0.00013 0.00003
H14 0.00017 0.00027 0.00008
H15 0.01046 0.00160 -0.00970
H16 0.00032 -0.00022 0.00007
H17 -0.02741 0.00007 -0.00040
H18 0.01039 -0.00175 0.00950
H19 0.00050 -0.00012 -0.00010
H20 0.00002 0.00012 0.00001
H21 -0.00015 -0.00008 0.00014
H22 0.00089 -0.00020 0.00012
H23 -0.00130 0.00003 0.00009
H24 0.00028 -0.00010 -0.00021
Al1 -0.00029 0.00019 -0.00001
Al2 0.00183 -0.00001 0.00003
Al3 0.00056 0.00001 -0.00017
Al4 0.01513 0.00017 0.00027
Al5 -0.00020 0.00009 -0.00020
Al6 -0.00979 0.00030 0.00022
Cs1 0.00035 -0.00009 0.00014
Cs2 0.00167 -0.00003 0.00033
Hg1 0.00020 -0.00036 -0.00005
Hg2 -0.00021 -0.00028 -0.00014

H17 moved by -0.01500 0.00000 0.00001; energy -42642.226574
H1 0.00000 -0.00013 0.00003
H2 -0.00067 0.00115 0.00012
H3 0.00006 -0.00007 -0.00003
H4 0.00082 -0.00045 -0.00025
H5 0.00008 -0.00006 0.00009
H6 0.00005 0.00006 0.00003
H7 0.00142 -0.00004 0.00002
H8 0.00000 -0.00059 0.00129
H9 0.00016 0.00082 -0.00141
H10 -0.00020 0.00005 0.00000
H11 -0.00016 -0.00019 0.00002
H12 -0.00007 -0.00006 0.00009
H13 0.00130 -0.00014 0.00002
H14 -0.00001 0.00042 -0.00015
H15 -0.01028 -0.00170 0.00972
H16 0.00002 -0.00022 0.00007
H17 0.02739 0.00009 -0.00044
H18 -0.01029 0.00155 -0.00994
H19 -0.00044 -0.00012 -0.00008
H20 -0.00015 0.00015 -0.00002
H21 -0.00031 -0.00011 0.00017
H22 -0.00092 -0.00022 0.00011
H23 0.00108 0.00004 0.00008
H24 0.00034 -0.00019 -0.00001
Al1 -0.00038 0.00018 -0.00002
Al2 -0.00202 -0.00003 0.00002
Al3 0.00041 0.00003 -0.00018
Al4 -0.01485 0.00018 0.00041
Al5 0.00006 0.00011 -0.00023
Al6 0.00972 0.00027 0.00016
Cs1 -0.00020 -0.00026 0.00015
Cs2 -0.00152 0.00012 0.00036
Hg1 -0.00033 -0.00037 -0.00005
Hg2 -0.00012 -0.00027 -0.00015

H17 moved by 0.00003 0.01500 0.00004; energy -42642.226541
H1 0.00014 -0.00005 0.00005
H2 -0.00073 0.00144 0.00009
H3 0.00001 0.00037 -0.00053
H4 0.00034 -0.00021 -0.00021
H5 -0.00082 0.00136 -0.00022
H6 0.00092 0.00153 -0.00024
H7 -0.00010 0.00996 0.01121
H8 0.00091 -0.00014 -0.00078
H9 -0.00073 -0.00014 -0.00088
H10 -0.00012 0.00195 -0.00036
H11 -0.00001 0.00035 0.00019
H12 -0.00001 -0.00022 0.00012
H13 -0.00003 0.00321 -0.00964
H14 0.00006 0.00055 -0.00007
H15 0.00009 -0.00189 0.00000
H16 0.00018 -0.00006 0.00043
H17 -0.00008 -0.03195 -0.01030
H18 0.00008 -0.00194 -0.00018
H19 0.00003 -0.00002 -0.00014
H20 0.00095 0.00055 0.00126
H21 -0.00126 0.00033 0.00142
H22 -0.00002 -0.00077 0.00010
H23 -0.00012 -0.00238 -0.00003
H24 0.00032 -0.00024 -0.00006
Al1 -0.00033 -0.00092 0.00083
Al2 -0.00010 -0.00029 0.00547
Al3 0.00047 -0.00800 -0.00484
Al4 0.00018 0.01882 0.00691
Al5 -0.00005 0.00092 -0.00027
Al6 -0.00006 0.00162 -0.00079
Cs1 0.00010 0.00531 0.00093
Cs2 0.00004 0.00170 0.00070
Hg1 -0.00007 -0.00036 -0.00009
Hg2 -0.00017 -0.00042 -0.00010

H17 moved by -0.00003 -0.01500 -0.00004; energy -42642.226542
H1 0.00014 -0.00022 -0.00001
H2 -0.00069 0.00103 0.00002
H3 0.00000 -0.00052 0.00048
H4 0.00033 -0.00069 -0.00029
H5 0.00097 -0.00153 0.00035
H6 -0.00089 -0.00139 0.00034
H7 -0.00017 -0.01025 -0.01137
H8 -0.00087 0.00035 0.00077
H9 0.00102 0.00037 0.00068
H10 -0.00013 -0.00184 0.00034
H11 -0.00002 -0.00073 -0.00017
H12 -0.00003 -0.00003 0.00014
H13 -0.00004 -0.00341 0.00954
H14 0.00010 0.00014 0.00000
H15 -0.00005 0.00176 0.00018
H16 0.00017 -0.00039 -0.00029
H17 0.00006 0.03156 0.00945
H18 0.00015 0.00171 -0.00011
H19 0.00003 -0.00026 -0.00005
H20 -0.00111 -0.00028 -0.00129
H21 0.00083 -0.00052 -0.00114
H22 -0.00002 0.00039 0.00017
H23 -0.00010 0.00244 0.00020
H24 0.00031 -0.00004 -0.00016
Al1 -0.00033 0.00130 -0.00086
Al2 -0.00009 0.00026 -0.00536
Al3 0.00051 0.00812 0.00454
Al4 0.00010 -0.01833 -0.00630
Al5 -0.00008 -0.00077 -0.00016
Al6 -0.00001 -0.00095 0.00110
Cs1 0.00005 -0.00527 -0.00055
Cs2 0.00011 -0.00153 -0.00002
Hg1 -0.00006 -0.00037 0.00000
Hg2 -0.00016 -0.00013 -0.00018

H17 moved by 0.00004 0.00229 0.01482; energy -42642.225812
H1 0.00014 0.00030 -0.00044
H2 -0.00094 0.00166 0.00004
H3 0.00001 -0.00046 -0.00156
H4 0.00029 -0.00099 0.00199
H5 -0.00073 0.00080 -0.00016
H6 0.00082 0.00096 -0.00017
H7 -0.00011 0.00988 0.00617
H8 -0.00005 -0.00049 0.00162
H9 0.00019 -0.00048 0.00154
H10 -0.00012 -0.00067 0.00130
H11 -0.00001 -0.00049 0.00095
H12 0.00022 -0.00063 0.00021
H13 -0.00005 -0.00448 0.00594
H14 0.00014 0.00069 -0.00038
H15 -0.00644 -0.00153 0.00510
H16 0.00019 0.00011 0.00170
H17 -0.00012 -0.01399 -0.12695
H18 0.00661 -0.00157 0.00493
H19 0.00003 -0.00202 -0.00065
H20 0.00062 0.00033 0.00123
H21 -0.00093 0.00011 0.00137
H22 -0.00001 0.00095 0.00144
H23 -0.00012 -0.00036 0.00217
H24 0.00025 -0.00043 0.00017
Al1 -0.00034 0.00095 0.00184
Al2 -0.00008 0.00155 -0.00611
Al3 0.00047 -0.00505 -0.00455
Al4 0.00013 0.00815 0.10298
Al5 -0.00006 -0.00078 -0.00207
Al6 -0.00004 0.00457 -0.00462
Cs1 0.00005 0.00347 0.00300
Cs2 0.00021 -0.00002 0.00369
Hg1 -0.00004 0.00005 -0.00084
Hg2 -0.00018 -0.00009 -0.00088

H17 moved by -0.00004 -0.00229 -0.01482; energy -42642.225771
H1 0.00014 -0.00057 0.00049
H2 -0.00048 0.00081 0.00007
H3 0.00000 0.00031 0.00150
H4 0.00038 0.00008 -0.00248
H5 0.00087 -0.00097 0.00029
H6 -0.00078 -0.00081 0.00027
H7 -0.00016 -0.01015 -0.00618
H8 0.00008 0.00071 -0.00163
H9 0.00010 0.00072 -0.00174
H10 -0.00013 0.00077 -0.00131
H11 -0.00002 0.00011 -0.00092
H12 -0.00025 0.00037 0.00006
H13 -0.00003 0.00429 -0.00595
H14 0.00003 0.00000 0.00030
H15 0.00660 0.00143 -0.00498
H16 0.00015 -0.00056 -0.00156
H17 0.00010 0.01448 0.13520
H18 -0.00650 0.00137 -0.00527
H19 0.00003 0.00176 0.00046
H20 -0.00077 -0.00007 -0.00124
H21 0.00048 -0.00029 -0.00107
H22 -0.00003 -0.00134 -0.00119
H23 -0.00011 0.00042 -0.00197
H24 0.00037 0.00015 -0.00038
Al1 -0.00033 -0.00058 -0.00188
Al2 -0.00011 -0.00155 0.00619
Al3 0.00050 0.00513 0.00424
Al4 0.00016 -0.00831 -0.11159
Al5 -0.00008 0.00096 0.00164
Al6 -0.00002 -0.00395 0.00500
Cs1 0.00010 -0.00371 -0.00271
Cs2 -0.00006 0.00019 -0.00302
Hg1 -0.00009 -0.00077 0.00074
Hg2 -0.00015 -0.00047 0.00060

H18 moved by 0.01500 0.00000 -0.00001; energy -42642.225743
H1 0.00021 0.00019 -0.00014
H2 -0.00076 0.00134 0.00004
H3 -0.00003 -0.00099 -0.00070
H4 0.00046 0.00034 -0.00049
H5 0.00127 -0.00105 -0.00004
H6 -0.00109 -0.00070 0.00014
H7 0.00486 -0.00594 -0.00041
H8 0.00378 -0.00032 0.00049
H9 -0.00200 -0.00197 0.00223
H10 0.00001 0.00044 -0.00020
H11 0.00038 -0.00113 0.00080
H12 -0.00004 -0.00012 0.00021
H13 0.00533 0.00424 -0.00348
H14 0.00010 0.00040 -0.00001
H15 0.02075 0.00192 -0.00162
H16 0.00027 0.00053 0.00058
H17 0.01034 -0.00003 0.00665
H18 -0.13900 0.02140 -0.02947
H19 0.00268 -0.00898 -0.00022
H20 -0.00066 0.00034 -0.00031
H21 0.00150 0.00008 -0.00050
H22 0.00296 0.00359 0.00549
H23 0.00642 0.00351 -0.00598
H24 0.00034 -0.00017 -0.00015
Al1 -0.00019 0.00444 -0.00014
Al2 0.00310 -0.00371 0.00304
Al3 0.00104 0.00303 0.00258
Al4 0.04735 -0.00194 0.00367
Al5 0.00019 -0.00326 0.00003
Al6 0.02891 -0.01521 0.01910
Cs1 -0.00013 -0.00038 0.00008
Cs2 0.00179 0.00066 -0.00083
Hg1 0.00001 -0.00030 -0.00011
Hg2 -0.00014 -0.00027 -0.00032

H18 moved by -0.01500 0.00000 0.00001; energy -42642.225763
H1 0.00008 -0.00046 0.00018
H2 -0.00066 0.00113 0.00006
H3 0.00003 0.00084 0.00065
H4 0.00020 -0.00123 -0.00001
H5 -0.00112 0.00088 0.00018
H6 0.00112 0.00084 -0.00004
H7 -0.00512 0.00561 0.00036
H8 -0.00369 0.00054 -0.00052
H9 0.00226 0.00213 -0.00235
H10 -0.00026 -0.00034 0.00018
H11 -0.00040 0.00075 -0.00078
H12 0.00000 -0.00014 0.00006
H13 -0.00539 -0.00435 0.00337
H14 0.00007 0.00029 -0.00006
H15 -0.02091 -0.00208 0.00175
H16 0.00007 -0.00097 -0.00044
H17 -0.01034 0.00013 -0.00657
H18 0.13473 -0.02275 0.03066
H19 -0.00258 0.00871 0.00006
H20 0.00051 -0.00008 0.00028
H21 -0.00194 -0.00027 0.00078
H22 -0.00296 -0.00399 -0.00525
H23 -0.00663 -0.00341 0.00602
H24 0.00028 -0.00012 -0.00007
Al1 -0.00048 -0.00404 0.00011
Al2 -0.00323 0.00363 -0.00286
Al3 -0.00006 -0.00290 -0.00284
Al4 -0.04100 0.00197 -0.00347
Al5 -0.00033 0.00342 -0.00045
Al6 -0.03059 0.01738 -0.02070
Cs1 0.00029 0.00005 0.00018
Cs2 -0.00164 -0.00048 0.00147
Hg1 -0.00014 -0.00042 0.00002
Hg2 -0.00019 -0.00029 0.00004

H18 moved by 0.00003 0.01500 0.00004; energy -42642.226432
H1 0.00133 0.00219 0.00056
H2 -0.00068 0.00116 0.00005
H3 -0.00003 0.00140 0.00049
H4 0.00100 -0.00048 -0.00077
H5 -0.00092 0.00150 0.00003
H6 0.00080 0.00144 -0.00012
H7 -0.00569 0.00529 0.00054
H8 -0.00045 -0.00040 -0.00085
H9 0.00234 0.00291 -0.00424
H10 0.00036 0.00184 -0.00033
H11 -0.00028 0.00193 -0.00061
H12 -0.00005 0.00000 0.00016
H13 0.00401 0.00179 -0.00246
H14 0.00007 0.00029 -0.00002
H15 -0.00186 -0.00215 0.00050
H16 0.00022 0.00021 0.00001
H17 -0.00163 -0.00177 -0.00123
H18 0.02242 -0.04629 0.02405
H19 -0.00449 0.01001 -0.00006
H20 0.00015 0.00062 0.00011
H21 -0.00037 0.00111 0.00083
H22 0.00162 -0.00061 0.00208
H23 -0.00208 -0.00223 0.00252
H24 0.00031 -0.00008 -0.00009
Al1 -0.00059 -0.00729 0.00058
Al2 -0.00220 0.00263 0.00148
Al3 -0.00017 -0.00490 -0.00255
Al4 0.00482 0.01022 -0.00203
Al5 0.00033 -0.00148 -0.00069
Al6 -0.01873 0.02187 -0.01702
Cs1 0.00007 -0.00049 -0.00034
Cs2 0.00059 0.00069 -0.00066
Hg1 -0.00010 -0.00057 -0.00002
Hg2 -0.00008 -0.00039 0.00010

H18 moved by -0.00003 -0.01500 -0.00004; energy -42642.226435
H1 -0.00107 -0.00248 -0.00053
H2 -0.00074 0.00131 0.00006
H3 0.00004 -0.00153 -0.00053
H4 -0.00033 -0.00041 0.00025
H5 0.00106 -0.00166 0.00010
H6 -0.00076 -0.00130 0.00022
H7 0.00551 -0.00559 -0.00058
H8 0.00048 0.00062 0.00083
H9 -0.00202 -0.00265 0.00398
H10 -0.00061 -0.00172 0.00030
H11 0.00025 -0.00229 0.00061
H12 0.00001 -0.00026 0.00011
H13 -0.00403 -0.00198 0.00237
H14 0.00009 0.00039 -0.00005
H15 0.00205 0.00204 -0.00042
H16 0.00012 -0.00065 0.00013
H17 0.00158 0.00187 0.00112
H18 -0.02100 0.04614 -0.02380
H19 0.00447 -0.01010 -0.00010
H20 -0.00029 -0.00034 -0.00013
H21 -0.00007 -0.00129 -0.00055
H22 -0.00163 0.00024 -0.00181
H23 0.00181 0.00228 -0.00232
H24 0.00032 -0.00021 -0.00013
Al1 -0.00010 0.00762 -0.00063
Al2 0.00200 -0.00262 -0.00137
Al3 0.00117 0.00500 0.00228
Al4 -0.00505 -0.00999 0.00200
Al5 -0.00046 0.00160 0.00027
Al6 0.01786 -0.02138 0.01679
Cs1 0.00009 0.00016 0.00060
Cs2 -0.00045 -0.00050 0.00132
Hg1 -0.00003 -0.00016 -0.00007
Hg2 -0.00025 -0.00017 -0.00038

H18 moved by 0.00004 0.00229 0.01482; energy -42642.226354
H1 0.00018 0.00029 -0.00080
H2 -0.00079 0.00142 0.00010
H3 -0.00003 -0.00006 -0.00005
H4 -0.00076 -0.00144 0.00122
H5 -0.00014 0.00016 -0.00030
H6 0.00003 0.00016 -0.00033
H7 0.00002 -0.00074 -0.00113
H8 0.00038 -0.00088 -0.00042
H9 -0.00206 -0.00367 0.00363
H10 -0.00039 -0.00028 -0.00014
H11 0.00008 -0.00001 -0.00060
H12 0.00008 -0.00032 0.00015
H13 0.00119 0.00110 -0.00252
H14 0.00003 0.00045 0.00004
H15 0.00146 0.00009 -0.00287
H16 0.00024 0.00087 0.00110
H17 0.00944 -0.00032 0.00492
H18 -0.02584 0.01645 -0.05968
H19 -0.00131 0.00227 -0.00205
H20 -0.00032 0.00038 -0.00043
H21 0.00045 0.00084 -0.00018
H22 0.00499 0.00438 0.00628
H23 -0.00442 -0.00202 0.00233
H24 0.00038 -0.00025 -0.00012
Al1 -0.00069 -0.00133 0.00081
Al2 0.00198 0.00225 0.00293
Al3 0.00032 0.00028 0.00202
Al4 -0.00267 0.00018 0.01328
Al5 0.00055 -0.00507 0.00126
Al6 0.01967 -0.01317 0.02949
Cs1 -0.00014 -0.00102 -0.00059
Cs2 -0.00155 -0.00063 0.00308
Hg1 -0.00007 -0.00022 -0.00015
Hg2 -0.00027 -0.00014 -0.00030

H18 moved by -0.00004 -0.00229 -0.01482; energy -42642.226360
H1 0.00011 -0.00055 0.00085
H2 -0.00064 0.00105 0.00001
H3 0.00003 -0.00010 -0.00001
H4 0.00143 0.00055 -0.00174
H5 0.00027 -0.00032 0.00044
H6 0.00002 -0.00001 0.00044
H7 -0.00032 0.00058 0.00110
H8 -0.00036 0.00110 0.00040
H9 0.00238 0.00397 -0.00388
H10 0.00014 0.00039 0.00012
H11 -0.00012 -0.00037 0.00062
H12 -0.00012 0.00007 0.00011
H13 -0.00131 -0.00136 0.00248
H14 0.00013 0.00024 -0.00011
H15 -0.00127 -0.00020 0.00295
H16 0.00011 -0.00133 -0.00097
H17 -0.00933 0.00038 -0.00492
H18 0.02761 -0.01730 0.05940
H19 0.00140 -0.00255 0.00185
H20 0.00018 -0.00011 0.00042
H21 -0.00091 -0.00103 0.00048
H22 -0.00512 -0.00488 -0.00617
H23 0.00423 0.00208 -0.00219
H24 0.00025 -0.00004 -0.00011
Al1 0.00002 0.00172 -0.00086
Al2 -0.00218 -0.00227 -0.00285
Al3 0.00065 -0.00020 -0.00236
Al4 0.00248 0.00012 -0.01326
Al5 -0.00070 0.00527 -0.00171
Al6 -0.02082 0.01458 -0.02924
Cs1 0.00029 0.00068 0.00086
Cs2 0.00158 0.00071 -0.00224
Hg1 -0.00006 -0.00050 0.00006
Hg2 -0.00005 -0.00041 0.00002

H19 moved by 0.01500 0.00000 -0.00001; energy -42642.226570
H1 -0.00105 -0.00012 0.00001
H2 -0.00070 0.00122 0.00003
H3 -0.00152 -0.00002 0.00000
H4 0.00112 -0.00045 -0.00024
H5 0.00480 -0.00552 0.00098
H6 0.00479 0.00551 -0.00086
H7 0.00083 -0.00010 -0.00002
H8 0.00287 0.00173 0.00457
H9 0.00294 -0.00148 -0.00467
H10 0.00099 0.00005 -0.00002
H11 -0.00079 -0.00016 -0.00002
H12 -0.00002 -0.00015 0.00009
H13 0.00078 -0.00013 -0.00006
H14 0.00008 0.00036 -0.00002
H15 0.00277 0.00445 0.00073
H16 0.00023 -0.00022 0.00006
H17 0.00046 0.00005 -0.00003
H18 0.00269 -0.00460 -0.00088
H19 -0.02789 -0.00020 -0.00031
H20 0.00005 0.00064 -0.00032
H21 -0.00010 -0.00060 0.00045
H22 -0.00090 -0.00018 0.00013
H23 0.00298 0.00001 0.00007
H24 0.00033 -0.00013 -0.00007
Al1 0.00921 0.00002 0.00003
Al2 -0.00545 -0.00001 0.00008
Al3 -0.00438 0.00004 -0.00014
Al4 -0.00473 0.00016 -0.00003
Al5 0.00040 0.00005 -0.00020
Al6 0.01020 0.00047 0.00036
Cs1 -0.00145 -0.00017 0.00015
Cs2 0.00054 0.00008 0.00033
Hg1 -0.00003 -0.00037 -0.00005
Hg2 -0.00004 -0.00027 -0.00015

H19 moved by -0.01500 0.00000 0.00001; energy -42642.226570
H1 0.00134 -0.00015 0.00002
H2 -0.00073 0.00125 0.00008
H3 0.00153 -0.00014 -0.00008
H4 -0.00045 -0.00044 -0.00027
H5 -0.00471 0.00541 -0.00086
H6 -0.00470 -0.00531 0.00095
H7 -0.00111 -0.00010 -0.00002
H8 -0.00282 -0.00151 -0.00461
H9 -0.00267 0.00172 0.00445
H10 -0.00123 0.00005 -0.00001
H11 0.00076 -0.00028 0.00008
H12 -0.00001 -0.00010 0.00018
H13 -0.00085 -0.00009 -0.00003
H14 0.00008 0.00033 -0.00005
H15 -0.00262 -0.00458 -0.00065
H16 0.00011 -0.00023 0.00008
H17 -0.00047 0.00004 -0.00003
H18 -0.00257 0.00437 0.00049
H19 0.02796 0.00019 -0.00015
H20 -0.00020 -0.00037 0.00029
H21 -0.00034 0.00041 -0.00017
H22 0.00087 -0.00022 0.00011
H23 -0.00320 0.00004 0.00006
H24 0.00030 -0.00016 -0.00015
Al1 -0.00988 -0.00015 0.00003
Al2 0.00526 -0.00004 0.00004
Al3 0.00535 0.00006 -0.00012
Al4 0.00501 0.00013 -0.00003
Al5 -0.00054 0.00016 -0.00022
Al6 -0.01026 0.00038 0.00033
Cs1 0.00160 -0.00016 0.00010
Cs2 -0.00039 0.00011 0.00031
Hg1 -0.00010 -0.00036 -0.00004
Hg2 -0.00029 -0.00029 -0.00013

H19 moved by 0.00003 0.01500 0.00004; energy -42642.225787
H1 0.00015 0.00462 -0.00158
H2 -0.00070 0.00115 0.00024
H3 0.00003 0.01021 0.00822
H4 0.00032 -0.00116 0.00099
H5 -0.00550 0.00528 -0.00131
H6 0.00550 0.00535 -0.00130
H7 -0.00015 0.00452 0.00037
H8 0.00366 -0.00037 0.00451
H9 -0.00348 -0.00040 0.00441
H10 -0.00014 -0.00234 -0.00135
H11 -0.00002 0.00900 -0.00886
H12 0.00002 -0.00012 -0.00002
H13 -0.00003 -0.00142 -0.00001
H14 0.00007 0.00028 0.00008
H15 0.00881 0.00987 0.00092
H16 0.00014 0.00137 -0.00087
H17 -0.00001 0.00018 -0.00196
H18 -0.00869 0.00989 0.00071
H19 -0.00024 -0.13271 -0.02755
H20 0.00028 0.00184 -0.00045
H21 -0.00057 0.00162 -0.00030
H22 -0.00001 0.00459 0.00202
H23 -0.00011 0.00011 0.00182
H24 0.00030 -0.00007 -0.00021
Al1 -0.00015 0.05484 0.00148
Al2 -0.00012 0.00560 -0.00081
Al3 0.00053 -0.00532 0.00477
Al4 0.00017 -0.00066 0.00207
Al5 -0.00009 -0.01003 0.00260
Al6 0.00007 0.02580 0.01050
Cs1 0.00011 0.00137 -0.00117
Cs2 0.00007 -0.00285 0.00205
Hg1 -0.00007 -0.00032 0.00004
Hg2 -0.00015 0.00028 -0.00008

H19 moved by -0.00003 -0.01500 -0.00004; energy -42642.225809
H1 0.00013 -0.00492 0.00163
H2 -0.00072 0.00131 -0.00013
H3 -0.00002 -0.01030 -0.00811
H4 0.00035 0.00027 -0.00149
H5 0.00558 -0.00542 0.00143
H6 -0.00539 -0.00519 0.00139
H7 -0.00013 -0.00475 -0.00041
H8 -0.00358 0.00065 -0.00446
H9 0.00372 0.00069 -0.00454
H10 -0.00011 0.00243 0.00132
H11 -0.00002 -0.00935 0.00880
H12 -0.00006 -0.00013 0.00029
H13 -0.00004 0.00124 -0.00006
H14 0.00009 0.00041 -0.00015
H15 -0.00883 -0.01011 -0.00083
H16 0.00020 -0.00180 0.00100
H17 -0.00001 -0.00008 0.00192
H18 0.00899 -0.01024 -0.00109
H19 0.00029 0.12885 0.02967
H20 -0.00043 -0.00156 0.00042
H21 0.00013 -0.00180 0.00058
H22 -0.00002 -0.00496 -0.00178
H23 -0.00011 -0.00001 -0.00170
H24 0.00032 -0.00022 -0.00002
Al1 -0.00050 -0.04860 -0.00176
Al2 -0.00007 -0.00564 0.00096
Al3 0.00045 0.00544 -0.00502
Al4 0.00011 0.00089 -0.00212
Al5 -0.00005 0.01017 -0.00303
Al6 -0.00015 -0.02740 -0.01240
Cs1 0.00005 -0.00169 0.00144
Cs2 0.00008 0.00303 -0.00144
Hg1 -0.00006 -0.00041 -0.00012
Hg2 -0.00018 -0.00083 -0.00019

H19 moved by 0.00004 0.00229 0.01482; energy -42642.226277
H1 0.00014 0.00109 -0.00356
H2 -0.00078 0.00140 0.00018
H3 0.00002 0.01313 0.00564
H4 0.00031 -0.00076 0.00125
H5 -0.00112 0.00129 -0.00124
H6 0.00121 0.00146 -0.00123
H7 -0.00014 0.00103 -0.00048
H8 0.00598 0.00198 0.00675
H9 -0.00578 0.00195 0.00669
H10 -0.00013 -0.00164 -0.00064
H11 -0.00003 -0.00401 0.00145
H12 0.00005 -0.00037 0.00002
H13 -0.00003 -0.00053 -0.00139
H14 0.00005 0.00047 0.00009
H15 0.00155 0.00149 -0.00176
H16 0.00018 0.00002 0.00047
H17 -0.00001 0.00002 -0.00088
H18 -0.00142 0.00146 -0.00200
H19 -0.00018 -0.04682 -0.06017
H20 -0.00035 0.00012 -0.00042
H21 0.00004 -0.00010 -0.00026
H22 -0.00001 0.00246 -0.00003
H23 -0.00011 0.00098 -0.00101
H24 0.00037 -0.00029 -0.00018
Al1 -0.00031 0.00135 0.01573
Al2 -0.00011 0.00186 0.00194
Al3 0.00049 -0.00097 0.00344
Al4 0.00015 -0.00052 0.00238
Al5 -0.00007 0.00047 0.00131
Al6 0.00008 0.02211 0.03153
Cs1 0.00012 0.00006 -0.00211
Cs2 0.00007 0.00023 -0.00071
Hg1 -0.00006 -0.00029 -0.00001
Hg2 -0.00015 -0.00011 -0.00081

H19 moved by -0.00004 -0.00229 -0.01482; energy -42642.226270
H1 0.00015 -0.00137 0.00360
H2 -0.00064 0.00107 -0.00007
H3 -0.00002 -0.01313 -0.00564
H4 0.00036 -0.00012 -0.00178
H5 0.00133 -0.00152 0.00139
H6 -0.00123 -0.00137 0.00135
H7 -0.00013 -0.00127 0.00043
H8 -0.00607 -0.00178 -0.00690
H9 0.00620 -0.00173 -0.00701
H10 -0.00012 0.00178 0.00064
H11 0.00000 0.00359 -0.00138
H12 -0.00009 0.00012 0.00025
H13 -0.00005 0.00034 0.00132
H14 0.00011 0.00022 -0.00016
H15 -0.00139 -0.00157 0.00185
H16 0.00017 -0.00047 -0.00033
H17 0.00000 0.00006 0.00081
H18 0.00154 -0.00164 0.00163
H19 0.00025 0.04928 0.06155
H20 0.00021 0.00013 0.00041
H21 -0.00048 -0.00010 0.00056
H22 -0.00003 -0.00288 0.00028
H23 -0.00011 -0.00093 0.00117
H24 0.00026 0.00001 -0.00004
Al1 -0.00036 -0.00121 -0.01574
Al2 -0.00008 -0.00193 -0.00185
Al3 0.00048 0.00111 -0.00380
Al4 0.00013 0.00086 -0.00244
Al5 -0.00006 -0.00022 -0.00176
Al6 -0.00015 -0.02401 -0.03255
Cs1 0.00003 -0.00040 0.00238
Cs2 0.00008 -0.00003 0.00136
Hg1 -0.00007 -0.00044 -0.00008
Hg2 -0.00018 -0.00046 0.00054

H20 moved by 0.01500 0.00000 -0.00001; energy -42642.225713
H1 0.00673 0.00276 -0.00625
H2 -0.00083 0.00121 -0.00002
H3 0.00006 0.00085 -0.00019
H4 0.00033 -0.00165 -0.00099
H5 0.00370 -0.00062 0.00058
H6 -0.00205 -0.00206 0.00248
H7 0.00268 0.00349 0.00527
H8 0.00109 -0.00075 -0.00013
H9 -0.00085 -0.00059 -0.00008
H10 0.00257 -0.00823 -0.00030
H11 0.00514 0.00405 -0.00345
H12 0.00015 -0.00016 0.00051
H13 0.00034 -0.00092 0.00067
H14 0.00010 0.00044 -0.00012
H15 0.00179 0.00010 -0.00067
H16 0.00985 0.00053 0.00660
H17 0.00008 0.00107 0.00051
H18 -0.00051 0.00012 -0.00048
H19 0.00016 0.00024 -0.00043
H20 -0.14145 0.02853 -0.03903
H21 0.02082 0.00115 -0.00081
H22 0.00496 -0.00621 -0.00077
H23 0.00000 0.00050 -0.00007
H24 0.00040 -0.00017 -0.00018
Al1 0.00259 -0.00321 0.00267
Al2 0.00007 0.00416 0.00016
Al3 0.03910 -0.02219 0.02646
Al4 0.00035 -0.00309 0.00037
Al5 0.04186 -0.00162 0.00476
Al6 0.00055 0.00339 0.00322
Cs1 0.00012 0.00006 -0.00038
Cs2 0.00015 0.00022 -0.00015
Hg1 0.00023 -0.00066 0.00059
Hg2 -0.00024 -0.00075 -0.00036

H20 moved by -0.01500 0.00000 0.00001; energy -42642.225695
H1 -0.00646 -0.00305 0.00642
H2 -0.00060 0.00126 0.00013
H3 -0.00003 -0.00100 0.00013
H4 0.00034 0.00076 0.00047
H5 -0.00362 0.00045 -0.00044
H6 0.00212 0.00229 -0.00248
H7 -0.00299 -0.00371 -0.00531
H8 -0.00108 0.00098 0.00011
H9 0.00116 0.00083 -0.00012
H10 -0.00286 0.00836 0.00027
H11 -0.00518 -0.00452 0.00351
H12 -0.00020 -0.00009 -0.00025
H13 -0.00041 0.00073 -0.00074
H14 0.00006 0.00025 0.00005
H15 -0.00166 -0.00021 0.00076
H16 -0.00953 -0.00100 -0.00660
H17 -0.00009 -0.00099 -0.00057
H18 0.00066 -0.00032 0.00010
H19 -0.00009 -0.00048 0.00025
H20 0.14542 -0.02683 0.03736
H21 -0.02097 -0.00130 0.00107
H22 -0.00501 0.00591 0.00103
H23 -0.00023 -0.00044 0.00022
H24 0.00023 -0.00012 -0.00004
Al1 -0.00332 0.00361 -0.00275
Al2 -0.00025 -0.00423 -0.00003
Al3 -0.03622 0.02044 -0.02449
Al4 -0.00007 0.00343 -0.00043
Al5 -0.04807 0.00209 -0.00565
Al6 -0.00062 -0.00283 -0.00286
Cs1 0.00004 -0.00040 0.00066
Cs2 -0.00001 -0.00004 0.00079
Hg1 -0.00036 -0.00006 -0.00067
Hg2 -0.00009 0.00020 0.00008

H20 moved by 0.00003 0.01500 0.00004; energy -42642.226429
H1 -0.00173 -0.00232 0.00267
H2 -0.00080 0.00144 0.00006
H3 0.00070 -0.00033 -0.00036
H4 0.00038 0.00081 0.00036
H5 -0.00035 -0.00066 -0.00074
H6 0.00195 0.00268 -0.00400
H7 0.00160 -0.00047 0.00212
H8 -0.00082 0.00159 -0.00001
H9 0.00082 0.00146 -0.00017
H10 -0.00457 0.00942 0.00015
H11 0.00395 0.00171 -0.00224
H12 -0.00008 -0.00028 -0.00007
H13 -0.00030 0.00186 -0.00047
H14 0.00011 0.00030 0.00018
H15 -0.00013 0.00115 0.00083
H16 -0.00154 -0.00198 -0.00113
H17 -0.00002 0.00046 0.00011
H18 0.00028 0.00037 -0.00002
H19 0.00054 0.00157 -0.00036
H20 0.02652 -0.04702 0.02318
H21 -0.00142 -0.00210 0.00069
H22 -0.00545 0.00549 0.00108
H23 0.00106 0.00243 0.00063
H24 0.00017 -0.00023 -0.00006
Al1 -0.00238 0.00287 0.00123
Al2 -0.00037 -0.00732 0.00052
Al3 -0.02222 0.02436 -0.01972
Al4 0.00041 -0.00153 -0.00072
Al5 0.00482 0.00931 -0.00159
Al6 -0.00069 -0.00475 -0.00232
Cs1 0.00022 -0.00038 0.00070
Cs2 -0.00004 0.00018 0.00015
Hg1 -0.00034 0.00033 -0.00011
Hg2 -0.00025 -0.00042 -0.00057

H20 moved by -0.00003 -0.01500 -0.00004; energy -42642.226425
H1 0.00206 0.00207 -0.00268
H2 -0.00062 0.00103 0.00004
H3 -0.00069 0.00020 0.00031
H4 0.00029 -0.00171 -0.00089
H5 0.00049 0.00050 0.00088
H6 -0.00192 -0.00256 0.00415
H7 -0.00189 0.00022 -0.00218
H8 0.00086 -0.00137 -0.00001
H9 -0.00052 -0.00122 -0.00003
H10 0.00441 -0.00947 -0.00019
H11 -0.00403 -0.00211 0.00227
H12 0.00004 0.00003 0.00034
H13 0.00022 -0.00208 0.00042
H14 0.00006 0.00039 -0.00024
H15 0.00026 -0.00126 -0.00073
H16 0.00192 0.00152 0.00132
H17 0.00001 -0.00038 -0.00017
H18 -0.00014 -0.00059 -0.00036
H19 -0.00048 -0.00182 0.00018
H20 -0.02803 0.04716 -0.02391
H21 0.00091 0.00191 -0.00040
H22 0.00533 -0.00582 -0.00083
H23 -0.00127 -0.00234 -0.00046
H24 0.00046 -0.00006 -0.00017
Al1 0.00172 -0.00255 -0.00125
Al2 0.00021 0.00732 -0.00038
Al3 0.02407 -0.02410 0.02008
Al4 -0.00013 0.00190 0.00065
Al5 -0.00443 -0.00905 0.00115
Al6 0.00060 0.00536 0.00270
Cs1 -0.00007 0.00005 -0.00043
Cs2 0.00019 0.00000 0.00049
Hg1 0.00021 -0.00105 0.00003
Hg2 -0.00008 -0.00014 0.00029

H20 moved by 0.00004 0.00229 0.01482; energy -42642.226393
H1 -0.00421 -0.00187 0.00245
H2 -0.00083 0.00147 -0.00007
H3 -0.00128 -0.00092 0.00161
H4 0.00050 -0.00008 -0.00064
H5 0.00053 -0.00102 -0.00037
H6 -0.00197 -0.00367 0.00383
H7 0.00470 0.00421 0.00634
H8 -0.00016 0.00024 -0.00041
H9 0.00014 0.00015 -0.00058
H10 -0.00136 0.00179 -0.00176
H11 0.00111 0.00120 -0.00229
H12 0.00019 -0.00037 0.00040
H13 0.00005 0.00005 -0.00074
H14 0.00004 0.00072 -0.00021
H15 0.00068 0.00081 -0.00027
H16 0.00890 0.00043 0.00496
H17 0.00001 0.00138 0.00103
H18 -0.00020 0.00009 -0.00061
H19 -0.00019 -0.00029 -0.00049
H20 -0.03474 0.01689 -0.05470
H21 0.00064 0.00015 -0.00300
H22 0.00038 -0.00110 -0.00101
H23 -0.00012 0.00053 -0.00090
H24 0.00044 -0.00019 -0.00010
Al1 0.00183 0.00228 0.00282
Al2 -0.00036 -0.00132 0.00151
Al3 0.02505 -0.01629 0.02984
Al4 0.00063 -0.00479 0.00158
Al5 0.00017 0.00049 0.01131
Al6 -0.00014 0.00061 0.00266
Cs1 -0.00009 0.00004 -0.00141
Cs2 0.00018 -0.00016 -0.00154
Hg1 -0.00021 -0.00054 0.00095
Hg2 -0.00029 -0.00095 -0.00019

H20 moved by -0.00004 -0.00229 -0.01482; energy -42642.226393
H1 0.00445 0.00160 -0.00239
H2 -0.00059 0.00099 0.00018
H3 0.00128 0.00077 -0.00165
H4 0.00017 -0.00081 0.00013
H5 -0.00038 0.00085 0.00050
H6 0.00199 0.00375 -0.00368
H7 -0.00488 -0.00434 -0.00625
H8 0.00019 -0.00002 0.00039
H9 0.00015 0.00008 0.00038
H10 0.00109 -0.00164 0.00176
H11 -0.00109 -0.00152 0.00227
H12 -0.00023 0.00012 -0.00014
H13 -0.00012 -0.00025 0.00067
H14 0.00012 -0.00003 0.00014
H15 -0.00053 -0.00091 0.00035
H16 -0.00867 -0.00087 -0.00488
H17 -0.00002 -0.00128 -0.00109
H18 0.00033 -0.00030 0.00023
H19 0.00026 0.00005 0.00030
H20 0.03310 -0.01587 0.05441
H21 -0.00113 -0.00034 0.00330
H22 -0.00039 0.00063 0.00125
H23 -0.00011 -0.00047 0.00105
H24 0.00018 -0.00010 -0.00012
Al1 -0.00248 -0.00194 -0.00281
Al2 0.00016 0.00125 -0.00137
Al3 -0.02296 0.01559 -0.03007
Al4 -0.00034 0.00508 -0.00160
Al5 0.00012 -0.00028 -0.01174
Al6 0.00008 0.00001 -0.00222
Cs1 0.00024 -0.00037 0.00168
Cs2 -0.00004 0.00034 0.00217
Hg1 0.00009 -0.00018 -0.00105
Hg2 -0.00004 0.00040 -0.00010

H21 moved by 0.01500 0.00000 -0.00001; energy -42642.225687
H1 0.00681 -0.00313 0.00652
H2 -0.00047 0.00096 0.00031
H3 0.00005 -0.00102 0.00014
H4 0.00022 0.00071 0.00047
H5 -0.00204 0.00211 -0.00247
H6 0.00370 0.00060 -0.00045
H7 0.00270 -0.00376 -0.00541
H8 -0.00099 0.00082 -0.00004
H9 0.00123 0.00097 0.00001
H10 0.00268 0.00827 0.00027
H11 0.00510 -0.00443 0.00339
H12 0.00001 -0.00017 0.00014
H13 0.00034 0.00072 -0.00074
H14 0.00006 0.00053 -0.00017
H15 -0.00051 -0.00026 0.00032
H16 0.00980 -0.00103 -0.00694
H17 0.00008 -0.00100 -0.00059
H18 0.00179 -0.00026 0.00052
H19 0.00014 -0.00047 0.00023
H20 0.02068 -0.00106 0.00100
H21 -0.14610 -0.02706 0.03828
H22 0.00495 0.00570 0.00091
H23 -0.00001 -0.00046 0.00023
H24 0.00049 -0.00008 -0.00029
Al1 0.00266 0.00372 -0.00266
Al2 0.00002 -0.00422 -0.00001
Al3 0.03754 0.02083 -0.02475
Al4 0.00036 0.00344 -0.00047
Al5 0.04793 0.00211 -0.00575
Al6 0.00054 -0.00279 -0.00279
Cs1 0.00012 -0.00039 0.00064
Cs2 0.00018 -0.00005 0.00080
Hg1 0.00018 -0.00007 -0.00074
Hg2 -0.00021 0.00022 0.00007

H21 moved by -0.01500 0.00000 0.00001; energy -42642.225714
H1 -0.00651 0.00283 -0.00635
H2 -0.00095 0.00151 -0.00020
H3 -0.00007 0.00087 -0.00021
H4 0.00045 -0.00159 -0.00098
H5 0.00215 -0.00219 0.00250
H6 -0.00360 -0.00045 0.00056
H7 -0.00293 0.00354 0.00537
H8 0.00101 -0.00059 0.00001
H9 -0.00092 -0.00073 -0.00021
H10 -0.00288 -0.00814 -0.00030
H11 -0.00512 0.00397 -0.00333
H12 -0.00005 -0.00008 0.00012
H13 -0.00041 -0.00091 0.00067
H14 0.00010 0.00016 0.00010
H15 0.00063 0.00016 -0.00023
H16 -0.00943 0.00056 0.00694
H17 -0.00009 0.00108 0.00053
H18 -0.00165 0.00006 -0.00089
H19 -0.00009 0.00023 -0.00041
H20 -0.02112 0.00136 -0.00105
H21 0.14156 0.02833 -0.03963
H22 -0.00497 -0.00599 -0.00065
H23 -0.00021 0.00052 -0.00008
H24 0.00014 -0.00021 0.00007
Al1 -0.00326 -0.00332 0.00258
Al2 -0.00021 0.00416 0.00013
Al3 -0.03849 -0.02260 0.02673
Al4 -0.00008 -0.00310 0.00041
Al5 -0.04199 -0.00165 0.00484
Al6 -0.00060 0.00335 0.00315
Cs1 0.00003 0.00005 -0.00036
Cs2 -0.00004 0.00023 -0.00016
Hg1 -0.00031 -0.00065 0.00066
Hg2 -0.00012 -0.00077 -0.00035

H21 moved by 0.00003 0.01500 0.00004; energy -42642.226424
H1 0.00209 -0.00239 0.00275
H2 -0.00063 0.00125 0.00024
H3 -0.00069 -0.00034 -0.00036
H4 0.00021 0.00081 0.00036
H5 -0.00190 0.00258 -0.00409
H6 0.00047 -0.00050 -0.00076
H7 -0.00188 -0.00048 0.00214
H8 -0.00065 0.00144 -0.00008
H9 0.00098 0.00158 -0.00011
H10 0.00436 0.00936 0.00016
H11 -0.00394 0.00165 -0.00219
H12 0.00013 -0.00031 0.00008
H13 0.00023 0.00187 -0.00045
H14 0.00016 0.00053 -0.00011
H15 -0.00014 0.00042 0.00021
H16 0.00188 -0.00201 -0.00124
H17 0.00001 0.00047 0.00011
H18 0.00025 0.00110 0.00058
H19 -0.00047 0.00158 -0.00036
H20 0.00123 -0.00188 0.00054
H21 -0.02738 -0.04739 0.02382
H22 0.00531 0.00535 0.00094
H23 -0.00131 0.00248 0.00063
H24 0.00039 -0.00022 -0.00019
Al1 0.00179 0.00292 0.00120
Al2 0.00015 -0.00733 0.00054
Al3 0.02357 0.02464 -0.01997
Al4 -0.00012 -0.00151 -0.00072
Al5 -0.00493 0.00932 -0.00154
Al6 0.00059 -0.00470 -0.00228
Cs1 -0.00007 -0.00039 0.00071
Cs2 0.00020 0.00019 0.00016
Hg1 0.00019 0.00033 -0.00016
Hg2 -0.00008 -0.00042 -0.00057

H21 moved by -0.00003 -0.01500 -0.00004; energy -42642.226427
H1 -0.00185 0.00213 -0.00276
H2 -0.00079 0.00122 -0.00014
H3 0.00070 0.00021 0.00031
H4 0.00046 -0.00171 -0.00089
H5 0.00206 -0.00277 0.00428
H6 -0.00043 0.00065 0.00086
H7 0.00162 0.00023 -0.00220
H8 0.00068 -0.00122 0.00005
H9 -0.00069 -0.00135 -0.00009
H10 -0.00469 -0.00941 -0.00020
H11 0.00395 -0.00204 0.00222
H12 -0.00017 0.00006 0.00019
H13 -0.00030 -0.00209 0.00040
H14 0.00000 0.00016 0.00004
H15 0.00027 -0.00054 -0.00012
H16 -0.00157 0.00156 0.00143
H17 -0.00002 -0.00039 -0.00017
H18 -0.00011 -0.00131 -0.00095
H19 0.00054 -0.00184 0.00018
H20 -0.00131 0.00215 -0.00056
H21 0.02832 0.04708 -0.02426
H22 -0.00527 -0.00568 -0.00069
H23 0.00106 -0.00239 -0.00047
H24 0.00024 -0.00007 -0.00004
Al1 -0.00247 -0.00260 -0.00122
Al2 -0.00036 0.00734 -0.00039
Al3 -0.02350 -0.02439 0.02035
Al4 0.00040 0.00188 0.00066
Al5 0.00427 -0.00907 0.00111
Al6 -0.00063 0.00531 0.00266
Cs1 0.00022 0.00005 -0.00044
Cs2 -0.00005 0.00000 0.00048
Hg1 -0.00032 -0.00105 0.00008
Hg2 -0.00025 -0.00014 0.00029

H21 moved by 0.00004 0.00229 0.01482; energy -42642.226393
H1 0.00449 -0.00186 0.00244
H2 -0.00094 0.00169 -0.00010
H3 0.00127 -0.00091 0.00158
H4 0.00021 -0.00007 -0.00059
H5 0.00204 -0.00378 0.00381
H6 -0.00042 -0.00085 -0.00040
H7 -0.00495 0.00421 0.00638
H8 0.00002 0.00015 -0.00048
H9 0.00034 0.00027 -0.00050
H10 0.00116 0.00190 -0.00173
H11 -0.00109 0.00116 -0.00223
H12 -0.00005 -0.00014 0.00018
H13 -0.00011 0.00007 -0.00076
H14 0.00004 0.00038 -0.00001
H15 0.00032 0.00013 -0.00037
H16 -0.00853 0.00041 0.00522
H17 -0.00002 0.00138 0.00102
H18 -0.00054 0.00077 -0.00051
H19 0.00026 -0.00029 -0.00048
H20 -0.00074 0.00037 -0.00315
H21 0.03436 0.01683 -0.05493
H22 -0.00034 -0.00102 -0.00091
H23 -0.00010 0.00053 -0.00088
H24 0.00019 -0.00033 0.00010
Al1 -0.00245 0.00224 0.00280
Al2 0.00016 -0.00139 0.00144
Al3 -0.02426 -0.01650 0.02994
Al4 -0.00037 -0.00476 0.00162
Al5 -0.00027 0.00054 0.01113
Al6 0.00010 0.00057 0.00262
Cs1 0.00025 0.00005 -0.00136
Cs2 -0.00006 -0.00016 -0.00152
Hg1 0.00006 -0.00060 0.00080
Hg2 -0.00004 -0.00098 -0.00020

H21 moved by -0.00004 -0.00229 -0.01482; energy -42642.226390
H1 -0.00417 0.00159 -0.00238
H2 -0.00048 0.00078 0.00020
H3 -0.00125 0.00076 -0.00162
H4 0.00045 -0.00081 0.00008
H5 -0.00188 0.00355 -0.00363
H6 0.00045 0.00100 0.00049
H7 0.00459 -0.00434 -0.00629
H8 0.00001 0.00007 0.00046
H9 -0.00005 -0.00004 0.00030
H10 -0.00138 -0.00175 0.00172
H11 0.00101 -0.00148 0.00221
H12 0.00001 -0.00012 0.00009
H13 0.00004 -0.00027 0.00068
H14 0.00012 0.00031 -0.00006
H15 -0.00019 -0.00024 0.00045
H16 0.00899 -0.00085 -0.00514
H17 0.00000 -0.00127 -0.00107
H18 0.00066 -0.00096 0.00012
H19 -0.00020 0.00005 0.00029
H20 0.00064 -0.00010 0.00314
H21 -0.03332 -0.01629 0.05498
H22 0.00027 0.00056 0.00114
H23 -0.00011 -0.00047 0.00103
H24 0.00044 0.00005 -0.00033
Al1 0.00177 -0.00189 -0.00279
Al2 -0.00035 0.00132 -0.00130
Al3 0.02415 0.01581 -0.03020
Al4 0.00063 0.00505 -0.00164
Al5 -0.00029 -0.00033 -0.01156
Al6 -0.00016 0.00005 -0.00219
Cs1 -0.00009 -0.00038 0.00163
Cs2 0.00021 0.00035 0.00215
Hg1 -0.00020 -0.00013 -0.00090
Hg2 -0.00029 0.00043 -0.00009

H22 moved by 0.01500 0.00000 -0.00001; energy -42642.226570
H1 -0.00055 -0.00004 -0.00005
H2 -0.00043 0.00117 0.00053
H3 0.00006 -0.00006 -0.00003
H4 0.00097 -0.00049 -0.00028
H5 0.00022 0.00042 -0.00032
H6 0.00015 -0.00042 0.00045
H7 0.00106 -0.00011 -0.00001
H8 0.00250 -0.00414 -0.00057
H9 0.00270 0.00444 0.00043
H10 0.00082 0.00003 -0.00001
H11 -0.00107 -0.00018 0.00004
H12 0.00003 0.00020 0.00047
H13 0.00286 -0.00009 -0.00001
H14 0.00007 0.00036 -0.00035
H15 0.00303 -0.00167 -0.00477
H16 -0.00080 -0.00023 0.00014
H17 0.00090 0.00004 -0.00003
H18 0.00303 0.00150 0.00468
H19 -0.00085 -0.00012 -0.00008
H20 0.00494 -0.00530 0.00121
H21 0.00471 0.00516 -0.00099
H22 -0.02789 -0.00051 -0.00002
H23 0.00056 0.00004 0.00009
H24 0.00050 -0.00034 -0.00026
Al1 0.00021 0.00011 -0.00004
Al2 -0.00477 0.00001 0.00011
Al3 -0.00436 0.00004 -0.00019
Al4 -0.00554 0.00017 -0.00003
Al5 0.00776 0.00056 -0.00038
Al6 0.00918 0.00013 -0.00006
Cs1 0.00001 -0.00016 0.00012
Cs2 0.00025 0.00009 0.00032
Hg1 -0.00027 -0.00036 -0.00001
Hg2 0.00003 -0.00028 -0.00013

H22 moved by -0.01500 0.00000 0.00001; energy -42642.226571
H1 0.00083 -0.00018 0.00006
H2 -0.00099 0.00130 -0.00044
H3 -0.00005 -0.00008 -0.00002
H4 -0.00030 -0.00040 -0.00023
H5 -0.00007 -0.00058 0.00046
H6 -0.00011 0.00056 -0.00035
H7 -0.00134 -0.00010 -0.00002
H8 -0.00246 0.00439 0.00054
H9 -0.00242 -0.00418 -0.00064
H10 -0.00106 0.00006 -0.00002
H11 0.00104 -0.00019 -0.00001
H12 -0.00008 -0.00045 -0.00022
H13 -0.00293 -0.00010 -0.00005
H14 0.00009 0.00033 0.00027
H15 -0.00288 0.00157 0.00488
H16 0.00114 -0.00020 0.00002
H17 -0.00091 0.00004 -0.00004
H18 -0.00290 -0.00170 -0.00503
H19 0.00092 -0.00013 -0.00010
H20 -0.00503 0.00550 -0.00121
H21 -0.00520 -0.00540 0.00129
H22 0.02784 -0.00006 0.00065
H23 -0.00078 0.00003 0.00007
H24 0.00013 0.00005 0.00003
Al1 -0.00088 0.00023 -0.00001
Al2 0.00458 -0.00002 0.00003
Al3 0.00534 0.00005 -0.00013
Al4 0.00582 0.00015 -0.00001
Al5 -0.00788 0.00020 -0.00011
Al6 -0.00925 0.00005 0.00007
Cs1 0.00014 -0.00017 0.00015
Cs2 -0.00011 0.00009 0.00032
Hg1 0.00013 -0.00037 -0.00006
Hg2 -0.00036 -0.00028 -0.00015

H22 moved by 0.00003 0.01500 0.00004; energy -42642.225664
H1 0.00013 0.00840 -0.00871
H2 -0.00122 0.00176 -0.00063
H3 0.00000 0.00167 -0.00072
H4 0.00035 0.00041 -0.00256
H5 0.00041 0.00167 -0.00051
H6 -0.00032 0.00185 -0.00054
H7 -0.00014 -0.00259 -0.00137
H8 -0.00849 0.00991 0.00056
H9 0.00871 0.00997 0.00041
H10 -0.00011 0.00440 0.00042
H11 -0.00002 0.00406 -0.00146
H12 -0.00002 -0.00035 0.00028
H13 -0.00002 0.00026 0.00178
H14 0.00027 0.00059 -0.00055
H15 -0.00366 -0.00053 0.00470
H16 0.00041 0.00872 0.00796
H17 0.00001 -0.00054 0.00122
H18 0.00385 -0.00057 0.00454
H19 0.00005 0.00463 0.00187
H20 -0.00609 0.00579 -0.00174
H21 0.00560 0.00542 -0.00152
H22 -0.00030 -0.14788 -0.03793
H23 -0.00011 -0.00095 0.00004
H24 0.00038 -0.00033 0.00010
Al1 -0.00036 -0.00972 0.00228
Al2 -0.00013 -0.00091 0.00282
Al3 0.00055 -0.00500 0.00484
Al4 0.00009 0.00574 -0.00043
Al5 0.00026 0.05636 0.00218
Al6 0.00001 0.04048 0.02250
Cs1 0.00007 -0.00075 -0.00012
Cs2 0.00007 0.00107 -0.00073
Hg1 -0.00004 -0.00111 -0.00005
Hg2 -0.00018 -0.00196 0.00104

H22 moved by -0.00003 -0.01500 -0.00004; energy -42642.225653
H1 0.00015 -0.00868 0.00883
H2 -0.00020 0.00070 0.00074
H3 0.00000 -0.00182 0.00066
H4 0.00031 -0.00131 0.00203
H5 -0.00027 -0.00185 0.00066
H6 0.00037 -0.00172 0.00065
H7 -0.00013 0.00240 0.00133
H8 0.00838 -0.00956 -0.00059
H9 -0.00827 -0.00960 -0.00062
H10 -0.00014 -0.00427 -0.00043
H11 -0.00001 -0.00441 0.00148
H12 -0.00001 0.00010 -0.00001
H13 -0.00005 -0.00050 -0.00181
H14 -0.00011 0.00010 0.00048
H15 0.00385 0.00036 -0.00469
H16 -0.00007 -0.00924 -0.00796
H17 -0.00002 0.00063 -0.00129
H18 -0.00378 0.00030 -0.00500
H19 0.00001 -0.00492 -0.00205
H20 0.00602 -0.00554 0.00173
H21 -0.00611 -0.00562 0.00182
H22 0.00029 0.15084 0.03548
H23 -0.00012 0.00100 0.00011
H24 0.00025 0.00004 -0.00032
Al1 -0.00031 0.01012 -0.00231
Al2 -0.00006 0.00094 -0.00271
Al3 0.00043 0.00507 -0.00520
Al4 0.00019 -0.00543 0.00034
Al5 -0.00042 -0.06257 -0.00258
Al6 -0.00007 -0.03690 -0.01923
Cs1 0.00008 0.00043 0.00039
Cs2 0.00008 -0.00089 0.00137
Hg1 -0.00009 0.00038 -0.00003
Hg2 -0.00015 0.00141 -0.00131

H22 moved by 0.00004 0.00229 0.01482; energy -42642.226212
H1 0.00012 -0.00355 0.00113
H2 -0.00054 0.00159 0.00057
H3 0.00001 0.00005 0.00054
H4 0.00040 -0.00015 -0.00138
H5 -0.00018 -0.00002 -0.00029
H6 0.00027 0.00015 -0.00031
H7 -0.00014 -0.00184 -0.00076
H8 -0.00133 0.00152 -0.00169
H9 0.00149 0.00153 -0.00180
H10 -0.00014 0.00110 -0.00035
H11 -0.00001 0.00071 -0.00282
H12 0.00007 0.00025 0.00076
H13 -0.00004 0.00092 -0.00100
H14 -0.00004 0.00065 0.00046
H15 -0.00582 0.00177 0.00669
H16 0.00043 0.00933 0.00584
H17 0.00000 -0.00008 0.00149
H18 0.00603 0.00174 0.00653
H19 0.00004 0.00249 -0.00024
H20 -0.00190 0.00196 -0.00155
H21 0.00148 0.00160 -0.00127
H22 -0.00048 -0.06064 -0.06763
H23 -0.00012 0.00000 -0.00124
H24 0.00044 0.00005 -0.00002
Al1 -0.00035 0.00024 0.00096
Al2 -0.00007 -0.00083 0.00302
Al3 0.00056 -0.00091 0.00381
Al4 0.00010 0.00203 0.00224
Al5 -0.00011 0.00274 0.01160
Al6 -0.00006 0.03674 0.03857
Cs1 0.00008 -0.00031 -0.00104
Cs2 0.00006 0.00050 -0.00121
Hg1 -0.00005 -0.00067 0.00019
Hg2 -0.00017 -0.00067 0.00019

H22 moved by -0.00004 -0.00229 -0.01482; energy -42642.226219
H1 0.00016 0.00331 -0.00113
H2 -0.00091 0.00088 -0.00050
H3 0.00000 -0.00019 -0.00060
H4 0.00027 -0.00074 0.00088
H5 0.00032 -0.00013 0.00041
H6 -0.00023 0.00001 0.00040
H7 -0.00013 0.00159 0.00070
H8 0.00138 -0.00133 0.00165
H9 -0.00121 -0.00132 0.00159
H10 -0.00011 -0.00097 0.00033
H11 -0.00002 -0.00107 0.00284
H12 -0.00012 -0.00051 -0.00051
H13 -0.00003 -0.00110 0.00091
H14 0.00022 0.00003 -0.00056
H15 0.00582 -0.00185 -0.00648
H16 -0.00008 -0.00988 -0.00578
H17 -0.00002 0.00017 -0.00153
H18 -0.00576 -0.00192 -0.00678
H19 0.00002 -0.00273 0.00005
H20 0.00170 -0.00164 0.00152
H21 -0.00187 -0.00173 0.00155
H22 0.00046 0.05709 0.06644
H23 -0.00011 0.00006 0.00139
H24 0.00020 -0.00033 -0.00021
Al1 -0.00032 0.00008 -0.00098
Al2 -0.00012 0.00076 -0.00288
Al3 0.00041 0.00098 -0.00405
Al4 0.00018 -0.00168 -0.00224
Al5 -0.00002 -0.00224 -0.01197
Al6 0.00000 -0.03333 -0.03687
Cs1 0.00008 -0.00003 0.00131
Cs2 0.00008 -0.00031 0.00185
Hg1 -0.00008 -0.00006 -0.00028
Hg2 -0.00016 0.00012 -0.00047

H23 moved by 0.01500 0.00000 -0.00001; energy -42642.226512
H1 0.00034 -0.00013 0.00002
H2 -0.00071 0.00134 -0.00006
H3 0.00013 -0.00007 -0.00003
H4 -0.00032 -0.00047 -0.00027
H5 0.00044 -0.00036 0.00019
H6 0.00039 0.00035 -0.00007
H7 -0.00084 -0.00008 -0.00005
H8 0.00548 0.00430 0.00065
H9 0.00555 -0.00405 -0.00079
H10 -0.00119 0.00004 -0.00001
H11 -0.00005 -0.00019 0.00001
H12 0.00004 -0.00013 0.00010
H13 -0.00072 -0.00018 -0.00008
H14 0.00011 0.00029 -0.00001
H15 0.00663 0.00192 0.00420
H16 0.00026 -0.00023 0.00008
H17 -0.00120 0.00004 -0.00003
H18 0.00655 -0.00204 -0.00425
H19 0.00312 -0.00010 -0.00009
H20 0.00004 0.00129 -0.00020
H21 -0.00013 -0.00128 0.00033
H22 0.00065 -0.00019 0.00012
H23 -0.03549 0.00032 0.00047
H24 0.00028 -0.00017 -0.00013
Al1 -0.00015 0.00017 -0.00001
Al2 0.00990 -0.00023 0.00005
Al3 0.00103 0.00003 -0.00016
Al4 0.00940 0.00012 -0.00031
Al5 -0.00122 0.00008 -0.00022
Al6 -0.00796 0.00031 0.00025
Cs1 0.00008 -0.00017 0.00014
Cs2 -0.00018 0.00010 0.00032
Hg1 -0.00001 -0.00037 -0.00005
Hg2 -0.00026 -0.00028 -0.00014

H23 moved by -0.01500 0.00000 0.00001; energy -42642.226516
H1 -0.00005 -0.00014 0.00003
H2 -0.00071 0.00113 0.00016
H3 -0.00012 -0.00007 -0.00002
H4 0.00099 -0.00044 -0.00022
H5 -0.00031 0.00020 -0.00005
H6 -0.00034 -0.00020 0.00017
H7 0.00056 -0.00010 0.00000
H8 -0.00538 -0.00400 -0.00068
H9 -0.00532 0.00437 0.00059
H10 0.00094 0.00006 0.00000
H11 0.00002 -0.00019 0.00001
H12 -0.00008 -0.00013 0.00016
H13 0.00065 -0.00016 -0.00011
H14 0.00005 0.00040 -0.00006
H15 -0.00642 -0.00201 -0.00403
H16 0.00009 -0.00021 0.00006
H17 0.00119 0.00006 -0.00003
H18 -0.00649 0.00186 0.00395
H19 -0.00306 -0.00009 -0.00007
H20 -0.00019 -0.00104 0.00018
H21 -0.00032 0.00108 -0.00004
H22 -0.00069 -0.00020 0.00014
H23 0.03526 0.00017 0.00005
H24 0.00035 -0.00012 -0.00009
Al1 -0.00052 0.00018 -0.00003
Al2 -0.01009 -0.00020 0.00001
Al3 -0.00006 0.00007 -0.00016
Al4 -0.00912 0.00004 -0.00018
Al5 0.00109 0.00008 -0.00019
Al6 0.00790 0.00031 0.00018
Cs1 0.00007 -0.00016 0.00014
Cs2 0.00033 0.00009 0.00031
Hg1 -0.00012 -0.00036 -0.00004
Hg2 -0.00006 -0.00028 -0.00013

H23 moved by 0.00003 0.01500 0.00004; energy -42642.225988
H1 0.00014 0.00063 -0.00004
H2 -0.00070 0.00100 0.00009
H3 0.00000 0.00042 -0.00065
H4 0.00042 0.00283 -0.00425
H5 -0.00090 0.00204 -0.00013
H6 0.00098 0.00218 -0.00014
H7 -0.00012 0.00871 -0.00505
H8 0.00447 0.00208 0.00118
H9 -0.00431 0.00208 0.00108
H10 -0.00012 0.00433 0.00034
H11 -0.00002 0.00020 0.00031
H12 -0.00024 0.00025 0.00041
H13 -0.00005 0.00967 0.01402
H14 0.00005 0.00022 -0.00010
H15 -0.00341 -0.00233 -0.00172
H16 0.00017 -0.00009 0.00071
H17 -0.00001 -0.00237 -0.00005
H18 0.00357 -0.00237 -0.00195
H19 0.00002 -0.00008 0.00086
H20 0.00040 0.00250 0.00012
H21 -0.00070 0.00232 0.00027
H22 -0.00002 -0.00117 0.00024
H23 -0.00011 -0.10647 0.00364
H24 0.00038 -0.00004 0.00003
Al1 -0.00031 -0.00161 0.00030
Al2 -0.00004 0.05631 -0.00548
Al3 0.00045 -0.00711 -0.00419
Al4 0.00017 0.01992 0.00612
Al5 -0.00005 -0.00028 -0.00134
Al6 -0.00005 0.00860 -0.00599
Cs1 0.00007 -0.00075 0.00016
Cs2 0.00008 -0.00003 0.00150
Hg1 -0.00006 -0.00099 -0.00022
Hg2 -0.00016 -0.00059 -0.00012

H23 moved by -0.00003 -0.01500 -0.00004; energy -42642.226011
H1 0.00014 -0.00090 0.00009
H2 -0.00073 0.00147 0.00001
H3 0.00001 -0.00056 0.00060
H4 0.00025 -0.00370 0.00367
H5 0.00105 -0.00222 0.00027
H6 -0.00096 -0.00205 0.00024
H7 -0.00015 -0.00901 0.00509
H8 -0.00438 -0.00184 -0.00119
H9 0.00454 -0.00183 -0.00128
H10 -0.00013 -0.00425 -0.00035
H11 -0.00001 -0.00057 -0.00029
H12 0.00020 -0.00050 -0.00015
H13 -0.00002 -0.00982 -0.01385
H14 0.00011 0.00047 0.00003
H15 0.00345 0.00220 0.00176
H16 0.00018 -0.00035 -0.00058
H17 0.00000 0.00245 -0.00002
H18 -0.00334 0.00214 0.00152
H19 0.00004 -0.00021 -0.00104
H20 -0.00055 -0.00227 -0.00014
H21 0.00027 -0.00255 0.00002
H22 -0.00002 0.00077 0.00001
H23 -0.00012 0.10165 -0.00191
H24 0.00024 -0.00024 -0.00026
Al1 -0.00036 0.00199 -0.00035
Al2 -0.00015 -0.05124 0.00429
Al3 0.00052 0.00719 0.00392
Al4 0.00010 -0.01970 -0.00659
Al5 -0.00008 0.00044 0.00092
Al6 -0.00001 -0.00792 0.00628
Cs1 0.00009 0.00042 0.00011
Cs2 0.00007 0.00020 -0.00084
Hg1 -0.00007 0.00026 0.00014
Hg2 -0.00016 0.00003 -0.00015

H23 moved by 0.00004 0.00229 0.01482; energy -42642.225978
H1 0.00014 -0.00012 -0.00072
H2 -0.00078 0.00120 0.00041
H3 0.00000 0.00018 0.00076
H4 0.00010 -0.00856 0.00559
H5 0.00068 -0.00033 -0.00054
H6 -0.00059 -0.00017 -0.00056
H7 -0.00016 -0.00709 0.00175
H8 -0.00310 -0.00219 -0.00196
H9 0.00338 -0.00228 -0.00213
H10 -0.00013 -0.00076 -0.00258
H11 -0.00001 0.00012 -0.00125
H12 0.00027 -0.00063 0.00007
H13 -0.00001 0.01462 0.00607
H14 -0.00008 0.00036 -0.00011
H15 0.00554 0.00203 0.00170
H16 0.00013 -0.00023 -0.00047
H17 0.00000 -0.00043 0.00204
H18 -0.00535 0.00196 0.00145
H19 0.00004 0.00162 -0.00132
H20 -0.00015 0.00104 -0.00105
H21 -0.00014 0.00082 -0.00087
H22 0.00000 -0.00037 -0.00117
H23 -0.00004 -0.01264 -0.10720
H24 0.00024 -0.00041 -0.00004
Al1 -0.00032 -0.00105 0.00041
Al2 -0.00004 0.00774 0.02180
Al3 0.00050 0.00241 0.00595
Al4 0.00013 0.00797 0.06532
Al5 -0.00008 -0.00087 0.00152
Al6 -0.00008 -0.00374 0.01139
Cs1 0.00007 -0.00080 -0.00263
Cs2 0.00007 0.00056 -0.00168
Hg1 -0.00007 -0.00004 0.00006
Hg2 -0.00016 0.00008 -0.00004

H23 moved by -0.00004 -0.00229 -0.01482; energy -42642.226004
H1 0.00014 -0.00015 0.00077
H2 -0.00064 0.00127 -0.00031
H3 0.00000 -0.00033 -0.00081
H4 0.00057 0.00774 -0.00616
H5 -0.00053 0.00016 0.00068
H6 0.00062 0.00030 0.00066
H7 -0.00011 0.00680 -0.00179
H8 0.00304 0.00237 0.00193
H9 -0.00301 0.00247 0.00192
H10 -0.00012 0.00085 0.00255
H11 -0.00002 -0.00050 0.00127
H12 -0.00030 0.00038 0.00018
H13 -0.00006 -0.01464 -0.00616
H14 0.00024 0.00034 0.00004
H15 -0.00533 -0.00212 -0.00160
H16 0.00022 -0.00022 0.00060
H17 -0.00001 0.00054 -0.00213
H18 0.00542 -0.00214 -0.00181
H19 0.00002 -0.00188 0.00111
H20 0.00000 -0.00078 0.00103
H21 -0.00029 -0.00101 0.00117
H22 -0.00003 -0.00002 0.00141
H23 -0.00019 0.01306 0.10154
H24 0.00038 0.00013 -0.00019
Al1 -0.00035 0.00145 -0.00046
Al2 -0.00015 -0.00809 -0.02169
Al3 0.00048 -0.00227 -0.00624
Al4 0.00014 -0.00780 -0.05951
Al5 -0.00006 0.00106 -0.00194
Al6 0.00002 0.00424 -0.01089
Cs1 0.00009 0.00048 0.00290
Cs2 0.00007 -0.00037 0.00232
Hg1 -0.00006 -0.00069 -0.00014
Hg2 -0.00017 -0.00064 -0.00025

H24 moved by 0.01500 0.00000 -0.00001; energy -42642.225743
H1 0.00013 -0.00014 0.00014
H2 -0.00049 0.00200 0.00002
H3 -0.00003 -0.00002 -0.00006
H4 0.00003 -0.00051 -0.00039
H5 0.00009 -0.00007 0.00005
H6 0.00002 0.00006 0.00007
H7 -0.00011 -0.00010 -0.00001
H8 -0.00010 0.00015 0.00000
H9 0.00025 0.00012 -0.00009
H10 -0.00014 -0.00019 -0.00004
H11 0.00000 -0.00015 0.00001
H12 0.00074 -0.00062 -0.00003
H13 -0.00003 -0.00011 0.00001
H14 0.13444 -0.22952 -0.02786
H15 0.00002 -0.00006 0.00012
H16 0.00098 0.00074 -0.00048
H17 -0.00003 0.00005 -0.00009
H18 0.00010 -0.00010 -0.00013
H19 0.00004 -0.00013 -0.00004
H20 0.00002 -0.00001 0.00014
H21 -0.00005 -0.00002 0.00001
H22 0.00016 -0.00014 0.00023
H23 -0.00015 0.00010 -0.00001
H24 -0.13766 0.22764 0.02948
Al1 -0.00029 0.00024 -0.00009
Al2 0.00017 0.00028 0.00079
Al3 0.00031 0.00010 -0.00027
Al4 0.00014 0.00017 -0.00001
Al5 0.00008 0.00057 -0.00025
Al6 -0.00010 0.00009 -0.00018
Cs1 0.00101 0.00052 -0.00091
Cs2 0.00032 0.00037 0.00062
Hg1 0.00040 -0.00131 -0.00035
Hg2 -0.00029 -0.00001 -0.00038

H24 moved by -0.01500 0.00000 0.00001; energy -42642.225709
H1 0.00015 -0.00013 -0.00009
H2 -0.00095 0.00045 0.00009
H3 0.00004 -0.00013 0.00000
H4 0.00064 -0.00040 -0.00014
H5 0.00005 -0.00009 0.00008
H6 0.00002 0.00008 0.00003
H7 -0.00016 -0.00012 -0.00003
H8 0.00012 0.00008 -0.00003
H9 0.00005 0.00012 -0.00012
H10 -0.00011 0.00030 0.00001
H11 -0.00003 -0.00023 0.00001
H12 -0.00078 0.00037 0.00031
H13 -0.00004 -0.00009 -0.00008
H14 -0.13908 0.22061 0.02663
H15 0.00011 -0.00004 -0.00004
H16 -0.00065 -0.00119 0.00062
H17 0.00002 0.00004 0.00003
H18 0.00004 -0.00010 -0.00026
H19 0.00002 -0.00011 -0.00015
H20 -0.00016 0.00028 -0.00016
H21 -0.00040 -0.00017 0.00028
H22 -0.00021 -0.00027 0.00001
H23 -0.00008 -0.00004 0.00016
H24 0.14313 -0.21827 -0.02850
Al1 -0.00038 0.00013 0.00005
Al2 -0.00037 -0.00033 -0.00062
Al3 0.00066 0.00000 -0.00002
Al4 0.00013 0.00015 -0.00004
Al5 -0.00021 -0.00039 -0.00015
Al6 0.00004 0.00050 0.00059
Cs1 -0.00087 -0.00084 0.00115
Cs2 -0.00018 -0.00020 0.00000
Hg1 -0.00054 0.00062 0.00026
Hg2 -0.00003 -0.00059 0.00011

H24 moved by 0.00003 0.01500 0.00004; energy -42642.224051
H1 0.00013 -0.00028 -0.00005
H2 -0.00064 0.00171 0.00014
H3 0.00004 -0.00007 0.00008
H4 0.00093 0.00090 -0.00001
H5 0.00014 -0.00006 -0.00008
H6 -0.00001 0.00007 -0.00007
H7 -0.00015 -0.00023 -0.00015
H8 0.00006 0.00027 -0.00014
H9 0.00029 0.00025 -0.00050
H10 -0.00008 0.00011 -0.00007
H11 0.00001 -0.00013 -0.00034
H12 -0.00024 -0.00036 0.00018
H13 -0.00003 0.00000 -0.00026
H14 -0.21299 0.35510 0.04241
H15 0.00008 0.00001 -0.00004
H16 0.00094 0.00007 -0.00113
H17 0.00004 -0.00006 -0.00031
H18 0.00004 -0.00003 -0.00031
H19 0.00004 -0.00005 -0.00026
H20 -0.00010 0.00005 -0.00005
H21 -0.00015 -0.00017 -0.00004
H22 -0.00021 -0.00039 0.00034
H23 -0.00013 0.00014 -0.00022
H24 0.21104 -0.36015 -0.04144
Al1 -0.00036 0.00016 0.00035
Al2 0.00025 -0.00011 0.00079
Al3 0.00046 0.00013 0.00021
Al4 0.00015 0.00020 0.00040
Al5 0.00019 0.00118 0.00058
Al6 -0.00016 -0.00029 0.00044
Cs1 0.00123 0.00011 -0.00111
Cs2 -0.00005 0.00105 0.00015
Hg1 -0.00079 0.00136 0.00026
Hg2 0.00007 -0.00049 0.00021

H24 moved by -0.00003 -0.01500 -0.00004; energy -42642.223938
H1 0.00015 0.00001 0.00010
H2 -0.00080 0.00077 -0.00004
H3 -0.00004 -0.00007 -0.00013
H4 -0.00025 -0.00178 -0.00052
H5 0.00001 -0.00010 0.00021
H6 0.00005 0.00007 0.00017
H7 -0.00012 0.00001 0.00010
H8 -0.00004 -0.00005 0.00011
H9 0.00002 -0.00001 0.00029
H10 -0.00016 0.00000 0.00005
H11 -0.00004 -0.00024 0.00035
H12 0.00020 0.00010 0.00008
H13 -0.00004 -0.00020 0.00019
H14 0.23799 -0.37785 -0.04738
H15 0.00005 -0.00011 0.00013
H16 -0.00059 -0.00052 0.00124
H17 -0.00005 0.00014 0.00025
H18 0.00009 -0.00017 -0.00007
H19 0.00002 -0.00020 0.00007
H20 -0.00005 0.00021 0.00002
H21 -0.00029 -0.00002 0.00032
H22 0.00017 -0.00002 -0.00010
H23 -0.00009 -0.00007 0.00036
H24 -0.23532 0.38334 0.04616
Al1 -0.00031 0.00021 -0.00038
Al2 -0.00044 0.00006 -0.00062
Al3 0.00052 -0.00003 -0.00050
Al4 0.00013 0.00011 -0.00045
Al5 -0.00033 -0.00098 -0.00096
Al6 0.00010 0.00087 -0.00004
Cs1 -0.00104 -0.00043 0.00133
Cs2 0.00020 -0.00085 0.00048
Hg1 0.00065 -0.00207 -0.00035
Hg2 -0.00035 -0.00015 -0.00048

H24 moved by 0.00004 0.00229 0.01482; energy -42642.226519
H1 0.00012 -0.00005 0.00002
H2 -0.00074 0.00136 0.00014
H3 -0.00002 0.00002 -0.00001
H4 0.00048 0.00009 0.00018
H5 0.00001 -0.00011 0.00013
H6 0.00002 0.00007 0.00005
H7 -0.00014 0.00003 0.00008
H8 0.00018 0.00007 0.00003
H9 0.00016 -0.00003 -0.00036
H10 -0.00013 -0.00011 -0.00001
H11 -0.00005 -0.00024 0.00021
H12 -0.00008 -0.00017 0.00017
H13 -0.00005 -0.00010 -0.00001
H14 -0.06164 0.10188 0.01659
H15 0.00007 -0.00007 0.00003
H16 -0.00030 -0.00069 0.00049
H17 -0.00010 0.00008 0.00019
H18 0.00002 -0.00007 -0.00022
H19 0.00007 -0.00021 -0.00017
H20 -0.00015 0.00018 -0.00002
H21 -0.00039 -0.00018 0.00035
H22 -0.00019 -0.00002 0.00022
H23 -0.00013 0.00019 0.00008
H24 0.06410 -0.10235 -0.02039
Al1 -0.00037 0.00023 -0.00009
Al2 0.00063 0.00032 0.00053
Al3 0.00053 0.00017 -0.00034
Al4 0.00014 0.00007 -0.00035
Al5 0.00004 -0.00053 -0.00073
Al6 -0.00037 0.00044 0.00079
Cs1 -0.00127 -0.00123 0.00173
Cs2 0.00016 0.00081 0.00087
Hg1 -0.00027 0.00014 -0.00016
Hg2 -0.00031 0.00000 -0.00005

H24 moved by -0.00004 -0.00229 -0.01482; energy -42642.226554
H1 0.00017 -0.00022 0.00003
H2 -0.00068 0.00111 -0.00004
H3 0.00003 -0.00017 -0.00004
H4 0.00018 -0.00098 -0.00068
H5 0.00013 -0.00005 0.00000
H6 0.00002 0.00007 0.00005
H7 -0.00013 -0.00024 -0.00012
H8 -0.00014 0.00015 -0.00005
H9 0.00013 0.00026 0.00015
H10 -0.00012 0.00022 -0.00001
H11 0.00002 -0.00013 -0.00019
H12 0.00004 -0.00008 0.00010
H13 -0.00002 -0.00011 -0.00006
H14 0.05868 -0.09538 -0.01139
H15 0.00006 -0.00004 0.00005
H16 0.00064 0.00025 -0.00035
H17 0.00008 0.00001 -0.00026
H18 0.00011 -0.00013 -0.00017
H19 -0.00001 -0.00004 -0.00002
H20 0.00000 0.00009 0.00000
H21 -0.00006 -0.00001 -0.00005
H22 0.00015 -0.00038 0.00002
H23 -0.00009 -0.00012 0.00007
H24 -0.06036 0.09622 0.01490
Al1 -0.00030 0.00014 0.00004
Al2 -0.00079 -0.00034 -0.00038
Al3 0.00045 -0.00007 0.00004
Al4 0.00014 0.00024 0.00030
Al5 -0.00018 0.00067 0.00031
Al6 0.00029 0.00018 -0.00036
Cs1 0.00146 0.00093 -0.00147
Cs2 -0.00004 -0.00067 -0.00024
Hg1 0.00012 -0.00085 0.00007
Hg2 -0.00001 -0.00057 -0.00024

Al1 moved by 0.01500 0.00000 -0.00001; energy -42642.225475
H1 0.01064 -0.00043 0.00015
H2 -0.00069 0.00115 0.00008
H3 0.01455 -0.00010 -0.00055
H4 0.00020 -0.00045 -0.00027
H5 0.03993 0.00486 -0.00361
H6 0.04635 -0.00442 0.00334
H7 -0.00499 -0.00008 -0.00002
H8 0.00029 0.00045 0.00048
H9 0.00047 -0.00020 -0.00063
H10 -0.00571 0.00004 0.00000
H11 0.00894 -0.00025 0.00036
H12 -0.00001 -0.00011 0.00020
H13 -0.00126 -0.00003 -0.00001
H14 0.00005 0.00041 -0.00007
H15 0.00016 0.00016 0.00037
H16 0.00193 -0.00023 0.00004
H17 0.00004 0.00005 -0.00003
H18 0.00023 -0.00036 -0.00051
H19 0.00958 0.00035 -0.00014
H20 0.00290 -0.00194 0.00249
H21 0.00272 0.00202 -0.00232
H22 0.00052 -0.00022 0.00011
H23 0.00007 0.00007 0.00008
H24 0.00036 -0.00017 -0.00014
Al1 -0.17361 -0.00031 0.00034
Al2 0.00155 -0.00007 -0.00001
Al3 0.04903 0.00001 -0.00014
Al4 -0.00110 0.00008 -0.00003
Al5 -0.00971 0.00000 -0.00007
Al6 0.00069 0.00039 0.00030
Cs1 0.00684 -0.00014 0.00009
Cs2 -0.00080 0.00010 0.00030
Hg1 0.00009 -0.00036 -0.00004
Hg2 -0.00026 -0.00028 -0.00013

Al1 moved by -0.01500 0.00000 0.00001; energy -42642.225486
H1 -0.01036 -0.00041 0.00011
H2 -0.00073 0.00131 0.00002
H3 -0.01454 -0.00011 -0.00070
H4 0.00047 -0.00044 -0.00026
H5 -0.04611 -0.00457 0.00340
H6 -0.03998 0.00502 -0.00358
H7 0.00472 -0.00006 -0.00001
H8 -0.00028 -0.00021 -0.00052
H9 -0.00016 0.00045 0.00041
H10 0.00546 0.00004 -0.00006
H11 -0.00897 -0.00025 0.00041
H12 -0.00003 -0.00014 0.00007
H13 0.00118 -0.00012 -0.00004
H14 0.00011 0.00028 0.00000
H15 -0.00006 -0.00029 -0.00028
H16 -0.00158 -0.00022 0.00010
H17 -0.00005 0.00005 -0.00002
H18 -0.00007 0.00014 0.00013
H19 -0.00952 0.00004 -0.00007
H20 -0.00301 0.00218 -0.00249
H21 -0.00319 -0.00224 0.00262
H22 -0.00056 -0.00017 0.00013
H23 -0.00030 0.00002 0.00006
H24 0.00027 -0.00012 -0.00008
Al1 0.17291 0.00013 0.00008
Al2 -0.00175 0.00000 0.00007
Al3 -0.04805 0.00005 -0.00002
Al4 0.00138 0.00017 -0.00001
Al5 0.00958 0.00002 -0.00009
Al6 -0.00075 0.00023 0.00017
Cs1 -0.00669 -0.00026 0.00031
Cs2 0.00095 0.00009 0.00031
Hg1 -0.00022 -0.00037 -0.00004
Hg2 -0.00007 -0.00028 -0.00015

Al1 moved by 0.00003 0.01500 0.00004; energy -42642.225357
H1 0.00016 0.05481 -0.00012
H2 -0.00074 0.00134 0.00002
H3 0.00003 0.01887 0.00582
H4 0.00036 0.00058 -0.00120
H5 -0.00174 0.01018 -0.00150
H6 0.00203 0.01033 -0.00153
H7 -0.00014 -0.00101 -0.00072
H8 -0.00315 -0.00137 -0.00466
H9 0.00327 -0.00132 -0.00477
H10 -0.00011 0.00551 0.00103
H11 0.00001 0.01945 0.00557
H12 -0.00007 -0.00004 0.00033
H13 -0.00002 -0.00057 -0.00112
H14 0.00006 0.00043 -0.00001
H15 -0.00419 -0.00753 -0.00036
H16 0.00020 -0.00007 0.00082
H17 0.00000 -0.00106 0.00093
H18 0.00431 -0.00758 -0.00059
H19 0.00012 0.04854 -0.00669
H20 -0.00347 0.00285 0.00173
H21 0.00330 0.00267 0.00180
H22 -0.00007 -0.01009 0.00172
H23 -0.00012 -0.00175 -0.00092
H24 0.00037 -0.00017 -0.00006
Al1 -0.00089 -0.18990 0.02429
Al2 -0.00010 -0.00453 0.00347
Al3 0.00061 -0.00268 0.00339
Al4 0.00011 0.00569 -0.00163
Al5 -0.00015 0.01063 -0.04926
Al6 0.00003 0.03421 0.02415
Cs1 0.00017 -0.00204 -0.00361
Cs2 0.00008 0.00711 0.00441
Hg1 -0.00006 -0.00066 -0.00071
Hg2 -0.00018 -0.00083 -0.00003

Al1 moved by -0.00003 -0.01500 -0.00004; energy -42642.225350
H1 0.00013 -0.04950 -0.00131
H2 -0.00069 0.00113 0.00009
H3 -0.00002 -0.01928 -0.00693
H4 0.00031 -0.00148 0.00069
H5 0.00260 -0.01041 0.00167
H6 -0.00271 -0.01025 0.00166
H7 -0.00013 0.00086 0.00070
H8 0.00319 0.00164 0.00466
H9 -0.00299 0.00160 0.00459
H10 -0.00014 -0.00542 -0.00108
H11 -0.00004 -0.01972 -0.00462
H12 0.00003 -0.00021 -0.00007
H13 -0.00005 0.00039 0.00106
H14 0.00010 0.00026 -0.00006
H15 0.00431 0.00739 0.00045
H16 0.00015 -0.00037 -0.00070
H17 -0.00001 0.00116 -0.00097
H18 -0.00416 0.00734 0.00021
H19 -0.00008 -0.05494 0.00659
H20 0.00333 -0.00257 -0.00175
H21 -0.00374 -0.00284 -0.00152
H22 0.00004 0.00974 -0.00151
H23 -0.00010 0.00184 0.00105
H24 0.00026 -0.00012 -0.00016
Al1 0.00024 0.19067 -0.02242
Al2 -0.00009 0.00449 -0.00336
Al3 0.00037 0.00272 -0.00364
Al4 0.00017 -0.00544 0.00158
Al5 0.00002 -0.00992 0.04816
Al6 -0.00009 -0.03393 -0.02364
Cs1 -0.00001 0.00173 0.00387
Cs2 0.00006 -0.00680 -0.00368
Hg1 -0.00007 -0.00007 0.00064
Hg2 -0.00015 0.00028 -0.00025

Al1 moved by 0.00004 0.00229 0.01482; energy -42642.224757
H1 0.00018 0.00378 0.02530
H2 -0.00043 0.00074 0.00011
H3 0.00006 0.00974 0.11516
H4 0.00035 -0.00011 -0.00160
H5 0.00364 -0.00071 0.01322
H6 -0.00326 -0.00063 0.01324
H7 -0.00014 0.00159 0.00168
H8 0.00005 -0.00032 0.00075
H9 0.00009 -0.00035 0.00064
H10 -0.00013 0.00080 0.00223
H11 0.00003 0.00747 0.06054
H12 -0.00023 0.00036 -0.00004
H13 -0.00004 -0.00055 0.00135
H14 0.00015 0.00011 -0.00016
H15 -0.00046 -0.00060 0.00074
H16 0.00005 0.00375 -0.00616
H17 0.00000 0.00071 0.00184
H18 0.00059 -0.00065 0.00049
H19 0.00008 0.00970 0.01447
H20 0.00210 0.00175 0.00288
H21 -0.00227 0.00152 0.00301
H22 -0.00004 0.00055 0.00099
H23 -0.00011 0.00008 0.00031
H24 0.00025 0.00022 -0.00023
Al1 -0.00083 -0.00570 -0.27244
Al2 -0.00014 0.00140 0.00191
Al3 0.00060 0.00445 -0.00598
Al4 0.00014 -0.00062 -0.00234
Al5 -0.00011 -0.04404 0.01669
Al6 -0.00001 0.00267 -0.00220
Cs1 -0.00001 -0.00386 0.00505
Cs2 0.00009 0.00554 0.00304
Hg1 -0.00009 -0.00018 0.00086
Hg2 -0.00016 0.00141 0.00463

Al1 moved by -0.00004 -0.00229 -0.01482; energy -42642.224770
H1 0.00010 -0.00491 -0.02508
H2 -0.00100 0.00172 0.00000
H3 -0.00005 -0.00932 -0.10609
H4 0.00032 -0.00079 0.00110
H5 -0.00264 0.00048 -0.01295
H6 0.00243 0.00071 -0.01301
H7 -0.00013 -0.00180 -0.00172
H8 -0.00001 0.00057 -0.00077
H9 0.00020 0.00061 -0.00084
H10 -0.00012 -0.00071 -0.00228
H11 -0.00006 -0.00743 -0.06703
H12 0.00019 -0.00061 0.00030
H13 -0.00003 0.00036 -0.00143
H14 0.00001 0.00058 0.00009
H15 0.00059 0.00049 -0.00065
H16 0.00030 -0.00413 0.00628
H17 -0.00001 -0.00062 -0.00191
H18 -0.00045 0.00044 -0.00087
H19 -0.00001 -0.00919 -0.01448
H20 -0.00223 -0.00149 -0.00290
H21 0.00182 -0.00171 -0.00272
H22 0.00000 -0.00095 -0.00074
H23 -0.00012 -0.00001 -0.00015
H24 0.00037 -0.00050 0.00000
Al1 0.00016 0.00468 0.26998
Al2 -0.00005 -0.00144 -0.00179
Al3 0.00037 -0.00430 0.00566
Al4 0.00014 0.00095 0.00228
Al5 -0.00002 0.04482 -0.01801
Al6 -0.00005 -0.00223 0.00260
Cs1 0.00016 0.00347 -0.00469
Cs2 0.00005 -0.00525 -0.00230
Hg1 -0.00005 -0.00055 -0.00095
Hg2 -0.00017 -0.00194 -0.00492

Al2 moved by 0.01500 0.00000 -0.00001; energy -42642.225506
H1 0.00025 -0.00014 0.00004
H2 -0.00036 0.00074 0.00026
H3 0.00000 -0.00008 -0.00003
H4 0.01029 -0.00055 -0.00037
H5 0.00035 0.00035 0.00069
H6 0.00032 -0.00037 -0.00058
H7 0.00037 -0.00013 -0.00002
H8 0.04868 0.00391 0.00056
H9 0.04287 -0.00406 0.00009
H10 0.00745 -0.00016 -0.00004
H11 -0.00127 -0.00017 0.00000
H12 -0.00017 -0.00041 -0.00091
H13 0.00905 -0.00002 -0.00033
H14 0.00017 0.00059 -0.00015
H15 0.00328 0.00209 -0.00241
H16 0.00027 -0.00019 0.00003
H17 0.00192 0.00003 -0.00002
H18 0.00322 -0.00221 0.00223
H19 -0.00532 -0.00012 -0.00007
H20 0.00007 -0.00015 -0.00023
H21 -0.00009 0.00017 0.00036
H22 -0.00469 -0.00026 0.00015
H23 0.00989 0.00037 -0.00003
H24 0.00059 0.00020 0.00055
Al1 0.00132 0.00018 -0.00004
Al2 -0.16974 0.00020 0.00047
Al3 0.00139 0.00011 -0.00011
Al4 -0.00988 0.00032 -0.00021
Al5 -0.00092 0.00011 -0.00017
Al6 0.04613 0.00028 0.00007
Cs1 0.00049 -0.00017 0.00011
Cs2 0.00060 0.00009 0.00032
Hg1 -0.00060 -0.00037 -0.00003
Hg2 0.00410 -0.00021 -0.00020

Al2 moved by -0.01500 0.00000 0.00001; energy -42642.225509
H1 0.00003 -0.00014 0.00002
H2 -0.00106 0.00171 -0.00015
H3 0.00000 -0.00006 0.00000
H4 -0.00964 -0.00033 0.00124
H5 -0.00019 -0.00052 -0.00054
H6 -0.00030 0.00051 0.00069
H7 -0.00064 -0.00010 -0.00001
H8 -0.04223 -0.00406 0.00006
H9 -0.04904 0.00391 0.00034
H10 -0.00770 -0.00041 0.00001
H11 0.00124 -0.00024 0.00000
H12 0.00012 0.00016 0.00117
H13 -0.00912 -0.00006 -0.00032
H14 0.00000 0.00009 0.00008
H15 -0.00312 -0.00218 0.00248
H16 0.00008 -0.00027 0.00008
H17 -0.00193 0.00006 -0.00004
H18 -0.00311 0.00202 -0.00262
H19 0.00538 -0.00009 -0.00007
H20 -0.00025 0.00043 0.00021
H21 -0.00032 -0.00034 -0.00007
H22 0.00465 -0.00021 0.00008
H23 -0.01011 0.00029 -0.00006
H24 0.00004 -0.00049 -0.00078
Al1 -0.00198 0.00021 0.00006
Al2 0.16962 0.00025 -0.00192
Al3 -0.00041 -0.00004 -0.00023
Al4 0.01016 0.00017 -0.00010
Al5 0.00079 0.00012 -0.00024
Al6 -0.04619 0.00039 0.00025
Cs1 -0.00033 -0.00017 0.00013
Cs2 -0.00046 0.00010 0.00032
Hg1 0.00047 -0.00038 -0.00003
Hg2 -0.00443 -0.00034 -0.00005

Al2 moved by 0.00003 0.01500 0.00004; energy -42642.225368
H1 0.00013 -0.00210 -0.00092
H2 -0.00099 0.00229 -0.00025
H3 0.00002 0.00080 -0.00050
H4 0.00031 0.01329 0.00139
H5 -0.00300 -0.00148 -0.00426
H6 0.00305 -0.00130 -0.00430
H7 -0.00016 -0.00995 0.00219
H8 -0.00112 0.00919 -0.00115
H9 0.00158 0.00924 -0.00128
H10 -0.00002 0.05684 -0.00106
H11 -0.00001 -0.00039 -0.00068
H12 -0.00042 -0.00027 0.00126
H13 0.00002 0.01929 0.00660
H14 0.00026 0.00114 0.00015
H15 0.00375 0.00260 0.00193
H16 0.00023 -0.00072 0.00104
H17 0.00001 -0.00022 0.00157
H18 -0.00359 0.00252 0.00172
H19 0.00004 0.00550 0.00098
H20 0.00412 -0.00718 -0.00019
H21 -0.00441 -0.00741 -0.00008
H22 -0.00002 -0.00115 -0.00054
H23 -0.00011 0.05102 0.00067
H24 0.00061 -0.00022 0.00024
Al1 -0.00036 -0.00432 0.00213
Al2 -0.00045 -0.18841 0.02870
Al3 0.00056 0.03286 0.02136
Al4 0.00015 0.01284 -0.04986
Al5 -0.00010 0.00569 -0.00184
Al6 0.00006 -0.00273 0.00319
Cs1 0.00007 -0.00110 -0.00017
Cs2 0.00006 0.00146 -0.00112
Hg1 -0.00010 0.00332 -0.00569
Hg2 -0.00015 -0.00094 -0.00124

Al2 moved by -0.00003 -0.01500 -0.00004; energy -42642.225371
H1 0.00015 0.00181 0.00098
H2 -0.00042 0.00015 0.00036
H3 -0.00001 -0.00094 0.00045
H4 0.00034 -0.01408 -0.00059
H5 0.00313 0.00128 0.00437
H6 -0.00300 0.00140 0.00438
H7 -0.00012 0.00969 -0.00219
H8 0.00037 -0.00893 0.00106
H9 -0.00051 -0.00897 0.00101
H10 -0.00021 -0.05036 0.00134
H11 -0.00002 0.00001 0.00069
H12 0.00039 0.00005 -0.00101
H13 -0.00009 -0.01959 -0.00746
H14 -0.00009 -0.00047 -0.00022
H15 -0.00361 -0.00272 -0.00184
H16 0.00012 0.00027 -0.00091
H17 -0.00002 0.00031 -0.00161
H18 0.00372 -0.00273 -0.00209
H19 0.00002 -0.00573 -0.00114
H20 -0.00427 0.00747 0.00017
H21 0.00397 0.00724 0.00037
H22 -0.00002 0.00068 0.00076
H23 -0.00012 -0.05651 0.00116
H24 0.00001 -0.00006 -0.00046
Al1 -0.00030 0.00469 -0.00215
Al2 0.00025 0.18787 -0.03159
Al3 0.00042 -0.03249 -0.02175
Al4 0.00013 -0.01308 0.05049
Al5 -0.00004 -0.00546 0.00143
Al6 -0.00012 0.00337 -0.00279
Cs1 0.00009 0.00077 0.00043
Cs2 0.00008 -0.00127 0.00174
Hg1 -0.00003 -0.00404 0.00561
Hg2 -0.00018 0.00036 0.00098

Al2 moved by 0.00004 0.00229 0.01482; energy -42642.224871
H1 0.00014 -0.00019 0.00044
H2 0.00020 -0.00091 -0.00137
H3 0.00000 0.00001 -0.00188
H4 0.00025 0.00707 0.12282
H5 -0.00014 -0.00072 0.00088
H6 0.00022 -0.00060 0.00089
H7 -0.00013 0.00110 0.00147
H8 0.00500 -0.00030 0.01092
H9 -0.00451 -0.00036 0.01088
H10 -0.00006 0.01296 0.01143
H11 -0.00001 -0.00123 0.00182
H12 -0.00257 0.00338 0.00239
H13 -0.00004 0.00800 0.04682
H14 -0.00014 -0.00052 -0.00068
H15 -0.00227 0.00173 0.00299
H16 0.00031 0.00031 0.00291
H17 0.00000 0.00536 -0.00676
H18 0.00243 0.00169 0.00277
H19 0.00004 -0.00013 0.00212
H20 0.00066 -0.00055 0.00133
H21 -0.00092 -0.00075 0.00141
H22 0.00001 0.00238 0.00255
H23 -0.00006 0.00377 0.02243
H24 0.00105 0.00055 0.00029
Al1 -0.00037 0.00287 0.00164
Al2 0.00047 0.00212 -0.25718
Al3 0.00048 0.00359 -0.00308
Al4 0.00009 -0.04751 0.01828
Al5 -0.00009 -0.00047 -0.00427
Al6 0.00012 0.00319 -0.00576
Cs1 0.00009 0.00171 0.00874
Cs2 0.00006 -0.00026 0.00376
Hg1 -0.00004 -0.00457 -0.00059
Hg2 -0.00026 -0.00274 -0.00044

Al2 moved by -0.00004 -0.00229 -0.01482; energy -42642.224846
H1 0.00014 -0.00008 -0.00038
H2 -0.00162 0.00334 0.00149
H3 0.00000 -0.00014 0.00183
H4 0.00050 -0.00779 -0.13331
H5 0.00028 0.00053 -0.00073
H6 -0.00018 0.00072 -0.00078
H7 -0.00014 -0.00132 -0.00151
H8 -0.00583 0.00059 -0.01114
H9 0.00566 0.00066 -0.01128
H10 -0.00019 -0.01350 -0.01168
H11 -0.00002 0.00084 -0.00179
H12 0.00253 -0.00359 -0.00216
H13 -0.00004 -0.00855 -0.04159
H14 0.00031 0.00118 0.00061
H15 0.00241 -0.00184 -0.00290
H16 0.00003 -0.00075 -0.00278
H17 -0.00001 -0.00530 0.00671
H18 -0.00230 -0.00190 -0.00315
H19 0.00002 -0.00008 -0.00226
H20 -0.00081 0.00082 -0.00135
H21 0.00049 0.00057 -0.00112
H22 -0.00005 -0.00279 -0.00231
H23 -0.00017 -0.00288 -0.02248
H24 -0.00044 -0.00082 -0.00052
Al1 -0.00029 -0.00250 -0.00167
Al2 -0.00075 -0.00153 0.26181
Al3 0.00050 -0.00337 0.00276
Al4 0.00019 0.04713 -0.01748
Al5 -0.00004 0.00064 0.00386
Al6 -0.00018 -0.00264 0.00619
Cs1 0.00006 -0.00206 -0.00848
Cs2 0.00009 0.00044 -0.00312
Hg1 -0.00009 0.00381 0.00052
Hg2 -0.00007 0.00218 0.00018

Al3 moved by 0.01500 0.00000 -0.00001; energy -42642.225247
H1 -0.00733 -0.00013 0.00001
H2 -0.00074 0.00142 -0.00019
H3 -0.01002 -0.00004 -0.00003
H4 0.00021 -0.00048 -0.00025
H5 0.03077 -0.01899 0.02391
H6 0.02905 0.01751 -0.02216
H7 0.00970 -0.00038 -0.00021
H8 0.00055 -0.00057 -0.00006
H9 0.00064 0.00080 -0.00004
H10 0.00899 0.00058 0.00034
H11 -0.00777 -0.00019 0.00001
H12 -0.00023 -0.00003 0.00008
H13 0.00056 -0.00014 -0.00004
H14 0.00007 0.00009 0.00025
H15 0.00061 0.00060 0.00012
H16 -0.00884 -0.00024 0.00018
H17 0.00007 0.00003 -0.00004
H18 0.00060 -0.00077 -0.00025
H19 -0.00484 -0.00007 -0.00009
H20 0.03663 -0.02235 0.02675
H21 0.03876 0.02430 -0.02914
H22 -0.00487 -0.00013 0.00021
H23 0.00043 0.00000 0.00008
H24 0.00014 -0.00017 -0.00007
Al1 0.04821 -0.00007 0.00031
Al2 0.00081 0.00002 0.00005
Al3 -0.20484 -0.00077 0.00041
Al4 0.00071 0.00026 -0.00003
Al5 0.04655 0.00037 -0.00067
Al6 -0.00089 0.00023 0.00013
Cs1 -0.00200 -0.00017 0.00016
Cs2 0.00015 0.00009 0.00034
Hg1 -0.00189 -0.00035 0.00006
Hg2 0.00006 -0.00029 -0.00016

Al3 moved by -0.01500 0.00000 0.00001; energy -42642.225232
H1 0.00761 -0.00015 0.00006
H2 -0.00069 0.00104 0.00029
H3 0.01002 -0.00007 -0.00001
H4 0.00046 -0.00042 -0.00027
H5 -0.02897 0.01742 -0.02204
H6 -0.03066 -0.01877 0.02399
H7 -0.00997 -0.00046 -0.00029
H8 -0.00050 0.00080 0.00004
H9 -0.00037 -0.00056 -0.00016
H10 -0.00924 0.00025 0.00014
H11 0.00774 -0.00017 -0.00001
H12 0.00019 -0.00022 0.00019
H13 -0.00063 -0.00007 -0.00002
H14 0.00010 0.00059 -0.00032
H15 -0.00045 -0.00071 -0.00004
H16 0.00919 -0.00025 -0.00007
H17 -0.00008 0.00007 -0.00001
H18 -0.00049 0.00057 -0.00013
H19 0.00490 -0.00016 -0.00011
H20 -0.03870 0.02426 -0.02881
H21 -0.03727 -0.02282 0.02738
H22 0.00483 -0.00027 0.00006
H23 -0.00066 0.00007 0.00006
H24 0.00049 -0.00011 -0.00015
Al1 -0.04887 -0.00011 0.00035
Al2 -0.00100 -0.00009 0.00009
Al3 0.20579 0.00023 -0.00019
Al4 -0.00044 0.00008 -0.00004
Al5 -0.04668 0.00036 -0.00045
Al6 0.00082 0.00036 0.00026
Cs1 0.00215 -0.00016 0.00010
Cs2 0.00000 0.00011 0.00033
Hg1 0.00176 -0.00037 -0.00010
Hg2 -0.00039 -0.00028 -0.00014

Al3 moved by 0.00003 0.01500 0.00004; energy -42642.225307
H1 0.00012 0.00788 -0.00516
H2 -0.00063 0.00096 -0.00038
H3 -0.00003 0.00112 0.00369
H4 0.00049 -0.00700 -0.00419
H5 -0.01628 0.02190 -0.01750
H6 0.01650 0.02203 -0.01766
H7 -0.00008 0.03245 0.02412
H8 0.00270 -0.00464 0.00089
H9 -0.00255 -0.00464 0.00080
H10 -0.00005 0.04003 0.02653
H11 0.00000 0.00778 -0.00485
H12 -0.00025 0.00036 0.00051
H13 -0.00006 -0.00689 0.00289
H14 -0.00005 0.00010 -0.00029
H15 -0.00292 -0.00501 0.00105
H16 0.00019 0.00158 0.00451
H17 -0.00002 -0.00799 -0.00395
H18 0.00305 -0.00507 0.00081
H19 0.00001 -0.00553 -0.00031
H20 -0.02159 0.02430 -0.01996
H21 0.02185 0.02437 -0.02030
H22 -0.00003 -0.00518 -0.00004
H23 -0.00013 -0.00722 0.00359
H24 0.00036 -0.00007 0.00000
Al1 -0.00025 -0.00251 0.00485
Al2 -0.00002 0.03276 -0.00166
Al3 -0.00042 -0.19628 0.02212
Al4 0.00017 0.03470 -0.00112
Al5 0.00001 -0.00242 0.00281
Al6 -0.00005 0.01277 -0.00363
Cs1 0.00009 0.00098 -0.00362
Cs2 0.00008 -0.00042 0.00265
Hg1 -0.00004 -0.00427 0.00226
Hg2 -0.00018 -0.00097 0.00055

Al3 moved by -0.00003 -0.01500 -0.00004; energy -42642.225302
H1 0.00016 -0.00813 0.00520
H2 -0.00079 0.00149 0.00049
H3 0.00004 -0.00128 -0.00369
H4 0.00018 0.00604 0.00367
H5 0.01704 -0.02202 0.01816
H6 -0.01710 -0.02185 0.01829
H7 -0.00018 -0.03016 -0.02188
H8 -0.00270 0.00486 -0.00090
H9 0.00287 0.00487 -0.00100
H10 -0.00021 -0.04306 -0.02927
H11 -0.00003 -0.00817 0.00488
H12 0.00020 -0.00061 -0.00024
H13 -0.00001 0.00679 -0.00300
H14 0.00021 0.00058 0.00022
H15 0.00302 0.00489 -0.00097
H16 0.00015 -0.00202 -0.00442
H17 0.00001 0.00813 0.00389
H18 -0.00289 0.00486 -0.00120
H19 0.00005 0.00521 0.00012
H20 0.02074 -0.02415 0.01938
H21 -0.02155 -0.02466 0.02001
H22 -0.00001 0.00486 0.00030
H23 -0.00010 0.00714 -0.00340
H24 0.00026 -0.00022 -0.00022
Al1 -0.00042 0.00290 -0.00481
Al2 -0.00017 -0.03273 0.00142
Al3 0.00139 0.19711 -0.02204
Al4 0.00011 -0.03432 0.00148
Al5 -0.00014 0.00257 -0.00332
Al6 -0.00002 -0.01217 0.00403
Cs1 0.00006 -0.00130 0.00392
Cs2 0.00006 0.00059 -0.00200
Hg1 -0.00009 0.00353 -0.00227
Hg2 -0.00015 0.00042 -0.00083

Al3 moved by 0.00004 0.00229 0.01482; energy -42642.225201
H1 0.00018 -0.00450 0.01169
H2 -0.00059 0.00047 0.00000
H3 0.00000 -0.00102 -0.00445
H4 0.00042 -0.00584 -0.00360
H5 0.01697 -0.01371 0.02910
H6 -0.01675 -0.01347 0.02911
H7 -0.00008 0.02155 0.03714
H8 0.00298 -0.00265 0.00263
H9 -0.00284 -0.00266 0.00255
H10 -0.00007 0.02733 0.03484
H11 -0.00004 -0.00492 0.01095
H12 -0.00025 0.00050 0.00001
H13 -0.00006 -0.00461 0.00720
H14 0.00025 -0.00028 -0.00010
H15 -0.00306 -0.00321 0.00276
H16 0.00010 -0.00201 -0.00345
H17 0.00000 -0.00580 -0.00428
H18 0.00321 -0.00327 0.00252
H19 0.00001 0.00387 0.00275
H20 0.02148 -0.01567 0.02992
H21 -0.02175 -0.01590 0.03016
H22 -0.00006 0.00400 0.00326
H23 -0.00011 -0.00509 0.00732
H24 0.00020 0.00022 -0.00034
Al1 -0.00027 0.00324 -0.00562
Al2 -0.00003 0.02629 -0.00639
Al3 0.00006 -0.00744 -0.21171
Al4 0.00017 0.02822 -0.00621
Al5 0.00004 0.00282 -0.00565
Al6 -0.00008 -0.00214 -0.01451
Cs1 0.00007 -0.00398 0.00959
Cs2 0.00010 0.00048 0.00528
Hg1 -0.00004 -0.00094 0.00722
Hg2 -0.00019 0.00011 0.00029

Al3 moved by -0.00004 -0.00229 -0.01482; energy -42642.225209
H1 0.00011 0.00422 -0.01159
H2 -0.00083 0.00199 0.00010
H3 0.00001 0.00087 0.00449
H4 0.00024 0.00492 0.00302
H5 -0.01596 0.01287 -0.02868
H6 0.01593 0.01294 -0.02873
H7 -0.00018 -0.01916 -0.03546
H8 -0.00296 0.00288 -0.00266
H9 0.00314 0.00291 -0.00276
H10 -0.00019 -0.03004 -0.03630
H11 0.00001 0.00455 -0.01096
H12 0.00020 -0.00075 0.00026
H13 -0.00001 0.00442 -0.00726
H14 -0.00010 0.00097 0.00002
H15 0.00319 0.00308 -0.00267
H16 0.00025 0.00155 0.00350
H17 -0.00001 0.00592 0.00427
H18 -0.00306 0.00305 -0.00289
H19 0.00005 -0.00414 -0.00293
H20 -0.02258 0.01665 -0.03007
H21 0.02224 0.01642 -0.02997
H22 0.00002 -0.00437 -0.00302
H23 -0.00012 0.00514 -0.00717
H24 0.00043 -0.00051 0.00012
Al1 -0.00040 -0.00292 0.00562
Al2 -0.00016 -0.02633 0.00650
Al3 0.00093 0.00772 0.21076
Al4 0.00011 -0.02784 0.00617
Al5 -0.00018 -0.00256 0.00521
Al6 0.00001 0.00273 0.01491
Cs1 0.00008 0.00355 -0.00924
Cs2 0.00004 -0.00027 -0.00466
Hg1 -0.00010 0.00020 -0.00737
Hg2 -0.00014 -0.00067 -0.00057

Al4 moved by 0.01500 0.00000 -0.00001; energy -42642.225467
H1 -0.00118 -0.00009 0.00004
H2 -0.00070 0.00119 0.00005
H3 0.00005 -0.00006 -0.00002
H4 0.00213 -0.00044 -0.00023
H5 0.00022 -0.00035 -0.00024
H6 0.00015 0.00033 0.00035
H7 0.00889 0.00030 -0.00001
H8 0.00316 -0.00207 0.00251
H9 0.00328 0.00224 -0.00260
H10 0.00035 0.00006 -0.00002
H11 0.00015 -0.00017 0.00000
H12 -0.00003 -0.00013 0.00014
H13 0.01028 -0.00039 0.00006
H14 0.00009 0.00037 -0.00002
H15 0.04697 -0.00468 0.00343
H16 0.00003 -0.00024 0.00005
H17 0.01499 0.00002 -0.00070
H18 0.04104 0.00496 -0.00385
H19 -0.00484 -0.00005 -0.00007
H20 0.00013 0.00041 0.00043
H21 0.00001 -0.00035 -0.00033
H22 -0.00570 -0.00026 0.00008
H23 0.00914 -0.00002 0.00037
H24 0.00032 -0.00013 -0.00011
Al1 -0.00157 0.00012 -0.00001
Al2 -0.01012 -0.00006 0.00016
Al3 0.00106 0.00009 -0.00010
Al4 -0.17527 -0.00020 0.00025
Al5 0.00180 0.00008 -0.00029
Al6 0.04864 0.00021 0.00022
Cs1 -0.00093 -0.00010 0.00016
Cs2 0.00750 0.00003 0.00047
Hg1 -0.00006 -0.00036 -0.00004
Hg2 0.00002 -0.00027 -0.00015

Al4 moved by -0.01500 0.00000 0.00001; energy -42642.225462
H1 0.00146 -0.00013 0.00003
H2 -0.00073 0.00127 0.00006
H3 -0.00004 -0.00007 -0.00002
H4 -0.00146 -0.00045 -0.00028
H5 -0.00006 0.00017 0.00037
H6 -0.00013 -0.00020 -0.00025
H7 -0.00916 0.00018 -0.00006
H8 -0.00310 0.00227 -0.00252
H9 -0.00300 -0.00202 0.00241
H10 -0.00059 0.00008 -0.00001
H11 -0.00018 -0.00018 0.00000
H12 -0.00001 -0.00012 0.00013
H13 -0.01035 -0.00042 0.00009
H14 0.00007 0.00032 -0.00005
H15 -0.04048 0.00500 -0.00372
H16 0.00032 -0.00021 0.00007
H17 -0.01500 0.00000 -0.00049
H18 -0.04730 -0.00474 0.00310
H19 0.00490 -0.00012 -0.00010
H20 -0.00029 -0.00013 -0.00046
H21 -0.00043 0.00017 0.00060
H22 0.00566 -0.00018 0.00012
H23 -0.00937 -0.00005 0.00050
H24 0.00031 -0.00015 -0.00011
Al1 0.00090 0.00018 -0.00002
Al2 0.00992 -0.00017 0.00024
Al3 -0.00009 0.00003 -0.00015
Al4 0.17556 0.00003 0.00017
Al5 -0.00194 0.00008 -0.00020
Al6 -0.04870 0.00034 0.00031
Cs1 0.00108 -0.00023 0.00008
Cs2 -0.00735 0.00009 0.00031
Hg1 -0.00007 -0.00037 -0.00004
Hg2 -0.00035 -0.00028 -0.00013

Al4 moved by 0.00003 0.01500 0.00004; energy -42642.225270
H1 0.00015 -0.00060 -0.00094
H2 -0.00067 0.00110 0.00023
H3 0.00000 -0.00119 0.00115
H4 0.00030 -0.00069 0.00046
H5 0.00440 -0.00761 -0.00022
H6 -0.00434 -0.00750 -0.00021
H7 -0.00013 0.05371 -0.00690
H8 -0.00342 0.00276 0.00166
H9 0.00358 0.00278 0.00161
H10 -0.00017 -0.01016 0.00169
H11 -0.00002 -0.00214 -0.00109
H12 0.00000 -0.00012 0.00000
H13 -0.00002 0.05827 -0.00088
H14 0.00007 0.00028 0.00006
H15 0.00182 0.01005 -0.00138
H16 0.00016 0.00023 -0.00109
H17 0.00002 0.01850 0.00521
H18 -0.00141 0.00999 -0.00167
H19 0.00004 -0.00086 -0.00066
H20 -0.00332 -0.00154 -0.00471
H21 0.00303 -0.00176 -0.00455
H22 -0.00002 0.00537 0.00114
H23 -0.00005 0.01989 0.00563
H24 0.00032 -0.00010 -0.00020
Al1 -0.00038 0.00572 -0.00168
Al2 -0.00006 0.01322 -0.05011
Al3 0.00059 0.03432 0.02294
Al4 -0.00032 -0.20145 0.02682
Al5 -0.00011 -0.00426 0.00301
Al6 0.00003 -0.00261 0.00347
Cs1 0.00014 0.00757 0.00493
Cs2 0.00003 -0.00188 -0.00336
Hg1 -0.00007 0.00040 -0.00004
Hg2 -0.00015 0.00030 -0.00031

Al4 moved by -0.00003 -0.01500 -0.00004; energy -42642.225263
H1 0.00013 0.00035 0.00099
H2 -0.00075 0.00136 -0.00012
H3 0.00001 0.00106 -0.00119
H4 0.00037 -0.00020 -0.00098
H5 -0.00425 0.00742 0.00035
H6 0.00436 0.00761 0.00032
H7 -0.00015 -0.06037 0.00703
H8 0.00345 -0.00253 -0.00168
H9 -0.00329 -0.00254 -0.00182
H10 -0.00008 0.01032 -0.00175
H11 -0.00001 0.00179 0.00109
H12 -0.00004 -0.00013 0.00026
H13 -0.00005 -0.05264 -0.00069
H14 0.00009 0.00041 -0.00013
H15 -0.00242 -0.01022 0.00150
H16 0.00018 -0.00068 0.00123
H17 -0.00003 -0.01866 -0.00632
H18 0.00229 -0.01025 0.00132
H19 0.00003 0.00068 0.00049
H20 0.00320 0.00186 0.00472
H21 -0.00350 0.00162 0.00486
H22 -0.00002 -0.00579 -0.00092
H23 -0.00018 -0.01973 -0.00456
H24 0.00030 -0.00019 -0.00002
Al1 -0.00028 -0.00541 0.00165
Al2 -0.00013 -0.01270 0.04954
Al3 0.00039 -0.03456 -0.02312
Al4 0.00060 0.20219 -0.02502
Al5 -0.00002 0.00444 -0.00346
Al6 -0.00010 0.00316 -0.00303
Cs1 0.00001 -0.00777 -0.00456
Cs2 0.00012 0.00210 0.00399
Hg1 -0.00006 -0.00113 -0.00004
Hg2 -0.00018 -0.00086 0.00004

Al4 moved by 0.00004 0.00229 0.01482; energy -42642.224809
H1 0.00014 -0.00078 0.00167
H2 -0.00043 0.00082 -0.00030
H3 0.00001 0.00050 0.00169
H4 0.00050 0.00492 -0.00608
H5 0.00052 -0.00076 0.00084
H6 -0.00042 -0.00057 0.00081
H7 -0.00006 0.00942 0.01407
H8 0.00239 0.00221 0.00291
H9 -0.00226 0.00228 0.00283
H10 -0.00013 0.00100 0.00029
H11 -0.00002 -0.00032 0.00017
H12 -0.00052 0.00059 0.00023
H13 -0.00002 0.00447 0.02603
H14 0.00022 0.00002 0.00028
H15 -0.00353 -0.00055 0.01352
H16 0.00020 -0.00023 -0.00160
H17 0.00001 0.00937 0.11155
H18 0.00385 -0.00062 0.01321
H19 0.00002 0.00183 0.00191
H20 -0.00017 -0.00079 0.00096
H21 -0.00016 -0.00102 0.00116
H22 -0.00004 0.00024 0.00256
H23 -0.00011 0.00940 0.05915
H24 0.00033 0.00029 -0.00051
Al1 -0.00035 -0.00054 -0.00234
Al2 -0.00016 -0.04737 0.01757
Al3 0.00051 0.00395 -0.00261
Al4 -0.00044 -0.00501 -0.26555
Al5 -0.00009 0.00241 0.00167
Al6 0.00017 0.00423 -0.00628
Cs1 0.00017 0.00620 0.00329
Cs2 0.00015 -0.00389 0.00526
Hg1 -0.00008 -0.00109 0.00095
Hg2 -0.00016 -0.00059 0.00069

Al4 moved by -0.00004 -0.00229 -0.01482; energy -42642.224822
H1 0.00014 0.00052 -0.00163
H2 -0.00099 0.00165 0.00040
H3 0.00000 -0.00065 -0.00175
H4 0.00017 -0.00578 0.00556
H5 -0.00038 0.00059 -0.00071
H6 0.00046 0.00071 -0.00071
H7 -0.00021 -0.00884 -0.01395
H8 -0.00235 -0.00199 -0.00293
H9 0.00254 -0.00204 -0.00303
H10 -0.00012 -0.00088 -0.00030
H11 -0.00001 -0.00006 -0.00015
H12 0.00048 -0.00083 0.00005
H13 -0.00005 -0.00555 -0.02592
H14 -0.00005 0.00067 -0.00036
H15 0.00280 0.00038 -0.01330
H16 0.00015 -0.00021 0.00176
H17 -0.00003 -0.00875 -0.10276
H18 -0.00285 0.00035 -0.01346
H19 0.00004 -0.00206 -0.00209
H20 0.00004 0.00109 -0.00099
H21 -0.00029 0.00087 -0.00088
H22 0.00000 -0.00068 -0.00235
H23 -0.00010 -0.00885 -0.06531
H24 0.00030 -0.00057 0.00030
Al1 -0.00031 0.00092 0.00229
Al2 -0.00003 0.04795 -0.01831
Al3 0.00047 -0.00402 0.00234
Al4 0.00071 0.00386 0.26313
Al5 -0.00004 -0.00223 -0.00210
Al6 -0.00023 -0.00358 0.00667
Cs1 -0.00002 -0.00642 -0.00293
Cs2 0.00000 0.00401 -0.00453
Hg1 -0.00006 0.00037 -0.00107
Hg2 -0.00017 0.00003 -0.00097

Al5 moved by 0.01500 0.00000 -0.00001; energy -42642.225512
H1 0.00944 -0.00004 -0.00028
H2 -0.00062 0.00097 0.00102
H3 0.00199 -0.00006 -0.00004
H4 0.00058 -0.00040 -0.00024
H5 0.00313 -0.00220 0.00252
H6 0.00308 0.00220 -0.00237
H7 -0.00558 -0.00005 0.00007
H8 0.00011 -0.00008 -0.00028
H9 0.00024 0.00029 0.00016
H10 -0.00527 0.00007 -0.00001
H11 0.01008 0.00002 -0.00005
H12 0.00038 -0.00053 -0.00010
H13 0.00006 -0.00010 -0.00002
H14 0.00036 0.00069 -0.00068
H15 0.00035 -0.00045 -0.00055
H16 0.01097 -0.00014 0.00170
H17 -0.00013 0.00006 -0.00001
H18 0.00034 0.00028 0.00039
H19 0.00050 -0.00015 -0.00009
H20 0.04808 0.00446 -0.00050
H21 0.04155 -0.00498 0.00106
H22 0.00780 -0.00025 0.00000
H23 -0.00127 0.00003 0.00006
H24 0.00046 0.00012 -0.00004
Al1 -0.00998 0.00022 -0.00016
Al2 -0.00095 -0.00001 0.00005
Al3 0.04710 0.00005 -0.00020
Al4 0.00201 0.00012 -0.00001
Al5 -0.16896 0.00019 -0.00184
Al6 0.00072 0.00041 0.00026
Cs1 0.00058 -0.00019 0.00013
Cs2 0.00038 0.00011 0.00033
Hg1 0.00323 -0.00040 -0.00015
Hg2 -0.00075 -0.00024 -0.00012

Al5 moved by -0.01500 0.00000 0.00001; energy -42642.225514
H1 -0.00916 -0.00011 -0.00027
H2 -0.00080 0.00149 -0.00092
H3 -0.00198 -0.00008 -0.00002
H4 0.00009 -0.00052 -0.00029
H5 -0.00302 0.00206 -0.00240
H6 -0.00302 -0.00204 0.00245
H7 0.00531 -0.00013 -0.00007
H8 -0.00011 0.00032 0.00025
H9 0.00009 -0.00004 -0.00037
H10 0.00502 -0.00002 -0.00002
H11 -0.01012 0.00015 -0.00015
H12 -0.00042 0.00030 0.00037
H13 -0.00013 -0.00013 -0.00004
H14 -0.00020 0.00000 0.00060
H15 -0.00024 0.00033 0.00065
H16 -0.01060 -0.00018 -0.00022
H17 0.00012 0.00004 -0.00003
H18 -0.00018 -0.00050 -0.00076
H19 -0.00044 -0.00011 -0.00009
H20 -0.04184 -0.00461 0.00109
H21 -0.04838 0.00438 -0.00014
H22 -0.00784 -0.00090 0.00025
H23 0.00104 -0.00001 0.00007
H24 0.00017 -0.00040 -0.00018
Al1 0.00931 0.00031 -0.00012
Al2 0.00076 0.00004 0.00008
Al3 -0.04613 0.00009 -0.00018
Al4 -0.00173 0.00022 0.00003
Al5 0.16881 0.00058 -0.00008
Al6 -0.00078 0.00017 0.00010
Cs1 -0.00043 -0.00015 0.00014
Cs2 -0.00023 0.00008 0.00029
Hg1 -0.00336 -0.00033 0.00009
Hg2 0.00042 -0.00031 -0.00015

Al5 moved by 0.00003 0.01500 0.00004; energy -42642.225360
H1 0.00018 0.01970 0.00430
H2 -0.00060 0.00065 -0.00004
H3 0.00000 0.00004 0.00013
H4 0.00035 -0.00155 0.00075
H5 -0.00351 0.00262 0.00157
H6 0.00364 0.00280 0.00155
H7 -0.00014 0.00537 0.00077
H8 0.00408 -0.00730 -0.00028
H9 -0.00397 -0.00735 -0.00034
H10 -0.00015 -0.00080 -0.00084
H11 0.00000 0.04376 -0.00033
H12 -0.00047 0.00119 0.00013
H13 -0.00005 -0.00211 -0.00120
H14 0.00006 0.00022 0.00036
H15 0.00338 -0.00160 -0.00493
H16 0.00021 0.01391 0.01297
H17 -0.00002 0.00089 -0.00104
H18 -0.00327 -0.00164 -0.00518
H19 -0.00002 -0.01024 0.00184
H20 -0.00220 0.00936 -0.00104
H21 0.00211 0.00912 -0.00084
H22 0.00019 0.06262 -0.00641
H23 -0.00011 -0.00034 -0.00085
H24 0.00080 0.00095 -0.00089
Al1 -0.00038 0.01020 -0.04618
Al2 -0.00010 0.00559 -0.00136
Al3 0.00059 -0.00243 0.00293
Al4 0.00014 -0.00420 0.00300
Al5 -0.00063 -0.18979 0.01407
Al6 0.00001 0.03583 0.02343
Cs1 0.00009 0.00126 -0.00081
Cs2 0.00007 -0.00074 -0.00002
Hg1 -0.00013 -0.00024 0.00114
Hg2 -0.00013 0.00423 0.00364

Al5 moved by -0.00003 -0.01500 -0.00004; energy -42642.225365
H1 0.00010 -0.02007 -0.00503
H2 -0.00082 0.00179 0.00015
H3 0.00001 -0.00019 -0.00016
H4 0.00032 0.00065 -0.00128
H5 0.00365 -0.00280 -0.00143
H6 -0.00359 -0.00267 -0.00144
H7 -0.00013 -0.00557 -0.00078
H8 -0.00407 0.00755 0.00025
H9 0.00428 0.00761 0.00013
H10 -0.00010 0.00084 0.00081
H11 -0.00002 -0.04929 0.00194
H12 0.00042 -0.00141 0.00014
H13 -0.00002 0.00189 0.00115
H14 0.00010 0.00046 -0.00043
H15 -0.00323 0.00145 0.00500
H16 0.00015 -0.01397 -0.01173
H17 0.00001 -0.00080 0.00099
H18 0.00340 0.00140 0.00478
H19 0.00008 0.00995 -0.00199
H20 0.00129 -0.00903 0.00095
H21 -0.00179 -0.00924 0.00106
H22 -0.00020 -0.05637 0.00683
H23 -0.00011 0.00039 0.00099
H24 -0.00017 -0.00122 0.00066
Al1 -0.00029 -0.01035 0.04680
Al2 -0.00009 -0.00557 0.00151
Al3 0.00038 0.00256 -0.00325
Al4 0.00013 0.00451 -0.00304
Al5 0.00044 0.18837 -0.01705
Al6 -0.00007 -0.03495 -0.02313
Cs1 0.00006 -0.00159 0.00106
Cs2 0.00007 0.00093 0.00064
Hg1 0.00000 -0.00047 -0.00121
Hg2 -0.00020 -0.00481 -0.00391

Al5 moved by 0.00004 0.00229 0.01482; energy -42642.224875
H1 0.00020 0.00886 0.04692
H2 0.00131 -0.00111 0.00205
H3 -0.00002 0.00541 -0.00651
H4 0.00019 -0.00005 0.00258
H5 0.00232 0.00176 0.00285
H6 -0.00220 0.00196 0.00280
H7 -0.00015 -0.00008 0.00218
H8 0.00090 -0.00077 0.00128
H9 -0.00077 -0.00079 0.00121
H10 -0.00013 0.00225 0.00234
H11 0.00002 0.00370 0.02250
H12 -0.00058 0.00135 -0.00091
H13 -0.00005 -0.00032 0.00026
H14 -0.00047 -0.00029 0.00068
H15 0.00035 -0.00080 0.00081
H16 0.00077 0.00863 0.11986
H17 0.00000 0.00013 -0.00203
H18 -0.00021 -0.00082 0.00061
H19 0.00003 0.00112 0.00130
H20 0.00448 0.00018 0.01147
H21 -0.00460 0.00000 0.01147
H22 -0.00010 0.01082 0.01044
H23 -0.00013 -0.00115 0.00184
H24 0.00033 0.00080 -0.00086
Al1 -0.00034 -0.04677 0.01809
Al2 -0.00006 -0.00077 -0.00396
Al3 0.00050 0.00268 -0.00556
Al4 0.00010 0.00269 0.00183
Al5 -0.00149 -0.01176 -0.25427
Al6 -0.00005 0.00508 -0.00246
Cs1 0.00007 -0.00084 0.00360
Cs2 0.00015 0.00189 0.00882
Hg1 -0.00023 0.00177 -0.00077
Hg2 -0.00013 0.00527 -0.00048

Al5 moved by -0.00004 -0.00229 -0.01482; energy -42642.224857
H1 0.00009 -0.00944 -0.04153
H2 -0.00273 0.00355 -0.00196
H3 0.00002 -0.00558 0.00648
H4 0.00048 -0.00084 -0.00309
H5 -0.00219 -0.00193 -0.00271
H6 0.00225 -0.00182 -0.00269
H7 -0.00012 -0.00011 -0.00218
H8 -0.00088 0.00099 -0.00130
H9 0.00108 0.00103 -0.00142
H10 -0.00011 -0.00214 -0.00236
H11 -0.00005 -0.00328 -0.02267
H12 0.00054 -0.00157 0.00119
H13 -0.00002 0.00011 -0.00033
H14 0.00064 0.00097 -0.00075
H15 -0.00021 0.00067 -0.00071
H16 -0.00053 -0.01010 -0.12964
H17 -0.00002 -0.00004 0.00197
H18 0.00034 0.00060 -0.00098
H19 0.00003 -0.00136 -0.00149
H20 -0.00548 0.00016 -0.01167
H21 0.00502 -0.00012 -0.01137
H22 0.00006 -0.01195 -0.01039
H23 -0.00010 0.00120 -0.00168
H24 0.00029 -0.00106 0.00064
Al1 -0.00032 0.04647 -0.01729
Al2 -0.00013 0.00073 0.00411
Al3 0.00047 -0.00265 0.00529
Al4 0.00018 -0.00237 -0.00188
Al5 0.00145 0.01376 0.25822
Al6 -0.00001 -0.00434 0.00283
Cs1 0.00008 0.00051 -0.00334
Cs2 0.00000 -0.00173 -0.00818
Hg1 0.00010 -0.00249 0.00070
Hg2 -0.00020 -0.00582 0.00019

Al6 moved by 0.01500 0.00000 -0.00001; energy -42642.225220
H1 0.00081 -0.00014 0.00002
H2 -0.00088 0.00147 -0.00001
H3 0.00001 -0.00007 -0.00002
H4 -0.00832 -0.00044 -0.00034
H5 0.00057 -0.00074 -0.00004
H6 0.00050 0.00070 0.00017
H7 -0.00514 -0.00009 -0.00003
H8 0.03808 -0.02349 0.02708
H9 0.03948 0.02496 -0.02877
H10 -0.00470 0.00006 -0.00001
H11 0.00063 -0.00022 0.00002
H12 0.00017 -0.00008 0.00049
H13 -0.00727 -0.00012 -0.00005
H14 0.00006 0.00021 0.00002
H15 0.02863 0.01735 -0.02208
H16 0.00026 -0.00026 0.00009
H17 -0.00976 0.00006 0.00000
H18 0.03065 -0.01923 0.02393
H19 0.01026 -0.00032 -0.00024
H20 0.00052 -0.00052 -0.00002
H21 0.00033 0.00051 0.00018
H22 0.00920 0.00016 0.00030
H23 -0.00805 0.00003 0.00003
H24 0.00024 -0.00027 -0.00043
Al1 0.00038 0.00025 -0.00001
Al2 0.04607 0.00028 -0.00025
Al3 -0.00037 0.00003 -0.00019
Al4 0.04881 -0.00015 0.00041
Al5 0.00068 0.00010 -0.00023
Al6 -0.20788 0.00077 -0.00038
Cs1 0.00013 -0.00019 0.00014
Cs2 -0.00220 0.00010 0.00031
Hg1 0.00004 -0.00037 -0.00004
Hg2 -0.00195 -0.00032 -0.00007

Al6 moved by -0.01500 0.00000 0.00001; energy -42642.225221
H1 -0.00052 -0.00012 0.00004
H2 -0.00055 0.00099 0.00011
H3 -0.00001 -0.00006 -0.00003
H4 0.00898 -0.00048 -0.00020
H5 -0.00045 0.00057 0.00017
H6 -0.00044 -0.00056 -0.00007
H7 0.00487 -0.00011 -0.00002
H8 -0.04003 0.02548 -0.02914
H9 -0.03722 -0.02298 0.02655
H10 0.00445 0.00006 0.00001
H11 -0.00066 -0.00015 0.00000
H12 -0.00021 -0.00017 -0.00023
H13 0.00720 -0.00009 -0.00002
H14 0.00011 0.00047 -0.00009
H15 -0.03016 -0.01884 0.02391
H16 0.00009 -0.00019 0.00004
H17 0.00975 0.00007 -0.00005
H18 -0.02885 0.01763 -0.02256
H19 -0.01020 -0.00049 -0.00037
H20 -0.00064 0.00078 0.00001
H21 -0.00080 -0.00070 0.00011
H22 -0.00923 0.00014 0.00045
H23 0.00782 0.00003 0.00009
H24 0.00038 -0.00001 0.00021
Al1 -0.00105 0.00015 -0.00004
Al2 -0.04626 0.00028 -0.00031
Al3 0.00134 0.00006 -0.00012
Al4 -0.04853 -0.00007 0.00025
Al5 -0.00082 0.00005 -0.00018
Al6 0.20784 -0.00110 0.00119
Cs1 0.00002 -0.00012 0.00016
Cs2 0.00235 0.00009 0.00033
Hg1 -0.00017 -0.00037 -0.00005
Hg2 0.00162 -0.00026 -0.00017

Al6 moved by 0.00003 0.01500 0.00004; energy -42642.225330
H1 0.00014 -0.00769 0.00379
H2 -0.00083 0.00153 0.00007
H3 -0.00001 -0.00843 -0.00257
H4 0.00022 -0.00019 0.00408
H5 0.00305 -0.00512 0.00130
H6 -0.00294 -0.00495 0.00127
H7 -0.00013 -0.00547 0.00001
H8 -0.02374 0.02542 -0.02077
H9 0.02354 0.02514 -0.02063
H10 -0.00013 -0.00511 0.00014
H11 -0.00003 -0.00725 0.00344
H12 0.00022 -0.00110 -0.00040
H13 -0.00005 0.00797 -0.00500
H14 0.00022 0.00052 -0.00040
H15 0.01569 0.02143 -0.01669
H16 0.00003 -0.00730 -0.00356
H17 -0.00001 0.00131 0.00410
H18 -0.01580 0.02155 -0.01714
H19 0.00011 0.02760 0.02027
H20 0.00304 -0.00494 0.00108
H21 -0.00328 -0.00510 0.00120
H22 0.00005 0.03691 0.02839
H23 -0.00013 0.00828 -0.00520
H24 0.00010 -0.00072 0.00012
Al1 -0.00025 0.03434 -0.00263
Al2 -0.00006 -0.00308 0.00343
Al3 0.00042 0.01252 -0.00458
Al4 0.00017 -0.00272 0.00439
Al5 0.00005 0.03556 -0.00112
Al6 0.00048 -0.19354 0.02850
Cs1 0.00003 -0.00107 0.00209
Cs2 0.00007 0.00157 -0.00361
Hg1 -0.00007 0.00087 -0.00011
Hg2 -0.00016 0.00125 -0.00327

Al6 moved by -0.00003 -0.01500 -0.00004; energy -42642.225317
H1 0.00014 0.00754 -0.00379
H2 -0.00060 0.00093 0.00004
H3 0.00002 0.00834 0.00251
H4 0.00045 -0.00068 -0.00465
H5 -0.00288 0.00495 -0.00117
H6 0.00296 0.00508 -0.00118
H7 -0.00014 0.00517 -0.00005
H8 0.02293 -0.02526 0.02011
H9 -0.02240 -0.02496 0.01979
H10 -0.00012 0.00530 -0.00016
H11 0.00000 0.00675 -0.00337
H12 -0.00026 0.00086 0.00068
H13 -0.00002 -0.00816 0.00492
H14 -0.00005 0.00016 0.00033
H15 -0.01617 -0.02149 0.01729
H16 0.00031 0.00680 0.00370
H17 -0.00001 -0.00124 -0.00410
H18 0.01655 -0.02170 0.01727
H19 -0.00004 -0.02556 -0.01838
H20 -0.00320 0.00521 -0.00109
H21 0.00286 0.00492 -0.00090
H22 -0.00009 -0.04042 -0.03080
H23 -0.00009 -0.00824 0.00537
H24 0.00052 0.00044 -0.00033
Al1 -0.00041 -0.03395 0.00297
Al2 -0.00013 0.00302 -0.00338
Al3 0.00055 -0.01242 0.00428
Al4 0.00011 0.00306 -0.00437
Al5 -0.00019 -0.03535 0.00031
Al6 -0.00055 0.19496 -0.02729
Cs1 0.00012 0.00072 -0.00181
Cs2 0.00008 -0.00137 0.00428
Hg1 -0.00006 -0.00161 0.00002
Hg2 -0.00016 -0.00181 0.00298

Al6 moved by 0.00004 0.00229 0.01482; energy -42642.225254
H1 0.00015 -0.00507 0.00777
H2 -0.00067 0.00090 -0.00038
H3 -0.00001 -0.00653 -0.00410
H4 0.00033 -0.00049 -0.00374
H5 0.00305 -0.00337 0.00282
H6 -0.00291 -0.00320 0.00280
H7 -0.00015 0.00413 0.00299
H8 0.02158 -0.01541 0.02832
H9 -0.02083 -0.01502 0.02798
H10 -0.00011 0.00409 0.00257
H11 -0.00002 -0.00531 0.00740
H12 0.00010 0.00012 0.00033
H13 -0.00006 -0.00438 0.01146
H14 0.00028 0.00004 -0.00068
H15 -0.01714 -0.01355 0.02926
H16 0.00011 -0.00530 -0.00285
H17 0.00000 -0.00069 -0.00403
H18 0.01777 -0.01402 0.02928
H19 0.00010 0.01636 0.03400
H20 0.00341 -0.00312 0.00297
H21 -0.00362 -0.00329 0.00309
H22 -0.00003 0.02479 0.03840
H23 -0.00010 -0.00480 0.01133
H24 -0.00010 0.00001 0.00045
Al1 -0.00026 0.02906 -0.00648
Al2 -0.00007 0.00252 -0.00586
Al3 0.00041 -0.00179 -0.01495
Al4 0.00021 0.00292 -0.00631
Al5 0.00003 0.02851 -0.00652
Al6 -0.00133 -0.00090 -0.20598
Cs1 0.00004 0.00070 0.00498
Cs2 0.00008 -0.00450 0.01051
Hg1 -0.00007 -0.00094 0.00020
Hg2 -0.00016 -0.00249 0.00295

Al6 moved by -0.00004 -0.00229 -0.01482; energy -42642.225250
H1 0.00014 0.00481 -0.00772
H2 -0.00075 0.00155 0.00049
H3 0.00002 0.00642 0.00409
H4 0.00034 -0.00040 0.00315
H5 -0.00290 0.00319 -0.00268
H6 0.00295 0.00333 -0.00269
H7 -0.00012 -0.00438 -0.00302
H8 -0.02239 0.01628 -0.02838
H9 0.02195 0.01589 -0.02822
H10 -0.00014 -0.00395 -0.00259
H11 -0.00001 0.00491 -0.00737
H12 -0.00015 -0.00036 -0.00007
H13 -0.00001 0.00416 -0.01148
H14 -0.00011 0.00063 0.00061
H15 0.01640 0.01278 -0.02890
H16 0.00024 0.00481 0.00293
H17 -0.00001 0.00077 0.00405
H18 -0.01675 0.01313 -0.02938
H19 -0.00003 -0.01420 -0.03249
H20 -0.00356 0.00341 -0.00300
H21 0.00318 0.00312 -0.00281
H22 0.00000 -0.02803 -0.03970
H23 -0.00013 0.00487 -0.01121
H24 0.00073 -0.00029 -0.00069
Al1 -0.00041 -0.02861 0.00648
Al2 -0.00012 -0.00248 0.00597
Al3 0.00057 0.00189 0.01465
Al4 0.00007 -0.00266 0.00630
Al5 -0.00016 -0.02835 0.00609
Al6 0.00125 0.00205 0.20560
Cs1 0.00012 -0.00102 -0.00472
Cs2 0.00006 0.00459 -0.00977
Hg1 -0.00006 0.00021 -0.00028
Hg2 -0.00016 0.00195 -0.00323

Cs1 moved by 0.01500 0.00000 -0.00001; energy -42642.226676
H1 0.00019 -0.00014 0.00003
H2 -0.00049 0.00129 0.00001
H3 0.00098 0.00005 -0.00023
H4 0.00044 -0.00047 -0.00026
H5 0.00161 0.00037 -0.00136
H6 0.00151 -0.00038 0.00150
H7 0.00028 -0.00014 -0.00004
H8 0.00013 -0.00010 0.00021
H9 0.00022 0.00033 -0.00031
H10 0.00000 0.00007 0.00000
H11 -0.00023 -0.00019 0.00002
H12 0.00027 -0.00091 0.00166
H13 0.00015 -0.00007 -0.00004
H14 0.00029 0.00045 -0.00039
H15 -0.00010 -0.00002 0.00025
H16 0.00014 -0.00020 0.00007
H17 0.00027 0.00008 -0.00006
H18 -0.00015 -0.00011 -0.00041
H19 -0.00149 -0.00007 -0.00002
H20 -0.00003 0.00028 -0.00020
H21 -0.00018 -0.00024 0.00034
H22 -0.00008 -0.00021 0.00012
H23 -0.00011 0.00002 0.00007
H24 0.00125 0.00097 -0.00166
Al1 0.00643 0.00031 -0.00021
Al2 0.00031 -0.00004 0.00009
Al3 -0.00159 0.00007 -0.00014
Al4 -0.00086 0.00024 0.00008
Al5 0.00044 0.00011 -0.00022
Al6 0.00002 0.00023 0.00015
Cs1 -0.01385 -0.00112 0.00071
Cs2 0.00167 0.00007 0.00033
Hg1 -0.00077 -0.00043 -0.00010
Hg2 0.00332 -0.00012 -0.00002

Cs1 moved by -0.01500 0.00000 0.00001; energy -42642.226674
H1 0.00009 -0.00013 0.00002
H2 -0.00093 0.00118 0.00010
H3 -0.00097 -0.00010 0.00002
H4 0.00023 -0.00042 -0.00029
H5 -0.00145 -0.00053 0.00149
H6 -0.00150 0.00053 -0.00141
H7 -0.00055 -0.00009 -0.00001
H8 -0.00009 0.00033 -0.00023
H9 0.00006 -0.00010 0.00011
H10 -0.00024 0.00005 -0.00002
H11 0.00019 -0.00019 0.00000
H12 -0.00031 0.00064 -0.00138
H13 -0.00022 -0.00012 -0.00003
H14 -0.00015 0.00024 0.00033
H15 0.00025 -0.00008 -0.00017
H16 0.00021 -0.00025 0.00007
H17 -0.00028 0.00003 0.00001
H18 0.00027 -0.00009 0.00002
H19 0.00155 -0.00014 -0.00012
H20 -0.00011 -0.00001 0.00018
H21 -0.00026 0.00006 -0.00005
H22 0.00004 -0.00020 0.00012
H23 -0.00012 0.00004 0.00008
H24 -0.00062 -0.00130 0.00147
Al1 -0.00710 0.00016 0.00003
Al2 -0.00051 -0.00002 0.00007
Al3 0.00256 0.00003 -0.00013
Al4 0.00114 0.00012 -0.00010
Al5 -0.00057 0.00008 -0.00019
Al6 -0.00009 0.00032 0.00023
Cs1 0.01401 0.00053 -0.00038
Cs2 -0.00152 0.00011 0.00030
Hg1 0.00063 -0.00033 -0.00001
Hg2 -0.00365 -0.00037 -0.00012

Cs1 moved by 0.00003 0.01500 0.00004; energy -42642.226568
H1 0.00014 -0.00058 0.00047
H2 -0.00066 0.00194 -0.00002
H3 0.00005 0.00143 -0.00037
H4 0.00032 0.00050 0.00009
H5 0.00072 0.00074 -0.00095
H6 -0.00059 0.00089 -0.00090
H7 -0.00014 -0.00297 0.00028
H8 0.00029 0.00029 -0.00057
H9 -0.00013 0.00029 -0.00067
H10 -0.00012 0.00111 0.00039
H11 -0.00001 -0.00022 0.00026
H12 -0.00080 -0.00007 -0.00145
H13 -0.00003 0.00146 -0.00110
H14 0.00068 0.00165 -0.00103
H15 0.00031 -0.00040 -0.00080
H16 0.00022 -0.00065 0.00060
H17 0.00008 0.00512 0.00269
H18 -0.00014 -0.00043 -0.00099
H19 0.00002 0.00139 -0.00011
H20 0.00015 -0.00008 0.00022
H21 -0.00044 -0.00031 0.00039
H22 -0.00001 -0.00079 0.00007
H23 -0.00012 -0.00055 -0.00049
H24 0.00099 0.00012 -0.00123
Al1 -0.00026 -0.00172 -0.00341
Al2 -0.00009 -0.00096 0.00214
Al3 0.00047 0.00118 -0.00411
Al4 0.00020 0.00777 0.00513
Al5 -0.00009 0.00151 -0.00110
Al6 -0.00007 -0.00058 0.00122
Cs1 -0.00076 -0.02798 -0.00248
Cs2 0.00008 0.00450 0.00039
Hg1 -0.00009 0.00609 0.00567
Hg2 -0.00019 0.00030 0.00174

Cs1 moved by -0.00003 -0.01500 -0.00004; energy -42642.226571
H1 0.00014 0.00032 -0.00042
H2 -0.00076 0.00052 0.00015
H3 -0.00005 -0.00156 0.00030
H4 0.00035 -0.00140 -0.00064
H5 -0.00057 -0.00091 0.00105
H6 0.00062 -0.00074 0.00097
H7 -0.00014 0.00274 -0.00031
H8 -0.00026 -0.00007 0.00055
H9 0.00043 -0.00006 0.00047
H10 -0.00013 -0.00100 -0.00042
H11 -0.00002 -0.00015 -0.00024
H12 0.00077 -0.00020 0.00174
H13 -0.00004 -0.00169 0.00104
H14 -0.00055 -0.00098 0.00101
H15 -0.00018 0.00029 0.00090
H16 0.00013 0.00022 -0.00047
H17 -0.00010 -0.00544 -0.00296
H18 0.00029 0.00022 0.00063
H19 0.00004 -0.00166 -0.00009
H20 -0.00030 0.00035 -0.00024
H21 -0.00001 0.00013 -0.00010
H22 -0.00003 0.00039 0.00018
H23 -0.00011 0.00061 0.00065
H24 -0.00037 -0.00043 0.00104
Al1 -0.00041 0.00206 0.00339
Al2 -0.00010 0.00092 -0.00202
Al3 0.00050 -0.00111 0.00380
Al4 0.00007 -0.00757 -0.00529
Al5 -0.00005 -0.00134 0.00068
Al6 0.00000 0.00121 -0.00083
Cs1 0.00094 0.02809 0.00278
Cs2 0.00007 -0.00433 0.00025
Hg1 -0.00005 -0.00659 -0.00554
Hg2 -0.00014 -0.00087 -0.00201

Cs1 moved by 0.00004 0.00229 0.01482; energy -42642.226506
H1 0.00014 0.00019 -0.00078
H2 -0.00089 0.00159 -0.00001
H3 0.00001 0.00064 0.00284
H4 0.00038 -0.00060 0.00231
H5 -0.00076 -0.00082 0.00218
H6 0.00076 -0.00058 0.00198
H7 -0.00014 0.00085 -0.00115
H8 -0.00041 0.00019 -0.00192
H9 0.00057 0.00020 -0.00203
H10 -0.00013 -0.00088 -0.00124
H11 -0.00002 0.00071 -0.00242
H12 0.00111 -0.00154 0.00242
H13 -0.00002 0.00111 0.00052
H14 -0.00025 0.00037 0.00047
H15 0.00017 -0.00057 -0.00075
H16 0.00008 -0.00022 -0.00201
H17 0.00000 0.00156 0.00313
H18 -0.00002 -0.00061 -0.00097
H19 0.00005 -0.00117 -0.00214
H20 -0.00055 0.00066 -0.00161
H21 0.00024 0.00044 -0.00141
H22 -0.00003 -0.00054 -0.00102
H23 -0.00011 -0.00002 -0.00277
H24 -0.00061 -0.00133 0.00152
Al1 -0.00041 -0.00378 0.00489
Al2 -0.00010 -0.00048 0.00902
Al3 0.00051 -0.00350 0.00919
Al4 0.00019 0.00595 0.00313
Al5 -0.00007 -0.00063 0.00327
Al6 -0.00004 0.00207 0.00491
Cs1 0.00044 -0.00704 -0.03593
Cs2 0.00006 0.00063 -0.00282
Hg1 -0.00010 0.00589 0.00518
Hg2 -0.00004 0.00127 0.00401

Cs1 moved by -0.00004 -0.00229 -0.01482; energy -42642.226502
H1 0.00015 -0.00045 0.00082
H2 -0.00054 0.00090 0.00014
H3 -0.00001 -0.00079 -0.00291
H4 0.00028 -0.00030 -0.00246
H5 0.00097 0.00075 -0.00223
H6 -0.00079 0.00082 -0.00206
H7 -0.00013 -0.00107 0.00111
H8 0.00045 0.00003 0.00190
H9 -0.00028 0.00004 0.00183
H10 -0.00012 0.00099 0.00120
H11 -0.00001 -0.00109 0.00244
H12 -0.00111 0.00122 -0.00211
H13 -0.00006 -0.00144 -0.00082
H14 0.00039 0.00033 -0.00052
H15 -0.00004 0.00047 0.00084
H16 0.00026 -0.00022 0.00214
H17 -0.00002 -0.00150 -0.00322
H18 0.00015 0.00041 0.00059
H19 0.00001 0.00093 0.00195
H20 0.00041 -0.00040 0.00158
H21 -0.00068 -0.00063 0.00169
H22 -0.00001 0.00014 0.00126
H23 -0.00011 0.00009 0.00293
H24 0.00122 0.00099 -0.00171
Al1 -0.00026 0.00421 -0.00496
Al2 -0.00009 0.00044 -0.00891
Al3 0.00046 0.00366 -0.00959
Al4 0.00009 -0.00575 -0.00324
Al5 -0.00006 0.00081 -0.00368
Al6 -0.00002 -0.00149 -0.00451
Cs1 -0.00028 0.00651 0.03641
Cs2 0.00009 -0.00043 0.00345
Hg1 -0.00003 -0.00642 -0.00517
Hg2 -0.00028 -0.00178 -0.00420

Cs2 moved by 0.01500 0.00000 -0.00001; energy -42642.226630
H1 0.00038 -0.00015 -0.00001
H2 -0.00029 0.00045 -0.00147
H3 0.00048 -0.00012 -0.00005
H4 0.00027 -0.00039 -0.00024
H5 -0.00009 -0.00009 -0.00014
H6 -0.00012 0.00008 0.00024
H7 -0.00176 -0.00011 -0.00001
H8 0.00006 0.00026 -0.00022
H9 0.00019 -0.00003 0.00010
H10 -0.00011 0.00007 -0.00001
H11 0.00001 -0.00020 -0.00001
H12 0.00022 -0.00004 0.00031
H13 0.00000 -0.00010 -0.00003
H14 0.00112 0.00162 0.00166
H15 0.00180 -0.00058 0.00172
H16 0.00037 -0.00023 0.00003
H17 0.00159 0.00006 0.00002
H18 0.00180 0.00042 -0.00187
H19 0.00050 -0.00013 -0.00010
H20 0.00002 0.00002 0.00012
H21 -0.00012 0.00003 0.00000
H22 0.00016 -0.00020 0.00011
H23 -0.00037 0.00004 0.00008
H24 0.00057 -0.00027 0.00001
Al1 -0.00121 0.00021 0.00001
Al2 0.00043 -0.00003 0.00005
Al3 0.00056 0.00004 -0.00014
Al4 0.00757 0.00015 -0.00005
Al5 0.00024 0.00009 -0.00013
Al6 -0.00231 0.00030 0.00022
Cs1 0.00167 -0.00016 0.00011
Cs2 -0.01999 -0.00035 -0.00030
Hg1 0.00687 -0.00036 0.00008
Hg2 -0.00051 -0.00031 -0.00013

Cs2 moved by -0.01500 0.00000 0.00001; energy -42642.226628
H1 -0.00010 -0.00011 0.00006
H2 -0.00113 0.00204 0.00160
H3 -0.00047 -0.00002 0.00000
H4 0.00039 -0.00050 -0.00027
H5 0.00021 -0.00007 0.00027
H6 0.00018 0.00007 -0.00014
H7 0.00149 -0.00008 0.00003
H8 -0.00003 -0.00004 0.00019
H9 0.00011 0.00027 -0.00030
H10 -0.00014 0.00005 -0.00001
H11 -0.00004 -0.00018 0.00003
H12 -0.00027 -0.00022 -0.00004
H13 -0.00007 -0.00010 -0.00004
H14 -0.00096 -0.00089 -0.00169
H15 -0.00169 0.00048 -0.00165
H16 -0.00002 -0.00022 0.00008
H17 -0.00161 0.00013 -0.00025
H18 -0.00163 -0.00062 0.00147
H19 -0.00044 -0.00012 -0.00009
H20 -0.00015 0.00025 -0.00013
H21 -0.00034 -0.00022 0.00030
H22 -0.00020 -0.00020 0.00014
H23 0.00014 0.00003 0.00008
H24 0.00007 -0.00002 -0.00022
Al1 0.00054 0.00019 -0.00002
Al2 -0.00062 -0.00001 0.00008
Al3 0.00041 0.00002 -0.00019
Al4 -0.00729 0.00027 -0.00017
Al5 -0.00037 0.00009 -0.00027
Al6 0.00224 0.00030 0.00020
Cs1 -0.00152 -0.00017 0.00015
Cs2 0.02014 0.00030 0.00094
Hg1 -0.00701 -0.00048 0.00007
Hg2 0.00019 -0.00023 -0.00018

Cs2 moved by 0.00003 0.01500 0.00004; energy -42642.226619
H1 0.00014 0.00137 -0.00050
H2 -0.00159 0.00120 0.00159
H3 0.00000 0.00292 0.00164
H4 0.00037 -0.00098 -0.00034
H5 -0.00011 -0.00046 -0.00053
H6 0.00020 -0.00030 -0.00055
H7 -0.00014 0.00132 0.00015
H8 -0.00005 -0.00019 0.00059
H9 0.00021 -0.00018 0.00051
H10 -0.00012 -0.00054 -0.00008
H11 -0.00002 -0.00087 -0.00035
H12 0.00015 0.00049 -0.00001
H13 -0.00004 -0.00055 0.00067
H14 0.00104 0.00062 0.00133
H15 -0.00055 0.00058 -0.00082
H16 0.00015 0.00060 -0.00023
H17 -0.00008 0.00166 -0.00038
H18 0.00063 0.00049 -0.00097
H19 0.00002 -0.00306 0.00049
H20 0.00006 0.00022 -0.00028
H21 -0.00036 0.00000 -0.00013
H22 -0.00002 0.00077 0.00038
H23 -0.00011 -0.00008 0.00056
H24 0.00062 0.00081 0.00051
Al1 -0.00033 0.00709 0.00432
Al2 -0.00010 0.00133 -0.00049
Al3 0.00048 -0.00043 0.00032
Al4 0.00012 -0.00185 -0.00369
Al5 -0.00005 -0.00075 0.00177
Al6 -0.00003 0.00176 -0.00460
Cs1 0.00006 0.00424 -0.00002
Cs2 -0.00030 -0.02145 0.00642
Hg1 -0.00008 0.00027 -0.00263
Hg2 -0.00015 0.00395 -0.00466

Cs2 moved by -0.00003 -0.01500 -0.00004; energy -42642.226613
H1 0.00014 -0.00167 0.00056
H2 0.00015 0.00129 -0.00146
H3 0.00001 -0.00339 -0.00184
H4 0.00030 0.00010 -0.00017
H5 0.00026 0.00029 0.00069
H6 -0.00016 0.00044 0.00067
H7 -0.00014 -0.00157 -0.00021
H8 0.00007 0.00041 -0.00062
H9 0.00009 0.00042 -0.00072
H10 -0.00012 0.00065 0.00006
H11 -0.00001 0.00049 0.00038
H12 -0.00019 -0.00074 0.00029
H13 -0.00004 0.00036 -0.00074
H14 -0.00087 0.00010 -0.00137
H15 0.00068 -0.00069 0.00088
H16 0.00019 -0.00105 0.00033
H17 0.00006 -0.00157 0.00031
H18 -0.00050 -0.00070 0.00057
H19 0.00005 0.00281 -0.00067
H20 -0.00020 0.00004 0.00026
H21 -0.00008 -0.00019 0.00042
H22 -0.00002 -0.00119 -0.00014
H23 -0.00012 0.00015 -0.00041
H24 0.00005 -0.00109 -0.00069
Al1 -0.00033 -0.00681 -0.00445
Al2 -0.00009 -0.00139 0.00062
Al3 0.00050 0.00057 -0.00062
Al4 0.00016 0.00213 0.00367
Al5 -0.00008 0.00093 -0.00220
Al6 -0.00003 -0.00119 0.00499
Cs1 0.00009 -0.00458 0.00029
Cs2 0.00043 0.02226 -0.00575
Hg1 -0.00005 -0.00097 0.00255
Hg2 -0.00017 -0.00467 0.00454

Cs2 moved by 0.00004 0.00229 0.01482; energy -42642.226515
H1 0.00014 0.00078 0.00047
H2 -0.00217 0.00253 0.00235
H3 0.00002 0.00070 0.00266
H4 0.00046 -0.00043 -0.00231
H5 -0.00004 -0.00059 -0.00064
H6 0.00013 -0.00044 -0.00065
H7 -0.00016 -0.00127 -0.00195
H8 -0.00049 0.00084 -0.00158
H9 0.00068 0.00085 -0.00169
H10 -0.00012 -0.00012 -0.00144
H11 -0.00002 -0.00031 -0.00278
H12 0.00013 -0.00017 0.00010
H13 -0.00003 0.00041 -0.00076
H14 0.00142 0.00185 0.00182
H15 0.00116 -0.00097 0.00280
H16 0.00017 0.00004 0.00185
H17 -0.00003 0.00063 0.00321
H18 -0.00093 -0.00095 0.00240
H19 0.00004 0.00115 -0.00131
H20 -0.00051 -0.00001 -0.00188
H21 0.00023 -0.00024 -0.00171
H22 -0.00002 -0.00109 -0.00122
H23 -0.00011 0.00118 -0.00203
H24 0.00068 -0.00017 0.00058
Al1 -0.00034 0.00518 0.00268
Al2 -0.00009 -0.00124 0.00365
Al3 0.00049 0.00225 0.00453
Al4 0.00024 -0.00376 0.00484
Al5 -0.00004 -0.00039 0.00864
Al6 -0.00004 -0.00336 0.01016
Cs1 0.00009 0.00059 -0.00304
Cs2 -0.00067 0.00284 -0.03636
Hg1 -0.00011 -0.00256 0.00506
Hg2 -0.00015 -0.00375 0.00354

Cs2 moved by -0.00004 -0.00229 -0.01482; energy -42642.226504
H1 0.00014 -0.00117 -0.00063
H2 0.00068 0.00002 -0.00217
H3 -0.00001 -0.00086 -0.00274
H4 0.00021 -0.00046 0.00179
H5 0.00018 0.00044 0.00077
H6 -0.00008 0.00060 0.00076
H7 -0.00012 0.00106 0.00191
H8 0.00052 -0.00063 0.00155
H9 -0.00038 -0.00062 0.00149
H10 -0.00013 0.00023 0.00142
H11 -0.00001 -0.00006 0.00281
H12 -0.00017 -0.00010 0.00018
H13 -0.00004 -0.00060 0.00067
H14 -0.00122 -0.00108 -0.00183
H15 -0.00111 0.00096 -0.00294
H16 0.00018 -0.00049 -0.00140
H17 0.00002 -0.00055 -0.00329
H18 0.00115 0.00084 -0.00299
H19 0.00002 -0.00141 0.00112
H20 0.00037 0.00028 0.00186
H21 -0.00068 0.00005 0.00200
H22 -0.00002 0.00068 0.00145
H23 -0.00012 -0.00111 0.00218
H24 -0.00002 -0.00013 -0.00076
Al1 -0.00033 -0.00492 -0.00276
Al2 -0.00010 0.00120 -0.00351
Al3 0.00048 -0.00217 -0.00484
Al4 0.00004 0.00414 -0.00494
Al5 -0.00009 0.00056 -0.00908
Al6 -0.00002 0.00404 -0.00987
Cs1 0.00006 -0.00092 0.00330
Cs2 0.00080 -0.00273 0.03736
Hg1 -0.00002 0.00178 -0.00509
Hg2 -0.00018 0.00312 -0.00378

Hg1 moved by 0.01500 0.00000 -0.00001; energy -42642.226681
H1 -0.00002 -0.00013 0.00003
H2 -0.00048 0.00151 -0.00013
H3 -0.00026 -0.00007 -0.00002
H4 0.00058 -0.00050 -0.00025
H5 -0.00003 -0.00003 -0.00011
H6 -0.00007 0.00002 0.00023
H7 -0.00001 -0.00010 -0.00002
H8 -0.00007 0.00017 -0.00002
H9 0.00006 0.00006 -0.00009
H10 -0.00002 0.00003 0.00000
H11 -0.00044 -0.00019 0.00002
H12 0.00009 0.00058 0.00030
H13 0.00000 -0.00010 -0.00003
H14 -0.00004 0.00037 0.00020
H15 0.00013 -0.00002 0.00005
H16 -0.00015 -0.00022 0.00010
H17 0.00026 0.00004 -0.00001
H18 0.00014 -0.00014 -0.00019
H19 0.00006 -0.00013 -0.00009
H20 0.00021 -0.00014 -0.00012
H21 0.00003 0.00017 0.00023
H22 -0.00022 -0.00019 0.00013
H23 -0.00005 0.00004 0.00007
H24 0.00078 -0.00086 -0.00020
Al1 -0.00018 0.00019 -0.00004
Al2 -0.00063 -0.00004 0.00008
Al3 -0.00134 0.00006 -0.00014
Al4 0.00014 0.00016 -0.00004
Al5 0.00323 0.00004 -0.00030
Al6 0.00007 0.00030 0.00020
Cs1 -0.00062 -0.00017 0.00011
Cs2 0.00701 0.00012 0.00014
Hg1 -0.01307 -0.00065 0.00003
Hg2 0.00491 -0.00018 -0.00016

Hg1 moved by -0.01500 0.00000 0.00001; energy -42642.226683
H1 0.00030 -0.00014 0.00002
H2 -0.00095 0.00097 0.00023
H3 0.00026 -0.00007 -0.00002
H4 0.00009 -0.00040 -0.00026
H5 0.00017 -0.00013 0.00025
H6 0.00010 0.00013 -0.00013
H7 -0.00026 -0.00012 -0.00002
H8 0.00011 0.00005 0.00000
H9 0.00022 0.00017 -0.00011
H10 -0.00023 0.00009 -0.00002
H11 0.00040 -0.00017 -0.00002
H12 -0.00012 -0.00082 -0.00003
H13 -0.00007 -0.00010 -0.00003
H14 0.00021 0.00031 -0.00027
H15 0.00001 -0.00009 0.00003
H16 0.00050 -0.00020 0.00002
H17 -0.00027 0.00004 -0.00005
H18 -0.00001 -0.00007 -0.00019
H19 0.00000 -0.00011 -0.00009
H20 -0.00037 0.00041 0.00010
H21 -0.00045 -0.00034 0.00005
H22 0.00018 -0.00024 0.00010
H23 -0.00017 0.00003 0.00009
H24 -0.00016 0.00058 -0.00002
Al1 -0.00048 0.00018 0.00001
Al2 0.00044 0.00003 0.00001
Al3 0.00231 0.00000 -0.00019
Al4 0.00013 0.00017 -0.00002
Al5 -0.00336 0.00018 0.00003
Al6 -0.00013 0.00031 0.00021
Cs1 0.00078 -0.00013 0.00019
Cs2 -0.00687 0.00018 0.00027
Hg1 0.01295 -0.00007 0.00000
Hg2 -0.00525 -0.00064 -0.00010

Hg1 moved by 0.00003 0.01500 0.00004; energy -42642.226667
H1 0.00014 0.00015 -0.00014
H2 -0.00005 0.00173 -0.00021
H3 0.00000 0.00007 -0.00042
H4 0.00042 -0.00019 -0.00004
H5 0.00025 0.00017 0.00025
H6 -0.00017 0.00032 0.00024
H7 -0.00014 -0.00017 -0.00007
H8 0.00048 -0.00039 0.00056
H9 -0.00032 -0.00037 0.00046
H10 -0.00013 0.00146 0.00012
H11 -0.00001 0.00033 -0.00026
H12 0.00021 0.00152 0.00055
H13 -0.00004 -0.00052 0.00047
H14 0.00023 0.00014 -0.00045
H15 0.00001 -0.00026 0.00022
H16 0.00017 0.00023 -0.00050
H17 0.00000 0.00005 0.00037
H18 0.00013 -0.00030 -0.00002
H19 0.00003 -0.00008 -0.00002
H20 -0.00037 0.00082 -0.00029
H21 0.00007 0.00060 -0.00019
H22 -0.00001 -0.00094 -0.00007
H23 -0.00011 -0.00059 0.00050
H24 -0.00067 0.00161 0.00013
Al1 -0.00033 -0.00011 0.00021
Al2 -0.00009 0.00364 -0.00468
Al3 0.00049 -0.00384 -0.00012
Al4 0.00014 0.00092 -0.00088
Al5 -0.00010 0.00020 0.00192
Al6 -0.00003 0.00153 -0.00056
Cs1 0.00003 0.00607 0.00529
Cs2 0.00015 0.00069 -0.00195
Hg1 -0.00038 -0.01456 -0.00051
Hg2 0.00002 0.00008 0.00010

Hg1 moved by -0.00003 -0.01500 -0.00004; energy -42642.226677
H1 0.00014 -0.00042 0.00019
H2 -0.00135 0.00076 0.00032
H3 0.00001 -0.00022 0.00037
H4 0.00025 -0.00076 -0.00047
H5 -0.00012 -0.00034 -0.00011
H6 0.00021 -0.00018 -0.00014
H7 -0.00014 -0.00004 0.00003
H8 -0.00047 0.00062 -0.00060
H9 0.00062 0.00061 -0.00068
H10 -0.00012 -0.00137 -0.00014
H11 -0.00002 -0.00071 0.00029
H12 -0.00022 -0.00172 -0.00028
H13 -0.00004 0.00032 -0.00055
H14 -0.00006 0.00056 0.00038
H15 0.00013 0.00016 -0.00014
H16 0.00017 -0.00067 0.00064
H17 -0.00001 0.00004 -0.00044
H18 0.00001 0.00010 -0.00036
H19 0.00003 -0.00017 -0.00016
H20 0.00023 -0.00056 0.00028
H21 -0.00051 -0.00078 0.00049
H22 -0.00002 0.00055 0.00032
H23 -0.00011 0.00066 -0.00036
H24 0.00126 -0.00183 -0.00034
Al1 -0.00034 0.00049 -0.00026
Al2 -0.00010 -0.00371 0.00495
Al3 0.00048 0.00395 -0.00020
Al4 0.00014 -0.00061 0.00083
Al5 -0.00003 -0.00003 -0.00235
Al6 -0.00003 -0.00095 0.00098
Cs1 0.00013 -0.00661 -0.00524
Cs2 0.00000 -0.00054 0.00260
Hg1 0.00025 0.01403 0.00052
Hg2 -0.00035 -0.00064 -0.00038

Hg1 moved by 0.00004 0.00229 0.01482; energy -42642.226609
H1 0.00014 0.00000 -0.00058
H2 -0.00094 0.00147 -0.00001
H3 0.00000 -0.00008 -0.00088
H4 0.00030 -0.00076 0.00200
H5 -0.00016 -0.00002 -0.00051
H6 0.00024 0.00013 -0.00052
H7 -0.00014 -0.00061 -0.00049
H8 -0.00010 0.00045 0.00018
H9 0.00027 0.00047 0.00010
H10 -0.00011 0.00012 0.00254
H11 0.00000 -0.00008 -0.00017
H12 0.00050 0.00022 0.00009
H13 -0.00003 0.00034 -0.00060
H14 0.00043 -0.00011 -0.00004
H15 0.00012 -0.00006 -0.00004
H16 0.00017 0.00046 0.00253
H17 0.00000 0.00000 -0.00075
H18 0.00002 -0.00011 -0.00027
H19 0.00003 -0.00003 -0.00006
H20 0.00050 0.00017 0.00099
H21 -0.00086 -0.00010 0.00100
H22 0.00001 -0.00033 0.00033
H23 -0.00012 -0.00024 0.00027
H24 -0.00013 0.00042 -0.00024
Al1 -0.00033 -0.00053 0.00103
Al2 -0.00010 -0.00509 -0.00037
Al3 0.00057 0.00168 0.00691
Al4 0.00014 0.00027 0.00084
Al5 -0.00018 0.00128 -0.00080
Al6 -0.00003 0.00043 0.00033
Cs1 0.00003 0.00622 0.00522
Cs2 0.00011 -0.00236 0.00542
Hg1 -0.00014 -0.00291 -0.02251
Hg2 -0.00016 -0.00073 -0.00095

Hg1 moved by -0.00004 -0.00229 -0.01482; energy -42642.226614
H1 0.00014 -0.00026 0.00062
H2 -0.00049 0.00100 0.00012
H3 0.00001 -0.00007 0.00082
H4 0.00037 -0.00014 -0.00249
H5 0.00030 -0.00014 0.00064
H6 -0.00020 0.00001 0.00062
H7 -0.00013 0.00039 0.00046
H8 0.00013 -0.00022 -0.00020
H9 0.00003 -0.00023 -0.00030
H10 -0.00014 -0.00005 -0.00242
H11 -0.00003 -0.00030 0.00019
H12 -0.00054 -0.00047 0.00017
H13 -0.00004 -0.00055 0.00053
H14 -0.00026 0.00079 -0.00003
H15 0.00002 -0.00005 0.00013
H16 0.00018 -0.00089 -0.00236
H17 -0.00001 0.00009 0.00069
H18 0.00012 -0.00010 -0.00010
H19 0.00003 -0.00021 -0.00012
H20 -0.00065 0.00011 -0.00094
H21 0.00043 -0.00007 -0.00064
H22 -0.00004 -0.00007 -0.00008
H23 -0.00011 0.00030 -0.00011
H24 0.00076 -0.00071 0.00001
Al1 -0.00033 0.00090 -0.00106
Al2 -0.00009 0.00496 0.00048
Al3 0.00041 -0.00156 -0.00700
Al4 0.00014 0.00005 -0.00091
Al5 0.00004 -0.00108 0.00037
Al6 -0.00003 0.00017 0.00006
Cs1 0.00013 -0.00676 -0.00503
Cs2 0.00003 0.00260 -0.00482
Hg1 0.00001 0.00235 0.02204
Hg2 -0.00016 0.00019 0.00066

Hg2 moved by 0.01500 0.00000 -0.00001; energy -42642.226684
H1 0.00016 -0.00015 0.00002
H2 -0.00055 0.00159 -0.00005
H3 0.00001 -0.00007 0.00000
H4 0.00064 -0.00043 -0.00029
H5 0.00007 -0.00010 0.00010
H6 0.00001 0.00008 0.00002
H7 -0.00014 -0.00012 -0.00002
H8 0.00064 0.00016 -0.00048
H9 0.00075 0.00006 0.00042
H10 -0.00075 0.00007 0.00001
H11 0.00002 -0.00020 0.00002
H12 0.00016 0.00006 0.00029
H13 -0.00019 -0.00009 -0.00003
H14 0.00058 -0.00032 -0.00003
H15 0.00009 -0.00014 0.00017
H16 0.00049 -0.00030 0.00005
H17 -0.00005 0.00004 -0.00004
H18 0.00009 -0.00002 -0.00032
H19 0.00015 -0.00011 -0.00008
H20 -0.00014 0.00005 -0.00012
H21 -0.00028 -0.00001 0.00026
H22 0.00018 -0.00021 0.00012
H23 -0.00021 0.00004 0.00007
H24 0.00018 0.00007 -0.00030
Al1 -0.00043 0.00017 -0.00002
Al2 0.00417 -0.00003 0.00003
Al3 0.00071 0.00005 -0.00016
Al4 0.00032 0.00017 -0.00003
Al5 -0.00065 0.00011 -0.00020
Al6 -0.00182 0.00030 0.00021
Cs1 0.00356 -0.00024 0.00018
Cs2 -0.00028 0.00009 0.00035
Hg1 0.00502 -0.00006 -0.00011
Hg2 -0.01251 -0.00052 -0.00005

Hg2 moved by -0.01500 0.00000 0.00001; energy -42642.226689
H1 0.00012 -0.00012 0.00003
H2 -0.00087 0.00087 0.00016
H3 -0.00001 -0.00008 -0.00004
H4 0.00002 -0.00049 -0.00022
H5 0.00007 -0.00007 0.00004
H6 0.00004 0.00006 0.00007
H7 -0.00013 -0.00010 -0.00002
H8 -0.00063 0.00006 0.00046
H9 -0.00044 0.00017 -0.00062
H10 0.00051 0.00002 -0.00004
H11 -0.00005 -0.00018 0.00001
H12 -0.00019 -0.00032 -0.00003
H13 0.00012 -0.00010 -0.00004
H14 -0.00042 0.00100 -0.00004
H15 0.00004 0.00003 -0.00009
H16 -0.00014 -0.00014 0.00010
H17 0.00004 0.00005 -0.00002
H18 0.00005 -0.00018 -0.00007
H19 -0.00009 -0.00014 -0.00011
H20 0.00001 0.00021 0.00011
H21 -0.00018 -0.00018 0.00003
H22 -0.00022 -0.00018 0.00013
H23 -0.00001 0.00004 0.00007
H24 0.00044 -0.00035 0.00007
Al1 -0.00024 0.00021 -0.00004
Al2 -0.00436 -0.00005 0.00026
Al3 0.00027 0.00008 -0.00012
Al4 -0.00005 0.00014 -0.00002
Al5 0.00051 0.00004 -0.00026
Al6 0.00175 0.00029 0.00020
Cs1 -0.00341 -0.00017 -0.00005
Cs2 0.00042 0.00007 0.00032
Hg1 -0.00514 -0.00041 -0.00002
Hg2 0.01218 -0.00008 -0.00022

Hg2 moved by 0.00003 0.01500 0.00004; energy -42642.226664
H1 0.00014 -0.00047 -0.00033
H2 -0.00052 0.00220 -0.00021
H3 0.00001 0.00006 -0.00011
H4 0.00035 0.00015 0.00000
H5 0.00027 -0.00003 -0.00019
H6 -0.00018 0.00012 -0.00020
H7 -0.00014 -0.00039 -0.00007
H8 0.00028 0.00018 -0.00020
H9 -0.00014 0.00019 -0.00035
H10 -0.00013 0.00119 0.00018
H11 -0.00002 0.00029 -0.00078
H12 0.00038 0.00048 0.00038
H13 -0.00004 -0.00016 0.00026
H14 -0.00097 0.00203 -0.00009
H15 0.00005 -0.00017 0.00020
H16 0.00019 0.00165 0.00029
H17 -0.00001 -0.00010 0.00019
H18 0.00008 -0.00021 -0.00004
H19 0.00004 0.00043 0.00000
H20 -0.00055 0.00000 -0.00068
H21 0.00028 -0.00023 -0.00056
H22 -0.00002 -0.00189 -0.00003
H23 -0.00011 -0.00028 0.00049
H24 0.00060 -0.00031 0.00020
Al1 -0.00034 -0.00038 0.00180
Al2 -0.00003 -0.00066 -0.00233
Al3 0.00048 -0.00066 0.00037
Al4 0.00015 0.00074 -0.00043
Al5 -0.00003 0.00464 0.00478
Al6 -0.00007 0.00184 -0.00226
Cs1 0.00021 0.00042 0.00160
Cs2 0.00003 0.00448 -0.00390
Hg1 0.00018 0.00000 -0.00057
Hg2 -0.00041 -0.01516 0.00257

Hg2 moved by -0.00003 -0.01500 -0.00004; energy -42642.226674
H1 0.00014 0.00020 0.00036
H2 -0.00092 0.00023 0.00032
H3 0.00000 -0.00020 0.00004
H4 0.00032 -0.00105 -0.00050
H5 -0.00013 -0.00013 0.00031
H6 0.00023 0.00003 0.00029
H7 -0.00014 0.00017 0.00003
H8 -0.00026 0.00004 0.00019
H9 0.00044 0.00004 0.00016
H10 -0.00012 -0.00106 -0.00020
H11 -0.00001 -0.00066 0.00078
H12 -0.00044 -0.00075 -0.00012
H13 -0.00003 -0.00005 -0.00033
H14 0.00118 -0.00141 0.00002
H15 0.00008 0.00006 -0.00012
H16 0.00015 -0.00197 -0.00013
H17 0.00000 0.00019 -0.00024
H18 0.00006 0.00001 -0.00034
H19 0.00002 -0.00068 -0.00018
H20 0.00040 0.00027 0.00064
H21 -0.00071 0.00005 0.00083
H22 -0.00002 0.00147 0.00026
H23 -0.00011 0.00035 -0.00034
H24 0.00002 0.00003 -0.00043
Al1 -0.00033 0.00075 -0.00179
Al2 -0.00017 0.00063 0.00245
Al3 0.00050 0.00073 -0.00065
Al4 0.00013 -0.00042 0.00037
Al5 -0.00010 -0.00439 -0.00504
Al6 0.00001 -0.00121 0.00268
Cs1 -0.00006 -0.00075 -0.00133
Cs2 0.00012 -0.00414 0.00436
Hg1 -0.00030 -0.00072 0.00048
Hg2 0.00008 0.01434 -0.00284

Hg2 moved by 0.00004 0.00229 0.01482; energy -42642.226634
H1 0.00014 -0.00054 -0.00071
H2 -0.00093 0.00141 0.00003
H3 0.00002 -0.00031 -0.00006
H4 0.00029 -0.00088 0.00217
H5 0.00031 -0.00026 -0.00044
H6 -0.00021 -0.00010 -0.00046
H7 -0.00013 -0.00039 -0.00023
H8 -0.00004 -0.00023 0.00139
H9 0.00023 -0.00026 0.00137
H10 -0.00012 -0.00031 0.00007
H11 -0.00002 -0.00056 0.00021
H12 0.00030 -0.00007 0.00009
H13 -0.00003 0.00018 -0.00048
H14 0.00004 0.00051 -0.00014
H15 0.00025 0.00017 -0.00014
H16 0.00019 0.00168 0.00239
H17 0.00000 0.00006 -0.00074
H18 -0.00011 0.00012 -0.00036
H19 0.00003 0.00003 -0.00076
H20 -0.00036 -0.00032 -0.00008
H21 0.00006 -0.00054 0.00005
H22 -0.00001 0.00071 0.00026
H23 -0.00012 0.00000 0.00025
H24 0.00012 0.00017 -0.00002
Al1 -0.00033 0.00020 0.00501
Al2 -0.00015 -0.00122 -0.00045
Al3 0.00048 0.00063 0.00024
Al4 0.00013 0.00007 0.00076
Al5 -0.00005 0.00456 -0.00039
Al6 0.00001 -0.00260 0.00342
Cs1 0.00016 0.00174 0.00414
Cs2 0.00009 -0.00376 0.00404
Hg1 -0.00005 -0.00009 -0.00097
Hg2 -0.00015 0.00018 -0.01947

Hg2 moved by -0.00004 -0.00229 -0.01482; energy -42642.226641
H1 0.00014 0.00026 0.00077
H2 -0.00049 0.00105 0.00008
H3 -0.00001 0.00017 -0.00002
H4 0.00037 -0.00002 -0.00266
H5 -0.00016 0.00008 0.00058
H6 0.00024 0.00024 0.00056
H7 -0.00014 0.00016 0.00019
H8 0.00005 0.00042 -0.00135
H9 0.00009 0.00046 -0.00151
H10 -0.00013 0.00042 -0.00008
H11 -0.00001 0.00020 -0.00011
H12 -0.00034 -0.00018 0.00018
H13 -0.00004 -0.00038 0.00042
H14 0.00012 0.00019 0.00007
H15 -0.00011 -0.00027 0.00023
H16 0.00016 -0.00207 -0.00222
H17 -0.00001 0.00002 0.00069
H18 0.00024 -0.00032 -0.00002
H19 0.00004 -0.00026 0.00059
H20 0.00022 0.00057 0.00007
H21 -0.00050 0.00035 0.00025
H22 -0.00002 -0.00110 0.00000
H23 -0.00011 0.00006 -0.00008
H24 0.00051 -0.00046 -0.00020
Al1 -0.00034 0.00018 -0.00505
Al2 -0.00004 0.00116 0.00056
Al3 0.00050 -0.00052 -0.00056
Al4 0.00015 0.00025 -0.00083
Al5 -0.00008 -0.00428 -0.00007
Al6 -0.00007 0.00313 -0.00297
Cs1 0.00000 -0.00212 -0.00394
Cs2 0.00005 0.00403 -0.00342
Hg1 -0.00009 -0.00067 0.00088
Hg2 -0.00017 -0.00078 0.01897
```

The force constants are Φ(iα, jβ) = −ΔF(jβ)/Δu(iα), with the forces at rest taken off. In the first cell the force on H1 changes by -0.03575 eV/Å along its shift, so its spring that way is 0.03575/0.015 = 2.383 eV/Å² from this one sense. The two senses are averaged, and symmetry supplies the other atoms.

An exact Φ is symmetric, and each row sums to zero over the atoms, since moving the whole crystal costs nothing. The raw one is asymmetric by 0.0015 eV/Å² in root mean square and 0.031 at most, and its sums miss zero by up to 0.00081. Both faults were taken out. That repair, weighted by the masses and applied to a mode's eigenvector, measures the mode's noise, which is taken as no less than the root-mean-square asymmetry divided by the mode's mean mass, weighted by the squared displacements. For the lowest mode its size is 0.000685 eV/Å²/amu, which is worth 521.47 × √0.000685 = 13.6 cm⁻¹. A mode whose frequency is under its own noise can't be told from zero.

Each site's own block of Φ gives the springs that hold it when all other atoms stand still, and the frequencies at which it would rattle alone:

| Site | Atoms | Principal springs (eV/Å²) | Lone frequencies (cm⁻¹) |
| --- | --- | --- | --- |
| H1 | 1 | 2.38 6.36 6.99 | 802 1310 1373 |
| H2 | 1 | 0.13 0.46 34.10 | 187 351 3033 |
| H3 | 1 | 1.78 1.87 9.07 | 693 710 1564 |
| H4 | 1 | 1.52 1.67 10.43 | 641 672 1677 |
| H5 | 1 | 1.93 4.10 10.31 | 722 1052 1667 |
| H6 | 1 | 1.93 4.09 10.31 | 722 1051 1668 |
| H7 | 1 | 1.82 3.24 10.09 | 700 934 1650 |
| H8 | 1 | 1.81 3.58 11.38 | 700 983 1752 |
| H9 | 1 | 1.81 3.60 11.30 | 699 985 1746 |
| H10 | 1 | 1.73 3.04 10.95 | 684 906 1719 |
| H11 | 1 | 2.29 6.47 7.41 | 787 1322 1414 |
| H12 | 1 | 0.15 0.59 33.91 | 200 400 3024 |
| H13 | 1 | 2.37 6.40 7.18 | 800 1314 1392 |
| H14 | 1 | 0.24 0.48 34.24 | 257 359 3039 |
| H15 | 1 | 1.96 4.16 10.30 | 726 1059 1667 |
| H16 | 1 | 1.52 1.66 10.11 | 640 668 1651 |
| H17 | 1 | 1.83 2.06 8.80 | 702 745 1541 |
| H18 | 1 | 1.96 4.15 10.37 | 727 1058 1672 |
| H19 | 1 | 1.86 3.16 9.36 | 709 924 1589 |
| H20 | 1 | 1.90 3.53 11.20 | 715 976 1738 |
| H21 | 1 | 1.89 3.54 11.26 | 715 978 1743 |
| H22 | 1 | 1.86 3.26 10.84 | 708 938 1710 |
| H23 | 1 | 2.36 6.79 7.22 | 798 1353 1396 |
| H24 | 1 | 0.21 0.49 34.21 | 240 362 3038 |
| Al1 | 1 | 11.55 12.28 18.96 | 341 352 437 |
| Al2 | 1 | 11.31 11.84 18.53 | 338 345 432 |
| Al3 | 1 | 12.14 13.69 15.46 | 350 371 395 |
| Al4 | 1 | 11.69 12.86 18.71 | 343 360 434 |
| Al5 | 1 | 11.26 12.38 17.69 | 337 353 422 |
| Al6 | 1 | 11.57 13.85 15.57 | 341 374 396 |
| Cs1 | 1 | 0.92 1.82 2.46 | 43 61 71 |
| Cs2 | 1 | 1.29 1.36 2.69 | 51 53 74 |
| Hg1 | 1 | 0.86 0.96 1.50 | 34 36 45 |
| Hg2 | 1 | 0.82 0.90 1.41 | 33 35 44 |

### The modes

Dividing Φ by the square roots of the two masses gives the dynamical matrix, whose eigenvalues are the squared frequencies. Three are the crystal's rigid translations, which leaves 99 optical modes. The matrix was first split by the point group's representations, so that each mode has a label however close two frequencies lie. By symmetry the optical modes are 99A, allowed in both Raman and infrared spectra.

For the highest mode the eigenvalue is 67.6909 eV/Å²/amu, and 521.47 × √67.6909 = 4290.4 cm⁻¹. These are transverse frequencies, without the field of a long polar wave. The number of atoms that take part is the inverse of the sum of the squares of their shares of the kinetic energy.

| Mode | cm⁻¹ | THz | Symmetry | Allowed in | Atoms taking part | Kinetic energy and motion |
| --- | --- | --- | --- | --- | --- | --- |
| 1 | 30.4 | 0.91 | A | Raman and infrared | 2.6 | Hg 49%, Cs 39% |
| 2 | 33.2 | 0.99 | A | Raman and infrared | 2.4 | Hg 88% |
| 3 | 35.8 | 1.07 | A | Raman and infrared | 2.0 | Hg 71%, Cs 20% |
| 4 | 36.0 | 1.08 | A | Raman and infrared | 3.5 | Hg 61%, Cs 32% |
| 5 | 43.5 | 1.31 | A | Raman and infrared | 2.6 | Hg 85% |
| 6 | 46.9 | 1.41 | A | Raman and infrared | 3.8 | Cs 63%, Hg 29% |
| 7 | 48.3 | 1.45 | A | Raman and infrared | 4.3 | Cs 57%, Hg 30% |
| 8 | 59.8 | 1.79 | A | Raman and infrared | 4.8 | Cs 50%, Al 41% |
| 9 | 62.8 | 1.88 | A | Raman and infrared | 5.5 | Cs 54%, Al 28%, Hg 15% |
| 10 | 68.1 | 2.04 | A | Raman and infrared | 2.1 | Cs 78%, Hg 15% |
| 11 | 71.2 | 2.13 | A | Raman and infrared | 3.4 | Cs 53%, Al 33% |
| 12 | 105.8 | 3.17 | A | Raman and infrared | 8.9 | Al 58%, Cs 33% |
| 13 | 132.1 | 3.96 | A | Raman and infrared | 4.9 | H 88%; shifts H₂ groups |
| 14 | 137.3 | 4.11 | A | Raman and infrared | 8.6 | Al 81%, H 18% |
| 15 | 151.9 | 4.55 | A | Raman and infrared | 9.6 | Al 70%, H 29% |
| 16 | 162.5 | 4.87 | A | Raman and infrared | 3.4 | H 78%, Al 21% |
| 17 | 182.3 | 5.46 | A | Raman and infrared | 2.4 | H 94% |
| 18 | 194.7 | 5.84 | A | Raman and infrared | 6.8 | Al 84%, H 16% |
| 19 | 220.2 | 6.60 | A | Raman and infrared | 5.1 | Al 61%, H 39% |
| 20 | 224.6 | 6.73 | A | Raman and infrared | 4.8 | Al 83%, H 16% |
| 21 | 233.0 | 6.98 | A | Raman and infrared | 8.0 | H 55%, Al 44% |
| 22 | 234.2 | 7.02 | A | Raman and infrared | 19.7 | H 88% |
| 23 | 247.9 | 7.43 | A | Raman and infrared | 4.9 | Al 89% |
| 24 | 261.4 | 7.84 | A | Raman and infrared | 5.4 | Al 81%, H 19% |
| 25 | 267.5 | 8.02 | A | Raman and infrared | 9.0 | Al 75%, H 25% |
| 26 | 269.4 | 8.08 | A | Raman and infrared | 5.0 | Al 90% |
| 27 | 274.4 | 8.23 | A | Raman and infrared | 3.5 | Al 93% |
| 28 | 282.6 | 8.47 | A | Raman and infrared | 3.8 | H 74%, Al 26% |
| 29 | 308.4 | 9.24 | A | Raman and infrared | 2.7 | H 96% |
| 30 | 320.4 | 9.61 | A | Raman and infrared | 7.3 | H 62%, Al 37% |
| 31 | 327.1 | 9.81 | A | Raman and infrared | 5.0 | Al 86% |
| 32 | 332.3 | 9.96 | A | Raman and infrared | 8.3 | Al 57%, H 43% |
| 33 | 334.4 | 10.02 | A | Raman and infrared | 8.2 | Al 57%, H 42% |
| 34 | 345.7 | 10.36 | A | Raman and infrared | 7.4 | H 61%, Al 39% |
| 35 | 376.9 | 11.30 | A | Raman and infrared | 2.6 | Al 88% |
| 36 | 384.0 | 11.51 | A | Raman and infrared | 2.4 | Al 91% |
| 37 | 398.7 | 11.95 | A | Raman and infrared | 2.5 | H 95% |
| 38 | 440.3 | 13.20 | A | Raman and infrared | 2.3 | H 98%; turns H₂ groups |
| 39 | 490.2 | 14.70 | A | Raman and infrared | 17.9 | H 95% |
| 40 | 551.2 | 16.52 | A | Raman and infrared | 12.8 | H 98% |
| 41 | 561.1 | 16.82 | A | Raman and infrared | 9.1 | H 97% |
| 42 | 579.5 | 17.37 | A | Raman and infrared | 7.4 | H 99% |
| 43 | 590.9 | 17.71 | A | Raman and infrared | 7.8 | H 98% |
| 44 | 611.9 | 18.34 | A | Raman and infrared | 5.6 | H 97% |
| 45 | 614.0 | 18.41 | A | Raman and infrared | 9.3 | H 96% |
| 46 | 632.2 | 18.95 | A | Raman and infrared | 4.2 | H 97% |
| 47 | 637.0 | 19.10 | A | Raman and infrared | 5.6 | H 97% |
| 48 | 642.3 | 19.26 | A | Raman and infrared | 7.5 | H 100% |
| 49 | 672.5 | 20.16 | A | Raman and infrared | 6.2 | H 96% |
| 50 | 676.7 | 20.29 | A | Raman and infrared | 10.7 | H 99% |
| 51 | 678.1 | 20.33 | A | Raman and infrared | 9.4 | H 94% |
| 52 | 699.3 | 20.96 | A | Raman and infrared | 5.1 | H 97% |
| 53 | 725.5 | 21.75 | A | Raman and infrared | 9.4 | H 96% |
| 54 | 727.2 | 21.80 | A | Raman and infrared | 10.4 | H 94% |
| 55 | 742.4 | 22.26 | A | Raman and infrared | 12.5 | H 97% |
| 56 | 781.2 | 23.42 | A | Raman and infrared | 10.6 | H 99% |
| 57 | 790.4 | 23.69 | A | Raman and infrared | 13.9 | H 99% |
| 58 | 833.6 | 24.99 | A | Raman and infrared | 12.8 | H 97% |
| 59 | 838.8 | 25.15 | A | Raman and infrared | 13.4 | H 92% |
| 60 | 858.7 | 25.74 | A | Raman and infrared | 10.1 | H 100% |
| 61 | 920.9 | 27.61 | A | Raman and infrared | 3.1 | H 95% |
| 62 | 923.8 | 27.70 | A | Raman and infrared | 15.8 | H 100% |
| 63 | 953.2 | 28.58 | A | Raman and infrared | 5.3 | H 97% |
| 64 | 954.5 | 28.61 | A | Raman and infrared | 3.9 | H 95% |
| 65 | 962.7 | 28.86 | A | Raman and infrared | 5.0 | H 97% |
| 66 | 973.7 | 29.19 | A | Raman and infrared | 5.2 | H 98% |
| 67 | 987.9 | 29.62 | A | Raman and infrared | 5.5 | H 97% |
| 68 | 1018.8 | 30.54 | A | Raman and infrared | 6.5 | H 95% |
| 69 | 1026.0 | 30.76 | A | Raman and infrared | 8.5 | H 95% |
| 70 | 1068.4 | 32.03 | A | Raman and infrared | 5.3 | H 99% |
| 71 | 1079.4 | 32.36 | A | Raman and infrared | 5.5 | H 99% |
| 72 | 1109.3 | 33.25 | A | Raman and infrared | 5.1 | H 99% |
| 73 | 1118.9 | 33.54 | A | Raman and infrared | 5.2 | H 99% |
| 74 | 1213.2 | 36.37 | A | Raman and infrared | 2.6 | H 96%; stretches Al–H |
| 75 | 1238.0 | 37.12 | A | Raman and infrared | 2.5 | H 96%; stretches Al–H |
| 76 | 1331.6 | 39.92 | A | Raman and infrared | 4.9 | H 100%; stretches Al–H |
| 77 | 1351.9 | 40.53 | A | Raman and infrared | 4.0 | H 100%; stretches Al–H |
| 78 | 1403.2 | 42.07 | A | Raman and infrared | 4.4 | H 99%; stretches Al–H |
| 79 | 1419.6 | 42.56 | A | Raman and infrared | 3.5 | H 99%; stretches Al–H |
| 80 | 1479.0 | 44.34 | A | Raman and infrared | 2.9 | H 100%; stretches Al–H |
| 81 | 1487.7 | 44.60 | A | Raman and infrared | 2.9 | H 100%; stretches Al–H |
| 82 | 1525.4 | 45.73 | A | Raman and infrared | 4.1 | H 97%; stretches Al–H |
| 83 | 1543.6 | 46.28 | A | Raman and infrared | 5.9 | H 99%; stretches Al–H |
| 84 | 1566.2 | 46.95 | A | Raman and infrared | 3.3 | H 98%; stretches Al–H |
| 85 | 1588.7 | 47.63 | A | Raman and infrared | 5.0 | H 99%; stretches Al–H |
| 86 | 1598.4 | 47.92 | A | Raman and infrared | 4.8 | H 99%; stretches Al–H |
| 87 | 1623.6 | 48.67 | A | Raman and infrared | 3.7 | H 97%; stretches Al–H |
| 88 | 1650.9 | 49.49 | A | Raman and infrared | 5.2 | H 99%; stretches Al–H |
| 89 | 1669.6 | 50.05 | A | Raman and infrared | 5.2 | H 99%; stretches Al–H |
| 90 | 1685.2 | 50.52 | A | Raman and infrared | 3.0 | H 98%; stretches Al–H |
| 91 | 1691.9 | 50.72 | A | Raman and infrared | 3.2 | H 97%; stretches Al–H |
| 92 | 1693.5 | 50.77 | A | Raman and infrared | 3.1 | H 98%; stretches Al–H |
| 93 | 1769.9 | 53.06 | A | Raman and infrared | 11.4 | H 99%; stretches Al–H |
| 94 | 1847.9 | 55.40 | A | Raman and infrared | 10.1 | H 99%; stretches Al–H |
| 95 | 1853.2 | 55.56 | A | Raman and infrared | 9.2 | H 99%; stretches Al–H |
| 96 | 1919.4 | 57.54 | A | Raman and infrared | 7.7 | H 100%; stretches Al–H |
| 97 | 1948.9 | 58.43 | A | Raman and infrared | 9.1 | H 100%; stretches Al–H |
| 98 | 4270.1 | 128.01 | A | Raman and infrared | 2.0 | H 100%; stretches H–H |
| 99 | 4290.4 | 128.62 | A | Raman and infrared | 2.0 | H 100%; stretches H–H |

The eigenvectors of the lowest and highest modes follow, weighted by mass and of unit length, with one partner of any degenerate set:

| Atom | 30 cm⁻¹ (A) | 33 cm⁻¹ (A) | 36 cm⁻¹ (A) | 4270 cm⁻¹ (A) | 4290 cm⁻¹ (A) |
| --- | --- | --- | --- | --- | --- |
| H1 | 0.028 -0.002 0.000 | -0.006 -0.008 -0.004 | -0.021 0.003 0.001 | 0.000 0.000 0.000 | 0.000 0.000 0.000 |
| H2 | 0.013 -0.012 0.017 | 0.007 0.006 -0.011 | -0.002 0.010 0.012 | 0.172 -0.682 -0.084 | 0.003 -0.011 -0.001 |
| H3 | 0.031 -0.002 -0.001 | -0.006 -0.009 -0.005 | -0.021 0.003 0.001 | 0.000 0.000 0.000 | 0.000 0.000 0.000 |
| H4 | 0.020 -0.004 0.000 | -0.005 -0.005 -0.003 | -0.021 0.001 0.001 | -0.002 0.002 0.004 | 0.000 0.001 0.000 |
| H5 | 0.030 0.000 -0.001 | -0.006 -0.006 -0.002 | -0.021 0.004 0.000 | 0.000 0.000 0.000 | 0.000 0.000 0.000 |
| H6 | 0.030 -0.003 0.000 | -0.007 -0.007 -0.003 | -0.021 0.001 0.001 | 0.000 0.000 0.000 | 0.000 0.000 0.000 |
| H7 | 0.028 -0.001 0.000 | -0.006 -0.005 -0.001 | -0.023 0.002 0.000 | 0.000 0.000 0.000 | 0.000 0.000 0.000 |
| H8 | 0.021 -0.003 0.000 | -0.005 -0.007 -0.003 | -0.020 0.002 -0.002 | 0.001 0.000 0.001 | 0.000 0.000 0.000 |
| H9 | 0.021 0.000 -0.001 | -0.005 -0.007 -0.002 | -0.020 0.002 0.003 | -0.001 0.000 0.001 | 0.000 0.000 0.000 |
| H10 | 0.026 -0.001 -0.001 | -0.006 -0.005 -0.003 | -0.022 0.002 0.000 | 0.000 0.001 0.001 | 0.000 0.000 0.000 |
| H11 | 0.030 -0.001 -0.001 | -0.007 -0.007 -0.005 | -0.022 0.002 0.001 | 0.000 0.000 0.001 | 0.000 0.000 0.000 |
| H12 | -0.015 -0.019 0.020 | 0.001 0.004 -0.005 | -0.019 0.006 0.008 | -0.171 0.680 0.080 | -0.003 0.011 0.001 |
| H13 | 0.019 -0.001 0.000 | -0.005 -0.004 -0.003 | -0.021 0.002 0.001 | 0.000 0.000 0.000 | 0.000 0.000 0.000 |
| H14 | -0.008 0.018 -0.021 | 0.002 0.001 -0.021 | -0.007 -0.010 -0.009 | 0.005 -0.010 -0.001 | -0.366 0.601 0.073 |
| H15 | 0.019 0.001 -0.001 | -0.005 -0.007 -0.002 | -0.024 0.002 0.000 | 0.000 0.000 0.000 | 0.000 0.000 0.000 |
| H16 | 0.029 0.001 -0.001 | -0.007 -0.008 -0.004 | -0.022 0.003 0.001 | 0.001 -0.001 0.002 | 0.000 -0.001 0.000 |
| H17 | 0.017 -0.001 0.000 | -0.005 -0.001 -0.001 | -0.024 0.001 0.001 | 0.000 0.000 0.001 | 0.000 0.000 0.000 |
| H18 | 0.019 -0.003 0.001 | -0.005 -0.006 -0.002 | -0.024 0.002 0.002 | 0.000 0.000 0.000 | 0.000 0.000 0.000 |
| H19 | 0.024 -0.001 -0.001 | -0.006 -0.007 -0.004 | -0.025 0.002 0.001 | 0.000 0.000 0.000 | 0.000 0.000 0.000 |
| H20 | 0.027 0.000 0.001 | -0.006 -0.006 -0.002 | -0.022 0.001 -0.001 | 0.000 0.000 0.000 | 0.000 0.000 0.000 |
| H21 | 0.027 -0.002 -0.002 | -0.006 -0.005 -0.001 | -0.022 0.003 0.001 | 0.000 0.000 0.000 | 0.000 0.000 0.000 |
| H22 | 0.024 -0.001 0.000 | -0.005 -0.007 -0.003 | -0.021 0.002 0.001 | 0.000 0.001 0.000 | 0.000 0.000 0.000 |
| H23 | 0.020 -0.001 0.000 | -0.005 -0.005 -0.001 | -0.023 0.002 0.001 | 0.000 -0.001 0.001 | 0.000 0.000 0.000 |
| H24 | -0.008 0.019 -0.029 | -0.016 -0.011 -0.017 | -0.003 -0.008 -0.004 | -0.005 0.010 0.001 | 0.366 -0.600 -0.073 |
| Al1 | 0.161 -0.010 -0.004 | -0.034 -0.044 -0.025 | -0.108 0.014 0.004 | 0.000 0.000 0.000 | 0.000 0.000 0.000 |
| Al2 | 0.108 -0.007 0.000 | -0.026 -0.025 -0.016 | -0.101 0.009 0.005 | 0.000 0.000 -0.001 | 0.000 0.000 0.000 |
| Al3 | 0.150 -0.008 -0.003 | -0.033 -0.032 -0.008 | -0.117 0.011 0.001 | 0.000 0.000 0.000 | 0.000 0.000 0.000 |
| Al4 | 0.096 -0.005 0.001 | -0.028 -0.014 -0.005 | -0.129 0.007 0.003 | 0.000 0.000 0.000 | 0.000 0.000 0.000 |
| Al5 | 0.138 -0.004 -0.001 | -0.032 -0.039 -0.022 | -0.116 0.012 0.004 | 0.000 0.000 -0.001 | 0.000 0.000 0.000 |
| Al6 | 0.114 -0.007 -0.001 | -0.029 -0.037 -0.013 | -0.121 0.012 0.005 | 0.000 0.000 0.000 | 0.000 0.000 0.000 |
| Cs1 | 0.614 0.004 0.013 | -0.081 0.150 0.065 | -0.018 -0.018 -0.016 | 0.000 0.000 0.000 | 0.000 0.000 0.000 |
| Cs2 | -0.113 -0.061 -0.023 | -0.050 -0.253 -0.088 | -0.443 0.053 0.026 | 0.000 0.000 0.000 | 0.000 0.000 0.000 |
| Hg1 | -0.690 0.095 -0.020 | 0.040 0.721 0.128 | -0.151 -0.125 -0.030 | 0.000 0.000 0.000 | 0.000 0.000 0.000 |
| Hg2 | -0.033 -0.032 0.033 | 0.142 -0.559 -0.069 | 0.814 0.070 0.012 | 0.000 0.000 0.000 | 0.000 0.000 0.000 |

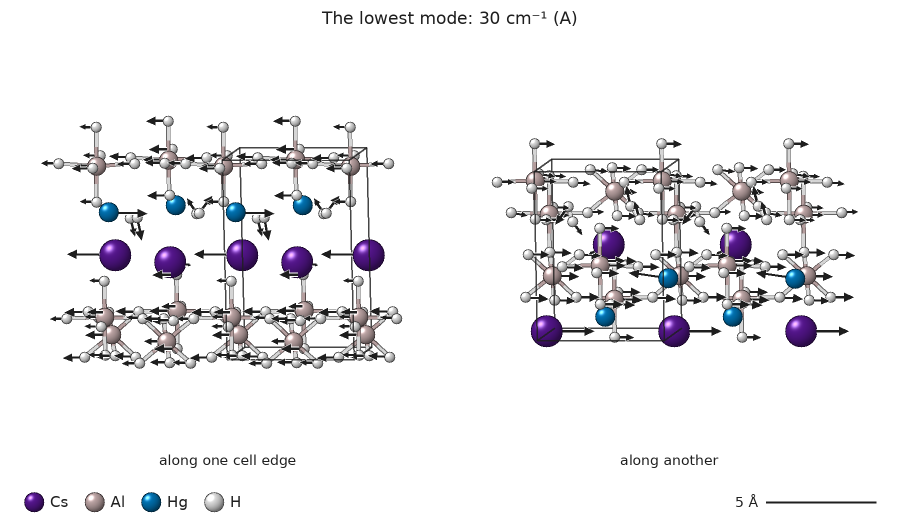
The lowest mode of polymorph F1 of CsAl3HgH12, at 30 cm⁻¹ (A). Its kinetic energy and motion: Hg 49%, Cs 39%. The arrows give the atoms' displacements, much enlarged and seen along two edges of the cell. Those under 15% of the largest are left out.

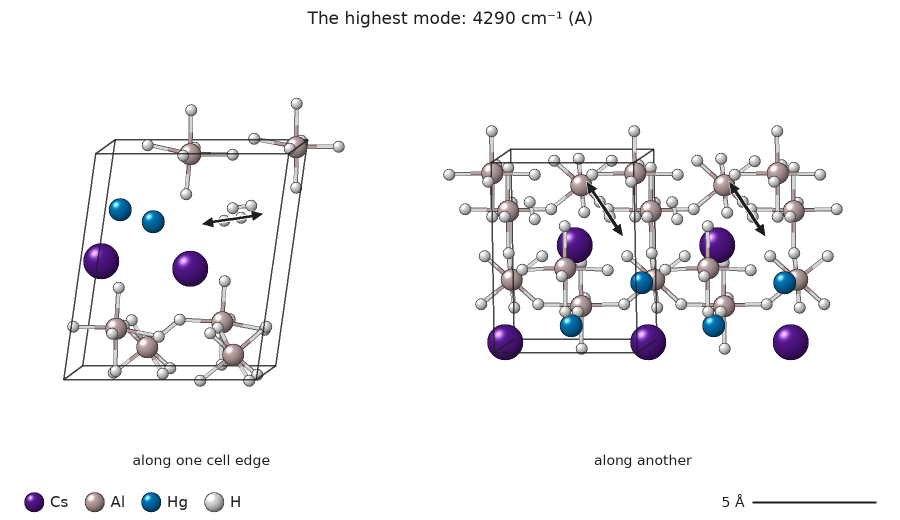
The highest mode of polymorph F1 of CsAl3HgH12, at 4290 cm⁻¹ (A). Its kinetic energy and motion: H 100%; stretches H–H. The arrows give the atoms' displacements, much enlarged and seen along two edges of the cell. Those under 15% of the largest are left out.

### Convergence and error bars

To test the settings, a mode was frozen in, by 0.03 Å for the atom that moves most, in both senses. The table has its normal coordinate Q in Å √amu, and the returned forces projected on it, in eV/(Å √amu). The frequency is 521.47 times the root of (F₋ − F₊)/2Q.

| Mode | k-mesh | Cutoff (eV) | Q | F₊ | F₋ | cm⁻¹ |
| --- | --- | --- | --- | --- | --- | --- |
| 637 cm⁻¹ (A) | 4×3×3 | 500 | 0.05106 | -0.076680 | 0.075752 | 637.12 |
| 637 cm⁻¹ (A) | 6×5×4 | 500 | 0.05106 | -0.076561 | 0.075859 | 637.09 |
| 637 cm⁻¹ (A) | 4×3×3 | 650 | 0.05106 | -0.076560 | 0.075977 | 637.33 |
| 4290 cm⁻¹ (A) | 4×3×3 | 500 | 0.04259 | -3.520864 | 2.380143 | 4340.21 |
| 4290 cm⁻¹ (A) | 6×5×4 | 500 | 0.04259 | -3.520458 | 2.380768 | 4340.29 |
| 4290 cm⁻¹ (A) | 4×3×3 | 650 | 0.04259 | -3.516394 | 2.381317 | 4338.99 |

So the mode at 637 cm⁻¹ (A) moves by 0.03 for the finer mesh, 0.22 for the higher cutoff, 0.11 for freezing the mode in place of single atoms and 0.91 for the noise in the force constants, which add in quadrature to ±1.0 cm⁻¹.

So the mode at 4290 cm⁻¹ (A) moves by 0.08 for the finer mesh, 1.21 for the higher cutoff, 49.83 for freezing the mode in place of single atoms and 1.08 for the noise in the force constants, which add in quadrature to ±49.9 cm⁻¹.

A frozen mode moves its atoms further than the force constants' step does, so in a stiff bond the change from freezing it is largely that longer step's anharmonicity, and overstates the error.

The error bars are numerical, and rounded up. They leave out the functional's own error, which is usually the larger, and all effects of temperature.

### Against the learned potential

The search for structures calculated the same modes in its learned interatomic potential, which is neither PET-MAD nor PET-OMat, and returned the frequencies in the last column.

| Place | DFT (cm⁻¹) | Potential (cm⁻¹) |
| --- | --- | --- |
| 1 | 30 | 31 |
| 2 | 33 | 35 |
| 3 | 36 | 36 |
| 4 | 36 | 37 |
| 5 | 44 | 44 |
| 6 | 47 | 48 |
| 7 | 48 | 48 |
| 8 | 60 | 58 |
| 9 | 63 | 63 |
| 10 | 68 | 68 |
| 11 | 71 | 72 |
| 12 | 106 | 106 |
| 13 | 132 | 138 |
| 14 | 137 | 152 |
| 15 | 152 | 158 |
| 16 | 162 | 163 |
| 17 | 182 | 193 |
| 18 | 195 | 197 |
| 19 | 220 | 221 |
| 20 | 225 | 229 |
| 21 | 233 | 230 |
| 22 | 234 | 240 |
| 23 | 248 | 251 |
| 24 | 261 | 266 |
| 25 | 267 | 271 |
| 26 | 269 | 274 |
| 27 | 274 | 278 |
| 28 | 283 | 283 |
| 29 | 308 | 296 |
| 30 | 320 | 315 |
| 31 | 327 | 332 |
| 32 | 332 | 335 |
| 33 | 334 | 340 |
| 34 | 346 | 348 |
| 35 | 377 | 377 |
| 36 | 384 | 386 |
| 37 | 399 | 391 |
| 38 | 440 | 432 |
| 39 | 490 | 492 |
| 40 | 551 | 559 |
| 41 | 561 | 569 |
| 42 | 580 | 598 |
| 43 | 591 | 607 |
| 44 | 612 | 619 |
| 45 | 614 | 625 |
| 46 | 632 | 636 |
| 47 | 637 | 650 |
| 48 | 642 | 655 |
| 49 | 672 | 687 |
| 50 | 677 | 690 |
| 51 | 678 | 691 |
| 52 | 699 | 720 |
| 53 | 725 | 735 |
| 54 | 727 | 736 |
| 55 | 742 | 757 |
| 56 | 781 | 793 |
| 57 | 790 | 805 |
| 58 | 834 | 847 |
| 59 | 839 | 853 |
| 60 | 859 | 877 |
| 61 | 921 | 933 |
| 62 | 924 | 940 |
| 63 | 953 | 963 |
| 64 | 954 | 966 |
| 65 | 963 | 974 |
| 66 | 974 | 990 |
| 67 | 988 | 1003 |
| 68 | 1019 | 1031 |
| 69 | 1026 | 1039 |
| 70 | 1068 | 1080 |
| 71 | 1079 | 1092 |
| 72 | 1109 | 1125 |
| 73 | 1119 | 1137 |
| 74 | 1213 | 1226 |
| 75 | 1238 | 1247 |
| 76 | 1332 | 1359 |
| 77 | 1352 | 1380 |
| 78 | 1403 | 1433 |
| 79 | 1420 | 1450 |
| 80 | 1479 | 1502 |
| 81 | 1488 | 1509 |
| 82 | 1525 | 1549 |
| 83 | 1544 | 1567 |
| 84 | 1566 | 1591 |
| 85 | 1589 | 1612 |
| 86 | 1598 | 1623 |
| 87 | 1624 | 1643 |
| 88 | 1651 | 1680 |
| 89 | 1670 | 1696 |
| 90 | 1685 | 1716 |
| 91 | 1692 | 1718 |
| 92 | 1693 | 1728 |
| 93 | 1770 | 1804 |
| 94 | 1848 | 1884 |
| 95 | 1853 | 1888 |
| 96 | 1919 | 1964 |
| 97 | 1949 | 1988 |
| 98 | 4270 | 4291 |
| 99 | 4290 | 4311 |

Paired in order of frequency, the learned potential's 99 optical modes differ from DFT's by 17 cm⁻¹ in root mean square, and by 45 at most. Above 100 cm⁻¹ the potential is 1.5% higher at the median. Its lowest is 31 cm⁻¹ and its highest 4311. Each method is on its own relaxed cell.

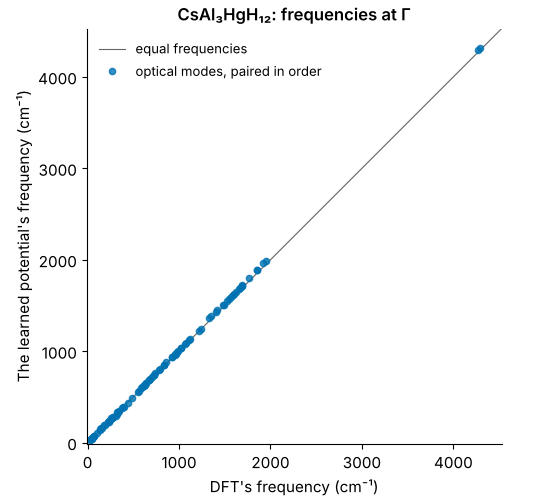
The optical frequencies at Γ of polymorph F1 of CsAl3HgH12, in the learned potential against DFT, paired in order of frequency and not by symmetry. An imaginary frequency is drawn as negative.


```
Our DFT code, r²SCAN+rVV10, a relaxation of the cell and the atoms: 34 atoms (P1 at rest), 4×3×3 k-points, 500 eV, 6 s on one NVIDIA H100 GPU
Our DFT code, r²SCAN+rVV10, the forces and stress at rest: 34 atoms (P1 at rest), 4×3×3 k-points, 500 eV, 3 s on one NVIDIA H100 GPU
Our DFT code, r²SCAN+rVV10, the forces of a displaced cell: 34 atoms (P1 at rest), 4×3×3 k-points, 500 eV, 3 s (median of 204 runs) on one NVIDIA H100 GPU
Our DFT code, r²SCAN+rVV10, the forces of a frozen mode: 34 atoms (P1 at rest), 4×3×3 k-points, 500 eV, 4 s (median of 4 runs) on one NVIDIA H100 GPU
Our DFT code, r²SCAN+rVV10, the forces of a frozen mode: 34 atoms (P1 at rest), 6×5×4 k-points, 500 eV, 4 s (median of 4 runs) on one NVIDIA H100 GPU
Our DFT code, r²SCAN+rVV10, the forces of a frozen mode: 34 atoms (P1 at rest), 4×3×3 k-points, 650 eV, 3 s (median of 4 runs) on one NVIDIA H100 GPU
```

### Limits

Only Γ was calculated, so these modes say nothing of distortions that enlarge the cell. They are harmonic, at 0 K.

## Permittivity and Born charges: polymorph F1 of CsAl3HgH12

The state of this polymorph that was run is F1-1.

### The electrons' response

A steady field polarises the electrons while the nuclei stay where they are. Density-functional perturbation theory gives that response, local fields included, here in r²SCAN in our DFT code, starting from a mesh of 4×3×2 k-points. The cell is the one that was relaxed for the vibrations, in r²SCAN+rVV10, and the axes are its Cartesian ones. The gap in this run is 2.97 eV.

It returned the following, as our script lays it out, with the sites numbered from 0 in the order H1, H2, H3, H4, H5, H6, H7, H8, H9, H10, H11, H12, H13, H14, H15, H16, H17, H18, H19, H20, H21, H22, H23, H24, Al1, Al2, Al3, Al4, Al5, Al6, Cs1, Cs2, Hg1, Hg2.

```
  ε∞ (high-frequency dielectric tensor):
        4.197246    -0.032678    -0.005154
       -0.032678     3.779452    -0.019997
       -0.005154    -0.019997     3.608055
  Born effective charges Z* (e; rows j = field, columns β = displacement):
    site 0:
         -0.613000     0.000431    -0.000982
          0.000458    -0.850433     0.111493
          0.000912     0.055576    -0.855873
    site 1:
         -0.007162     0.019398     0.050908
         -0.020601    -0.052560    -0.088670
          0.061101    -0.160143    -0.054234
    site 2:
         -0.798891     0.000415    -0.000780
         -0.001444    -0.673583    -0.104670
          0.000689    -0.082279    -1.255699
    site 3:
         -0.971043     0.026641     0.027352
          0.036226    -0.829825     0.162428
          0.017366     0.072233    -0.992075
    site 4:
         -1.369730     0.191907    -0.177159
          0.172749    -0.642307     0.059247
         -0.172549     0.126442    -0.686621
    site 5:
         -1.370887    -0.191751     0.176366
         -0.170395    -0.642664     0.058400
          0.172077     0.126793    -0.687631
    site 6:
         -0.635602    -0.001522     0.000035
         -0.002337    -1.499163    -0.278644
         -0.001587    -0.217090    -0.603626
    site 7:
         -1.371021     0.145356    -0.149741
          0.204877    -0.714698     0.165886
         -0.132559     0.158027    -0.619531
    site 8:
         -1.377530    -0.150065     0.157884
         -0.200067    -0.713818     0.166079
          0.134179     0.158775    -0.623259
    site 9:
         -0.581575     0.012378     0.002294
         -0.001825    -1.353390    -0.144928
         -0.001623    -0.113419    -0.723739
    site 10:
         -0.604517     0.002906    -0.004983
          0.000645    -0.805170     0.109617
         -0.000216     0.058816    -0.808183
    site 11:
          0.004887    -0.023665    -0.053416
         -0.076739     0.033991     0.095759
         -0.072648     0.171579    -0.009528
    site 12:
         -0.622067     0.000264     0.001954
          0.000001    -0.882317     0.194285
         -0.000749     0.147957    -0.839234
    site 13:
         -0.015852    -0.041723     0.004297
         -0.002298    -0.016856    -0.050980
          0.046425    -0.115724    -0.040248
    site 14:
         -1.380240    -0.180940     0.175533
         -0.154133    -0.718258     0.142053
          0.138338     0.145861    -0.649258
    site 15:
         -0.922383     0.025562    -0.016376
          0.027099    -0.890042    -0.233206
         -0.010973    -0.138981    -1.010513
    site 16:
         -0.832171    -0.001163     0.004050
          0.000161    -0.818465     0.034495
         -0.000547    -0.040674    -1.164657
    site 17:
         -1.379057     0.178478    -0.170195
          0.154115    -0.718047     0.140932
         -0.135998     0.144516    -0.646955
    site 18:
         -0.625322    -0.000158     0.000801
         -0.003352    -1.444599    -0.222937
          0.000110    -0.224858    -0.676142
    site 19:
         -1.367594     0.186355    -0.177698
          0.148605    -0.621244    -0.060725
         -0.127729     0.036560    -0.598160
    site 20:
         -1.361686    -0.184251     0.172643
         -0.139739    -0.621431    -0.060979
          0.130683     0.037300    -0.589541
    site 21:
         -0.627079    -0.005940    -0.000889
         -0.002580    -1.620780    -0.315883
         -0.000661    -0.209758    -0.533297
    site 22:
         -0.653892    -0.003794     0.006588
         -0.000230    -0.894907     0.320249
          0.000575     0.178865    -0.683523
    site 23:
         -0.001231    -0.047743    -0.004898
         -0.014181     0.022760     0.051147
         -0.042976     0.112012    -0.029381
    site 24:
          2.687759     0.001164     0.001527
          0.001776     2.253334    -0.164531
         -0.002245    -0.004818     2.011721
    site 25:
          2.803411    -0.002564    -0.030641
          0.001171     2.315113    -0.586197
         -0.002486    -0.321247     1.872736
    site 26:
          2.904543    -0.003596     0.004465
          0.004283     2.644860     0.664023
          0.006782     0.118468     1.918415
    site 27:
          2.672531     0.002956    -0.008024
         -0.000193     2.407202    -0.463258
          0.001151    -0.052613     1.839317
    site 28:
          2.725679     0.003079     0.015936
         -0.002505     2.422083     0.003883
         -0.002287     0.050471     1.882967
    site 29:
          2.861446     0.009232    -0.007763
          0.005835     3.143100     0.457689
         -0.003174    -0.110731     1.815977
    site 30:
          1.199836     0.008432    -0.001264
          0.004442     1.136935     0.123674
         -0.003867     0.087177     1.681405
    site 31:
          1.200611     0.002999     0.000252
          0.004195     1.143464    -0.183213
          0.007622    -0.115750     1.689473
    site 32:
          0.300041     0.007109     0.007111
          0.010695     0.268233    -0.043094
         -0.002010    -0.098380     0.292936
    site 33:
          0.128787     0.013811    -0.005185
          0.015287     0.233485    -0.059425
         -0.001127     0.019037     0.375961
  Z* charge neutrality: 0.00240312 e pre-enforcement
  ε∞ is read to err by 0.003089, Z* by 0.006397 e
```

This build chooses its own k-points for the field. Its relative estimates, times the values, put the error of ε∞ at 0.00309 and that of the charges at 0.0064 e.

The principal values of the electronic permittivity ε∞ are 3.606, 3.779 and 4.200, with a mean of 3.862. Their square roots, 1.899, 1.944 and 2.049, are the refractive indices well below the gap and above the vibrations.

### Born charges

A Born charge Z*(αβ) is the dipole along α that appears for each Å that the atom moves along β, which is also the force along β in a field along α. The charges have to sum to zero over the cell. Our DFT code's raw ones missed that by 0.0024 e, which it took off itself. The printed tensors come to the following in e, for one atom of each site:

| Site | Atoms | Mean | Principal values of the symmetric part |
| --- | --- | --- | --- |
| H1 | 1 | -0.773 | -0.94 -0.77 -0.61 |
| H2 | 1 | -0.038 | -0.19 -0.02 0.09 |
| H3 | 1 | -0.909 | -1.27 -0.80 -0.66 |
| H4 | 1 | -0.931 | -1.05 -0.98 -0.76 |
| H5 | 1 | -0.900 | -1.46 -0.67 -0.57 |
| H6 | 1 | -0.900 | -1.46 -0.67 -0.57 |
| H7 | 1 | -0.913 | -1.56 -0.64 -0.54 |
| H8 | 1 | -0.902 | -1.45 -0.75 -0.50 |
| H9 | 1 | -0.905 | -1.46 -0.75 -0.50 |
| H10 | 1 | -0.886 | -1.38 -0.70 -0.58 |
| H11 | 1 | -0.739 | -0.89 -0.72 -0.60 |
| H12 | 1 | 0.010 | -0.13 -0.03 0.18 |
| H13 | 1 | -0.781 | -1.03 -0.69 -0.62 |
| H14 | 1 | -0.024 | -0.11 -0.03 0.07 |
| H15 | 1 | -0.916 | -1.46 -0.75 -0.54 |
| H16 | 1 | -0.941 | -1.15 -0.93 -0.75 |
| H17 | 1 | -0.938 | -1.16 -0.83 -0.82 |
| H18 | 1 | -0.915 | -1.46 -0.75 -0.53 |
| H19 | 1 | -0.915 | -1.51 -0.63 -0.62 |
| H20 | 1 | -0.862 | -1.43 -0.62 -0.54 |
| H21 | 1 | -0.858 | -1.42 -0.62 -0.53 |
| H22 | 1 | -0.927 | -1.68 -0.63 -0.47 |
| H23 | 1 | -0.744 | -1.06 -0.65 -0.52 |
| H24 | 1 | -0.003 | -0.09 -0.02 0.10 |
| Al1 | 1 | 2.318 | 1.99 2.28 2.69 |
| Al2 | 1 | 2.330 | 1.59 2.60 2.80 |
| Al3 | 1 | 2.489 | 1.75 2.82 2.90 |
| Al4 | 1 | 2.306 | 1.74 2.51 2.67 |
| Al5 | 1 | 2.344 | 1.88 2.42 2.73 |
| Al6 | 1 | 2.607 | 1.79 2.86 3.17 |
| Cs1 | 1 | 1.339 | 1.12 1.20 1.70 |
| Cs2 | 1 | 1.345 | 1.11 1.20 1.73 |
| Hg1 | 1 | 0.287 | 0.21 0.30 0.35 |
| Hg2 | 1 | 0.246 | 0.13 0.23 0.38 |

The mean Born charges are -0.73 on H (nominally -1), +2.40 on Al (nominally +3), +1.34 on Cs (nominally +1) and +0.27 on Hg (nominally +2). A Born charge differs from the ion's own charge because electrons shift along the bonds as their lengths change. The nominal charges are only those assumed for the formula, and needn't be the ions' own.

### The lattice's part

In a slow field the ions move too, along the modes that were calculated for the vibrations at Γ. A mode with the mass-weighted eigenvector e has the dipole p(α) = Σ Z*(αβ) e(β)/√m, summed over the atoms, and adds 4π(e²/4πε₀) p(α) p(β)/(V ω²) to the permittivity, where e²/4πε₀ = 14.400 eV Å.

For the mode that adds most, at 637 cm⁻¹ (A), |p|² is 5.17184 e²/amu, ω² is 1.49218 eV/Å²/amu and V is 420.52 Å³. So it adds 4π × 14.400 × 5.17184/(420.52 × 1.49218) = 1.491 to the trace, or 0.497 to the mean. All the real modes that carry a dipole follow.

| cm⁻¹ | Symmetry | Dipole p (e/√amu) | Δε xx | yy | zz | yz | xz | xy | Mean |
| --- | --- | --- | --- | --- | --- | --- | --- | --- | --- |
| 30.4 | A | -0.0292 0.0026 0.0012 | 0.108 | 0.001 | 0.000 | 0.000 | -0.004 | -0.009 | 0.036 |
| 33.2 | A | 0.0033 0.0098 0.0063 | 0.001 | 0.010 | 0.004 | 0.007 | 0.002 | 0.003 | 0.005 |
| 35.8 | A | 0.0161 -0.0032 -0.0007 | 0.024 | 0.001 | 0.000 | 0.000 | -0.001 | -0.005 | 0.008 |
| 36.0 | A | -0.0064 0.0038 -0.0028 | 0.004 | 0.001 | 0.001 | -0.001 | 0.002 | -0.002 | 0.002 |
| 43.5 | A | 0.0030 0.0167 -0.0025 | 0.001 | 0.017 | 0.000 | -0.003 | 0.000 | 0.003 | 0.006 |
| 46.9 | A | 0.0082 0.0236 -0.0024 | 0.004 | 0.030 | 0.000 | -0.003 | -0.001 | 0.010 | 0.011 |
| 48.3 | A | 0.0875 -0.0067 -0.0010 | 0.384 | 0.002 | 0.000 | 0.000 | -0.004 | -0.030 | 0.129 |
| 59.8 | A | -0.1888 0.0211 0.0026 | 1.166 | 0.015 | 0.000 | 0.002 | -0.016 | -0.130 | 0.394 |
| 62.8 | A | -0.0402 -0.0657 -0.0116 | 0.048 | 0.128 | 0.004 | 0.023 | 0.014 | 0.078 | 0.060 |
| 68.1 | A | -0.0087 0.0634 0.0096 | 0.002 | 0.101 | 0.002 | 0.015 | -0.002 | -0.014 | 0.035 |
| 71.2 | A | -0.0134 -0.1310 -0.0373 | 0.004 | 0.397 | 0.032 | 0.113 | 0.012 | 0.041 | 0.144 |
| 105.8 | A | -0.0027 -0.0236 0.3691 | 0.000 | 0.006 | 1.425 | -0.091 | -0.010 | 0.001 | 0.477 |
| 132.1 | A | 0.0304 -0.0723 -0.0028 | 0.006 | 0.035 | 0.000 | 0.001 | -0.001 | -0.015 | 0.014 |
| 137.3 | A | 0.0250 -0.0276 0.0064 | 0.004 | 0.005 | 0.000 | -0.001 | 0.001 | -0.004 | 0.003 |
| 151.9 | A | 0.0107 0.0333 -0.0004 | 0.001 | 0.006 | 0.000 | 0.000 | 0.000 | 0.002 | 0.002 |
| 162.5 | A | 0.0215 -0.0308 0.0515 | 0.002 | 0.004 | 0.012 | -0.007 | 0.005 | -0.003 | 0.006 |
| 182.3 | A | -0.0154 -0.0074 0.0011 | 0.001 | 0.000 | 0.000 | 0.000 | 0.000 | 0.000 | 0.000 |
| 194.7 | A | 0.0045 0.0005 0.0098 | 0.000 | 0.000 | 0.000 | 0.000 | 0.000 | 0.000 | 0.000 |
| 220.2 | A | 0.0256 0.0496 -0.0002 | 0.002 | 0.006 | 0.000 | 0.000 | 0.000 | 0.003 | 0.003 |
| 224.6 | A | -0.0115 -0.0406 0.0340 | 0.000 | 0.004 | 0.003 | -0.003 | -0.001 | 0.001 | 0.002 |
| 233.0 | A | 0.0280 0.1225 0.0106 | 0.002 | 0.032 | 0.000 | 0.003 | 0.001 | 0.007 | 0.011 |
| 234.2 | A | 0.0947 -0.0234 -0.0053 | 0.019 | 0.001 | 0.000 | 0.000 | -0.001 | -0.005 | 0.007 |
| 247.9 | A | -0.0124 -0.0017 -0.0033 | 0.000 | 0.000 | 0.000 | 0.000 | 0.000 | 0.000 | 0.000 |
| 261.4 | A | 0.0022 -0.0952 0.0129 | 0.000 | 0.016 | 0.000 | -0.002 | 0.000 | 0.000 | 0.005 |
| 267.5 | A | -0.0375 -0.1655 0.0055 | 0.002 | 0.045 | 0.000 | -0.001 | 0.000 | 0.010 | 0.016 |
| 269.4 | A | -0.0301 0.2920 -0.0161 | 0.001 | 0.137 | 0.000 | -0.008 | 0.001 | -0.014 | 0.046 |
| 274.4 | A | 0.0007 0.3031 -0.0242 | 0.000 | 0.143 | 0.001 | -0.011 | 0.000 | 0.000 | 0.048 |
| 282.6 | A | -0.0176 -0.0871 0.0333 | 0.000 | 0.011 | 0.002 | -0.004 | -0.001 | 0.002 | 0.004 |
| 308.4 | A | 0.0482 -0.0363 -0.0838 | 0.003 | 0.002 | 0.009 | 0.004 | -0.005 | -0.002 | 0.004 |
| 320.4 | A | 0.0793 0.2893 0.0554 | 0.007 | 0.095 | 0.003 | 0.018 | 0.005 | 0.026 | 0.035 |
| 327.1 | A | 0.0068 0.2434 0.0050 | 0.000 | 0.065 | 0.000 | 0.001 | 0.000 | 0.002 | 0.022 |
| 332.3 | A | 0.1221 -0.1772 0.0334 | 0.016 | 0.033 | 0.001 | -0.006 | 0.004 | -0.023 | 0.017 |
| 334.4 | A | -0.4564 -0.0398 -0.0010 | 0.218 | 0.002 | 0.000 | 0.000 | 0.000 | 0.019 | 0.073 |
| 345.7 | A | -0.2836 0.0290 0.0104 | 0.079 | 0.001 | 0.000 | 0.000 | -0.003 | -0.008 | 0.027 |
| 376.9 | A | -0.0057 -0.0142 -0.0662 | 0.000 | 0.000 | 0.004 | 0.001 | 0.000 | 0.000 | 0.001 |
| 384.0 | A | 0.0028 0.0045 0.0234 | 0.000 | 0.000 | 0.000 | 0.000 | 0.000 | 0.000 | 0.000 |
| 398.7 | A | 0.1854 0.1314 -0.0278 | 0.025 | 0.013 | 0.001 | -0.003 | -0.004 | 0.018 | 0.013 |
| 440.3 | A | -0.3523 0.3850 -0.0156 | 0.075 | 0.089 | 0.000 | -0.004 | 0.003 | -0.082 | 0.055 |
| 490.2 | A | -0.0061 0.0150 0.0181 | 0.000 | 0.000 | 0.000 | 0.000 | 0.000 | 0.000 | 0.000 |
| 551.2 | A | -0.1949 -0.0018 -0.0095 | 0.015 | 0.000 | 0.000 | 0.000 | 0.001 | 0.000 | 0.005 |
| 561.1 | A | 0.0098 0.0314 0.0813 | 0.000 | 0.000 | 0.002 | 0.001 | 0.000 | 0.000 | 0.001 |
| 579.5 | A | -0.2650 -0.0203 0.0069 | 0.024 | 0.000 | 0.000 | 0.000 | -0.001 | 0.002 | 0.008 |
| 590.9 | A | -0.0293 0.2480 0.0538 | 0.000 | 0.021 | 0.001 | 0.004 | -0.001 | -0.002 | 0.007 |
| 611.9 | A | 0.9882 -0.2689 -0.1120 | 0.305 | 0.023 | 0.004 | 0.009 | -0.035 | -0.083 | 0.111 |
| 614.0 | A | -2.0897 -0.1728 -0.0469 | 1.355 | 0.009 | 0.001 | 0.003 | 0.030 | 0.112 | 0.455 |
| 632.2 | A | 1.7199 -0.1556 -0.0147 | 0.866 | 0.007 | 0.000 | 0.001 | -0.007 | -0.078 | 0.291 |
| 637.0 | A | -0.0407 -2.2633 -0.2187 | 0.000 | 1.477 | 0.014 | 0.143 | 0.003 | 0.027 | 0.497 |
| 642.3 | A | 0.3171 0.1934 0.0303 | 0.029 | 0.011 | 0.000 | 0.002 | 0.003 | 0.017 | 0.013 |
| 672.5 | A | -0.0238 0.0636 0.2175 | 0.000 | 0.001 | 0.012 | 0.004 | -0.001 | 0.000 | 0.004 |
| 676.7 | A | -0.0754 -0.0851 -0.0143 | 0.001 | 0.002 | 0.000 | 0.000 | 0.000 | 0.002 | 0.001 |
| 678.1 | A | 0.0011 1.7323 0.4967 | 0.000 | 0.764 | 0.063 | 0.219 | 0.000 | 0.000 | 0.275 |
| 699.3 | A | 0.0291 -0.0494 0.0581 | 0.000 | 0.001 | 0.001 | -0.001 | 0.000 | 0.000 | 0.001 |
| 725.5 | A | 0.9950 -0.0041 -0.0033 | 0.220 | 0.000 | 0.000 | 0.000 | -0.001 | -0.001 | 0.073 |
| 727.2 | A | -1.2998 -0.0100 -0.0042 | 0.374 | 0.000 | 0.000 | 0.000 | 0.001 | 0.003 | 0.125 |
| 742.4 | A | 0.3055 0.0009 -0.0071 | 0.020 | 0.000 | 0.000 | 0.000 | 0.000 | 0.000 | 0.007 |
| 781.2 | A | -0.7063 0.0133 0.0036 | 0.096 | 0.000 | 0.000 | 0.000 | 0.000 | -0.002 | 0.032 |
| 790.4 | A | 0.7251 -0.0044 -0.0031 | 0.098 | 0.000 | 0.000 | 0.000 | 0.000 | -0.001 | 0.033 |
| 833.6 | A | 0.0079 -0.0218 0.1591 | 0.000 | 0.000 | 0.004 | -0.001 | 0.000 | 0.000 | 0.001 |
| 838.8 | A | -0.0482 -0.0037 0.0074 | 0.000 | 0.000 | 0.000 | 0.000 | 0.000 | 0.000 | 0.000 |
| 858.7 | A | 0.0023 -0.0035 0.0026 | 0.000 | 0.000 | 0.000 | 0.000 | 0.000 | 0.000 | 0.000 |
| 920.9 | A | -0.0103 0.3837 -0.5989 | 0.000 | 0.020 | 0.049 | -0.032 | 0.001 | -0.001 | 0.023 |
| 923.8 | A | -0.0942 -0.0158 0.0174 | 0.001 | 0.000 | 0.000 | 0.000 | 0.000 | 0.000 | 0.000 |
| 953.2 | A | 0.0035 -0.0663 0.0910 | 0.000 | 0.001 | 0.001 | -0.001 | 0.000 | 0.000 | 0.001 |
| 954.5 | A | -0.0079 0.6620 -0.9971 | 0.000 | 0.056 | 0.128 | -0.085 | 0.001 | -0.001 | 0.061 |
| 962.7 | A | -0.0269 -0.0172 0.0365 | 0.000 | 0.000 | 0.000 | 0.000 | 0.000 | 0.000 | 0.000 |
| 973.7 | A | 0.0047 0.4037 -0.4327 | 0.000 | 0.020 | 0.023 | -0.022 | 0.000 | 0.000 | 0.014 |
| 987.9 | A | -0.0039 -0.2995 0.2016 | 0.000 | 0.011 | 0.005 | -0.007 | 0.000 | 0.000 | 0.005 |
| 1018.8 | A | 0.0028 1.1310 -1.4299 | 0.000 | 0.144 | 0.230 | -0.182 | 0.000 | 0.000 | 0.125 |
| 1026.0 | A | 0.0111 0.1132 0.0544 | 0.000 | 0.001 | 0.000 | 0.001 | 0.000 | 0.000 | 0.001 |
| 1068.4 | A | 0.3102 -0.0086 0.0054 | 0.010 | 0.000 | 0.000 | 0.000 | 0.000 | 0.000 | 0.003 |
| 1079.4 | A | 0.7939 -0.0036 0.0022 | 0.063 | 0.000 | 0.000 | 0.000 | 0.000 | 0.000 | 0.021 |
| 1109.3 | A | 0.0066 0.5568 -0.5929 | 0.000 | 0.029 | 0.033 | -0.031 | 0.000 | 0.000 | 0.021 |
| 1118.9 | A | -0.0087 0.1936 -0.0565 | 0.000 | 0.004 | 0.000 | -0.001 | 0.000 | 0.000 | 0.001 |
| 1213.2 | A | 0.0027 -0.6369 -1.0238 | 0.000 | 0.032 | 0.083 | 0.052 | 0.000 | 0.000 | 0.039 |
| 1238.0 | A | -0.0005 -0.6667 -0.8965 | 0.000 | 0.034 | 0.061 | 0.046 | 0.000 | 0.000 | 0.032 |
| 1331.6 | A | 0.0044 0.1940 0.0275 | 0.000 | 0.002 | 0.000 | 0.000 | 0.000 | 0.000 | 0.001 |
| 1351.9 | A | -0.0040 0.4145 -0.3109 | 0.000 | 0.011 | 0.006 | -0.008 | 0.000 | 0.000 | 0.006 |
| 1403.2 | A | 0.0021 0.1288 -0.2637 | 0.000 | 0.001 | 0.004 | -0.002 | 0.000 | 0.000 | 0.002 |
| 1419.6 | A | -0.0026 1.0193 -0.8991 | 0.000 | 0.060 | 0.047 | -0.053 | 0.000 | 0.000 | 0.036 |
| 1479.0 | A | 0.0007 0.2873 -0.2011 | 0.000 | 0.004 | 0.002 | -0.003 | 0.000 | 0.000 | 0.002 |
| 1487.7 | A | 0.0031 -0.1672 0.2500 | 0.000 | 0.001 | 0.003 | -0.002 | 0.000 | 0.000 | 0.002 |
| 1525.4 | A | -0.0102 -0.3098 0.1274 | 0.000 | 0.005 | 0.001 | -0.002 | 0.000 | 0.000 | 0.002 |
| 1543.6 | A | -0.0064 1.1014 1.0254 | 0.000 | 0.060 | 0.052 | 0.055 | 0.000 | 0.000 | 0.037 |
| 1566.2 | A | 0.0260 -0.1417 -1.8345 | 0.000 | 0.001 | 0.161 | 0.012 | -0.002 | 0.000 | 0.054 |
| 1588.7 | A | -0.1543 -0.0173 0.0186 | 0.001 | 0.000 | 0.000 | 0.000 | 0.000 | 0.000 | 0.000 |
| 1598.4 | A | 1.5129 0.0197 0.0201 | 0.105 | 0.000 | 0.000 | 0.000 | 0.001 | 0.001 | 0.035 |
| 1623.6 | A | -0.0005 0.3861 0.0407 | 0.000 | 0.007 | 0.000 | 0.001 | 0.000 | 0.000 | 0.002 |
| 1650.9 | A | -0.0690 1.6521 -0.0016 | 0.000 | 0.117 | 0.000 | 0.000 | 0.000 | -0.005 | 0.039 |
| 1669.6 | A | -0.0004 -1.4589 -0.2568 | 0.000 | 0.089 | 0.003 | 0.016 | 0.000 | 0.000 | 0.031 |
| 1685.2 | A | -1.3656 -0.2078 -0.0023 | 0.077 | 0.002 | 0.000 | 0.000 | 0.000 | 0.012 | 0.026 |
| 1691.9 | A | -0.3832 -0.3341 1.0321 | 0.006 | 0.005 | 0.044 | -0.014 | -0.016 | 0.005 | 0.018 |
| 1693.5 | A | -2.3255 0.1311 -0.1646 | 0.221 | 0.001 | 0.001 | -0.001 | 0.016 | -0.012 | 0.074 |
| 1769.9 | A | -0.0088 -0.0892 -0.1010 | 0.000 | 0.000 | 0.000 | 0.000 | 0.000 | 0.000 | 0.000 |
| 1847.9 | A | -0.0060 -0.0505 -0.7003 | 0.000 | 0.000 | 0.017 | 0.001 | 0.000 | 0.000 | 0.006 |
| 1853.2 | A | -0.0301 0.0762 -0.1827 | 0.000 | 0.000 | 0.001 | 0.000 | 0.000 | 0.000 | 0.000 |
| 1919.4 | A | -0.0208 0.0181 -0.0575 | 0.000 | 0.000 | 0.000 | 0.000 | 0.000 | 0.000 | 0.000 |
| 1948.9 | A | -0.0018 -0.1131 -0.2698 | 0.000 | 0.000 | 0.002 | 0.001 | 0.000 | 0.000 | 0.001 |
| 4270.1 | A | -0.0385 0.0819 0.2414 | 0.000 | 0.000 | 0.000 | 0.000 | 0.000 | 0.000 | 0.000 |
| 4290.4 | A | 0.0091 -0.0340 -0.1617 | 0.000 | 0.000 | 0.000 | 0.000 | 0.000 | 0.000 | 0.000 |

With ε∞, the static permittivity is:

```
10.295  -0.156  -0.018
-0.156   8.268   0.143
-0.018   0.143   6.177
```

Its principal values are 6.17, 8.27 and 10.31, with a mean of 8.25, of which the lattice gives 53%. It is the value at fixed cell shape, harmonic and at 0 K.

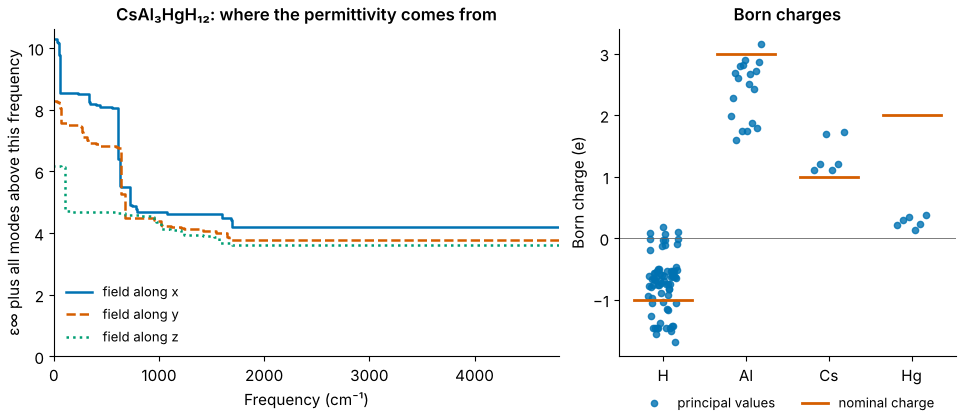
Left: the diagonal entries of the permittivity of polymorph F1 of CsAl3HgH12, as ε∞ plus what each real polar mode adds, summed from the highest mode down, so that they reach the static values at zero frequency. Right: the three principal values of the Born charge of each site, by element.

### Longitudinal modes

A long longitudinal wave of polarisation carries its own field, which stiffens it. For a wave along the unit vector q, the dynamical matrix gains 4π(e²/4πε₀) (q·p)(q·p)′/(V q·ε∞·q) between any two polar modes. The table has the polar modes' frequencies in cm⁻¹, in order, without that field and for waves along each axis. A row needn't be one mode throughout, since the field mixes them.

| No field | q along x | q along y | q along z |
| --- | --- | --- | --- |
| 30.4 | 30.6 | 30.4 | 30.4 |
| 33.2 | 33.2 | 33.2 | 33.2 |
| 35.8 | 35.8 | 35.8 | 35.8 |
| 36.0 | 36.0 | 36.0 | 36.0 |
| 43.5 | 43.5 | 43.6 | 43.5 |
| 46.9 | 46.9 | 46.9 | 46.9 |
| 48.3 | 49.1 | 48.3 | 48.3 |
| 59.8 | 62.5 | 59.9 | 59.8 |
| 62.8 | 64.5 | 63.2 | 62.8 |
| 68.1 | 68.1 | 68.4 | 68.1 |
| 71.2 | 71.2 | 73.3 | 71.3 |
| 105.8 | 105.8 | 105.8 | 120.7 |
| 132.1 | 132.2 | 132.4 | 132.1 |
| 137.3 | 137.3 | 137.3 | 137.3 |
| 151.9 | 151.9 | 152.0 | 151.9 |
| 162.5 | 162.5 | 162.5 | 162.7 |
| 182.3 | 182.3 | 182.3 | 182.3 |
| 194.7 | 194.7 | 194.7 | 194.7 |
| 220.2 | 220.2 | 220.3 | 220.2 |
| 224.6 | 224.6 | 224.6 | 224.6 |
| 233.0 | 233.0 | 233.4 | 233.0 |
| 234.2 | 234.4 | 234.2 | 234.2 |
| 247.9 | 247.9 | 247.9 | 247.9 |
| 261.4 | 261.4 | 261.5 | 261.4 |
| 267.5 | 267.5 | 267.7 | 267.5 |
| 269.4 | 269.5 | 271.0 | 269.4 |
| 274.4 | 274.4 | 277.9 | 274.4 |
| 282.6 | 282.6 | 283.0 | 282.7 |
| 308.4 | 308.4 | 308.4 | 308.7 |
| 320.4 | 320.5 | 322.0 | 320.5 |
| 327.1 | 327.1 | 328.7 | 327.1 |
| 332.3 | 332.4 | 333.5 | 332.3 |
| 334.4 | 337.7 | 334.5 | 334.4 |
| 345.7 | 347.6 | 345.7 | 345.7 |
| 376.9 | 376.9 | 376.9 | 377.0 |
| 384.0 | 384.0 | 384.0 | 384.0 |
| 398.7 | 399.2 | 399.0 | 398.7 |
| 440.3 | 441.9 | 442.7 | 440.4 |
| 490.2 | 490.2 | 490.2 | 490.3 |
| 551.2 | 551.4 | 551.2 | 551.2 |
| 561.1 | 561.1 | 561.1 | 561.3 |
| 579.5 | 579.8 | 579.6 | 579.5 |
| 590.9 | 590.9 | 591.2 | 590.9 |
| 611.9 | 612.2 | 612.1 | 612.1 |
| 614.0 | 624.8 | 614.1 | 614.1 |
| 632.2 | 637.0 | 632.2 | 632.2 |
| 637.0 | 642.1 | 642.3 | 637.8 |
| 642.3 | 672.5 | 660.9 | 642.3 |
| 672.5 | 676.6 | 672.5 | 672.9 |
| 676.7 | 678.1 | 676.7 | 676.7 |
| 678.1 | 688.3 | 699.3 | 682.7 |
| 699.3 | 699.3 | 725.5 | 699.4 |
| 725.5 | 726.1 | 727.2 | 725.5 |
| 727.2 | 741.8 | 742.4 | 727.2 |
| 742.4 | 769.7 | 781.2 | 742.4 |
| 781.2 | 786.5 | 789.6 | 781.2 |
| 790.4 | 833.6 | 790.4 | 790.4 |
| 833.6 | 838.7 | 833.6 | 833.9 |
| 838.8 | 858.7 | 838.8 | 838.8 |
| 858.7 | 872.4 | 858.7 | 858.7 |
| 920.9 | 920.9 | 923.1 | 923.6 |
| 923.8 | 924.2 | 923.8 | 923.9 |
| 953.2 | 953.2 | 953.2 | 953.2 |
| 954.5 | 954.5 | 960.3 | 962.5 |
| 962.7 | 962.7 | 962.7 | 963.0 |
| 973.7 | 973.7 | 976.4 | 976.2 |
| 987.9 | 987.9 | 989.3 | 988.3 |
| 1018.8 | 1018.8 | 1025.9 | 1026.0 |
| 1026.0 | 1026.0 | 1044.6 | 1047.6 |
| 1068.4 | 1069.3 | 1068.4 | 1068.4 |
| 1079.4 | 1091.9 | 1079.4 | 1079.4 |
| 1109.3 | 1109.3 | 1114.6 | 1114.7 |
| 1118.9 | 1118.9 | 1120.4 | 1119.0 |
| 1213.2 | 1213.2 | 1217.9 | 1221.8 |
| 1238.0 | 1238.0 | 1245.6 | 1253.1 |
| 1331.6 | 1331.6 | 1332.0 | 1331.6 |
| 1351.9 | 1351.9 | 1353.7 | 1352.9 |
| 1403.2 | 1403.2 | 1403.3 | 1403.7 |
| 1419.6 | 1419.6 | 1430.4 | 1427.6 |
| 1479.0 | 1479.0 | 1479.8 | 1479.4 |
| 1487.7 | 1487.7 | 1488.0 | 1488.2 |
| 1525.4 | 1525.4 | 1525.9 | 1525.4 |
| 1543.6 | 1543.6 | 1554.3 | 1547.7 |
| 1566.2 | 1566.2 | 1566.5 | 1588.7 |
| 1588.7 | 1588.7 | 1588.7 | 1598.4 |
| 1598.4 | 1610.9 | 1598.4 | 1609.6 |
| 1623.6 | 1623.6 | 1624.3 | 1623.6 |
| 1650.9 | 1651.0 | 1660.2 | 1650.9 |
| 1669.6 | 1669.6 | 1684.9 | 1670.3 |
| 1685.2 | 1687.1 | 1690.8 | 1685.2 |
| 1691.9 | 1692.0 | 1693.4 | 1693.4 |
| 1693.5 | 1769.9 | 1726.8 | 1710.2 |
| 1769.9 | 1771.5 | 1770.1 | 1770.1 |
| 1847.9 | 1847.9 | 1847.9 | 1852.2 |
| 1853.2 | 1853.2 | 1853.3 | 1855.5 |
| 1919.4 | 1919.4 | 1919.4 | 1919.5 |
| 1948.9 | 1948.9 | 1949.0 | 1949.7 |
| 4270.1 | 4270.1 | 4270.1 | 4270.3 |
| 4290.4 | 4290.4 | 4290.4 | 4290.5 |

The Lyddane–Sachs–Teller relation checks the bookkeeping: the product of the squared frequencies with the field, over that without it, has to equal ε(0)/ε∞ along q. Along x the product is 2.453, and 10.295/4.197 = 2.453. Along y the product is 2.188, and 8.268/3.779 = 2.188. Along z the product is 1.712, and 6.177/3.608 = 1.712.

Over all directions the highest polar vibration reaches 4290 cm⁻¹, against 4290 without the field.

### Error bars

The response was calculated again on the same structure in HSE06, from a mesh of 3×2×2, to see how much rests on the functional. That run printed:

```
  ε∞ (high-frequency dielectric tensor):
        4.218801    -0.030872    -0.004355
       -0.030872     3.762220    -0.023616
       -0.004355    -0.023616     3.592537
  Born effective charges Z* (e; rows j = field, columns β = displacement):
    site 0:
        -0.61032    0.00235   -0.00095
         0.00085   -0.86183    0.11552
         0.00099    0.05897   -0.87031
    site 1:
        -0.00560    0.02033    0.05042
        -0.01486   -0.04685   -0.08332
         0.06189   -0.15690   -0.05263
    site 2:
        -0.80000    0.00199   -0.00110
        -0.00037   -0.67009   -0.10597
        -0.00020   -0.08624   -1.26347
    site 3:
        -0.96220    0.02549    0.02731
         0.03409   -0.81849    0.16350
         0.01609    0.07185   -1.00632
    site 4:
        -1.40249    0.19901   -0.18691
         0.17732   -0.64221    0.06323
        -0.18253    0.13135   -0.69096
    site 5:
        -1.40399   -0.20022    0.18539
        -0.17627   -0.64281    0.06248
         0.18250    0.13223   -0.69129
    site 6:
        -0.63737   -0.00142    0.00009
        -0.00360   -1.54387   -0.29367
        -0.00281   -0.23039   -0.60771
    site 7:
        -1.40332    0.15439   -0.16000
         0.21404   -0.71572    0.16916
        -0.14469    0.15956   -0.61918
    site 8:
        -1.40938   -0.15886    0.16780
        -0.20940   -0.71498    0.16905
         0.14495    0.16070   -0.62287
    site 9:
        -0.57927    0.01312    0.00156
        -0.00333   -1.38931   -0.15997
        -0.00255   -0.12689   -0.72345
    site 10:
        -0.60218    0.00250   -0.00473
         0.00037   -0.81313    0.11544
        -0.00015    0.06502   -0.81493
    site 11:
         0.00544   -0.02042   -0.05334
        -0.07005    0.03050    0.09148
        -0.07169    0.16858   -0.00941
    site 12:
        -0.62030   -0.00035    0.00167
         0.00149   -0.89461    0.20314
        -0.00014    0.15527   -0.85087
    site 13:
        -0.01607   -0.04303    0.00509
        -0.00752   -0.01051   -0.04885
         0.04684   -0.11604   -0.04110
    site 14:
        -1.41245   -0.19005    0.18519
        -0.16055   -0.71776    0.14715
         0.14571    0.14910   -0.65122
    site 15:
        -0.91328    0.02488   -0.01620
         0.02579   -0.88046   -0.23599
        -0.01100   -0.13950   -1.02744
    site 16:
        -0.83178   -0.00133    0.00396
        -0.00016   -0.81446    0.03186
        -0.00071   -0.04189   -1.17780
    site 17:
        -1.41174    0.18766   -0.18064
         0.16045   -0.71771    0.14695
        -0.14491    0.14832   -0.64849
    site 18:
        -0.62692   -0.00065    0.00055
        -0.00358   -1.48738   -0.23722
        -0.00060   -0.24036   -0.68253
    site 19:
        -1.40153    0.19698   -0.18746
         0.15557   -0.62093   -0.05595
        -0.13678    0.03891   -0.59772
    site 20:
        -1.39509   -0.19383    0.18505
        -0.14420   -0.62116   -0.05696
         0.14132    0.04050   -0.58937
    site 21:
        -0.62684   -0.00513   -0.00097
        -0.00324   -1.67119   -0.33205
        -0.00048   -0.22238   -0.53649
    site 22:
        -0.65346   -0.00262    0.00735
         0.00012   -0.90722    0.33088
         0.00140    0.18759   -0.69228
    site 23:
        -0.00141   -0.04988   -0.00533
        -0.01693    0.02375    0.05005
        -0.04400    0.11438   -0.02932
    site 24:
         2.71792    0.00008   -0.00048
         0.00012    2.27980   -0.17034
        -0.00003   -0.00069    2.01867
    site 25:
         2.83966   -0.00493   -0.03024
         0.00157    2.33799   -0.59847
        -0.00121   -0.32643    1.88677
    site 26:
         2.94861   -0.00197    0.00444
         0.00499    2.67571    0.68250
         0.00751    0.11748    1.93098
    site 27:
         2.70386    0.00564   -0.00707
        -0.00051    2.42764   -0.47183
         0.00269   -0.05225    1.84683
    site 28:
         2.76018    0.00079    0.01374
        -0.00409    2.44774   -0.00002
        -0.00373    0.05257    1.89824
    site 29:
         2.89747    0.00905   -0.00459
         0.00596    3.17986    0.46969
        -0.00347   -0.11092    1.82496
    site 30:
         1.22415    0.00770   -0.00147
         0.00495    1.15696    0.13032
        -0.00354    0.10206    1.71487
    site 31:
         1.22634    0.00291    0.00112
         0.00460    1.15740   -0.19160
         0.00694   -0.12537    1.72234
    site 32:
         0.28990    0.00705    0.00629
         0.01141    0.25721   -0.03861
        -0.00254   -0.10039    0.28451
    site 33:
         0.11347    0.01277   -0.00552
         0.01498    0.22813   -0.06153
        -0.00109    0.02221    0.36901
  Z* charge neutrality: 1.014e-1 e pre-enforcement
  solved inside a basis spanned on kpoints, on 6×4×4 k-points, its susceptibility summed on 8×4×4: ε∞ is read to err by 4.1e-2, Z* by 1.3e-1 e
```

Its mean ε∞ is 3.8579, and its Born charges differ from the first run's by at most 0.051 e. Our DFT code puts this run's own error in ε∞ at 0.041, which is more than the difference, so the difference means little.

The mean of ε∞ is 3.86 ± 0.01. Worked out again, it changes by 0.003 with ε∞ raised by the program's estimate of its error. With the field's response in HSE06 instead it is 3.86, which the error bar leaves out.

The mean static permittivity is 8.25 ± 0.08. Worked out again, it changes by 0.076 with every frequency raised by 0.04%, as the tests moved the first frozen mode, with its noise added in quadrature; by 0.018 with the Born charges raised by the program's estimate of their error; by 0.003 with ε∞ raised by the program's estimate of its error. In quadrature those give 0.078. With the field's response in HSE06 instead it is 8.32, which the error bar leaves out.

The error bars are numerical, and rounded up. They leave out the functional's own error, which is usually the larger, and all effects of temperature.


```
Our DFT code, r²SCAN, ε∞ and the Born charges: 34 atoms (P1 at rest), 4×3×2 k-points, 500 eV, 5 s on one NVIDIA H100 GPU
Our DFT code, HSE06, ε∞ and the Born charges: 34 atoms (P1 at rest), 3×2×2 k-points, 500 eV, 7.2 min on one NVIDIA H100 GPU
```

### Limits

The static value is harmonic, at 0 K and fixed cell shape, and leaves out any conduction by ions or electrons.

## Raman spectrum: polymorph F1 of CsAl3HgH12

The state of this polymorph that was run is F1-1.

### The Raman tensors

A vibration scatters light if it changes the polarisability. The modes are from r²SCAN+rVV10. Third-order perturbation theory in r²SCAN, in our DFT code, gives how a shift of each atom changes the cell's polarisability. It also gives an estimate of its own error.

It returned these slopes of the polarisability in Å², for a shift of each atom along each axis, and 0.14 Å² as its estimate of any one's error. They were then made to sum to zero over the atoms, and averaged over the symmetry.

| Atom | Shift | xx | yy | zz | yz | xz | xy |
| --- | --- | --- | --- | --- | --- | --- | --- |
| H1 | x | 0.0204 | 0.0070 | 0.0149 | -0.0064 | -0.0004 | 0.4798 |
| H1 | y | 0.9995 | 3.7615 | 1.0136 | 0.3593 | -0.0203 | 0.0378 |
| H1 | z | 0.8362 | 1.2016 | 2.7421 | 0.8316 | -0.0141 | 0.0117 |
| H2 | x | 1.1154 | 0.9922 | 0.5793 | -0.4032 | -0.0417 | -2.5525 |
| H2 | y | -4.5214 | -13.3605 | -2.0695 | -0.4571 | -0.2109 | 0.0428 |
| H2 | z | -0.3484 | -0.9750 | -0.8269 | -1.0860 | 0.4883 | -0.2548 |
| H3 | x | 0.0254 | 0.0226 | 0.0849 | 0.0083 | -0.0661 | -0.6397 |
| H3 | y | -0.5846 | 0.9666 | 0.3365 | 0.5014 | -0.0012 | -0.0168 |
| H3 | z | 3.7017 | 1.7577 | 14.8220 | 1.2626 | 0.0455 | 0.0013 |
| H4 | x | -0.1392 | 0.4716 | 0.0136 | 0.2284 | -1.4748 | 0.9135 |
| H4 | y | -0.0761 | 0.3031 | -0.2205 | -1.6105 | 0.1754 | 0.2729 |
| H4 | z | -6.3713 | -4.5664 | -6.3700 | 0.7791 | 0.0996 | 0.4582 |
| H5 | x | -1.6773 | 0.3811 | 0.6973 | 0.1438 | 0.3454 | -0.2173 |
| H5 | y | -1.5403 | -1.3846 | -1.2068 | 0.2313 | -0.2475 | -0.1902 |
| H5 | z | 2.2009 | 0.5550 | 1.8609 | -0.7021 | 0.3380 | -0.3943 |
| H6 | x | 1.7080 | -0.3501 | -0.7055 | -0.1517 | 0.3634 | -0.2484 |
| H6 | y | -1.5467 | -1.3685 | -1.2285 | 0.2197 | 0.2349 | 0.2026 |
| H6 | z | 2.2408 | 0.5632 | 1.8880 | -0.7044 | -0.3303 | 0.4572 |
| H7 | x | 0.0119 | 0.0148 | 0.0020 | -0.0011 | 0.2057 | -0.4014 |
| H7 | y | -0.1844 | -1.7946 | 0.0786 | 1.0807 | -0.0053 | 0.0383 |
| H7 | z | 1.0004 | 2.1899 | 1.5688 | 0.7108 | -0.0017 | 0.0302 |
| H8 | x | 1.6881 | -0.6625 | 0.1348 | -0.0810 | -0.8682 | 0.9847 |
| H8 | y | 1.7927 | 1.9510 | 1.6450 | -0.5429 | 0.0773 | 0.1151 |
| H8 | z | -2.6569 | -2.2266 | -2.1432 | 1.6966 | 0.0966 | 0.6242 |
| H9 | x | -1.9077 | 0.6267 | -0.1872 | 0.1173 | -0.8801 | 0.9271 |
| H9 | y | 1.6444 | 1.8836 | 1.6428 | -0.5481 | -0.0806 | -0.2217 |
| H9 | z | -2.5413 | -2.2368 | -2.1423 | 1.6666 | -0.0966 | -0.5279 |
| H10 | x | 0.0182 | -0.0048 | -0.0104 | 0.0091 | 0.2324 | 0.1370 |
| H10 | y | -0.7914 | 0.2355 | 0.3647 | -0.8814 | 0.0357 | 0.0520 |
| H10 | z | -2.0683 | -1.5209 | -2.7117 | 0.5326 | 0.0096 | 0.1254 |
| H11 | x | 0.0003 | 0.0138 | -0.0067 | -0.0027 | 0.1230 | -0.1454 |
| H11 | y | -1.3498 | -2.7653 | -2.3653 | -0.6986 | 0.0006 | 0.0067 |
| H11 | z | -2.8942 | -1.8425 | -3.5844 | -1.3954 | -0.0388 | 0.0918 |
| H12 | x | -0.8830 | -1.4166 | -0.5886 | -0.7313 | 0.1273 | 2.5461 |
| H12 | y | 4.3771 | 13.4144 | 2.2488 | 0.9744 | -0.1485 | -0.3500 |
| H12 | z | 0.2729 | 1.3300 | 0.2110 | 1.0451 | -0.4108 | -0.3937 |
| H13 | x | -0.0288 | -0.0345 | 0.0013 | -0.0056 | 0.0563 | 0.2936 |
| H13 | y | 1.0093 | 3.5205 | 1.5816 | 0.0305 | 0.0084 | -0.0422 |
| H13 | z | 0.5679 | 1.1513 | 2.0909 | 0.7996 | -0.0035 | 0.0287 |
| H14 | x | 2.0725 | 6.8193 | 1.1719 | 0.4420 | -0.2014 | -2.7645 |
| H14 | y | -3.9895 | -13.7950 | -1.8152 | -0.3733 | 0.1443 | 3.8862 |
| H14 | z | -0.4339 | -0.9546 | -0.9146 | -0.6393 | 0.1503 | 0.3122 |
| H15 | x | 1.7959 | -0.1337 | 0.0552 | -0.0535 | 0.4867 | -0.3123 |
| H15 | y | -1.4183 | -1.5428 | -0.9216 | 0.1097 | 0.1909 | 0.3517 |
| H15 | z | 2.0290 | 0.8653 | 1.7603 | -0.9214 | -0.2395 | 0.5394 |
| H16 | x | 0.1225 | -0.2729 | -0.0546 | 0.1532 | -1.4090 | -0.8397 |
| H16 | y | -0.0911 | -2.6019 | -0.6211 | -1.7536 | 0.1635 | -0.0944 |
| H16 | z | -5.2128 | -5.3224 | -6.2122 | -1.6239 | -0.0685 | 0.4578 |
| H17 | x | -0.0039 | 0.0063 | -0.0571 | -0.0023 | 0.4673 | -0.8118 |
| H17 | y | -0.8926 | 0.9491 | -1.0364 | 1.4054 | 0.0009 | 0.0294 |
| H17 | z | 3.3289 | 3.0092 | 7.9436 | -0.9942 | -0.0856 | 0.0908 |
| H18 | x | -1.8058 | 0.1566 | -0.0441 | 0.0507 | 0.5031 | -0.3161 |
| H18 | y | -1.4786 | -1.5755 | -0.9250 | 0.1183 | -0.1841 | -0.3829 |
| H18 | z | 2.0868 | 0.8820 | 1.7625 | -0.9250 | 0.2223 | -0.4770 |
| H19 | x | -0.0175 | -0.0185 | -0.0046 | 0.0072 | 0.2600 | -0.3405 |
| H19 | y | 0.0241 | -2.0492 | 0.8871 | 1.2696 | 0.0025 | -0.0251 |
| H19 | z | 0.6041 | 2.2059 | 1.9195 | 0.9435 | 0.0009 | 0.0296 |
| H20 | x | 1.5461 | -0.2871 | -0.3452 | 0.2316 | -0.6199 | 0.1243 |
| H20 | y | 1.8756 | 1.9475 | 0.6486 | 0.1921 | 0.3583 | 0.0880 |
| H20 | z | -2.2420 | -1.3634 | -1.8355 | -0.4946 | -0.2879 | 0.6936 |
| H21 | x | -1.4133 | 0.2613 | 0.3945 | -0.1918 | -0.6277 | 0.0399 |
| H21 | y | 1.9124 | 1.9539 | 0.6459 | 0.1939 | -0.3619 | -0.0830 |
| H21 | z | -2.3376 | -1.3286 | -1.7795 | -0.4901 | 0.3200 | -0.5854 |
| H22 | x | 0.0186 | 0.0391 | 0.0096 | -0.0107 | -0.2804 | 0.2466 |
| H22 | y | -0.0780 | 1.1425 | -0.2463 | -1.4323 | 0.0010 | 0.0653 |
| H22 | z | -1.4011 | -3.9893 | -1.2812 | -1.1783 | 0.0007 | -0.0539 |
| H23 | x | -0.0114 | -0.0184 | 0.0144 | -0.0051 | -0.2394 | -0.3212 |
| H23 | y | -1.4554 | -4.4735 | -0.7483 | -0.0211 | 0.0080 | -0.0598 |
| H23 | z | -2.5658 | -2.7274 | -1.6893 | 0.3487 | 0.0244 | -0.0059 |
| H24 | x | -2.1252 | -6.8335 | -1.1019 | 0.0270 | 0.3365 | 2.8188 |
| H24 | y | 3.8755 | 13.7518 | 1.9478 | 0.5884 | -0.2706 | -3.8409 |
| H24 | z | 0.3288 | 0.8841 | 0.4871 | 0.5341 | -0.1161 | -0.0810 |
| Al1 | x | 0.0158 | 0.0196 | -0.0390 | 0.0071 | 0.9222 | -0.4565 |
| Al1 | y | -1.9924 | -0.1503 | -1.2745 | 0.0495 | 0.0042 | 0.0065 |
| Al1 | z | 1.0270 | 2.1702 | -5.3617 | -0.7738 | 0.0134 | -0.0871 |
| Al2 | x | -0.1855 | 0.1021 | -0.0260 | 0.0899 | -1.3672 | 0.9828 |
| Al2 | y | 3.4784 | 1.8171 | 0.7783 | -1.3535 | 0.0237 | 0.2431 |
| Al2 | z | 1.9452 | 0.6059 | 1.2159 | 0.1567 | -0.1964 | -0.3719 |
| Al3 | x | -0.0374 | 0.0116 | 0.0621 | -0.0065 | -0.2062 | -0.2222 |
| Al3 | y | 0.1357 | -0.3565 | 0.6841 | -1.5814 | 0.0016 | -0.0676 |
| Al3 | z | 1.0975 | 0.4927 | -1.8327 | -0.1424 | -0.0496 | -0.1712 |
| Al4 | x | -0.0237 | 0.0133 | -0.0038 | 0.0202 | 0.1774 | -0.0648 |
| Al4 | y | -1.9373 | -0.5312 | -1.4008 | 1.5869 | 0.0110 | -0.0293 |
| Al4 | z | 1.4765 | 1.4045 | -1.6293 | -1.1876 | 0.0229 | -0.0617 |
| Al5 | x | 0.1220 | -0.0782 | 0.0222 | 0.0587 | -1.0630 | -0.0080 |
| Al5 | y | 1.9476 | -0.1899 | 1.2476 | -0.9244 | 0.0716 | -0.2635 |
| Al5 | z | 1.7288 | 2.4107 | 0.6032 | 1.5310 | 0.1000 | -0.2789 |
| Al6 | x | 0.1019 | -0.0286 | -0.0075 | -0.0411 | 0.1427 | -0.6780 |
| Al6 | y | -0.7291 | 0.6402 | -0.9329 | 0.8147 | -0.0146 | 0.1233 |
| Al6 | z | 1.7714 | 1.9208 | -0.6313 | 0.1258 | 0.0050 | -0.0258 |
| Cs1 | x | -0.0066 | -0.0845 | -0.0192 | -0.0275 | 0.4901 | 1.3089 |
| Cs1 | y | 0.8635 | -3.3462 | 0.3243 | -0.4309 | -0.0047 | 0.1454 |
| Cs1 | z | -0.2885 | 0.3157 | 1.2318 | 1.3016 | 0.0526 | -0.0887 |
| Cs2 | x | -0.0047 | 0.0303 | -0.0204 | -0.0203 | 0.4119 | 0.5392 |
| Cs2 | y | 2.3977 | 1.5126 | 0.1480 | 0.0774 | -0.0221 | -0.1234 |
| Cs2 | z | -0.4686 | 0.1353 | 0.4982 | -0.4706 | -0.0415 | -0.0463 |
| Hg1 | x | 0.3852 | -0.1688 | 0.0040 | 0.0465 | 2.3725 | -5.0069 |
| Hg1 | y | -18.2064 | 1.4052 | 0.9113 | 0.4699 | 0.0100 | -0.3226 |
| Hg1 | z | 3.8362 | 0.5432 | 0.4387 | 2.0481 | 0.1436 | -0.0630 |
| Hg2 | x | -0.4974 | 0.4035 | -0.0402 | 0.1013 | 1.3215 | 4.0049 |
| Hg2 | y | 16.5296 | 0.1296 | -0.1220 | 2.3359 | 0.0484 | 0.4063 |
| Hg2 | z | -0.2503 | 2.4596 | -2.0985 | -2.5851 | -0.1528 | 0.0165 |

Summing over the atoms with a mode's eigenvector, over the roots of the masses, gives its Raman tensor, in Å²/√amu. A degenerate mode has one for each partner.

| cm⁻¹ | Symmetry | xx | yy | zz | yz | xz | xy |
| --- | --- | --- | --- | --- | --- | --- | --- |
| 30.4 | A | -0.190 | -0.043 | -0.001 | -0.001 | -0.208 | 0.175 |
| 33.2 | A | -1.572 | -0.040 | 0.087 | -0.004 | 0.030 | -0.033 |
| 35.8 | A | 0.205 | -0.009 | -0.015 | -0.004 | 0.126 | 0.240 |
| 36.0 | A | -0.059 | -0.058 | 0.046 | -0.019 | -0.007 | 0.039 |
| 43.5 | A | 0.538 | -0.032 | 0.107 | 0.300 | 0.012 | 0.045 |
| 46.9 | A | -0.425 | 0.217 | 0.129 | 0.044 | 0.020 | -0.035 |
| 48.3 | A | 0.000 | -0.120 | -0.007 | -0.002 | 0.183 | -0.327 |
| 59.8 | A | 0.033 | -0.025 | 0.009 | -0.005 | -0.222 | -0.249 |
| 62.8 | A | -0.023 | -0.243 | 0.055 | 0.012 | -0.056 | -0.082 |
| 68.1 | A | 0.112 | 0.285 | -0.069 | 0.079 | -0.005 | 0.104 |
| 71.2 | A | -0.248 | 0.286 | -0.152 | -0.126 | -0.010 | 0.060 |
| 105.8 | A | 0.244 | 0.346 | 0.077 | 0.034 | -0.002 | 0.169 |
| 132.1 | A | 0.096 | -0.074 | 0.047 | -0.356 | 0.155 | 0.286 |
| 137.3 | A | 0.107 | -0.192 | 0.027 | -0.148 | 0.144 | -0.353 |
| 151.9 | A | -0.116 | -1.409 | -0.002 | 0.162 | -0.037 | -1.514 |
| 162.5 | A | -0.024 | -1.958 | -0.305 | -0.359 | 0.042 | -2.676 |
| 182.3 | A | 0.115 | 1.066 | -0.302 | 0.113 | 0.064 | 0.486 |
| 194.7 | A | -0.040 | -0.418 | 0.171 | 0.490 | -0.091 | -0.062 |
| 220.2 | A | -0.209 | -0.083 | -0.054 | 0.607 | -0.066 | -0.108 |
| 224.6 | A | 0.062 | -0.174 | -0.780 | -0.679 | -0.002 | 0.157 |
| 233.0 | A | -0.098 | 0.156 | -0.160 | 0.609 | 0.031 | 0.220 |
| 234.2 | A | 0.052 | 0.571 | -0.018 | -0.138 | -0.052 | 0.028 |
| 247.9 | A | 0.090 | 0.306 | -0.033 | -0.011 | 0.005 | -0.070 |
| 261.4 | A | -0.091 | -0.154 | -0.014 | -0.031 | -0.023 | -0.401 |
| 267.5 | A | -0.044 | 0.206 | -0.079 | -0.288 | -0.423 | 0.585 |
| 269.4 | A | 0.048 | -0.292 | -0.199 | 0.101 | -0.433 | 0.183 |
| 274.4 | A | 0.147 | -0.004 | -0.462 | -0.013 | 0.037 | -0.097 |
| 282.6 | A | -0.090 | -0.796 | 0.701 | 0.900 | -0.688 | -0.430 |
| 308.4 | A | -0.428 | -0.811 | -0.544 | -0.182 | -0.158 | -0.037 |
| 320.4 | A | 0.084 | -0.880 | 0.143 | -0.036 | -0.054 | -0.962 |
| 327.1 | A | 0.082 | 0.174 | -0.016 | 0.045 | 0.024 | -0.169 |
| 332.3 | A | -0.015 | -0.229 | -0.250 | -0.200 | 0.145 | -0.588 |
| 334.4 | A | -0.070 | -1.182 | 0.301 | 0.109 | -0.226 | -0.635 |
| 345.7 | A | -0.008 | 1.288 | -0.465 | -0.038 | -0.170 | 0.478 |
| 376.9 | A | 1.277 | 1.088 | 1.379 | -0.482 | 0.094 | -0.009 |
| 384.0 | A | -1.592 | -1.079 | -1.556 | 1.097 | -0.051 | 0.123 |
| 398.7 | A | 0.422 | 0.035 | 0.860 | 0.210 | 0.109 | 0.396 |
| 440.3 | A | -0.040 | -0.065 | 0.395 | 1.162 | -0.839 | 0.009 |
| 490.2 | A | -0.074 | 0.491 | 0.058 | 0.083 | 0.082 | 0.721 |
| 551.2 | A | 0.120 | -0.555 | 0.024 | -0.125 | -0.079 | -0.620 |
| 561.1 | A | 0.465 | -1.406 | 0.029 | -1.090 | 0.018 | 0.072 |
| 579.5 | A | 0.006 | -0.278 | -0.064 | -0.189 | -1.365 | 0.072 |
| 590.9 | A | -0.109 | -2.268 | -0.174 | -1.220 | 0.194 | -0.025 |
| 611.9 | A | 0.068 | -3.645 | 0.414 | -1.360 | 0.500 | -0.069 |
| 614.0 | A | 0.042 | -1.479 | 0.159 | -0.558 | -0.874 | 0.357 |
| 632.2 | A | -0.026 | -0.113 | -0.094 | -0.077 | -0.643 | 0.917 |
| 637.0 | A | -0.394 | 0.158 | -0.665 | -0.808 | 0.184 | 0.082 |
| 642.3 | A | -0.058 | 0.345 | 0.135 | 0.086 | -0.521 | 1.074 |
| 672.5 | A | -0.433 | 0.336 | -0.849 | 0.256 | -0.024 | -0.027 |
| 676.7 | A | -0.041 | -0.125 | -0.014 | -0.014 | -0.372 | -0.108 |
| 678.1 | A | 0.204 | 0.708 | 0.010 | -0.512 | 0.072 | -0.007 |
| 699.3 | A | -0.454 | -0.337 | -0.893 | 1.043 | 0.004 | 0.054 |
| 725.5 | A | 0.059 | -0.044 | 0.009 | -0.030 | -0.110 | -0.209 |
| 727.2 | A | 0.064 | -0.120 | 0.027 | -0.045 | -0.239 | -0.093 |
| 742.4 | A | 0.068 | -0.195 | 0.043 | -0.022 | -0.040 | -0.439 |
| 781.2 | A | -0.005 | -0.014 | 0.012 | 0.055 | -0.421 | -0.387 |
| 790.4 | A | -0.001 | -0.049 | -0.004 | -0.049 | 0.750 | 0.236 |
| 833.6 | A | -0.412 | 0.189 | -0.212 | 0.641 | -0.003 | -0.007 |
| 838.8 | A | -0.039 | 0.024 | -0.020 | 0.039 | -0.034 | 0.004 |
| 858.7 | A | -0.015 | 0.020 | 0.018 | -0.001 | -0.053 | -0.081 |
| 920.9 | A | -0.272 | 0.411 | -1.354 | 1.300 | -0.025 | 0.108 |
| 923.8 | A | 0.027 | 0.059 | 0.028 | -0.049 | 0.312 | 1.369 |
| 953.2 | A | 0.062 | 0.233 | 0.019 | -0.058 | -0.255 | 0.382 |
| 954.5 | A | -0.491 | -1.584 | -0.084 | 0.279 | -0.069 | 0.107 |
| 962.7 | A | 0.130 | 0.210 | 0.039 | -0.001 | -0.589 | 0.573 |
| 973.7 | A | -0.110 | 3.114 | 1.707 | -0.035 | 0.028 | 0.041 |
| 987.9 | A | -0.097 | 0.673 | -0.851 | -0.142 | 0.013 | 0.024 |
| 1018.8 | A | -3.844 | -3.324 | -1.648 | 0.549 | 0.002 | 0.105 |
| 1026.0 | A | -0.072 | -0.086 | -0.679 | 1.703 | -0.013 | 0.039 |
| 1068.4 | A | -0.130 | -0.084 | -0.108 | 0.025 | 0.088 | 0.214 |
| 1079.4 | A | 0.054 | 0.036 | 0.030 | -0.037 | 0.202 | -0.021 |
| 1109.3 | A | 7.660 | 3.810 | 4.191 | -1.822 | 0.012 | 0.047 |
| 1118.9 | A | 2.041 | 1.562 | 1.539 | -1.597 | -0.016 | 0.011 |
| 1213.2 | A | -0.155 | 0.295 | 0.419 | -0.132 | -0.021 | 0.080 |
| 1238.0 | A | -0.626 | -0.944 | 1.104 | 0.275 | 0.017 | -0.005 |
| 1331.6 | A | 0.046 | -0.370 | 2.109 | 1.421 | 0.053 | -0.067 |
| 1351.9 | A | 3.326 | 0.544 | 5.302 | 1.235 | -0.019 | -0.036 |
| 1403.2 | A | -0.478 | 0.597 | -0.457 | -0.411 | -0.027 | 0.023 |
| 1419.6 | A | -0.859 | 2.075 | 0.376 | -0.012 | 0.007 | 0.088 |
| 1479.0 | A | -2.385 | -2.576 | -4.245 | -1.654 | -0.016 | 0.056 |
| 1487.7 | A | 3.439 | 7.701 | 3.711 | 0.050 | -0.015 | -0.007 |
| 1525.4 | A | 0.036 | -1.371 | 1.384 | 1.149 | 0.059 | -0.071 |
| 1543.6 | A | -2.921 | -0.921 | -5.433 | -1.427 | 0.023 | -0.118 |
| 1566.2 | A | 1.009 | 1.191 | 12.133 | -0.519 | -0.013 | 0.187 |
| 1588.7 | A | -0.111 | -0.117 | -0.270 | 0.020 | 0.109 | 0.095 |
| 1598.4 | A | -0.056 | -0.059 | -0.139 | 0.040 | -1.257 | 0.773 |
| 1623.6 | A | 0.224 | 1.406 | 1.796 | 1.818 | 0.099 | -0.048 |
| 1650.9 | A | 2.133 | 0.639 | 2.885 | 1.046 | -0.013 | -0.013 |
| 1669.6 | A | -2.869 | -2.203 | -2.420 | -0.157 | 0.002 | 0.210 |
| 1685.2 | A | 0.045 | 0.053 | 0.041 | -0.084 | -0.470 | 0.100 |
| 1691.9 | A | 8.434 | 7.817 | 12.305 | 0.487 | -0.173 | -0.363 |
| 1693.5 | A | -1.484 | -1.340 | -2.062 | -0.080 | -0.736 | 1.261 |
| 1769.9 | A | -0.281 | -0.630 | 0.553 | 0.765 | 0.071 | 0.045 |
| 1847.9 | A | -0.496 | 0.114 | -0.436 | 0.405 | 0.013 | -0.040 |
| 1853.2 | A | -0.045 | -0.285 | 0.382 | 0.472 | -0.016 | -0.019 |
| 1919.4 | A | 0.422 | -0.522 | 0.049 | 0.151 | -0.050 | 0.026 |
| 1948.9 | A | 1.442 | -1.237 | -0.577 | -0.328 | 0.005 | -0.009 |
| 4270.1 | A | 6.494 | 19.085 | 3.233 | 1.211 | -0.065 | -1.254 |
| 4290.4 | A | -6.181 | -21.276 | -3.126 | -0.792 | 0.463 | 6.666 |

### The lines of a powder

A powder sees only a tensor's mean a and its anisotropy γ, summed in squares over any partners. The activity, here for each primitive cell, is 45a² + 7γ², and the depolarisation ratio is 3γ²/(45a² + 4γ²), which is 0.75 unless the mode keeps the whole symmetry. For the strongest line, at 33 cm⁻¹ (A), a² = 0.2583 and γ² = 2.5621 Å⁴/amu, so 45a² + 7γ² = 29.56. A line's area is the activity times (ν₀ − ν)⁴ (n + 1)/ν, where ν₀ is the laser's 18,797 cm⁻¹ and n is the mode's occupation, here 5.802 at 300 K. These modes include polar ones. Light that is sent straight back makes a wave along its own path, whose field mixes those modes and moves some of their scattering to other frequencies. So the waves were found for 300 directions, and each one's scattering was shared among the modes that it is made of, with a weight of 1/(1 + (Δ/15 cm⁻¹)⁴) for its distance Δ from each. That usually lowers a polar line's activity, and mixing can raise it. The depolarisation ratios are those of the plain tensors. For this line the activity that is seen becomes 29.54. As the share of the light that is sent straight back, this line's is 1043 × 10⁻⁹ per cm and steradian.

| cm⁻¹ | Symmetry | a² | γ² | Activity (Å⁴/amu) | Activity seen | Depolarisation | Area (strongest = 100) | Kinetic energy and motion |
| --- | --- | --- | --- | --- | --- | --- | --- | --- |
| 30.4 | A | 0.0060 | 0.251 | 2.03 | 2.00 | 0.59 | 8.0 | Hg 49%, Cs 39% |
| 33.2 | A | 0.258 | 2.56 | 29.6 | 29.5 | 0.35 | 100.0 | Hg 88% |
| 35.8 | A | 0.0036 | 0.267 | 2.03 | 2.05 | 0.65 | 6.0 | Hg 71%, Cs 20% |
| 36.0 | A | 0.0006 | 0.0166 | 0.142 | 0.150 | 0.54 | 0.4 | Hg 61%, Cs 32% |
| 43.5 | A | 0.0418 | 0.542 | 5.67 | 5.65 | 0.40 | 11.3 | Hg 85% |
| 46.9 | A | 0.0007 | 0.374 | 2.65 | 2.71 | 0.73 | 4.7 | Cs 63%, Hg 29% |
| 48.3 | A | 0.0018 | 0.435 | 3.13 | 3.11 | 0.72 | 5.1 | Cs 57%, Hg 30% |
| 59.8 | A | 0 | 0.336 | 2.35 | 2.38 | 0.75 | 2.6 | Cs 50%, Al 41% |
| 62.8 | A | 0.0050 | 0.102 | 0.939 | 1.03 | 0.48 | 1.0 | Cs 54%, Al 28%, Hg 15% |
| 68.1 | A | 0.0120 | 0.145 | 1.55 | 1.51 | 0.39 | 1.3 | Cs 78%, Hg 15% |
| 71.2 | A | 0.0015 | 0.302 | 2.18 | 2.00 | 0.71 | 1.6 | Cs 53%, Al 33% |
| 105.8 | A | 0.0494 | 0.144 | 3.24 | 3.39 | 0.15 | 1.3 | Al 58%, Cs 33% |
| 132.1 | A | 0.0005 | 0.721 | 5.07 | 5.00 | 0.74 | 1.3 | H 88%; shifts H₂ groups |
| 137.3 | A | 0.0004 | 0.573 | 4.03 | 3.94 | 0.74 | 1.0 | Al 81%, H 18% |
| 151.9 | A | 0.259 | 8.80 | 73.2 | 73.6 | 0.56 | 15.1 | Al 70%, H 29% |
| 162.5 | A | 0.581 | 25.2 | 202 | 201 | 0.60 | 36.8 | H 78%, Al 21% |
| 182.3 | A | 0.0858 | 2.24 | 19.5 | 19.6 | 0.52 | 2.9 | H 94% |
| 194.7 | A | 0.0091 | 1.02 | 7.58 | 7.61 | 0.68 | 1.0 | Al 84%, H 16% |
| 220.2 | A | 0.0132 | 1.17 | 8.81 | 8.66 | 0.67 | 1.0 | Al 61%, H 39% |
| 224.6 | A | 0.0885 | 2.02 | 18.1 | 18.1 | 0.50 | 1.9 | Al 83%, H 16% |
| 233.0 | A | 0.0012 | 1.34 | 9.46 | 9.60 | 0.74 | 1.0 | H 55%, Al 44% |
| 234.2 | A | 0.0407 | 0.379 | 4.48 | 4.48 | 0.34 | 0.4 | H 88% |
| 247.9 | A | 0.0146 | 0.104 | 1.38 | 1.38 | 0.29 | 0.1 | Al 89% |
| 261.4 | A | 0.0075 | 0.501 | 3.84 | 4.00 | 0.64 | 0.3 | Al 81%, H 19% |
| 267.5 | A | 0.0008 | 1.89 | 13.2 | 14.2 | 0.75 | 1.2 | Al 75%, H 25% |
| 269.4 | A | 0.0218 | 0.787 | 6.49 | 5.23 | 0.57 | 0.4 | Al 90% |
| 274.4 | A | 0.0114 | 0.335 | 2.85 | 3.21 | 0.54 | 0.3 | Al 93% |
| 282.6 | A | 0.0038 | 6.09 | 42.8 | 42.8 | 0.74 | 3.2 | H 74%, Al 26% |
| 308.4 | A | 0.353 | 0.294 | 17.9 | 18.1 | 0.05 | 1.2 | H 96% |
| 320.4 | A | 0.0475 | 3.78 | 28.6 | 28.5 | 0.66 | 1.8 | H 62%, Al 37% |
| 327.1 | A | 0.0064 | 0.120 | 1.13 | 2.28 | 0.47 | 0.1 | Al 86% |
| 332.3 | A | 0.0271 | 1.27 | 10.1 | 13.3 | 0.60 | 0.8 | Al 57%, H 43% |
| 334.4 | A | 0.101 | 3.18 | 26.8 | 26.7 | 0.55 | 1.5 | Al 57%, H 42% |
| 345.7 | A | 0.0737 | 3.26 | 26.1 | 21.1 | 0.60 | 1.2 | H 61%, Al 39% |
| 376.9 | A | 1.56 | 0.789 | 75.6 | 75.3 | 0.03 | 3.7 | Al 88% |
| 384.0 | A | 1.98 | 3.91 | 117 | 117 | 0.11 | 5.5 | Al 91% |
| 398.7 | A | 0.193 | 1.15 | 16.7 | 16.5 | 0.26 | 0.7 | H 95% |
| 440.3 | A | 0.0093 | 6.37 | 45.0 | 43.9 | 0.74 | 1.7 | H 98%; turns H₂ groups |
| 490.2 | A | 0.0251 | 1.86 | 14.2 | 14.2 | 0.65 | 0.5 | H 95% |
| 551.2 | A | 0.0187 | 1.62 | 12.2 | 12.1 | 0.66 | 0.3 | H 98% |
| 561.1 | A | 0.0924 | 6.46 | 49.4 | 49.6 | 0.65 | 1.4 | H 97% |
| 579.5 | A | 0.0126 | 5.78 | 41.0 | 39.9 | 0.73 | 1.1 | H 99% |
| 590.9 | A | 0.723 | 9.10 | 96.3 | 97.9 | 0.40 | 2.6 | H 98% |
| 611.9 | A | 1.11 | 21.5 | 201 | 197 | 0.47 | 5.0 | H 97% |
| 614.0 | A | 0.182 | 6.12 | 51.0 | 55.1 | 0.56 | 1.4 | H 96% |
| 632.2 | A | 0.0061 | 3.79 | 26.8 | 21.1 | 0.74 | 0.5 | H 97% |
| 637.0 | A | 0.0903 | 2.61 | 22.3 | 13.3 | 0.54 | 0.3 | H 97% |
| 642.3 | A | 0.0199 | 4.42 | 31.8 | 28.4 | 0.71 | 0.7 | H 100% |
| 672.5 | A | 0.0996 | 1.28 | 13.5 | 13.9 | 0.40 | 0.3 | H 96% |
| 676.7 | A | 0.0036 | 0.461 | 3.39 | 3.77 | 0.69 | 0.1 | H 99% |
| 678.1 | A | 0.0945 | 1.19 | 12.6 | 7.69 | 0.40 | 0.2 | H 94% |
| 699.3 | A | 0.315 | 3.53 | 38.9 | 37.8 | 0.37 | 0.8 | H 97% |
| 725.5 | A | 0.0001 | 0.177 | 1.24 | 1.77 | 0.75 | 0.0 | H 96% |
| 727.2 | A | 0.0001 | 0.231 | 1.62 | 1.52 | 0.75 | 0.0 | H 94% |
| 742.4 | A | 0.0008 | 0.647 | 4.56 | 4.11 | 0.74 | 0.1 | H 97% |
| 781.2 | A | 0 | 0.991 | 6.94 | 5.11 | 0.75 | 0.1 | H 99% |
| 790.4 | A | 0.0003 | 1.86 | 13.1 | 8.96 | 0.75 | 0.2 | H 99% |
| 833.6 | A | 0.0210 | 1.51 | 11.5 | 11.9 | 0.65 | 0.2 | H 97% |
| 838.8 | A | 0.0001 | 0.0114 | 0.0860 | 0.553 | 0.66 | 0.0 | H 92% |
| 858.7 | A | 0.0001 | 0.0292 | 0.208 | 0.207 | 0.73 | 0.0 | H 100% |
| 920.9 | A | 0.164 | 7.48 | 59.8 | 60.5 | 0.60 | 0.9 | H 95% |
| 923.8 | A | 0.0014 | 5.92 | 41.5 | 39.0 | 0.75 | 0.6 | H 100% |
| 953.2 | A | 0.0109 | 0.682 | 5.26 | 4.98 | 0.64 | 0.1 | H 97% |
| 954.5 | A | 0.518 | 2.09 | 37.9 | 35.9 | 0.20 | 0.5 | H 95% |
| 962.7 | A | 0.0159 | 2.05 | 15.1 | 17.4 | 0.69 | 0.2 | H 97% |
| 973.7 | A | 2.46 | 7.85 | 166 | 160 | 0.17 | 2.2 | H 98% |
| 987.9 | A | 0.0084 | 1.81 | 13.0 | 19.5 | 0.71 | 0.3 | H 97% |
| 1018.8 | A | 8.63 | 4.89 | 423 | 211 | 0.04 | 2.8 | H 95% |
| 1026.0 | A | 0.0778 | 9.07 | 67.0 | 89.4 | 0.68 | 1.2 | H 95% |
| 1068.4 | A | 0.0116 | 0.165 | 1.67 | 30.6 | 0.42 | 0.4 | H 99% |
| 1079.4 | A | 0.0016 | 0.128 | 0.969 | 53.7 | 0.66 | 0.7 | H 99% |
| 1109.3 | A | 27.3 | 23.5 | 1391 | 923 | 0.05 | 10.9 | H 99% |
| 1118.9 | A | 2.94 | 7.89 | 187 | 307 | 0.14 | 3.6 | H 99% |
| 1213.2 | A | 0.0347 | 0.347 | 3.99 | 3.97 | 0.35 | 0.0 | H 96%; stretches Al–H |
| 1238.0 | A | 0.0241 | 3.87 | 28.2 | 22.1 | 0.70 | 0.2 | H 96%; stretches Al–H |
| 1331.6 | A | 0.354 | 11.4 | 95.5 | 90.4 | 0.56 | 0.8 | H 100%; stretches Al–H |
| 1351.9 | A | 9.35 | 21.7 | 573 | 584 | 0.13 | 5.3 | H 100%; stretches Al–H |
| 1403.2 | A | 0.0126 | 1.64 | 12.1 | 10.3 | 0.69 | 0.1 | H 99%; stretches Al–H |
| 1419.6 | A | 0.281 | 6.53 | 58.4 | 66.1 | 0.51 | 0.6 | H 99%; stretches Al–H |
| 1479.0 | A | 9.42 | 11.4 | 503 | 436 | 0.07 | 3.5 | H 100%; stretches Al–H |
| 1487.7 | A | 24.5 | 17.1 | 1222 | 1269 | 0.04 | 10.2 | H 100%; stretches Al–H |
| 1525.4 | A | 0.0003 | 9.68 | 67.8 | 69.2 | 0.75 | 0.5 | H 97%; stretches Al–H |
| 1543.6 | A | 9.56 | 21.5 | 581 | 487 | 0.12 | 3.7 | H 99%; stretches Al–H |
| 1566.2 | A | 22.8 | 123 | 1886 | 1673 | 0.24 | 12.5 | H 98%; stretches Al–H |
| 1588.7 | A | 0.0275 | 0.0882 | 1.86 | 20.6 | 0.17 | 0.2 | H 99%; stretches Al–H |
| 1598.4 | A | 0.0071 | 6.55 | 46.1 | 127 | 0.74 | 0.9 | H 99%; stretches Al–H |
| 1623.6 | A | 1.30 | 12.0 | 142 | 138 | 0.34 | 1.0 | H 97%; stretches Al–H |
| 1650.9 | A | 3.56 | 7.21 | 210 | 160 | 0.11 | 1.1 | H 99%; stretches Al–H |
| 1669.6 | A | 6.24 | 0.552 | 284 | 316 | 0.01 | 2.2 | H 99%; stretches Al–H |
| 1685.2 | A | 0.0021 | 0.713 | 5.08 | 237 | 0.73 | 1.6 | H 98%; stretches Al–H |
| 1691.9 | A | 90.6 | 18.9 | 4210 | 2774 | 0.01 | 18.7 | H 97%; stretches Al–H |
| 1693.5 | A | 2.65 | 6.86 | 167 | 637 | 0.14 | 4.3 | H 98%; stretches Al–H |
| 1769.9 | A | 0.0143 | 2.89 | 20.8 | 24.0 | 0.71 | 0.2 | H 99%; stretches Al–H |
| 1847.9 | A | 0.0744 | 0.837 | 9.21 | 9.95 | 0.38 | 0.1 | H 99%; stretches Al–H |
| 1853.2 | A | 0.0003 | 1.01 | 7.11 | 9.71 | 0.75 | 0.1 | H 99%; stretches Al–H |
| 1919.4 | A | 0.0003 | 0.757 | 5.31 | 5.27 | 0.75 | 0.0 | H 100%; stretches Al–H |
| 1948.9 | A | 0.0154 | 6.17 | 43.9 | 43.4 | 0.73 | 0.2 | H 100%; stretches Al–H |
| 4270.1 | A | 92.2 | 219 | 5686 | 5654 | 0.13 | 7.9 | H 100%; stretches H–H |
| 4290.4 | A | 104 | 419 | 7611 | 7649 | 0.20 | 10.5 | H 100%; stretches H–H |

The Raman tensors are static ones, which hold for a laser well below the crystal's electronic transitions. On its k-mesh, r²SCAN+rVV10 gives a gap of 2.93 eV and a smallest direct gap of 3.01 eV. The r²SCAN run for the field gives a gap of 2.97 eV on its own mesh. HSE06 gives 3.18 eV, on the mesh of its run in a field. The laser's 2.33 eV is 0.60 eV below the smallest calculated gap, where the approach to resonance can already strengthen some lines more than others.

These gaps are only a guide to where absorption starts, since semilocal functionals tend to make gaps too small, a k-mesh can miss the band edges, and excitons are left out. The modes' frequencies and symmetries don't depend on the laser, but the strengths are those of scattering far from resonance, and a spectrum measured with this laser may have different ones.

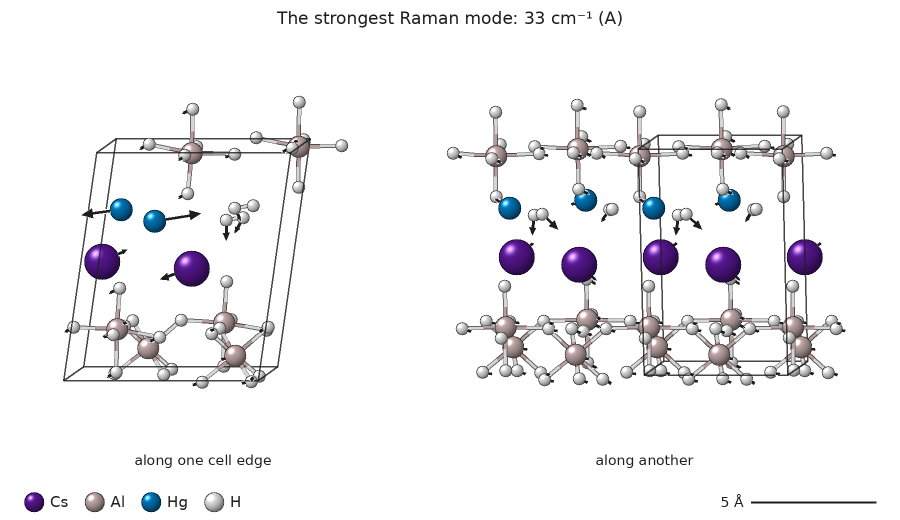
The strongest Raman mode of polymorph F1 of CsAl3HgH12, at 33 cm⁻¹ (A). Its kinetic energy and motion: Hg 88%. The arrows give the atoms' displacements, much enlarged and seen along two edges of the cell. Those under 15% of the largest are left out.

With each line a Lorentzian of 6 cm⁻¹, an assumed width, the spectrum's peaks are as follows, in % of the tallest.

| cm⁻¹ | Height |
| --- | --- |
| 33 | 100.0 |
| 43 | 22.1 |
| 60 | 5.3 |
| 68 | 3.6 |
| 106 | 1.6 |
| 133 | 2.2 |
| 138 | 2.4 |
| 152 | 16.5 |
| 162 | 34.9 |
| 182 | 3.7 |
| 194 | 1.6 |
| 224 | 2.4 |
| 233 | 1.7 |
| 248 | 0.4 |
| 268 | 1.7 |
| 282 | 3.1 |
| 308 | 1.3 |
| 320 | 1.9 |
| 334 | 2.2 |
| 346 | 1.3 |
| 377 | 4.2 |
| 384 | 5.7 |
| 398 | 1.0 |
| 440 | 1.6 |
| 490 | 0.5 |
| 552 | 0.5 |
| 561 | 1.4 |
| 580 | 1.2 |
| 591 | 2.6 |
| 612 | 5.5 |
| 632 | 0.8 |
| 637 | 0.7 |
| 642 | 0.8 |
| 673 | 0.4 |
| 677 | 0.3 |
| 699 | 0.8 |
| 782 | 0.1 |
| 790 | 0.2 |
| 834 | 0.2 |
| 922 | 1.1 |
| 954 | 0.6 |
| 963 | 0.5 |
| 974 | 2.1 |
| 988 | 0.4 |
| 1019 | 2.7 |
| 1026 | 1.5 |
| 1068 | 0.5 |
| 1080 | 0.8 |
| 1109 | 10.3 |
| 1119 | 4.2 |
| 1238 | 0.2 |
| 1332 | 0.9 |
| 1352 | 4.9 |
| 1403 | 0.1 |
| 1420 | 0.6 |
| 1479 | 4.3 |
| 1488 | 9.7 |
| 1526 | 0.7 |
| 1544 | 3.7 |
| 1566 | 11.6 |
| 1588 | 0.5 |
| 1598 | 1.0 |
| 1624 | 1.0 |
| 1651 | 1.2 |
| 1670 | 2.4 |
| 1692 | 20.6 |
| 1770 | 0.2 |
| 1949 | 0.2 |
| 4270 | 7.4 |
| 4290 | 9.8 |

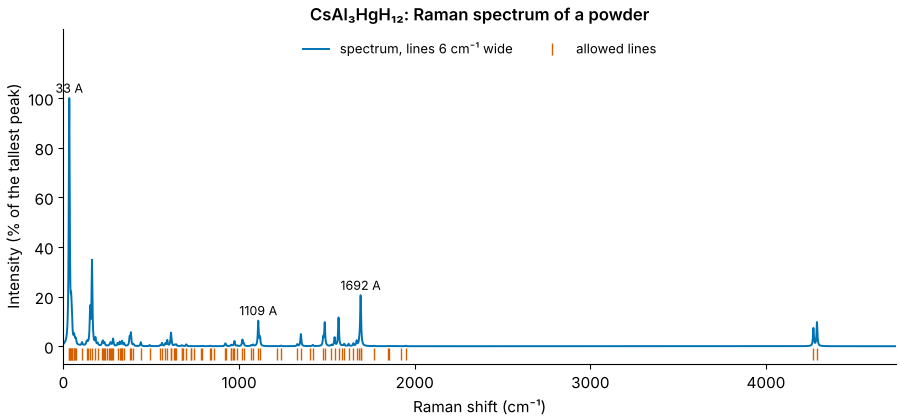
The Stokes Raman spectrum of a powder of polymorph F1 of CsAl3HgH12, for a laser at 532 nm and 300 K, with resonance left out, with an assumed width of 6 cm⁻¹. The ticks mark every real line that symmetry allows.

### Error bars

The program's estimate of 0.14 Å² is 1% of the largest slope, 18.2 Å². An area goes as a slope's square, so the strongest lines' areas are within about 2%, and weak lines' less well.

The error bars are numerical, and rounded up. They leave out the functional's own error, which is usually the larger, and all effects of temperature.


```
Our DFT code, r²SCAN, the Raman tensors by third-order perturbation theory: 34 atoms (P1 at rest), 3×2×2 k-points, 500 eV, 11 s on one NVIDIA H100 GPU
```

### Limits

The polarisability is the static one. Widths are assumed, and overtones and longitudinal lines are left out.

## The vibrations under pressure: polymorph F1 of CsAl3HgH12

The state of this polymorph that was run is F1-1.

The modes are from r²SCAN+rVV10, in our DFT code.

Pressure shortens bonds and usually raises their frequencies, and a mode that falls instead may point to a coming distortion. The elastic constants and the atoms' shifts under strain, from strained cells, gave the cell and the atoms for a small pressure of each sign. Each of those cells then had its force constants calculated as the relaxed one had, by displacements of 0.015 Å in r²SCAN+rVV10, in our DFT code.

### The squeezed cell

Its vectors, as rows in Å, are:

```
 5.7890   0.0001  -0.0024
 0.0162   7.8457   0.0234
 0.0255   1.4174   9.1522
```

It returned this stress in GPa, positive in tension:

```
-0.2794  -0.0006  -0.0003
-0.0006  -0.2765   0.0010
-0.0003   0.0010  -0.2823
```

So its pressure is +0.2798 GPa from the relaxed cell's -0.0004, at a volume -1.20% from it. The largest force left on an atom is 10.7 meV/Å. Its displaced cells returned these forces in eV/Å, with the shifts in Å:

```
at rest
H1 0.00014 -0.00025 -0.00006
H2 -0.00294 0.01017 0.00123
H3 -0.00001 -0.00002 -0.00022
H4 0.00036 -0.00038 0.00086
H5 0.00006 -0.00006 -0.00005
H6 0.00002 0.00009 -0.00007
H7 -0.00013 -0.00014 0.00006
H8 0.00003 0.00008 0.00015
H9 0.00013 0.00007 0.00005
H10 -0.00012 0.00013 0.00008
H11 -0.00001 -0.00009 0.00012
H12 0.00217 -0.00904 -0.00087
H13 -0.00004 -0.00018 -0.00018
H14 -0.00022 0.00081 0.00006
H15 0.00008 0.00000 -0.00017
H16 0.00019 -0.00023 0.00117
H17 0.00001 -0.00004 -0.00024
H18 0.00006 -0.00005 -0.00041
H19 0.00003 -0.00013 -0.00004
H20 -0.00003 0.00010 0.00005
H21 -0.00026 -0.00013 0.00021
H22 -0.00005 -0.00014 0.00029
H23 -0.00011 0.00014 0.00017
H24 0.00068 -0.00056 -0.00022
Al1 -0.00034 0.00030 -0.00015
Al2 -0.00006 -0.00014 0.00009
Al3 0.00049 -0.00005 -0.00017
Al4 0.00014 0.00029 -0.00014
Al5 -0.00007 -0.00004 -0.00022
Al6 -0.00004 0.00026 0.00018
Cs1 0.00005 -0.00022 -0.00087
Cs2 0.00009 0.00015 -0.00066
Hg1 -0.00005 -0.00048 -0.00001
Hg2 -0.00019 -0.00023 -0.00001

H1 moved by 0.01500 0.00000 -0.00001
H1 -0.03570 -0.00044 -0.00022
H2 -0.00292 0.01014 0.00123
H3 -0.00127 0.00000 -0.00025
H4 0.00048 -0.00039 0.00086
H5 0.00519 0.00395 0.00044
H6 0.00524 -0.00406 -0.00053
H7 0.00070 -0.00015 0.00005
H8 0.00040 -0.00015 0.00026
H9 0.00049 0.00029 -0.00007
H10 0.00291 0.00011 0.00006
H11 -0.00067 0.00000 0.00017
H12 0.00216 -0.00900 -0.00084
H13 -0.00009 -0.00018 -0.00019
H14 -0.00022 0.00081 0.00006
H15 0.00016 -0.00126 -0.00004
H16 -0.00095 -0.00024 0.00119
H17 0.00016 -0.00004 -0.00024
H18 0.00014 0.00122 -0.00055
H19 -0.00118 -0.00011 -0.00005
H20 0.00661 -0.00181 -0.00415
H21 0.00638 0.00179 0.00428
H22 -0.00071 -0.00017 0.00029
H23 0.00009 0.00014 0.00017
H24 0.00067 -0.00058 -0.00024
Al1 0.01018 0.00048 -0.00011
Al2 0.00004 -0.00014 0.00010
Al3 -0.00705 -0.00007 -0.00012
Al4 -0.00121 0.00031 -0.00014
Al5 0.00927 0.00006 -0.00007
Al6 0.00066 0.00025 0.00019
Cs1 0.00011 -0.00022 -0.00087
Cs2 0.00032 0.00015 -0.00067
Hg1 -0.00022 -0.00047 -0.00001
Hg2 -0.00017 -0.00023 -0.00002

H1 moved by -0.01500 0.00000 0.00001
H1 0.03598 -0.00045 -0.00013
H2 -0.00296 0.01021 0.00122
H3 0.00124 -0.00002 -0.00022
H4 0.00024 -0.00038 0.00085
H5 -0.00515 -0.00416 -0.00054
H6 -0.00513 0.00416 0.00039
H7 -0.00097 -0.00015 0.00005
H8 -0.00033 0.00030 0.00004
H9 -0.00024 -0.00016 0.00016
H10 -0.00316 0.00010 0.00007
H11 0.00065 -0.00003 0.00017
H12 0.00219 -0.00907 -0.00090
H13 0.00000 -0.00018 -0.00018
H14 -0.00023 0.00080 0.00005
H15 0.00000 0.00128 -0.00030
H16 0.00133 -0.00023 0.00117
H17 -0.00014 -0.00004 -0.00024
H18 -0.00003 -0.00130 -0.00027
H19 0.00124 -0.00013 -0.00005
H20 -0.00660 0.00197 0.00417
H21 -0.00697 -0.00208 -0.00395
H22 0.00061 -0.00015 0.00032
H23 -0.00032 0.00014 0.00017
H24 0.00069 -0.00055 -0.00019
Al1 -0.01087 0.00050 -0.00012
Al2 -0.00017 -0.00012 0.00009
Al3 0.00802 -0.00006 -0.00022
Al4 0.00148 0.00028 -0.00014
Al5 -0.00940 0.00001 -0.00009
Al6 -0.00073 0.00026 0.00019
Cs1 0.00000 -0.00022 -0.00086
Cs2 -0.00014 0.00015 -0.00067
Hg1 0.00011 -0.00048 -0.00001
Hg2 -0.00021 -0.00023 -0.00002

H1 moved by 0.00003 0.01500 0.00004
H1 0.00007 -0.10319 0.00072
H2 -0.00300 0.01028 0.00108
H3 -0.00003 0.00324 -0.00453
H4 0.00035 0.00010 0.00050
H5 0.00419 0.00172 0.00092
H6 -0.00408 0.00187 0.00088
H7 -0.00013 -0.00138 -0.00008
H8 -0.00078 0.00207 -0.00001
H9 0.00095 0.00206 -0.00011
H10 -0.00012 0.00045 0.00106
H11 -0.00002 0.01053 0.01321
H12 0.00220 -0.00922 -0.00087
H13 -0.00004 0.00033 0.00000
H14 -0.00022 0.00088 -0.00007
H15 -0.00029 0.00249 -0.00008
H16 0.00019 -0.00245 0.00151
H17 0.00001 0.00004 0.00020
H18 0.00043 0.00240 -0.00033
H19 0.00005 0.00467 0.00044
H20 0.00282 -0.00207 -0.00137
H21 -0.00315 -0.00235 -0.00116
H22 0.00002 0.00830 -0.00451
H23 -0.00010 0.00091 0.00006
H24 0.00068 -0.00072 -0.00011
Al1 -0.00034 0.05054 -0.00334
Al2 -0.00006 -0.00209 0.00034
Al3 0.00048 0.00790 -0.00568
Al4 0.00015 -0.00014 -0.00072
Al5 -0.00001 0.01985 0.00622
Al6 -0.00005 -0.00730 -0.00357
Cs1 0.00005 -0.00067 -0.00048
Cs2 0.00006 0.00169 0.00013
Hg1 -0.00005 -0.00019 0.00007
Hg2 -0.00020 -0.00055 -0.00036

H1 moved by -0.00003 -0.01500 -0.00004
H1 0.00020 0.10764 -0.00225
H2 -0.00289 0.01006 0.00137
H3 0.00000 -0.00329 0.00415
H4 0.00037 -0.00086 0.00121
H5 -0.00414 -0.00187 -0.00103
H6 0.00418 -0.00170 -0.00103
H7 -0.00013 0.00109 0.00019
H8 0.00083 -0.00190 0.00030
H9 -0.00068 -0.00191 0.00021
H10 -0.00012 -0.00015 -0.00091
H11 0.00000 -0.01077 -0.01323
H12 0.00214 -0.00885 -0.00087
H13 -0.00004 -0.00070 -0.00038
H14 -0.00023 0.00074 0.00018
H15 0.00044 -0.00244 -0.00026
H16 0.00018 0.00201 0.00085
H17 0.00001 -0.00012 -0.00068
H18 -0.00030 -0.00246 -0.00049
H19 0.00002 -0.00489 -0.00053
H20 -0.00297 0.00229 0.00152
H21 0.00273 0.00211 0.00162
H22 -0.00012 -0.00851 0.00502
H23 -0.00012 -0.00064 0.00028
H24 0.00068 -0.00041 -0.00032
Al1 -0.00035 -0.05509 0.00425
Al2 -0.00006 0.00180 -0.00016
Al3 0.00050 -0.00809 0.00547
Al4 0.00012 0.00075 0.00045
Al5 -0.00012 -0.01984 -0.00641
Al6 -0.00002 0.00783 0.00390
Cs1 0.00005 0.00023 -0.00125
Cs2 0.00011 -0.00139 -0.00143
Hg1 -0.00006 -0.00077 -0.00011
Hg2 -0.00018 0.00010 0.00034

H1 moved by 0.00004 0.00230 0.01482
H1 -0.00004 -0.01483 -0.09257
H2 -0.00304 0.01043 0.00127
H3 0.00001 -0.00922 0.00644
H4 0.00035 -0.00011 0.00148
H5 -0.00257 -0.00215 -0.00182
H6 0.00265 -0.00202 -0.00183
H7 -0.00014 -0.00031 -0.00133
H8 0.00056 -0.00019 -0.00042
H9 -0.00040 -0.00020 -0.00051
H10 -0.00012 0.00194 -0.00084
H11 0.00000 0.01566 0.00578
H12 0.00220 -0.00919 -0.00080
H13 -0.00004 0.00007 -0.00153
H14 -0.00028 0.00099 0.00015
H15 0.00017 0.00091 -0.00105
H16 0.00024 -0.00050 0.00374
H17 0.00001 0.00000 -0.00062
H18 -0.00003 0.00086 -0.00129
H19 0.00003 -0.00096 -0.00330
H20 -0.00579 0.00238 0.00187
H21 0.00562 0.00221 0.00201
H22 -0.00009 -0.00738 0.00205
H23 -0.00012 0.00018 -0.00058
H24 0.00080 -0.00066 -0.00019
Al1 -0.00029 0.00876 0.02435
Al2 -0.00005 -0.00138 0.00069
Al3 0.00045 -0.00392 0.01135
Al4 0.00014 -0.00073 0.00158
Al5 -0.00002 0.00763 0.04194
Al6 -0.00004 0.00275 0.00676
Cs1 0.00005 0.00014 -0.00166
Cs2 0.00005 0.00000 0.00027
Hg1 -0.00005 -0.00060 -0.00060
Hg2 -0.00019 -0.00062 -0.00080

H1 moved by -0.00004 -0.00230 -0.01482
H1 0.00032 0.01395 0.09720
H2 -0.00285 0.00992 0.00118
H3 -0.00003 0.00909 -0.00684
H4 0.00037 -0.00065 0.00024
H5 0.00277 0.00207 0.00174
H6 -0.00271 0.00226 0.00169
H7 -0.00013 0.00001 0.00144
H8 -0.00050 0.00036 0.00072
H9 0.00066 0.00034 0.00061
H10 -0.00013 -0.00167 0.00103
H11 -0.00002 -0.01603 -0.00551
H12 0.00214 -0.00889 -0.00094
H13 -0.00004 -0.00043 0.00116
H14 -0.00017 0.00063 -0.00004
H15 -0.00001 -0.00091 0.00071
H16 0.00013 0.00002 -0.00135
H17 0.00002 -0.00008 0.00014
H18 0.00015 -0.00097 0.00047
H19 0.00004 0.00073 0.00322
H20 0.00581 -0.00222 -0.00179
H21 -0.00623 -0.00251 -0.00160
H22 0.00000 0.00719 -0.00147
H23 -0.00011 0.00010 0.00093
H24 0.00056 -0.00047 -0.00024
Al1 -0.00040 -0.00790 -0.02461
Al2 -0.00007 0.00107 -0.00051
Al3 0.00053 0.00392 -0.01179
Al4 0.00013 0.00132 -0.00185
Al5 -0.00012 -0.00758 -0.04742
Al6 -0.00003 -0.00229 -0.00643
Cs1 0.00005 -0.00059 -0.00005
Cs2 0.00012 0.00041 -0.00139
Hg1 -0.00006 -0.00036 0.00057
Hg2 -0.00019 0.00016 0.00077

H2 moved by 0.01500 0.00000 -0.00001
H1 0.00016 -0.00030 -0.00015
H2 -0.03305 0.12014 0.01736
H3 -0.00002 -0.00004 -0.00032
H4 0.00127 -0.00243 -0.00035
H5 0.00006 -0.00007 -0.00014
H6 0.00005 0.00007 -0.00014
H7 -0.00013 -0.00020 -0.00002
H8 0.00000 0.00014 0.00013
H9 0.00036 0.00005 -0.00016
H10 -0.00013 -0.00014 -0.00008
H11 0.00002 0.00012 -0.00019
H12 0.02851 -0.11687 -0.01460
H13 -0.00004 -0.00015 -0.00024
H14 0.00056 0.00046 0.00011
H15 0.00012 0.00001 -0.00023
H16 -0.00006 0.00084 0.00018
H17 -0.00003 -0.00006 -0.00047
H18 0.00001 -0.00002 -0.00049
H19 0.00005 -0.00011 -0.00011
H20 -0.00014 0.00000 -0.00006
H21 -0.00002 -0.00006 -0.00004
H22 0.00025 -0.00066 0.00061
H23 -0.00011 0.00015 0.00010
H24 0.00091 -0.00050 -0.00026
Al1 -0.00032 0.00028 0.00014
Al2 0.00029 -0.00043 0.00105
Al3 0.00046 0.00003 -0.00006
Al4 0.00015 0.00033 0.00014
Al5 0.00004 0.00007 0.00185
Al6 -0.00020 0.00012 0.00023
Cs1 0.00028 -0.00018 -0.00106
Cs2 0.00058 -0.00082 -0.00211
Hg1 0.00019 0.00020 -0.00035
Hg2 -0.00001 0.00001 -0.00028

H2 moved by -0.01500 0.00000 0.00001
H1 0.00012 -0.00020 0.00002
H2 0.02141 -0.09368 -0.01410
H3 -0.00001 0.00000 -0.00013
H4 -0.00056 0.00166 0.00205
H5 0.00006 -0.00006 0.00004
H6 -0.00002 0.00011 0.00000
H7 -0.00014 -0.00008 0.00013
H8 0.00007 0.00001 0.00016
H9 -0.00010 0.00008 0.00026
H10 -0.00012 0.00040 0.00023
H11 -0.00004 -0.00029 0.00042
H12 -0.01840 0.09265 0.01209
H13 -0.00004 -0.00021 -0.00013
H14 -0.00102 0.00116 0.00000
H15 0.00004 -0.00001 -0.00011
H16 0.00044 -0.00126 0.00213
H17 0.00005 -0.00002 -0.00002
H18 0.00011 -0.00008 -0.00034
H19 0.00002 -0.00014 0.00002
H20 0.00008 0.00019 0.00015
H21 -0.00049 -0.00021 0.00044
H22 -0.00034 0.00037 -0.00001
H23 -0.00012 0.00013 0.00024
H24 0.00047 -0.00062 -0.00017
Al1 -0.00036 0.00033 -0.00043
Al2 -0.00041 0.00015 -0.00085
Al3 0.00051 -0.00014 -0.00026
Al4 0.00012 0.00026 -0.00041
Al5 -0.00019 -0.00014 -0.00226
Al6 0.00012 0.00039 0.00013
Cs1 -0.00017 -0.00026 -0.00068
Cs2 -0.00042 0.00110 0.00078
Hg1 -0.00029 -0.00115 0.00033
Hg2 -0.00037 -0.00047 0.00025

H2 moved by 0.00003 0.01500 0.00004
H1 0.00010 -0.00014 0.00018
H2 0.11144 -0.49006 -0.06307
H3 0.00002 -0.00001 -0.00011
H4 -0.00160 0.00204 0.00321
H5 0.00009 -0.00009 0.00019
H6 -0.00005 0.00011 0.00009
H7 -0.00017 0.00010 0.00030
H8 0.00017 -0.00015 0.00018
H9 -0.00015 -0.00008 0.00047
H10 -0.00016 0.00065 0.00050
H11 -0.00006 -0.00026 0.00049
H12 -0.10984 0.48475 0.06066
H13 0.00002 -0.00039 -0.00001
H14 -0.00061 0.00054 -0.00002
H15 0.00000 -0.00006 -0.00003
H16 0.00043 0.00014 0.00206
H17 0.00009 0.00017 0.00015
H18 0.00016 -0.00013 -0.00022
H19 0.00001 -0.00020 0.00013
H20 -0.00007 0.00031 0.00025
H21 -0.00053 -0.00011 0.00065
H22 -0.00012 0.00037 0.00055
H23 0.00000 -0.00010 0.00016
H24 0.00147 -0.00009 -0.00016
Al1 -0.00043 0.00041 -0.00065
Al2 -0.00056 0.00096 -0.00225
Al3 0.00069 -0.00033 -0.00090
Al4 0.00010 0.00017 -0.00053
Al5 -0.00034 -0.00059 -0.00243
Al6 0.00021 0.00057 -0.00020
Cs1 0.00012 0.00049 -0.00058
Cs2 -0.00080 0.00017 0.00074
Hg1 0.00024 0.00004 0.00016
Hg2 0.00019 0.00080 0.00002

H2 moved by -0.00003 -0.01500 -0.00004
H1 0.00018 -0.00036 -0.00031
H2 -0.10317 0.46697 0.05794
H3 -0.00005 -0.00003 -0.00033
H4 0.00232 -0.00281 -0.00151
H5 0.00003 -0.00004 -0.00029
H6 0.00009 0.00008 -0.00023
H7 -0.00009 -0.00039 -0.00019
H8 -0.00010 0.00031 0.00013
H9 0.00041 0.00021 -0.00038
H10 -0.00009 -0.00039 -0.00034
H11 0.00004 0.00009 -0.00028
H12 0.10005 -0.45942 -0.05474
H13 -0.00010 0.00003 -0.00035
H14 0.00017 0.00107 0.00013
H15 0.00017 0.00007 -0.00032
H16 -0.00010 -0.00056 0.00021
H17 -0.00007 -0.00025 -0.00064
H18 -0.00005 0.00003 -0.00061
H19 0.00005 -0.00004 -0.00022
H20 0.00001 -0.00012 -0.00016
H21 0.00002 -0.00017 -0.00024
H22 0.00002 -0.00067 0.00001
H23 -0.00022 0.00038 0.00018
H24 -0.00012 -0.00105 -0.00027
Al1 -0.00026 0.00020 0.00036
Al2 0.00044 -0.00127 0.00245
Al3 0.00030 0.00023 0.00058
Al4 0.00018 0.00042 0.00026
Al5 0.00019 0.00055 0.00207
Al6 -0.00028 -0.00006 0.00056
Cs1 -0.00001 -0.00094 -0.00115
Cs2 0.00100 0.00013 -0.00210
Hg1 -0.00033 -0.00097 -0.00018
Hg2 -0.00057 -0.00126 -0.00004

H2 moved by 0.00004 0.00230 0.01482
H1 0.00014 -0.00038 0.00004
H2 0.02834 -0.11952 -0.01898
H3 0.00001 -0.00005 -0.00015
H4 -0.00106 0.00164 0.00184
H5 0.00010 -0.00004 0.00001
H6 -0.00003 0.00009 0.00006
H7 -0.00009 -0.00025 0.00005
H8 0.00007 0.00001 0.00017
H9 -0.00021 0.00005 0.00039
H10 -0.00016 0.00070 0.00049
H11 -0.00004 0.00002 -0.00009
H12 -0.02629 0.11714 0.01447
H13 -0.00006 -0.00013 -0.00003
H14 -0.00025 0.00069 0.00006
H15 0.00009 -0.00001 -0.00005
H16 -0.00032 0.00033 0.00136
H17 -0.00004 0.00002 -0.00021
H18 0.00007 -0.00007 -0.00034
H19 0.00000 0.00004 0.00008
H20 -0.00009 0.00013 -0.00003
H21 -0.00005 0.00006 0.00009
H22 0.00046 -0.00075 0.00103
H23 -0.00021 0.00015 0.00053
H24 0.00076 -0.00040 -0.00012
Al1 -0.00032 0.00029 -0.00017
Al2 0.00006 -0.00026 -0.00165
Al3 0.00026 -0.00053 -0.00026
Al4 0.00012 0.00045 -0.00056
Al5 0.00092 -0.00023 0.00147
Al6 -0.00005 0.00030 -0.00033
Cs1 0.00004 -0.00024 -0.00085
Cs2 -0.00166 0.00172 0.00169
Hg1 -0.00020 -0.00066 -0.00003
Hg2 -0.00024 -0.00034 0.00001

H2 moved by -0.00004 -0.00230 -0.01482
H1 0.00014 -0.00012 -0.00017
H2 -0.03531 0.14516 0.02728
H3 -0.00003 0.00000 -0.00030
H4 0.00179 -0.00243 -0.00015
H5 0.00001 -0.00009 -0.00011
H6 0.00007 0.00010 -0.00020
H7 -0.00017 -0.00003 0.00005
H8 -0.00001 0.00015 0.00013
H9 0.00047 0.00008 -0.00029
H10 -0.00009 -0.00045 -0.00034
H11 0.00002 -0.00019 0.00033
H12 0.03160 -0.14040 -0.02202
H13 -0.00002 -0.00024 -0.00034
H14 -0.00019 0.00093 0.00005
H15 0.00008 0.00001 -0.00029
H16 0.00070 -0.00079 0.00103
H17 0.00007 -0.00010 -0.00027
H18 0.00005 -0.00003 -0.00049
H19 0.00006 -0.00030 -0.00017
H20 0.00004 0.00006 0.00014
H21 -0.00047 -0.00032 0.00032
H22 -0.00055 0.00047 -0.00044
H23 -0.00001 0.00013 -0.00019
H24 0.00059 -0.00073 -0.00031
Al1 -0.00036 0.00032 -0.00013
Al2 -0.00018 -0.00001 0.00185
Al3 0.00070 0.00042 -0.00006
Al4 0.00015 0.00014 0.00030
Al5 -0.00101 0.00010 -0.00192
Al6 -0.00002 0.00023 0.00070
Cs1 0.00005 -0.00018 -0.00089
Cs2 0.00191 -0.00149 -0.00306
Hg1 0.00010 -0.00028 -0.00001
Hg2 -0.00015 -0.00012 -0.00004

H3 moved by 0.01500 0.00000 -0.00001
H1 -0.00111 -0.00029 0.00002
H2 -0.00295 0.01021 0.00124
H3 -0.02678 -0.00010 -0.00052
H4 0.00040 -0.00039 0.00086
H5 0.01070 -0.00181 0.00995
H6 0.01072 0.00190 -0.01023
H7 0.00033 -0.00013 0.00007
H8 0.00011 0.00004 0.00022
H9 0.00018 0.00010 0.00000
H10 0.00083 0.00012 0.00005
H11 -0.00121 -0.00008 0.00012
H12 0.00218 -0.00906 -0.00085
H13 0.00009 -0.00019 -0.00018
H14 -0.00019 0.00076 0.00003
H15 0.00006 0.00005 -0.00014
H16 -0.00027 -0.00022 0.00118
H17 -0.00005 -0.00003 -0.00024
H18 0.00002 -0.00008 -0.00044
H19 -0.00148 -0.00004 0.00002
H20 0.00001 0.00079 -0.00134
H21 -0.00019 -0.00082 0.00158
H22 0.00001 -0.00014 0.00030
H23 0.00002 0.00014 0.00017
H24 0.00064 -0.00052 -0.00025
Al1 0.01421 0.00032 0.00021
Al2 -0.00006 -0.00012 0.00008
Al3 -0.00945 -0.00008 -0.00016
Al4 0.00018 0.00029 -0.00013
Al5 0.00190 -0.00005 -0.00029
Al6 -0.00003 0.00022 0.00014
Cs1 0.00116 -0.00022 -0.00084
Cs2 0.00055 0.00014 -0.00063
Hg1 -0.00032 -0.00049 -0.00002
Hg2 -0.00019 -0.00022 -0.00001

H3 moved by -0.01500 0.00000 0.00001
H1 0.00139 -0.00027 -0.00003
H2 -0.00294 0.01014 0.00121
H3 0.02676 0.00011 -0.00073
H4 0.00031 -0.00038 0.00086
H5 -0.01062 0.00168 -0.01011
H6 -0.01065 -0.00171 0.01003
H7 -0.00060 -0.00015 0.00005
H8 -0.00003 0.00011 0.00009
H9 0.00006 0.00003 0.00011
H10 -0.00108 0.00013 0.00009
H11 0.00119 -0.00009 0.00013
H12 0.00217 -0.00901 -0.00089
H13 -0.00017 -0.00018 -0.00019
H14 -0.00026 0.00085 0.00008
H15 0.00012 -0.00004 -0.00020
H16 0.00065 -0.00023 0.00117
H17 0.00008 -0.00005 -0.00025
H18 0.00008 -0.00001 -0.00039
H19 0.00154 -0.00008 -0.00001
H20 -0.00008 -0.00059 0.00144
H21 -0.00032 0.00056 -0.00116
H22 -0.00011 -0.00014 0.00030
H23 -0.00024 0.00014 0.00017
H24 0.00072 -0.00061 -0.00018
Al1 -0.01490 0.00033 0.00027
Al2 -0.00006 -0.00014 0.00009
Al3 0.01043 -0.00005 -0.00021
Al4 0.00009 0.00030 -0.00013
Al5 -0.00203 -0.00003 -0.00025
Al6 -0.00004 0.00024 0.00016
Cs1 -0.00107 -0.00032 -0.00084
Cs2 -0.00038 0.00015 -0.00066
Hg1 0.00021 -0.00048 -0.00001
Hg2 -0.00019 -0.00024 -0.00004

H3 moved by 0.00003 0.01500 0.00004
H1 0.00014 0.00303 -0.00983
H2 -0.00296 0.01019 0.00120
H3 -0.00017 -0.02930 -0.01077
H4 0.00034 -0.00043 0.00119
H5 0.00002 -0.00203 -0.00009
H6 0.00007 -0.00189 -0.00014
H7 -0.00014 -0.00002 0.00009
H8 0.00102 0.00046 0.00155
H9 -0.00085 0.00043 0.00145
H10 -0.00012 -0.00047 0.00012
H11 -0.00002 -0.00265 0.00000
H12 0.00217 -0.00910 -0.00082
H13 -0.00004 -0.00014 -0.00008
H14 -0.00019 0.00082 0.00005
H15 0.00100 0.00148 -0.00037
H16 0.00018 -0.00034 0.00111
H17 0.00000 0.00039 -0.00071
H18 -0.00086 0.00143 -0.00061
H19 0.00009 0.01012 0.01166
H20 0.00089 -0.00018 -0.00076
H21 -0.00121 -0.00042 -0.00057
H22 -0.00004 0.00159 0.00014
H23 -0.00011 0.00062 0.00036
H24 0.00073 -0.00056 -0.00012
Al1 -0.00031 0.01945 0.00748
Al2 -0.00007 0.00070 0.00002
Al3 0.00048 0.00122 -0.00138
Al4 0.00014 -0.00081 0.00063
Al5 -0.00005 0.00010 0.00527
Al6 -0.00005 -0.00808 -0.00514
Cs1 0.00013 0.00127 -0.00033
Cs2 0.00004 0.00356 -0.00030
Hg1 -0.00005 -0.00034 -0.00006
Hg2 -0.00018 -0.00011 -0.00029

H3 moved by -0.00003 -0.01500 -0.00004
H1 0.00014 -0.00353 0.00967
H2 -0.00292 0.01016 0.00125
H3 0.00015 0.02882 0.00952
H4 0.00037 -0.00033 0.00053
H5 0.00019 0.00188 0.00009
H6 -0.00014 0.00205 0.00010
H7 -0.00013 -0.00029 0.00002
H8 -0.00097 -0.00030 -0.00126
H9 0.00112 -0.00029 -0.00137
H10 -0.00012 0.00076 0.00006
H11 -0.00001 0.00247 0.00025
H12 0.00218 -0.00897 -0.00093
H13 -0.00004 -0.00022 -0.00029
H14 -0.00026 0.00080 0.00006
H15 -0.00085 -0.00149 0.00003
H16 0.00020 -0.00011 0.00126
H17 0.00002 -0.00048 0.00022
H18 0.00099 -0.00154 -0.00021
H19 -0.00003 -0.01045 -0.01187
H20 -0.00094 0.00035 0.00087
H21 0.00068 0.00013 0.00100
H22 -0.00006 -0.00187 0.00044
H23 -0.00011 -0.00035 -0.00002
H24 0.00063 -0.00057 -0.00031
Al1 -0.00038 -0.01864 -0.00707
Al2 -0.00005 -0.00101 0.00015
Al3 0.00050 -0.00124 0.00095
Al4 0.00013 0.00141 -0.00089
Al5 -0.00008 -0.00015 -0.00575
Al6 -0.00003 0.00861 0.00550
Cs1 -0.00002 -0.00173 -0.00135
Cs2 0.00013 -0.00295 -0.00094
Hg1 -0.00005 -0.00062 0.00002
Hg2 -0.00020 -0.00034 0.00025

H3 moved by 0.00004 0.00230 0.01482
H1 0.00013 -0.00405 0.00578
H2 -0.00304 0.01029 0.00128
H3 -0.00005 -0.01385 -0.13199
H4 0.00033 -0.00032 0.00227
H5 0.00655 -0.00148 0.00518
H6 -0.00646 -0.00135 0.00513
H7 -0.00014 -0.00196 -0.00034
H8 0.00048 -0.00017 0.00168
H9 -0.00031 -0.00020 0.00160
H10 -0.00012 0.00119 0.00157
H11 -0.00001 0.00011 0.00275
H12 0.00230 -0.00906 -0.00086
H13 -0.00004 0.00002 -0.00037
H14 -0.00022 0.00084 0.00012
H15 0.00088 0.00071 -0.00029
H16 0.00020 0.00046 0.00324
H17 0.00001 -0.00046 -0.00174
H18 -0.00074 0.00067 -0.00052
H19 0.00007 0.00941 0.00617
H20 -0.00004 -0.00027 0.00160
H21 -0.00023 -0.00051 0.00174
H22 -0.00005 -0.00056 0.00095
H23 -0.00011 -0.00042 0.00110
H24 0.00066 -0.00044 -0.00019
Al1 -0.00019 0.00917 0.10690
Al2 -0.00008 -0.00047 -0.00172
Al3 0.00045 0.00380 -0.00539
Al4 0.00014 0.00128 0.00148
Al5 -0.00007 0.00015 -0.00593
Al6 -0.00003 -0.00344 -0.00441
Cs1 -0.00005 -0.00038 0.00219
Cs2 0.00006 0.00244 0.00184
Hg1 -0.00006 -0.00087 -0.00081
Hg2 -0.00016 -0.00028 -0.00001

H3 moved by -0.00004 -0.00230 -0.01482
H1 0.00015 0.00357 -0.00584
H2 -0.00284 0.01006 0.00117
H3 0.00003 0.01429 0.14019
H4 0.00038 -0.00045 -0.00055
H5 -0.00646 0.00136 -0.00523
H6 0.00652 0.00154 -0.00522
H7 -0.00012 0.00167 0.00045
H8 -0.00042 0.00033 -0.00137
H9 0.00057 0.00033 -0.00149
H10 -0.00013 -0.00092 -0.00141
H11 -0.00001 -0.00028 -0.00246
H12 0.00205 -0.00901 -0.00088
H13 -0.00004 -0.00038 0.00001
H14 -0.00023 0.00077 -0.00001
H15 -0.00072 -0.00071 -0.00005
H16 0.00017 -0.00091 -0.00088
H17 0.00001 0.00039 0.00125
H18 0.00086 -0.00077 -0.00030
H19 -0.00001 -0.00971 -0.00622
H20 -0.00001 0.00046 -0.00149
H21 -0.00029 0.00024 -0.00132
H22 -0.00005 0.00028 -0.00036
H23 -0.00011 0.00069 -0.00075
H24 0.00070 -0.00068 -0.00024
Al1 -0.00051 -0.00909 -0.11607
Al2 -0.00004 0.00019 0.00189
Al3 0.00052 -0.00389 0.00503
Al4 0.00014 -0.00068 -0.00175
Al5 -0.00006 -0.00020 0.00543
Al6 -0.00004 0.00394 0.00474
Cs1 0.00016 -0.00008 -0.00390
Cs2 0.00011 -0.00207 -0.00314
Hg1 -0.00005 -0.00010 0.00078
Hg2 -0.00021 -0.00018 -0.00002

H4 moved by 0.01500 0.00000 -0.00001
H1 0.00026 -0.00026 -0.00007
H2 -0.00202 0.00818 0.00008
H3 0.00003 -0.00003 -0.00025
H4 -0.02245 -0.00027 0.00162
H5 0.00012 -0.00007 -0.00005
H6 0.00014 0.00009 -0.00011
H7 0.00000 -0.00011 0.00004
H8 0.00956 -0.00170 0.00878
H9 0.00980 0.00187 -0.00855
H10 -0.00163 -0.00022 -0.00014
H11 0.00004 -0.00011 0.00016
H12 0.00193 -0.00842 -0.00036
H13 -0.00104 -0.00020 -0.00025
H14 0.00078 0.00161 0.00079
H15 0.00015 -0.00066 0.00096
H16 0.00034 -0.00029 0.00130
H17 -0.00047 -0.00003 -0.00029
H18 0.00020 0.00060 -0.00161
H19 0.00080 -0.00014 -0.00006
H20 -0.00003 0.00014 0.00021
H21 -0.00038 -0.00027 0.00010
H22 0.00059 -0.00011 0.00035
H23 -0.00076 0.00026 -0.00014
H24 0.00037 0.00008 -0.00014
Al1 -0.00049 0.00032 -0.00014
Al2 0.00982 -0.00018 -0.00062
Al3 0.00036 0.00014 -0.00006
Al4 0.00191 0.00026 0.00008
Al5 0.00019 -0.00002 -0.00039
Al6 -0.00861 0.00018 0.00023
Cs1 0.00011 -0.00024 -0.00079
Cs2 0.00003 0.00018 -0.00053
Hg1 0.00017 -0.00039 -0.00008
Hg2 0.00022 -0.00020 -0.00008

H4 moved by -0.01500 0.00000 0.00001
H1 0.00002 -0.00024 -0.00006
H2 -0.00385 0.01211 0.00236
H3 -0.00006 -0.00001 -0.00020
H4 0.02315 -0.00038 0.00097
H5 -0.00001 -0.00006 -0.00006
H6 -0.00009 0.00010 -0.00003
H7 -0.00027 -0.00016 0.00006
H8 -0.00947 0.00184 -0.00839
H9 -0.00958 -0.00176 0.00874
H10 0.00138 0.00035 0.00021
H11 -0.00006 -0.00007 0.00007
H12 0.00241 -0.00963 -0.00138
H13 0.00096 -0.00018 -0.00013
H14 -0.00123 -0.00003 -0.00069
H15 0.00000 0.00065 -0.00130
H16 0.00004 -0.00016 0.00107
H17 0.00049 -0.00004 -0.00020
H18 -0.00007 -0.00072 0.00078
H19 -0.00074 -0.00011 -0.00001
H20 -0.00002 0.00004 -0.00011
H21 -0.00015 -0.00001 0.00031
H22 -0.00069 -0.00016 0.00023
H23 0.00054 0.00008 0.00037
H24 0.00099 -0.00121 -0.00030
Al1 -0.00020 0.00027 -0.00016
Al2 -0.00993 -0.00009 -0.00012
Al3 0.00061 -0.00019 -0.00022
Al4 -0.00163 0.00034 -0.00028
Al5 -0.00032 -0.00005 -0.00008
Al6 0.00854 0.00036 0.00014
Cs1 0.00000 -0.00020 -0.00091
Cs2 0.00014 0.00012 -0.00078
Hg1 -0.00028 -0.00056 0.00003
Hg2 -0.00059 -0.00025 0.00003

H4 moved by 0.00003 0.01500 0.00004
H1 0.00013 0.00023 0.00014
H2 -0.00496 0.01255 0.00290
H3 -0.00002 -0.00007 -0.00015
H4 0.00036 -0.02585 -0.00544
H5 0.00084 0.00019 0.00099
H6 -0.00077 0.00035 0.00097
H7 -0.00013 0.00150 -0.00013
H8 -0.00094 -0.00129 -0.00067
H9 0.00114 -0.00128 -0.00080
H10 -0.00011 0.00894 0.00931
H11 -0.00002 -0.00034 0.00012
H12 0.00346 -0.00901 -0.00148
H13 -0.00004 -0.00225 -0.00077
H14 0.00087 0.00128 0.00083
H15 -0.00072 -0.00002 -0.00116
H16 0.00007 0.00021 0.00105
H17 0.00001 0.00021 -0.00083
H18 0.00084 -0.00008 -0.00142
H19 0.00003 -0.00083 -0.00026
H20 -0.00124 0.00137 0.00024
H21 0.00090 0.00113 0.00039
H22 -0.00009 0.00072 0.00046
H23 -0.00013 0.00342 -0.00854
H24 0.00063 0.00082 0.00014
Al1 -0.00035 0.00133 0.00004
Al2 -0.00016 0.01333 0.00555
Al3 0.00045 -0.00653 -0.00463
Al4 0.00014 0.00004 0.00530
Al5 0.00000 -0.00111 0.00036
Al6 -0.00003 0.00049 0.00011
Cs1 0.00003 0.00069 -0.00113
Cs2 0.00015 -0.00037 -0.00058
Hg1 -0.00011 -0.00013 -0.00037
Hg2 -0.00016 0.00037 -0.00055

H4 moved by -0.00003 -0.01500 -0.00004
H1 0.00015 -0.00072 -0.00027
H2 -0.00086 0.00769 -0.00049
H3 -0.00001 0.00002 -0.00029
H4 0.00034 0.02520 0.00813
H5 -0.00071 -0.00032 -0.00108
H6 0.00079 -0.00017 -0.00109
H7 -0.00013 -0.00178 0.00024
H8 0.00092 0.00147 0.00088
H9 -0.00080 0.00144 0.00082
H10 -0.00014 -0.00862 -0.00903
H11 0.00000 0.00016 0.00011
H12 0.00088 -0.00904 -0.00026
H13 -0.00004 0.00189 0.00040
H14 -0.00134 0.00030 -0.00074
H15 0.00089 0.00003 0.00081
H16 0.00031 -0.00067 0.00130
H17 0.00001 -0.00028 0.00033
H18 -0.00073 -0.00001 0.00058
H19 0.00003 0.00056 0.00015
H20 0.00117 -0.00117 -0.00013
H21 -0.00140 -0.00139 0.00003
H22 -0.00001 -0.00096 0.00013
H23 -0.00009 -0.00315 0.00893
H24 0.00071 -0.00196 -0.00058
Al1 -0.00034 -0.00070 -0.00034
Al2 0.00004 -0.01370 -0.00632
Al3 0.00052 0.00642 0.00429
Al4 0.00013 0.00053 -0.00556
Al5 -0.00013 0.00104 -0.00081
Al6 -0.00004 -0.00006 0.00033
Cs1 0.00008 -0.00113 -0.00057
Cs2 0.00003 0.00068 -0.00073
Hg1 0.00000 -0.00079 0.00031
Hg2 -0.00022 -0.00083 0.00051

H4 moved by 0.00004 0.00230 0.01482
H1 0.00014 -0.00053 0.00064
H2 -0.00443 0.01285 0.00212
H3 -0.00001 0.00030 0.00114
H4 0.00061 -0.01043 -0.16110
H5 0.00075 -0.00012 0.00124
H6 -0.00068 0.00004 0.00121
H7 -0.00014 -0.00053 0.00058
H8 0.00658 -0.00137 0.00517
H9 -0.00612 -0.00134 0.00481
H10 -0.00011 0.01068 0.00650
H11 -0.00002 0.00036 -0.00054
H12 0.00362 -0.01059 -0.00070
H13 -0.00004 -0.00021 0.00212
H14 0.00048 0.00194 0.00063
H15 0.00018 -0.00052 0.00127
H16 0.00006 -0.00070 -0.00090
H17 0.00001 0.00004 0.00188
H18 -0.00006 -0.00055 0.00098
H19 0.00005 0.00096 0.00124
H20 -0.00093 0.00090 -0.00039
H21 0.00062 0.00067 -0.00018
H22 -0.00008 -0.00224 -0.00046
H23 -0.00014 -0.00329 0.00532
H24 0.00056 -0.00009 0.00024
Al1 -0.00035 -0.00044 -0.00136
Al2 -0.00092 0.00257 0.13483
Al3 0.00049 -0.00485 -0.00360
Al4 0.00017 0.00096 -0.00522
Al5 -0.00003 0.00077 0.00249
Al6 -0.00013 0.00458 -0.00392
Cs1 0.00007 0.00034 0.00214
Cs2 0.00011 -0.00002 -0.00267
Hg1 -0.00006 -0.00025 0.00213
Hg2 -0.00022 0.00010 0.00230

H4 moved by -0.00004 -0.00230 -0.01482
H1 0.00014 0.00003 -0.00077
H2 -0.00144 0.00745 0.00034
H3 -0.00001 -0.00034 -0.00159
H4 0.00020 0.00983 0.15368
H5 -0.00064 -0.00001 -0.00135
H6 0.00071 0.00015 -0.00135
H7 -0.00013 0.00026 -0.00047
H8 -0.00649 0.00152 -0.00491
H9 0.00637 0.00147 -0.00475
H10 -0.00014 -0.01037 -0.00636
H11 0.00000 -0.00053 0.00077
H12 0.00071 -0.00744 -0.00106
H13 -0.00004 -0.00016 -0.00255
H14 -0.00094 -0.00034 -0.00052
H15 -0.00002 0.00052 -0.00162
H16 0.00031 0.00025 0.00326
H17 0.00001 -0.00012 -0.00238
H18 0.00018 0.00045 -0.00181
H19 0.00002 -0.00122 -0.00134
H20 0.00087 -0.00071 0.00049
H21 -0.00114 -0.00093 0.00060
H22 -0.00002 0.00198 0.00104
H23 -0.00008 0.00357 -0.00505
H24 0.00080 -0.00103 -0.00068
Al1 -0.00034 0.00106 0.00106
Al2 0.00071 -0.00298 -0.12492
Al3 0.00049 0.00475 0.00328
Al4 0.00011 -0.00039 0.00500
Al5 -0.00010 -0.00085 -0.00295
Al6 0.00006 -0.00409 0.00431
Cs1 0.00003 -0.00080 -0.00425
Cs2 0.00007 0.00032 0.00136
Hg1 -0.00005 -0.00073 -0.00216
Hg2 -0.00016 -0.00056 -0.00234

H5 moved by 0.01500 0.00000 -0.00001
H1 0.00532 0.00396 -0.00345
H2 -0.00295 0.01020 0.00126
H3 0.01065 -0.00014 0.00642
H4 0.00042 0.00039 0.00144
H5 -0.14005 0.02200 -0.02957
H6 0.02097 0.00211 -0.00152
H7 0.00253 -0.00883 0.00016
H8 -0.00054 0.00017 -0.00007
H9 0.00182 0.00013 -0.00050
H10 0.00295 0.00378 0.00562
H11 0.00669 0.00308 -0.00593
H12 0.00221 -0.00906 -0.00089
H13 -0.00001 -0.00002 -0.00029
H14 -0.00021 0.00087 0.00006
H15 -0.00103 -0.00078 -0.00005
H16 0.00031 0.00078 0.00081
H17 -0.00001 -0.00094 -0.00091
H18 0.00127 -0.00105 -0.00047
H19 0.00482 -0.00572 -0.00042
H20 0.00365 -0.00033 0.00057
H21 -0.00234 -0.00213 0.00252
H22 0.00010 0.00018 -0.00001
H23 0.00027 -0.00083 0.00093
H24 0.00070 -0.00050 -0.00029
Al1 0.04732 -0.00196 0.00348
Al2 0.00021 -0.00320 0.00034
Al3 0.02993 -0.01650 0.01852
Al4 0.00028 0.00461 -0.00038
Al5 0.00301 -0.00366 0.00259
Al6 0.00048 0.00322 0.00277
Cs1 0.00164 0.00048 -0.00193
Cs2 -0.00006 -0.00002 -0.00074
Hg1 -0.00016 -0.00030 -0.00028
Hg2 -0.00019 -0.00002 0.00018

H5 moved by -0.01500 0.00000 0.00001
H1 -0.00502 -0.00436 0.00328
H2 -0.00294 0.01015 0.00119
H3 -0.01066 0.00011 -0.00672
H4 0.00029 -0.00115 0.00028
H5 0.13574 -0.02329 0.03105
H6 -0.02123 -0.00197 0.00143
H7 -0.00275 0.00853 -0.00003
H8 0.00059 -0.00002 0.00036
H9 -0.00156 -0.00001 0.00059
H10 -0.00316 -0.00352 -0.00547
H11 -0.00670 -0.00323 0.00604
H12 0.00213 -0.00902 -0.00085
H13 -0.00007 -0.00034 -0.00007
H14 -0.00024 0.00074 0.00005
H15 0.00118 0.00078 -0.00029
H16 0.00005 -0.00123 0.00155
H17 0.00003 0.00086 0.00042
H18 -0.00114 0.00094 -0.00036
H19 -0.00475 0.00537 0.00032
H20 -0.00365 0.00052 -0.00048
H21 0.00179 0.00178 -0.00201
H22 -0.00020 -0.00046 0.00059
H23 -0.00049 0.00109 -0.00059
H24 0.00066 -0.00063 -0.00015
Al1 -0.04192 0.00226 -0.00354
Al2 -0.00034 0.00291 -0.00016
Al3 -0.03056 0.01800 -0.02085
Al4 -0.00001 -0.00400 0.00011
Al5 -0.00308 0.00356 -0.00300
Al6 -0.00054 -0.00267 -0.00237
Cs1 -0.00153 -0.00092 0.00020
Cs2 0.00024 0.00032 -0.00058
Hg1 0.00005 -0.00066 0.00025
Hg2 -0.00019 -0.00043 -0.00021

H5 moved by 0.00003 0.01500 0.00004
H1 0.00423 0.00157 -0.00250
H2 -0.00295 0.01015 0.00126
H3 -0.00173 -0.00196 -0.00134
H4 0.00035 -0.00012 0.00077
H5 0.02298 -0.04665 0.02477
H6 -0.00194 -0.00210 0.00044
H7 -0.00473 0.01004 -0.00010
H8 0.00024 0.00060 0.00029
H9 -0.00010 0.00128 0.00073
H10 0.00151 -0.00049 0.00206
H11 -0.00201 -0.00226 0.00261
H12 0.00218 -0.00906 -0.00090
H13 0.00110 0.00200 0.00040
H14 -0.00018 0.00083 0.00002
H15 0.00086 0.00139 -0.00030
H16 0.00089 -0.00057 0.00062
H17 0.00000 0.00142 0.00043
H18 -0.00091 0.00155 -0.00042
H19 -0.00542 0.00520 0.00054
H20 -0.00056 -0.00048 -0.00082
H21 0.00186 0.00252 -0.00388
H22 0.00045 0.00161 0.00007
H23 -0.00039 0.00227 -0.00041
H24 0.00069 -0.00055 -0.00025
Al1 0.00421 0.01049 -0.00231
Al2 0.00037 -0.00153 -0.00033
Al3 -0.01843 0.02216 -0.01755
Al4 -0.00014 -0.00727 0.00038
Al5 -0.00215 0.00269 0.00126
Al6 -0.00069 -0.00474 -0.00235
Cs1 0.00055 0.00064 -0.00186
Cs2 0.00008 -0.00024 -0.00113
Hg1 0.00000 -0.00022 0.00001
Hg2 -0.00020 -0.00017 -0.00020

H5 moved by -0.00003 -0.01500 -0.00004
H1 -0.00390 -0.00205 0.00236
H2 -0.00294 0.01020 0.00119
H3 0.00166 0.00194 0.00085
H4 0.00036 -0.00064 0.00095
H5 -0.02155 0.04655 -0.02421
H6 0.00204 0.00229 -0.00057
H7 0.00439 -0.01016 0.00023
H8 -0.00018 -0.00044 0.00001
H9 0.00036 -0.00115 -0.00064
H10 -0.00174 0.00078 -0.00187
H11 0.00195 0.00208 -0.00232
H12 0.00217 -0.00901 -0.00084
H13 -0.00121 -0.00239 -0.00078
H14 -0.00027 0.00079 0.00009
H15 -0.00069 -0.00139 -0.00004
H16 -0.00051 0.00011 0.00174
H17 0.00003 -0.00149 -0.00090
H18 0.00102 -0.00165 -0.00041
H19 0.00557 -0.00553 -0.00063
H20 0.00050 0.00066 0.00092
H21 -0.00236 -0.00276 0.00424
H22 -0.00055 -0.00188 0.00051
H23 0.00017 -0.00198 0.00073
H24 0.00067 -0.00058 -0.00018
Al1 -0.00541 -0.00996 0.00204
Al2 -0.00050 0.00120 0.00052
Al3 0.01857 -0.02235 0.01656
Al4 0.00039 0.00782 -0.00065
Al5 0.00201 -0.00271 -0.00174
Al6 0.00064 0.00525 0.00274
Cs1 -0.00046 -0.00108 0.00016
Cs2 0.00009 0.00054 -0.00020
Hg1 -0.00010 -0.00074 -0.00004
Hg2 -0.00018 -0.00029 0.00017

H5 moved by 0.00004 0.00230 0.01482
H1 0.00124 0.00098 -0.00236
H2 -0.00303 0.01041 0.00125
H3 0.00972 -0.00045 0.00485
H4 0.00036 0.00067 0.00198
H5 -0.02602 0.01698 -0.05899
H6 0.00123 0.00027 -0.00300
H7 -0.00146 0.00223 -0.00192
H8 -0.00018 0.00016 -0.00021
H9 0.00073 0.00089 -0.00019
H10 0.00497 0.00442 0.00659
H11 -0.00442 -0.00183 0.00257
H12 0.00226 -0.00922 -0.00090
H13 0.00001 0.00014 -0.00089
H14 -0.00027 0.00089 0.00018
H15 0.00011 0.00004 -0.00055
H16 -0.00085 -0.00069 0.00280
H17 -0.00001 -0.00011 -0.00031
H18 -0.00020 0.00016 -0.00077
H19 0.00012 -0.00065 -0.00105
H20 0.00040 -0.00081 -0.00037
H21 -0.00236 -0.00379 0.00387
H22 -0.00035 -0.00044 0.00001
H23 -0.00003 0.00026 -0.00048
H24 0.00066 -0.00071 -0.00013
Al1 -0.00307 0.00023 0.01281
Al2 0.00060 -0.00461 0.00146
Al3 0.02027 -0.01438 0.02896
Al4 -0.00022 -0.00112 0.00076
Al5 0.00200 0.00187 0.00249
Al6 -0.00023 0.00069 0.00236
Cs1 -0.00146 -0.00125 0.00166
Cs2 -0.00012 -0.00050 -0.00133
Hg1 -0.00022 -0.00026 -0.00063
Hg2 -0.00016 -0.00047 -0.00055

H5 moved by -0.00004 -0.00230 -0.01482
H1 -0.00101 -0.00153 0.00226
H2 -0.00285 0.00994 0.00120
H3 -0.00963 0.00039 -0.00523
H4 0.00035 -0.00145 -0.00027
H5 0.02774 -0.01775 0.05898
H6 -0.00114 -0.00009 0.00286
H7 0.00121 -0.00255 0.00202
H8 0.00025 0.00000 0.00051
H9 -0.00049 -0.00076 0.00030
H10 -0.00531 -0.00423 -0.00657
H11 0.00444 0.00166 -0.00235
H12 0.00209 -0.00885 -0.00084
H13 -0.00008 -0.00049 0.00053
H14 -0.00018 0.00072 -0.00007
H15 0.00006 -0.00004 0.00021
H16 0.00123 0.00024 -0.00046
H17 0.00004 0.00002 -0.00018
H18 0.00031 -0.00025 -0.00005
H19 -0.00009 0.00047 0.00097
H20 -0.00047 0.00100 0.00048
H21 0.00186 0.00359 -0.00351
H22 0.00026 0.00016 0.00059
H23 -0.00019 0.00002 0.00083
H24 0.00070 -0.00042 -0.00031
Al1 0.00190 0.00037 -0.01304
Al2 -0.00075 0.00434 -0.00131
Al3 -0.02037 0.01508 -0.02944
Al4 0.00049 0.00173 -0.00103
Al5 -0.00214 -0.00192 -0.00300
Al6 0.00016 -0.00020 -0.00204
Cs1 0.00146 0.00070 -0.00320
Cs2 0.00029 0.00079 0.00001
Hg1 0.00012 -0.00070 0.00061
Hg2 -0.00022 0.00001 0.00052

H6 moved by 0.01500 0.00000 -0.00001
H1 0.00532 -0.00436 0.00326
H2 -0.00291 0.01010 0.00118
H3 0.01066 0.00009 -0.00677
H4 0.00047 -0.00116 0.00027
H5 0.02131 -0.00213 0.00144
H6 -0.13571 -0.02301 0.03127
H7 0.00254 0.00856 -0.00003
H8 0.00171 0.00000 0.00069
H9 -0.00042 -0.00003 0.00025
H10 0.00283 -0.00353 -0.00550
H11 0.00666 -0.00325 0.00606
H12 0.00215 -0.00904 -0.00077
H13 -0.00002 -0.00035 -0.00008
H14 -0.00023 0.00078 0.00003
H15 0.00127 0.00097 -0.00012
H16 0.00038 -0.00124 0.00155
H17 -0.00001 0.00087 0.00043
H18 -0.00104 0.00073 -0.00053
H19 0.00480 0.00526 0.00031
H20 -0.00208 0.00198 -0.00218
H21 0.00335 0.00031 -0.00032
H22 0.00008 -0.00047 0.00059
H23 0.00026 0.00109 -0.00059
H24 0.00068 -0.00060 -0.00021
Al1 0.04136 0.00229 -0.00349
Al2 0.00025 0.00286 -0.00017
Al3 0.03154 0.01803 -0.02094
Al4 0.00028 -0.00403 0.00013
Al5 0.00293 0.00358 -0.00299
Al6 0.00044 -0.00266 -0.00233
Cs1 0.00162 -0.00088 0.00010
Cs2 -0.00006 0.00032 -0.00059
Hg1 -0.00014 -0.00067 0.00024
Hg2 -0.00021 -0.00043 -0.00020

H6 moved by -0.01500 0.00000 0.00001
H1 -0.00506 0.00395 -0.00343
H2 -0.00297 0.01024 0.00127
H3 -0.01071 -0.00011 0.00646
H4 0.00024 0.00040 0.00145
H5 -0.02090 0.00195 -0.00148
H6 0.14018 0.02204 -0.02982
H7 -0.00285 -0.00886 0.00016
H8 -0.00165 0.00015 -0.00040
H9 0.00069 0.00016 -0.00016
H10 -0.00312 0.00379 0.00565
H11 -0.00670 0.00311 -0.00595
H12 0.00220 -0.00903 -0.00097
H13 -0.00007 -0.00001 -0.00028
H14 -0.00022 0.00084 0.00008
H15 -0.00111 -0.00098 -0.00022
H16 0.00001 0.00079 0.00081
H17 0.00003 -0.00095 -0.00091
H18 0.00117 -0.00084 -0.00029
H19 -0.00474 -0.00561 -0.00041
H20 0.00205 -0.00186 0.00237
H21 -0.00393 -0.00057 0.00073
H22 -0.00018 0.00019 -0.00001
H23 -0.00049 -0.00082 0.00093
H24 0.00068 -0.00053 -0.00022
Al1 -0.04815 -0.00200 0.00342
Al2 -0.00037 -0.00316 0.00035
Al3 -0.02896 -0.01654 0.01860
Al4 0.00000 0.00464 -0.00039
Al5 -0.00312 -0.00368 0.00258
Al6 -0.00051 0.00320 0.00273
Cs1 -0.00152 0.00044 -0.00183
Cs2 0.00024 -0.00002 -0.00074
Hg1 0.00003 -0.00029 -0.00027
Hg2 -0.00017 -0.00003 0.00017

H6 moved by 0.00003 0.01500 0.00004
H1 -0.00398 0.00155 -0.00250
H2 -0.00296 0.01019 0.00122
H3 0.00181 -0.00198 -0.00140
H4 0.00035 -0.00012 0.00076
H5 0.00211 -0.00227 0.00046
H6 -0.02334 -0.04639 0.02475
H7 0.00452 0.01007 -0.00009
H8 0.00025 0.00130 0.00082
H9 -0.00008 0.00059 0.00019
H10 -0.00174 -0.00051 0.00205
H11 0.00205 -0.00230 0.00267
H12 0.00214 -0.00904 -0.00094
H13 -0.00122 0.00209 0.00042
H14 -0.00019 0.00079 0.00006
H15 0.00104 0.00159 -0.00018
H16 -0.00051 -0.00058 0.00065
H17 0.00003 0.00144 0.00043
H18 -0.00071 0.00134 -0.00054
H19 0.00544 0.00513 0.00053
H20 -0.00219 0.00270 -0.00407
H21 0.00027 -0.00071 -0.00066
H22 -0.00053 0.00164 0.00009
H23 0.00017 0.00226 -0.00040
H24 0.00067 -0.00057 -0.00022
Al1 -0.00470 0.01050 -0.00237
Al2 -0.00050 -0.00149 -0.00037
Al3 0.01946 0.02213 -0.01764
Al4 0.00042 -0.00733 0.00041
Al5 0.00202 0.00273 0.00128
Al6 0.00059 -0.00474 -0.00235
Cs1 -0.00044 0.00063 -0.00177
Cs2 0.00009 -0.00023 -0.00113
Hg1 -0.00011 -0.00023 0.00001
Hg2 -0.00018 -0.00018 -0.00020

H6 moved by -0.00003 -0.01500 -0.00004
H1 0.00422 -0.00203 0.00236
H2 -0.00292 0.01016 0.00123
H3 -0.00179 0.00196 0.00092
H4 0.00036 -0.00064 0.00095
H5 -0.00206 0.00214 -0.00056
H6 0.02205 0.04660 -0.02423
H7 -0.00470 -0.01020 0.00022
H8 -0.00019 -0.00113 -0.00053
H9 0.00034 -0.00045 -0.00009
H10 0.00147 0.00080 -0.00187
H11 -0.00202 0.00211 -0.00238
H12 0.00221 -0.00903 -0.00080
H13 0.00116 -0.00248 -0.00079
H14 -0.00026 0.00083 0.00005
H15 -0.00087 -0.00158 -0.00017
H16 0.00088 0.00012 0.00171
H17 -0.00001 -0.00150 -0.00090
H18 0.00083 -0.00144 -0.00029
H19 -0.00547 -0.00546 -0.00063
H20 0.00211 -0.00249 0.00411
H21 -0.00079 0.00043 0.00108
H22 0.00044 -0.00191 0.00050
H23 -0.00039 -0.00197 0.00072
H24 0.00069 -0.00056 -0.00022
Al1 0.00452 -0.00997 0.00210
Al2 0.00038 0.00115 0.00056
Al3 -0.01764 -0.02231 0.01664
Al4 -0.00012 0.00788 -0.00069
Al5 -0.00215 -0.00274 -0.00176
Al6 -0.00068 0.00525 0.00274
Cs1 0.00056 -0.00107 0.00007
Cs2 0.00009 0.00054 -0.00019
Hg1 0.00000 -0.00073 -0.00004
Hg2 -0.00020 -0.00028 0.00016

H6 moved by 0.00004 0.00230 0.01482
H1 -0.00091 0.00093 -0.00231
H2 -0.00301 0.01034 0.00133
H3 -0.00977 -0.00044 0.00483
H4 0.00032 0.00066 0.00196
H5 -0.00106 0.00010 -0.00297
H6 0.02554 0.01692 -0.05893
H7 0.00120 0.00226 -0.00192
H8 -0.00056 0.00090 -0.00009
H9 0.00034 0.00015 -0.00031
H10 -0.00517 0.00442 0.00664
H11 0.00441 -0.00185 0.00260
H12 0.00229 -0.00924 -0.00082
H13 -0.00009 0.00014 -0.00088
H14 -0.00026 0.00095 0.00010
H15 0.00034 0.00021 -0.00053
H16 0.00124 -0.00069 0.00275
H17 0.00003 -0.00010 -0.00030
H18 0.00003 -0.00001 -0.00079
H19 -0.00003 -0.00061 -0.00103
H20 0.00205 -0.00346 0.00371
H21 -0.00066 -0.00103 -0.00022
H22 0.00027 -0.00045 0.00000
H23 -0.00019 0.00027 -0.00049
H24 0.00070 -0.00068 -0.00020
Al1 0.00260 0.00022 0.01280
Al2 -0.00075 -0.00461 0.00149
Al3 -0.01924 -0.01436 0.02904
Al4 0.00048 -0.00114 0.00074
Al5 -0.00207 0.00190 0.00245
Al6 0.00018 0.00067 0.00233
Cs1 0.00160 -0.00120 0.00148
Cs2 0.00028 -0.00051 -0.00133
Hg1 0.00012 -0.00026 -0.00062
Hg2 -0.00022 -0.00046 -0.00055

H6 moved by -0.00004 -0.00230 -0.01482
H1 0.00123 -0.00149 0.00222
H2 -0.00287 0.01001 0.00112
H3 0.00963 0.00038 -0.00522
H4 0.00040 -0.00144 -0.00025
H5 0.00111 -0.00023 0.00287
H6 -0.02710 -0.01737 0.05888
H7 -0.00149 -0.00257 0.00202
H8 0.00065 -0.00075 0.00040
H9 -0.00008 -0.00001 0.00041
H10 0.00501 -0.00424 -0.00662
H11 -0.00447 0.00167 -0.00239
H12 0.00206 -0.00883 -0.00093
H13 0.00000 -0.00050 0.00052
H14 -0.00019 0.00067 0.00002
H15 -0.00018 -0.00021 0.00019
H16 -0.00087 0.00024 -0.00041
H17 -0.00001 0.00002 -0.00019
H18 0.00009 -0.00009 -0.00004
H19 0.00012 0.00042 0.00095
H20 -0.00213 0.00371 -0.00366
H21 0.00016 0.00076 0.00065
H22 -0.00037 0.00017 0.00059
H23 -0.00003 0.00000 0.00083
H24 0.00066 -0.00045 -0.00024
Al1 -0.00282 0.00038 -0.01303
Al2 0.00064 0.00434 -0.00134
Al3 0.02127 0.01506 -0.02951
Al4 -0.00021 0.00175 -0.00101
Al5 0.00194 -0.00194 -0.00297
Al6 -0.00025 -0.00018 -0.00201
Cs1 -0.00139 0.00065 -0.00303
Cs2 -0.00010 0.00079 0.00002
Hg1 -0.00023 -0.00071 0.00060
Hg2 -0.00016 0.00001 0.00051

H7 moved by 0.01500 0.00000 -0.00001
H1 0.00097 -0.00026 -0.00008
H2 -0.00294 0.01014 0.00127
H3 0.00045 -0.00002 -0.00023
H4 0.00049 -0.00039 0.00086
H5 0.00269 -0.00464 -0.00070
H6 0.00272 0.00468 0.00057
H7 -0.02732 -0.00008 -0.00010
H8 0.00016 0.00059 -0.00017
H9 0.00025 -0.00044 0.00036
H10 -0.00104 0.00014 0.00008
H11 0.00300 -0.00010 0.00011
H12 0.00220 -0.00901 -0.00086
H13 -0.00122 -0.00018 -0.00019
H14 -0.00022 0.00085 0.00002
H15 0.00513 0.00564 -0.00124
H16 0.00100 -0.00023 0.00117
H17 -0.00154 -0.00001 -0.00023
H18 0.00507 -0.00568 0.00064
H19 0.00102 -0.00013 -0.00005
H20 0.00279 0.00179 0.00460
H21 0.00252 -0.00185 -0.00436
H22 0.00117 -0.00015 0.00028
H23 -0.00078 0.00013 0.00016
H24 0.00070 -0.00058 -0.00022
Al1 -0.00523 0.00030 -0.00015
Al2 0.00044 -0.00015 0.00010
Al3 0.01023 0.00013 0.00002
Al4 0.00906 0.00001 -0.00003
Al5 -0.00549 -0.00003 -0.00023
Al6 -0.00506 0.00028 0.00019
Cs1 0.00047 -0.00022 -0.00087
Cs2 -0.00156 0.00015 -0.00068
Hg1 0.00007 -0.00048 -0.00002
Hg2 -0.00020 -0.00023 -0.00001

H7 moved by -0.01500 0.00000 0.00001
H1 -0.00069 -0.00026 -0.00007
H2 -0.00295 0.01021 0.00118
H3 -0.00048 -0.00001 -0.00021
H4 0.00022 -0.00038 0.00086
H5 -0.00259 0.00449 0.00060
H6 -0.00267 -0.00452 -0.00071
H7 0.02705 0.00002 -0.00013
H8 -0.00009 -0.00044 0.00047
H9 0.00001 0.00057 -0.00027
H10 0.00079 0.00013 0.00007
H11 -0.00302 -0.00009 0.00011
H12 0.00215 -0.00906 -0.00088
H13 0.00113 -0.00019 -0.00019
H14 -0.00023 0.00077 0.00009
H15 -0.00492 -0.00558 0.00088
H16 -0.00063 -0.00023 0.00119
H17 0.00156 -0.00008 -0.00028
H18 -0.00500 0.00565 -0.00148
H19 -0.00096 -0.00010 -0.00004
H20 -0.00283 -0.00160 -0.00452
H21 -0.00306 0.00158 0.00476
H22 -0.00127 -0.00014 0.00030
H23 0.00056 0.00009 0.00022
H24 0.00066 -0.00055 -0.00021
Al1 0.00454 0.00028 -0.00015
Al2 -0.00057 -0.00010 0.00009
Al3 -0.00925 0.00007 -0.00001
Al4 -0.00878 0.00003 -0.00012
Al5 0.00535 -0.00004 -0.00023
Al6 0.00499 0.00024 0.00020
Cs1 -0.00037 -0.00022 -0.00087
Cs2 0.00173 0.00015 -0.00065
Hg1 -0.00018 -0.00048 -0.00001
Hg2 -0.00018 -0.00023 -0.00002

H7 moved by 0.00003 0.01500 0.00004
H1 0.00014 -0.00148 -0.00003
H2 -0.00300 0.01042 0.00107
H3 0.00000 0.00013 -0.00207
H4 0.00038 0.00126 0.00020
H5 -0.00854 0.00997 0.00082
H6 0.00865 0.01015 0.00079
H7 -0.00025 -0.14497 -0.03082
H8 0.00042 0.00180 -0.00031
H9 -0.00025 0.00181 -0.00040
H10 -0.00010 0.00466 0.00219
H11 -0.00001 0.00019 0.00191
H12 0.00218 -0.00917 -0.00068
H13 -0.00004 0.00436 -0.00171
H14 -0.00021 0.00100 -0.00006
H15 0.00584 0.00545 -0.00169
H16 0.00019 -0.00054 0.00246
H17 0.00001 0.01013 0.00840
H18 -0.00574 0.00543 -0.00193
H19 0.00003 0.00447 0.00039
H20 0.00354 -0.00027 0.00441
H21 -0.00386 -0.00050 0.00458
H22 -0.00005 -0.00258 -0.00105
H23 -0.00011 0.00887 -0.00815
H24 0.00069 -0.00068 -0.00006
Al1 -0.00037 -0.00058 0.00172
Al2 -0.00007 -0.00981 0.00278
Al3 0.00056 0.03086 0.01541
Al4 0.00022 0.06185 -0.00015
Al5 -0.00004 0.00538 -0.00105
Al6 -0.00003 -0.00510 0.00531
Cs1 0.00003 -0.00308 0.00056
Cs2 0.00007 0.00156 -0.00208
Hg1 -0.00005 -0.00052 -0.00053
Hg2 -0.00020 -0.00049 -0.00025

H7 moved by -0.00003 -0.01500 -0.00004
H1 0.00014 0.00099 -0.00009
H2 -0.00288 0.00993 0.00138
H3 -0.00003 -0.00016 0.00164
H4 0.00033 -0.00202 0.00151
H5 0.00882 -0.01024 -0.00091
H6 -0.00877 -0.01010 -0.00092
H7 -0.00001 0.14091 0.03361
H8 -0.00035 -0.00164 0.00060
H9 0.00051 -0.00167 0.00049
H10 -0.00015 -0.00436 -0.00203
H11 -0.00001 -0.00033 -0.00171
H12 0.00217 -0.00891 -0.00106
H13 -0.00004 -0.00475 0.00135
H14 -0.00024 0.00061 0.00017
H15 -0.00561 -0.00542 0.00133
H16 0.00018 0.00008 -0.00010
H17 0.00002 -0.01015 -0.00873
H18 0.00580 -0.00551 0.00109
H19 0.00003 -0.00474 -0.00049
H20 -0.00354 0.00051 -0.00424
H21 0.00329 0.00028 -0.00409
H22 -0.00005 0.00228 0.00164
H23 -0.00012 -0.00857 0.00841
H24 0.00067 -0.00045 -0.00037
Al1 -0.00032 0.00111 -0.00201
Al2 -0.00005 0.00950 -0.00260
Al3 0.00040 -0.03335 -0.01830
Al4 0.00006 -0.05503 -0.00048
Al5 -0.00010 -0.00545 0.00062
Al6 -0.00004 0.00564 -0.00490
Cs1 0.00007 0.00264 -0.00231
Cs2 0.00011 -0.00125 0.00077
Hg1 -0.00006 -0.00044 0.00050
Hg2 -0.00018 0.00004 0.00022

H7 moved by 0.00004 0.00230 0.01482
H1 0.00014 -0.00056 -0.00142
H2 -0.00302 0.01045 0.00117
H3 0.00000 0.00003 -0.00091
H4 0.00035 -0.00032 0.00132
H5 -0.00118 0.00133 -0.00186
H6 0.00127 0.00152 -0.00188
H7 -0.00022 -0.05214 -0.06345
H8 -0.00017 -0.00003 -0.00021
H9 0.00034 -0.00004 -0.00031
H10 -0.00011 0.00262 0.00014
H11 -0.00001 0.00087 -0.00085
H12 0.00227 -0.00923 -0.00076
H13 -0.00004 0.00093 -0.00371
H14 -0.00027 0.00100 -0.00006
H15 0.00131 0.00136 -0.00157
H16 0.00018 -0.00004 0.00270
H17 0.00001 0.01277 0.00558
H18 -0.00113 0.00127 -0.00183
H19 0.00003 0.00094 -0.00049
H20 0.00564 0.00209 0.00664
H21 -0.00602 0.00189 0.00685
H22 -0.00004 -0.00183 -0.00042
H23 -0.00013 -0.00351 0.00147
H24 0.00069 -0.00070 -0.00007
Al1 -0.00036 -0.00050 0.00193
Al2 -0.00007 0.00059 0.00164
Al3 0.00058 0.02680 0.03534
Al4 0.00020 0.00203 0.01495
Al5 0.00000 0.00148 0.00167
Al6 -0.00005 -0.00050 0.00391
Cs1 0.00004 -0.00033 -0.00184
Cs2 0.00006 0.00053 -0.00285
Hg1 -0.00005 -0.00051 -0.00059
Hg2 -0.00019 -0.00031 -0.00026

H7 moved by -0.00004 -0.00230 -0.01482
H1 0.00014 0.00007 0.00130
H2 -0.00286 0.00990 0.00129
H3 -0.00002 -0.00008 0.00046
H4 0.00036 -0.00045 0.00041
H5 0.00128 -0.00143 0.00177
H6 -0.00122 -0.00131 0.00175
H7 -0.00004 0.05489 0.06521
H8 0.00023 0.00017 0.00052
H9 -0.00008 0.00015 0.00042
H10 -0.00014 -0.00238 0.00002
H11 -0.00001 -0.00107 0.00109
H12 0.00207 -0.00884 -0.00098
H13 -0.00004 -0.00131 0.00334
H14 -0.00018 0.00061 0.00017
H15 -0.00122 -0.00142 0.00125
H16 0.00019 -0.00042 -0.00037
H17 0.00001 -0.01270 -0.00601
H18 0.00132 -0.00144 0.00102
H19 0.00003 -0.00122 0.00040
H20 -0.00582 -0.00192 -0.00665
H21 0.00562 -0.00218 -0.00655
H22 -0.00006 0.00158 0.00102
H23 -0.00009 0.00375 -0.00110
H24 0.00067 -0.00042 -0.00036
Al1 -0.00033 0.00114 -0.00223
Al2 -0.00006 -0.00081 -0.00148
Al3 0.00039 -0.02964 -0.03717
Al4 0.00007 -0.00177 -0.01518
Al5 -0.00013 -0.00159 -0.00216
Al6 -0.00002 0.00105 -0.00362
Cs1 0.00007 -0.00011 0.00011
Cs2 0.00011 -0.00023 0.00154
Hg1 -0.00006 -0.00043 0.00057
Hg2 -0.00019 -0.00014 0.00023

H8 moved by 0.01500 0.00000 -0.00001
H1 0.00050 -0.00105 0.00060
H2 -0.00298 0.01031 0.00124
H3 0.00005 0.00097 0.00008
H4 0.00986 -0.00135 0.00752
H5 -0.00050 0.00015 -0.00029
H6 0.00169 0.00031 -0.00071
H7 0.00000 0.00025 -0.00020
H8 -0.14524 0.02977 -0.03993
H9 0.02101 0.00168 -0.00106
H10 0.00471 -0.00575 -0.00043
H11 0.00018 0.00048 -0.00001
H12 0.00253 -0.00949 -0.00106
H13 0.00649 0.00282 -0.00638
H14 -0.00005 0.00091 0.00014
H15 -0.00202 -0.00211 0.00232
H16 0.00012 -0.00086 0.00049
H17 0.00003 0.00084 -0.00045
H18 0.00376 -0.00053 0.00003
H19 0.00283 0.00339 0.00546
H20 0.00106 -0.00074 0.00000
H21 -0.00125 -0.00079 0.00033
H22 0.00241 -0.00854 0.00019
H23 0.00529 0.00448 -0.00357
H24 0.00057 -0.00051 -0.00006
Al1 -0.00007 -0.00282 0.00036
Al2 0.04373 -0.00064 0.00542
Al3 0.00103 0.00261 0.00242
Al4 0.00321 -0.00315 0.00273
Al5 0.00004 0.00398 0.00002
Al6 0.04040 -0.02481 0.02764
Cs1 0.00016 0.00006 -0.00133
Cs2 0.00014 0.00009 -0.00115
Hg1 -0.00015 -0.00001 -0.00021
Hg2 0.00048 0.00007 -0.00015

H8 moved by -0.01500 0.00000 0.00001
H1 -0.00023 0.00057 -0.00072
H2 -0.00290 0.01004 0.00121
H3 -0.00008 -0.00102 -0.00052
H4 -0.00917 0.00059 -0.00594
H5 0.00063 -0.00028 0.00020
H6 -0.00167 -0.00012 0.00059
H7 -0.00025 -0.00052 0.00032
H8 0.14948 -0.02797 0.03863
H9 -0.02044 -0.00151 0.00113
H10 -0.00497 0.00612 0.00059
H11 -0.00020 -0.00065 0.00024
H12 0.00181 -0.00857 -0.00068
H13 -0.00658 -0.00321 0.00614
H14 -0.00040 0.00070 -0.00003
H15 0.00221 0.00220 -0.00276
H16 0.00025 0.00040 0.00186
H17 0.00002 -0.00092 -0.00005
H18 -0.00370 0.00042 -0.00085
H19 -0.00281 -0.00365 -0.00555
H20 -0.00112 0.00094 0.00010
H21 0.00074 0.00052 0.00009
H22 -0.00256 0.00829 0.00038
H23 -0.00553 -0.00429 0.00396
H24 0.00079 -0.00062 -0.00038
Al1 -0.00062 0.00345 -0.00066
Al2 -0.05006 0.00057 -0.00575
Al3 -0.00006 -0.00274 -0.00279
Al4 -0.00301 0.00377 -0.00304
Al5 -0.00017 -0.00408 -0.00048
Al6 -0.03851 0.02334 -0.02502
Cs1 -0.00006 -0.00051 -0.00040
Cs2 0.00004 0.00021 -0.00015
Hg1 0.00004 -0.00096 0.00019
Hg2 -0.00086 -0.00053 0.00012

H8 moved by 0.00003 0.01500 0.00004
H1 -0.00008 0.00173 -0.00064
H2 -0.00288 0.00994 0.00119
H3 -0.00005 0.00036 -0.00053
H4 -0.00136 -0.00177 -0.00033
H5 0.00015 0.00045 -0.00005
H6 -0.00006 0.00131 0.00058
H7 0.00038 0.00158 -0.00031
H8 0.02772 -0.04858 0.02521
H9 -0.00144 -0.00200 0.00054
H10 -0.00533 0.00557 0.00049
H11 0.00128 0.00239 0.00072
H12 0.00209 -0.00877 -0.00096
H13 -0.00186 -0.00237 0.00225
H14 -0.00020 0.00067 0.00009
H15 0.00212 0.00277 -0.00442
H16 0.00009 0.00105 0.00177
H17 0.00070 -0.00028 -0.00080
H18 -0.00036 -0.00055 -0.00135
H19 0.00164 -0.00067 0.00192
H20 -0.00089 0.00159 -0.00005
H21 0.00044 0.00121 0.00004
H22 -0.00432 0.00955 0.00024
H23 0.00405 0.00211 -0.00246
H24 0.00071 -0.00040 -0.00028
Al1 -0.00001 -0.00116 -0.00039
Al2 0.00432 0.00888 -0.00173
Al3 -0.00022 -0.00476 -0.00223
Al4 -0.00198 0.00290 0.00165
Al5 -0.00025 -0.00747 0.00008
Al6 -0.02432 0.02602 -0.01960
Cs1 -0.00017 -0.00004 -0.00082
Cs2 0.00024 -0.00015 0.00012
Hg1 0.00001 -0.00099 0.00043
Hg2 -0.00012 -0.00016 -0.00037

H8 moved by -0.00003 -0.01500 -0.00004
H1 0.00036 -0.00224 0.00053
H2 -0.00301 0.01041 0.00126
H3 0.00002 -0.00041 0.00009
H4 0.00210 0.00098 0.00210
H5 -0.00003 -0.00059 -0.00005
H6 0.00009 -0.00112 -0.00071
H7 -0.00065 -0.00186 0.00042
H8 -0.02917 0.04867 -0.02573
H9 0.00164 0.00213 -0.00044
H10 0.00500 -0.00524 -0.00033
H11 -0.00127 -0.00253 -0.00047
H12 0.00226 -0.00930 -0.00079
H13 0.00183 0.00201 -0.00268
H14 -0.00025 0.00094 0.00002
H15 -0.00197 -0.00279 0.00414
H16 0.00029 -0.00152 0.00057
H17 -0.00068 0.00021 0.00032
H18 0.00048 0.00046 0.00053
H19 -0.00160 0.00038 -0.00204
H20 0.00084 -0.00139 0.00015
H21 -0.00096 -0.00148 0.00038
H22 0.00430 -0.00998 0.00032
H23 -0.00432 -0.00185 0.00282
H24 0.00065 -0.00073 -0.00015
Al1 -0.00067 0.00182 0.00008
Al2 -0.00391 -0.00907 0.00190
Al3 0.00117 0.00466 0.00187
Al4 0.00226 -0.00237 -0.00189
Al5 0.00014 0.00743 -0.00052
Al6 0.02528 -0.02541 0.02072
Cs1 0.00027 -0.00040 -0.00091
Cs2 -0.00006 0.00044 -0.00144
Hg1 -0.00012 0.00003 -0.00044
Hg2 -0.00027 -0.00031 0.00036

H8 moved by 0.00004 0.00230 0.01482
H1 0.00022 -0.00010 -0.00070
H2 -0.00295 0.01017 0.00124
H3 0.00005 0.00143 0.00105
H4 0.00854 -0.00138 0.00580
H5 -0.00014 0.00015 -0.00043
H6 0.00055 0.00095 -0.00032
H7 -0.00037 -0.00032 -0.00030
H8 -0.03548 0.01846 -0.05358
H9 0.00091 0.00025 -0.00286
H10 -0.00012 -0.00039 -0.00080
H11 -0.00001 0.00043 -0.00078
H12 0.00239 -0.00963 -0.00117
H13 -0.00424 -0.00194 0.00223
H14 -0.00014 0.00105 0.00021
H15 -0.00190 -0.00369 0.00356
H16 0.00027 -0.00025 0.00077
H17 -0.00116 -0.00084 0.00143
H18 0.00051 -0.00098 -0.00083
H19 0.00486 0.00418 0.00650
H20 -0.00027 0.00032 -0.00036
H21 -0.00019 0.00001 -0.00028
H22 -0.00128 0.00196 -0.00148
H23 0.00123 0.00165 -0.00237
H24 0.00070 -0.00066 -0.00016
Al1 0.00021 -0.00454 0.00128
Al2 0.00138 0.00013 0.01097
Al3 0.00034 0.00011 0.00205
Al4 0.00227 0.00233 0.00280
Al5 -0.00037 -0.00146 0.00115
Al6 0.02484 -0.01693 0.02869
Cs1 0.00024 -0.00074 -0.00269
Cs2 -0.00010 0.00071 -0.00221
Hg1 -0.00006 0.00002 0.00014
Hg2 -0.00071 -0.00048 0.00142

H8 moved by -0.00004 -0.00230 -0.01482
H1 0.00006 -0.00040 0.00057
H2 -0.00294 0.01019 0.00121
H3 -0.00007 -0.00146 -0.00149
H4 -0.00794 0.00064 -0.00414
H5 0.00025 -0.00028 0.00033
H6 -0.00050 -0.00075 0.00018
H7 0.00010 0.00004 0.00040
H8 0.03414 -0.01762 0.05370
H9 -0.00069 -0.00012 0.00297
H10 -0.00010 0.00058 0.00094
H11 -0.00002 -0.00061 0.00101
H12 0.00196 -0.00845 -0.00058
H13 0.00412 0.00158 -0.00258
H14 -0.00031 0.00056 -0.00010
H15 0.00204 0.00363 -0.00386
H16 0.00011 -0.00020 0.00158
H17 0.00117 0.00076 -0.00190
H18 -0.00038 0.00087 0.00000
H19 -0.00470 -0.00435 -0.00646
H20 0.00021 -0.00013 0.00046
H21 -0.00034 -0.00028 0.00069
H22 0.00115 -0.00220 0.00207
H23 -0.00140 -0.00132 0.00267
H24 0.00066 -0.00047 -0.00027
Al1 -0.00088 0.00513 -0.00155
Al2 -0.00107 -0.00037 -0.01077
Al3 0.00063 -0.00020 -0.00235
Al4 -0.00199 -0.00177 -0.00301
Al5 0.00023 0.00136 -0.00160
Al6 -0.02391 0.01669 -0.02837
Cs1 -0.00015 0.00030 0.00095
Cs2 0.00027 -0.00042 0.00089
Hg1 -0.00005 -0.00099 -0.00018
Hg2 0.00035 0.00003 -0.00145

H9 moved by 0.01500 0.00000 -0.00001
H1 0.00051 0.00057 -0.00073
H2 -0.00271 0.00989 0.00092
H3 0.00005 -0.00101 -0.00052
H4 0.01006 0.00059 -0.00571
H5 0.00175 -0.00030 0.00061
H6 -0.00054 -0.00011 0.00018
H7 -0.00002 -0.00051 0.00033
H8 0.02060 -0.00149 0.00114
H9 -0.14905 -0.02737 0.03786
H10 0.00474 0.00608 0.00063
H11 0.00018 -0.00068 0.00025
H12 0.00187 -0.00871 -0.00078
H13 0.00646 -0.00321 0.00613
H14 -0.00016 0.00072 0.00011
H15 0.00389 0.00050 -0.00063
H16 0.00017 0.00038 0.00188
H17 0.00000 -0.00091 -0.00007
H18 -0.00207 0.00216 -0.00302
H19 0.00283 -0.00363 -0.00553
H20 -0.00104 0.00077 -0.00006
H21 0.00082 0.00070 0.00027
H22 0.00255 0.00834 0.00036
H23 0.00532 -0.00432 0.00407
H24 0.00078 -0.00042 -0.00022
Al1 -0.00004 0.00341 -0.00068
Al2 0.05047 0.00071 -0.00566
Al3 0.00101 -0.00276 -0.00281
Al4 0.00329 0.00375 -0.00310
Al5 0.00001 -0.00413 -0.00051
Al6 0.03771 0.02279 -0.02457
Cs1 0.00013 -0.00051 -0.00040
Cs2 0.00013 0.00021 -0.00013
Hg1 -0.00014 -0.00096 0.00020
Hg2 0.00044 -0.00055 0.00015

H9 moved by -0.01500 0.00000 0.00001
H1 -0.00023 -0.00106 0.00060
H2 -0.00317 0.01045 0.00153
H3 -0.00007 0.00096 0.00007
H4 -0.00932 -0.00135 0.00729
H5 -0.00163 0.00017 -0.00069
H6 0.00057 0.00030 -0.00031
H7 -0.00026 0.00024 -0.00021
H8 -0.02085 0.00168 -0.00086
H9 0.14508 0.02911 -0.03937
H10 -0.00498 -0.00572 -0.00046
H11 -0.00019 0.00050 -0.00001
H12 0.00247 -0.00936 -0.00096
H13 -0.00652 0.00282 -0.00637
H14 -0.00029 0.00089 0.00000
H15 -0.00367 -0.00049 0.00029
H16 0.00020 -0.00083 0.00047
H17 0.00000 0.00083 -0.00043
H18 0.00216 -0.00218 0.00209
H19 -0.00272 0.00337 0.00544
H20 0.00097 -0.00057 0.00016
H21 -0.00133 -0.00096 0.00015
H22 -0.00260 -0.00859 0.00022
H23 -0.00553 0.00451 -0.00369
H24 0.00058 -0.00071 -0.00021
Al1 -0.00065 -0.00278 0.00037
Al2 -0.04438 -0.00077 0.00534
Al3 -0.00003 0.00262 0.00244
Al4 -0.00295 -0.00313 0.00279
Al5 -0.00014 0.00403 0.00005
Al6 -0.03973 -0.02423 0.02717
Cs1 -0.00003 0.00007 -0.00133
Cs2 0.00004 0.00009 -0.00118
Hg1 0.00003 -0.00001 -0.00022
Hg2 -0.00082 0.00009 -0.00017

H9 moved by 0.00003 0.01500 0.00004
H1 0.00036 0.00173 -0.00064
H2 -0.00295 0.01003 0.00123
H3 0.00002 0.00034 -0.00055
H4 0.00215 -0.00176 -0.00033
H5 0.00013 0.00115 0.00061
H6 -0.00008 0.00061 -0.00007
H7 -0.00064 0.00159 -0.00031
H8 0.00170 -0.00199 0.00065
H9 -0.02752 -0.04835 0.02497
H10 0.00509 0.00557 0.00053
H11 -0.00132 0.00246 0.00075
H12 0.00208 -0.00877 -0.00084
H13 0.00182 -0.00239 0.00231
H14 -0.00025 0.00063 0.00007
H15 0.00052 -0.00050 -0.00113
H16 0.00033 0.00105 0.00178
H17 -0.00067 -0.00028 -0.00080
H18 -0.00196 0.00270 -0.00462
H19 -0.00154 -0.00071 0.00187
H20 -0.00074 0.00146 -0.00013
H21 0.00059 0.00134 0.00013
H22 0.00428 0.00962 0.00021
H23 -0.00431 0.00211 -0.00252
H24 0.00068 -0.00043 -0.00039
Al1 -0.00068 -0.00110 -0.00043
Al2 -0.00422 0.00894 -0.00181
Al3 0.00119 -0.00478 -0.00226
Al4 0.00223 0.00292 0.00169
Al5 0.00009 -0.00754 0.00005
Al6 0.02383 0.02567 -0.01937
Cs1 0.00027 -0.00004 -0.00082
Cs2 -0.00006 -0.00015 0.00013
Hg1 -0.00011 -0.00098 0.00044
Hg2 -0.00027 -0.00015 -0.00042

H9 moved by -0.00003 -0.01500 -0.00004
H1 -0.00008 -0.00224 0.00053
H2 -0.00293 0.01032 0.00122
H3 -0.00005 -0.00039 0.00010
H4 -0.00147 0.00097 0.00209
H5 -0.00001 -0.00128 -0.00069
H6 0.00011 -0.00043 -0.00007
H7 0.00037 -0.00188 0.00042
H8 -0.00157 0.00215 -0.00035
H9 0.02929 0.04843 -0.02569
H10 -0.00526 -0.00524 -0.00038
H11 0.00127 -0.00260 -0.00050
H12 0.00227 -0.00930 -0.00091
H13 -0.00195 0.00204 -0.00273
H14 -0.00020 0.00099 0.00004
H15 -0.00036 0.00051 0.00079
H16 0.00005 -0.00152 0.00056
H17 0.00069 0.00022 0.00031
H18 0.00210 -0.00283 0.00386
H19 0.00162 0.00042 -0.00199
H20 0.00069 -0.00126 0.00022
H21 -0.00111 -0.00161 0.00029
H22 -0.00445 -0.01004 0.00036
H23 0.00413 -0.00185 0.00287
H24 0.00068 -0.00070 -0.00004
Al1 -0.00002 0.00177 0.00012
Al2 0.00356 -0.00913 0.00197
Al3 -0.00019 0.00469 0.00191
Al4 -0.00197 -0.00238 -0.00193
Al5 -0.00025 0.00751 -0.00050
Al6 -0.02493 -0.02507 0.02048
Cs1 -0.00017 -0.00039 -0.00091
Cs2 0.00024 0.00044 -0.00145
Hg1 0.00001 0.00002 -0.00045
Hg2 -0.00010 -0.00032 0.00040

H9 moved by 0.00004 0.00230 0.01482
H1 0.00006 -0.00010 -0.00069
H2 -0.00315 0.01057 0.00150
H3 -0.00006 0.00143 0.00106
H4 -0.00783 -0.00138 0.00555
H5 -0.00048 0.00080 -0.00030
H6 0.00021 0.00031 -0.00045
H7 0.00010 -0.00031 -0.00030
H8 -0.00073 0.00025 -0.00276
H9 0.03422 0.01804 -0.05321
H10 -0.00013 -0.00037 -0.00079
H11 -0.00003 0.00044 -0.00079
H12 0.00240 -0.00946 -0.00100
H13 0.00424 -0.00197 0.00233
H14 -0.00032 0.00080 0.00002
H15 -0.00036 -0.00094 -0.00059
H16 0.00008 -0.00027 0.00076
H17 0.00119 -0.00086 0.00144
H18 0.00199 -0.00369 0.00328
H19 -0.00473 0.00416 0.00651
H20 -0.00012 0.00024 -0.00045
H21 -0.00002 0.00008 -0.00020
H22 0.00118 0.00194 -0.00150
H23 -0.00146 0.00163 -0.00243
H24 0.00069 -0.00094 -0.00044
Al1 -0.00091 -0.00453 0.00126
Al2 -0.00108 0.00011 0.01097
Al3 0.00065 0.00010 0.00204
Al4 -0.00198 0.00241 0.00280
Al5 0.00023 -0.00146 0.00117
Al6 -0.02430 -0.01650 0.02847
Cs1 -0.00013 -0.00075 -0.00271
Cs2 0.00026 0.00072 -0.00223
Hg1 -0.00005 0.00001 0.00015
Hg2 0.00038 -0.00054 0.00149

H9 moved by -0.00004 -0.00230 -0.01482
H1 0.00021 -0.00040 0.00056
H2 -0.00273 0.00977 0.00095
H3 0.00003 -0.00145 -0.00150
H4 0.00865 0.00063 -0.00389
H5 0.00058 -0.00092 0.00019
H6 -0.00017 -0.00013 0.00031
H7 -0.00037 0.00004 0.00040
H8 0.00084 -0.00010 0.00307
H9 -0.03256 -0.01723 0.05313
H10 -0.00015 0.00056 0.00094
H11 0.00001 -0.00062 0.00102
H12 0.00195 -0.00860 -0.00074
H13 -0.00428 0.00160 -0.00268
H14 -0.00013 0.00082 0.00009
H15 0.00052 0.00094 0.00023
H16 0.00030 -0.00018 0.00160
H17 -0.00115 0.00078 -0.00191
H18 -0.00185 0.00352 -0.00406
H19 0.00470 -0.00433 -0.00647
H20 0.00006 -0.00005 0.00054
H21 -0.00050 -0.00035 0.00061
H22 -0.00125 -0.00218 0.00210
H23 0.00118 -0.00130 0.00274
H24 0.00067 -0.00019 0.00000
Al1 0.00020 0.00512 -0.00152
Al2 0.00050 -0.00035 -0.01079
Al3 0.00033 -0.00018 -0.00234
Al4 0.00224 -0.00185 -0.00301
Al5 -0.00037 0.00136 -0.00162
Al6 0.02324 0.01627 -0.02815
Cs1 0.00024 0.00031 0.00097
Cs2 -0.00009 -0.00043 0.00092
Hg1 -0.00006 -0.00097 -0.00018
Hg2 -0.00078 0.00009 -0.00153

H10 moved by 0.01500 0.00000 -0.00001
H1 0.00317 -0.00025 -0.00006
H2 -0.00295 0.01014 0.00120
H3 0.00094 -0.00002 -0.00022
H4 -0.00115 -0.00036 0.00089
H5 0.00310 0.00154 0.00491
H6 0.00301 -0.00150 -0.00497
H7 -0.00105 -0.00012 0.00007
H8 0.00489 -0.00512 0.00093
H9 0.00497 0.00520 -0.00075
H10 -0.02601 -0.00009 0.00015
H11 0.00076 -0.00010 0.00012
H12 0.00223 -0.00909 -0.00085
H13 -0.00074 -0.00012 -0.00025
H14 -0.00019 0.00084 0.00007
H15 0.00021 -0.00048 0.00017
H16 0.00061 -0.00026 0.00117
H17 0.00009 -0.00003 -0.00024
H18 0.00020 0.00043 -0.00075
H19 0.00116 -0.00014 -0.00005
H20 0.00271 -0.00443 -0.00051
H21 0.00253 0.00445 0.00079
H22 0.00091 -0.00014 0.00028
H23 -0.00119 0.00015 0.00017
H24 0.00067 -0.00052 -0.00023
Al1 -0.00592 0.00033 -0.00014
Al2 0.00737 0.00020 0.00009
Al3 0.00948 -0.00019 -0.00034
Al4 0.00061 0.00023 -0.00014
Al5 -0.00523 -0.00003 -0.00022
Al6 -0.00462 0.00025 0.00019
Cs1 0.00017 -0.00021 -0.00087
Cs2 0.00011 0.00015 -0.00066
Hg1 0.00003 -0.00049 0.00002
Hg2 -0.00081 -0.00023 -0.00001

H10 moved by -0.01500 0.00000 0.00001
H1 -0.00289 -0.00024 -0.00005
H2 -0.00293 0.01021 0.00125
H3 -0.00097 -0.00002 -0.00023
H4 0.00186 -0.00039 0.00085
H5 -0.00300 -0.00167 -0.00498
H6 -0.00295 0.00169 0.00486
H7 0.00078 -0.00017 0.00005
H8 -0.00479 0.00522 -0.00062
H9 -0.00475 -0.00513 0.00086
H10 0.02576 0.00022 0.00031
H11 -0.00078 -0.00006 0.00013
H12 0.00212 -0.00898 -0.00089
H13 0.00066 -0.00019 -0.00016
H14 -0.00026 0.00077 0.00004
H15 -0.00005 0.00048 -0.00050
H16 -0.00024 -0.00021 0.00118
H17 -0.00006 -0.00004 -0.00024
H18 -0.00007 -0.00054 -0.00007
H19 -0.00110 -0.00011 -0.00003
H20 -0.00275 0.00465 0.00061
H21 -0.00306 -0.00469 -0.00037
H22 -0.00101 -0.00016 0.00031
H23 0.00097 0.00013 0.00018
H24 0.00069 -0.00060 -0.00020
Al1 0.00523 0.00028 -0.00015
Al2 -0.00749 0.00007 0.00003
Al3 -0.00851 -0.00033 -0.00038
Al4 -0.00034 0.00033 -0.00014
Al5 0.00510 0.00000 -0.00023
Al6 0.00455 0.00025 0.00014
Cs1 -0.00006 -0.00023 -0.00086
Cs2 0.00007 0.00015 -0.00066
Hg1 -0.00013 -0.00049 -0.00001
Hg2 0.00043 -0.00023 -0.00002

H10 moved by 0.00003 0.01500 0.00004
H1 0.00015 0.00003 0.00174
H2 -0.00321 0.01069 0.00173
H3 -0.00002 -0.00064 0.00094
H4 0.00007 0.00838 0.01009
H5 0.00371 -0.00074 0.00441
H6 -0.00362 -0.00059 0.00439
H7 -0.00013 0.00435 0.00189
H8 -0.00586 0.00548 -0.00116
H9 0.00601 0.00546 -0.00127
H10 -0.00035 -0.14916 -0.04262
H11 0.00000 -0.00122 0.00004
H12 0.00279 -0.00966 -0.00139
H13 -0.00001 0.00898 -0.00939
H14 -0.00003 0.00092 0.00035
H15 -0.00028 0.00178 -0.00079
H16 0.00009 -0.00044 -0.00101
H17 0.00001 0.00184 -0.00126
H18 0.00043 0.00171 -0.00102
H19 0.00003 -0.00245 -0.00140
H20 -0.00837 0.00965 0.00033
H21 0.00801 0.00935 0.00058
H22 -0.00006 0.00419 0.00067
H23 -0.00012 0.00447 -0.00131
H24 0.00043 -0.00051 -0.00039
Al1 -0.00035 0.00571 -0.00025
Al2 0.00006 0.05190 0.00504
Al3 0.00070 0.04385 0.02505
Al4 0.00013 -0.00980 0.00238
Al5 -0.00003 -0.00074 0.00210
Al6 -0.00005 -0.00501 0.00502
Cs1 0.00006 0.00082 -0.00196
Cs2 0.00010 -0.00042 -0.00074
Hg1 -0.00009 0.00094 -0.00019
Hg2 -0.00017 0.00089 -0.00059

H10 moved by -0.00003 -0.01500 -0.00004
H1 0.00013 -0.00056 -0.00182
H2 -0.00267 0.00965 0.00072
H3 -0.00001 0.00060 -0.00139
H4 0.00064 -0.00918 -0.00853
H5 -0.00365 0.00055 -0.00458
H6 0.00372 0.00072 -0.00461
H7 -0.00014 -0.00467 -0.00177
H8 0.00599 -0.00534 0.00147
H9 -0.00582 -0.00535 0.00138
H10 0.00010 0.15250 0.04023
H11 -0.00002 0.00103 0.00019
H12 0.00155 -0.00840 -0.00035
H13 -0.00007 -0.00938 0.00912
H14 -0.00042 0.00069 -0.00024
H15 0.00044 -0.00179 0.00046
H16 0.00029 -0.00003 0.00334
H17 0.00001 -0.00192 0.00079
H18 -0.00031 -0.00183 0.00021
H19 0.00003 0.00222 0.00131
H20 0.00816 -0.00932 -0.00022
H21 -0.00838 -0.00948 -0.00016
H22 -0.00004 -0.00445 -0.00008
H23 -0.00010 -0.00416 0.00164
H24 0.00093 -0.00062 -0.00004
Al1 -0.00034 -0.00510 -0.00008
Al2 -0.00020 -0.05834 -0.00502
Al3 0.00029 -0.04091 -0.02245
Al4 0.00014 0.01043 -0.00264
Al5 -0.00010 0.00075 -0.00257
Al6 -0.00002 0.00550 -0.00472
Cs1 0.00005 -0.00127 0.00023
Cs2 0.00008 0.00072 -0.00057
Hg1 -0.00002 -0.00191 0.00018
Hg2 -0.00021 -0.00135 0.00056

H10 moved by 0.00004 0.00230 0.01482
H1 0.00014 0.00078 -0.00089
H2 -0.00314 0.01066 0.00165
H3 -0.00003 -0.00009 0.00145
H4 0.00014 0.00992 0.00728
H5 0.00618 0.00176 0.00698
H6 -0.00611 0.00193 0.00701
H7 -0.00013 0.00264 0.00007
H8 -0.00140 0.00134 -0.00099
H9 0.00161 0.00139 -0.00110
H10 -0.00033 -0.06518 -0.06879
H11 0.00000 -0.00029 -0.00126
H12 0.00255 -0.00958 -0.00117
H13 -0.00006 -0.00382 0.00122
H14 -0.00015 0.00112 0.00033
H15 0.00020 -0.00003 -0.00034
H16 0.00014 -0.00001 -0.00013
H17 0.00001 -0.00010 0.00098
H18 -0.00006 -0.00009 -0.00058
H19 0.00003 -0.00181 -0.00068
H20 -0.00158 0.00171 -0.00171
H21 0.00129 0.00150 -0.00150
H22 -0.00004 0.00095 -0.00004
H23 -0.00012 0.00114 -0.00266
H24 0.00062 -0.00062 -0.00023
Al1 -0.00033 0.00215 0.00193
Al2 -0.00004 0.00720 0.01251
Al3 0.00066 0.03610 0.03614
Al4 0.00013 0.00041 0.00026
Al5 -0.00007 -0.00098 0.00260
Al6 -0.00006 -0.00041 0.00349
Cs1 0.00007 0.00036 -0.00227
Cs2 0.00009 0.00000 -0.00209
Hg1 -0.00004 -0.00023 0.00256
Hg2 -0.00016 0.00014 -0.00006

H10 moved by -0.00004 -0.00230 -0.01482
H1 0.00014 -0.00126 0.00074
H2 -0.00274 0.00967 0.00080
H3 0.00000 0.00004 -0.00188
H4 0.00057 -0.01085 -0.00563
H5 -0.00593 -0.00187 -0.00695
H6 0.00601 -0.00172 -0.00703
H7 -0.00014 -0.00291 0.00003
H8 0.00140 -0.00112 0.00127
H9 -0.00129 -0.00120 0.00118
H10 0.00007 0.06241 0.06742
H11 -0.00002 0.00011 0.00149
H12 0.00179 -0.00849 -0.00057
H13 -0.00003 0.00349 -0.00164
H14 -0.00030 0.00049 -0.00022
H15 -0.00004 0.00005 -0.00001
H16 0.00024 -0.00044 0.00249
H17 0.00001 0.00003 -0.00148
H18 0.00018 0.00000 -0.00025
H19 0.00003 0.00153 0.00057
H20 0.00154 -0.00155 0.00179
H21 -0.00183 -0.00180 0.00190
H22 -0.00006 -0.00121 0.00063
H23 -0.00010 -0.00086 0.00300
H24 0.00074 -0.00051 -0.00020
Al1 -0.00036 -0.00150 -0.00217
Al2 -0.00008 -0.00731 -0.01223
Al3 0.00032 -0.03332 -0.03516
Al4 0.00014 0.00012 -0.00051
Al5 -0.00006 0.00088 -0.00304
Al6 -0.00001 0.00089 -0.00307
Cs1 0.00004 -0.00081 0.00054
Cs2 0.00009 0.00030 0.00078
Hg1 -0.00007 -0.00070 -0.00263
Hg2 -0.00022 -0.00060 0.00002

H11 moved by 0.01500 0.00000 -0.00001
H1 -0.00052 -0.00033 -0.00012
H2 -0.00291 0.01012 0.00120
H3 -0.00121 -0.00002 -0.00023
H4 0.00040 -0.00039 0.00085
H5 0.00672 -0.00204 -0.00421
H6 0.00673 0.00211 0.00413
H7 0.00287 -0.00012 0.00006
H8 0.00023 0.00134 -0.00004
H9 0.00031 -0.00124 0.00023
H10 0.00065 0.00014 0.00009
H11 -0.03454 0.00014 0.00032
H12 0.00215 -0.00906 -0.00081
H13 0.00018 -0.00018 -0.00018
H14 -0.00024 0.00083 0.00007
H15 0.00049 0.00027 -0.00031
H16 -0.00083 -0.00027 0.00121
H17 0.00016 -0.00003 -0.00024
H18 0.00045 -0.00032 -0.00027
H19 -0.00071 -0.00010 -0.00006
H20 0.00515 0.00414 0.00052
H21 0.00480 -0.00407 -0.00024
H22 -0.00112 -0.00014 0.00030
H23 -0.00015 0.00014 0.00018
H24 0.00069 -0.00054 -0.00026
Al1 0.00864 0.00022 -0.00038
Al2 -0.00134 -0.00014 0.00010
Al3 -0.00732 -0.00001 -0.00017
Al4 0.00030 0.00028 -0.00014
Al5 0.01004 -0.00023 -0.00026
Al6 0.00064 0.00024 0.00016
Cs1 -0.00016 -0.00022 -0.00087
Cs2 0.00011 0.00015 -0.00065
Hg1 -0.00048 -0.00048 0.00001
Hg2 -0.00016 -0.00023 -0.00001

H11 moved by -0.01500 0.00000 0.00001
H1 0.00080 -0.00031 -0.00014
H2 -0.00297 0.01023 0.00125
H3 0.00119 -0.00001 -0.00023
H4 0.00031 -0.00037 0.00087
H5 -0.00667 0.00193 0.00419
H6 -0.00662 -0.00190 -0.00419
H7 -0.00314 -0.00011 0.00007
H8 -0.00016 -0.00120 0.00034
H9 -0.00006 0.00136 -0.00013
H10 -0.00090 0.00013 0.00008
H11 0.03452 0.00007 0.00028
H12 0.00220 -0.00901 -0.00094
H13 -0.00026 -0.00018 -0.00018
H14 -0.00021 0.00078 0.00004
H15 -0.00031 -0.00027 -0.00002
H16 0.00121 -0.00020 0.00118
H17 -0.00013 -0.00004 -0.00024
H18 -0.00034 0.00022 -0.00056
H19 0.00078 -0.00011 -0.00004
H20 -0.00514 -0.00387 -0.00042
H21 -0.00539 0.00388 0.00066
H22 0.00102 -0.00015 0.00029
H23 -0.00008 0.00014 0.00017
H24 0.00066 -0.00059 -0.00018
Al1 -0.00933 0.00022 -0.00036
Al2 0.00121 -0.00016 0.00009
Al3 0.00829 -0.00007 -0.00014
Al4 -0.00002 0.00029 -0.00013
Al5 -0.01017 -0.00019 -0.00027
Al6 -0.00071 0.00027 0.00017
Cs1 0.00026 -0.00022 -0.00086
Cs2 0.00006 0.00015 -0.00065
Hg1 0.00037 -0.00048 -0.00003
Hg2 -0.00022 -0.00022 0.00000

H11 moved by 0.00003 0.01500 0.00004
H1 0.00016 0.01043 0.01447
H2 -0.00274 0.01000 0.00136
H3 -0.00001 -0.00259 0.00037
H4 0.00034 -0.00063 0.00134
H5 0.00326 -0.00225 -0.00151
H6 -0.00318 -0.00210 -0.00151
H7 -0.00013 0.00010 0.00100
H8 0.00059 0.00252 0.00029
H9 -0.00045 0.00257 0.00020
H10 -0.00014 -0.00099 0.00005
H11 -0.00004 -0.10167 0.00471
H12 0.00211 -0.00891 -0.00101
H13 -0.00004 0.00058 -0.00021
H14 -0.00031 0.00081 0.00011
H15 0.00099 0.00210 -0.00031
H16 0.00008 0.00245 -0.00376
H17 0.00001 0.00050 -0.00063
H18 -0.00085 0.00205 -0.00055
H19 0.00009 0.00888 -0.00524
H20 0.00426 0.00202 0.00112
H21 -0.00443 0.00172 0.00126
H22 -0.00005 0.00408 0.00052
H23 -0.00011 0.00053 0.00042
H24 0.00072 -0.00051 -0.00028
Al1 -0.00032 0.01981 0.00438
Al2 -0.00003 -0.00032 -0.00091
Al3 0.00046 0.00798 -0.00620
Al4 0.00014 -0.00167 0.00004
Al5 -0.00012 0.04966 -0.00469
Al6 -0.00007 -0.00671 -0.00381
Cs1 0.00005 -0.00026 0.00006
Cs2 0.00008 -0.00053 -0.00068
Hg1 -0.00007 0.00004 0.00003
Hg2 -0.00020 0.00028 -0.00045

H11 moved by -0.00003 -0.01500 -0.00004
H1 0.00012 -0.01086 -0.01434
H2 -0.00315 0.01035 0.00109
H3 -0.00001 0.00254 -0.00083
H4 0.00038 -0.00013 0.00037
H5 -0.00304 0.00209 0.00137
H6 0.00312 0.00226 0.00132
H7 -0.00013 -0.00043 -0.00088
H8 -0.00054 -0.00241 0.00002
H9 0.00073 -0.00249 -0.00010
H10 -0.00011 0.00126 0.00012
H11 0.00002 0.09693 -0.00292
H12 0.00223 -0.00916 -0.00074
H13 -0.00004 -0.00094 -0.00016
H14 -0.00014 0.00080 0.00000
H15 -0.00084 -0.00211 -0.00002
H16 0.00030 -0.00291 0.00604
H17 0.00001 -0.00058 0.00014
H18 0.00099 -0.00217 -0.00027
H19 -0.00002 -0.00920 0.00523
H20 -0.00424 -0.00181 -0.00100
H21 0.00384 -0.00197 -0.00083
H22 -0.00005 -0.00440 0.00007
H23 -0.00011 -0.00025 -0.00007
H24 0.00064 -0.00062 -0.00016
Al1 -0.00037 -0.01928 -0.00510
Al2 -0.00010 0.00002 0.00110
Al3 0.00052 -0.00799 0.00575
Al4 0.00013 0.00226 -0.00031
Al5 -0.00002 -0.04495 0.00293
Al6 0.00000 0.00719 0.00419
Cs1 0.00006 -0.00019 -0.00177
Cs2 0.00009 0.00084 -0.00063
Hg1 -0.00004 -0.00100 -0.00005
Hg2 -0.00018 -0.00072 0.00044

H11 moved by 0.00004 0.00230 0.01482
H1 0.00014 0.01452 0.00574
H2 -0.00321 0.01053 0.00098
H3 -0.00002 -0.00053 0.00248
H4 0.00039 -0.00041 0.00028
H5 -0.00539 0.00205 0.00182
H6 0.00552 0.00225 0.00183
H7 -0.00012 0.00169 -0.00106
H8 -0.00001 0.00105 -0.00082
H9 0.00017 0.00106 -0.00092
H10 -0.00013 -0.00010 -0.00129
H11 -0.00012 -0.01112 -0.11111
H12 0.00227 -0.00939 -0.00057
H13 -0.00004 -0.00012 -0.00088
H14 -0.00021 0.00093 0.00000
H15 -0.00056 -0.00027 -0.00070
H16 0.00036 -0.00826 0.00803
H17 0.00001 0.00022 0.00062
H18 0.00070 -0.00033 -0.00095
H19 -0.00001 -0.00740 0.00193
H20 -0.00282 -0.00185 -0.00170
H21 0.00245 -0.00206 -0.00150
H22 -0.00003 -0.00094 -0.00227
H23 -0.00012 0.00049 -0.00110
H24 0.00068 -0.00090 0.00003
Al1 -0.00033 0.00821 0.06654
Al2 -0.00006 -0.00083 0.00184
Al3 0.00048 -0.00373 0.01069
Al4 0.00014 -0.00108 0.00023
Al5 0.00001 0.00562 0.02192
Al6 -0.00003 0.00251 0.00643
Cs1 0.00006 0.00004 -0.00322
Cs2 0.00007 -0.00031 -0.00341
Hg1 -0.00003 -0.00067 -0.00016
Hg2 -0.00019 -0.00086 0.00023

H11 moved by -0.00004 -0.00230 -0.01482
H1 0.00014 -0.01484 -0.00591
H2 -0.00267 0.00982 0.00147
H3 -0.00001 0.00051 -0.00296
H4 0.00032 -0.00035 0.00144
H5 0.00544 -0.00216 -0.00191
H6 -0.00541 -0.00204 -0.00195
H7 -0.00014 -0.00198 0.00115
H8 0.00007 -0.00090 0.00112
H9 0.00010 -0.00094 0.00103
H10 -0.00012 0.00038 0.00145
H11 0.00010 0.01111 0.10530
H12 0.00207 -0.00868 -0.00118
H13 -0.00004 -0.00025 0.00051
H14 -0.00024 0.00068 0.00011
H15 0.00072 0.00026 0.00036
H16 0.00001 0.00792 -0.00573
H17 0.00001 -0.00030 -0.00110
H18 -0.00058 0.00022 0.00012
H19 0.00008 0.00708 -0.00202
H20 0.00268 0.00199 0.00179
H21 -0.00289 0.00175 0.00191
H22 -0.00007 0.00064 0.00285
H23 -0.00011 -0.00022 0.00144
H24 0.00068 -0.00023 -0.00046
Al1 -0.00037 -0.00771 -0.06072
Al2 -0.00007 0.00054 -0.00166
Al3 0.00049 0.00353 -0.01092
Al4 0.00014 0.00170 -0.00051
Al5 -0.00014 -0.00585 -0.02242
Al6 -0.00005 -0.00196 -0.00606
Cs1 0.00004 -0.00048 0.00149
Cs2 0.00011 0.00062 0.00209
Hg1 -0.00007 -0.00029 0.00013
Hg2 -0.00019 0.00040 -0.00026

H12 moved by 0.01500 0.00000 -0.00001
H1 0.00013 -0.00022 -0.00004
H2 0.01763 -0.09130 -0.01157
H3 -0.00001 -0.00003 -0.00010
H4 0.00011 0.00087 0.00211
H5 0.00010 -0.00006 0.00004
H6 -0.00001 0.00006 0.00005
H7 -0.00011 -0.00013 0.00016
H8 0.00039 0.00000 0.00037
H9 -0.00017 -0.00003 0.00029
H10 -0.00007 0.00075 0.00037
H11 -0.00003 -0.00015 0.00022
H12 -0.02179 0.09351 0.00869
H13 0.00000 -0.00020 -0.00005
H14 0.00014 0.00081 0.00017
H15 0.00010 -0.00001 -0.00007
H16 0.00099 -0.00169 0.00207
H17 0.00006 -0.00003 -0.00001
H18 0.00004 -0.00008 -0.00031
H19 0.00003 -0.00008 0.00001
H20 0.00015 0.00003 0.00028
H21 -0.00022 0.00003 0.00013
H22 0.00003 -0.00015 0.00041
H23 -0.00005 -0.00009 0.00048
H24 0.00144 -0.00077 -0.00025
Al1 -0.00033 0.00026 -0.00034
Al2 -0.00019 -0.00057 -0.00245
Al3 0.00027 -0.00028 -0.00035
Al4 0.00013 0.00031 -0.00063
Al5 0.00034 -0.00050 -0.00069
Al6 0.00016 0.00050 0.00029
Cs1 0.00041 -0.00107 0.00047
Cs2 0.00034 0.00032 -0.00053
Hg1 0.00007 -0.00022 0.00050
Hg2 -0.00003 0.00018 0.00026

H12 moved by -0.01500 0.00000 0.00001
H1 0.00015 -0.00028 -0.00009
H2 -0.02928 0.11779 0.01477
H3 -0.00001 -0.00002 -0.00034
H4 0.00059 -0.00170 -0.00044
H5 0.00002 -0.00007 -0.00014
H6 0.00004 0.00013 -0.00019
H7 -0.00016 -0.00015 -0.00005
H8 -0.00033 0.00016 -0.00008
H9 0.00043 0.00016 -0.00020
H10 -0.00018 -0.00050 -0.00022
H11 0.00001 -0.00003 0.00000
H12 0.03191 -0.11766 -0.01113
H13 -0.00008 -0.00016 -0.00032
H14 -0.00061 0.00079 -0.00007
H15 0.00007 0.00001 -0.00027
H16 -0.00061 0.00123 0.00027
H17 -0.00004 -0.00005 -0.00048
H18 0.00008 -0.00002 -0.00052
H19 0.00004 -0.00017 -0.00010
H20 -0.00020 0.00016 -0.00018
H21 -0.00030 -0.00030 0.00028
H22 -0.00012 -0.00012 0.00018
H23 -0.00018 0.00037 -0.00015
H24 -0.00008 -0.00036 -0.00019
Al1 -0.00036 0.00035 0.00004
Al2 0.00008 0.00028 0.00269
Al3 0.00070 0.00018 0.00003
Al4 0.00014 0.00027 0.00037
Al5 -0.00048 0.00042 0.00025
Al6 -0.00023 0.00001 0.00008
Cs1 -0.00028 0.00064 -0.00222
Cs2 -0.00016 -0.00002 -0.00079
Hg1 -0.00017 -0.00073 -0.00053
Hg2 -0.00036 -0.00064 -0.00028

H12 moved by 0.00003 0.01500 0.00004
H1 0.00017 -0.00043 -0.00019
H2 -0.10102 0.46054 0.05524
H3 -0.00004 -0.00008 -0.00023
H4 0.00100 -0.00040 -0.00080
H5 0.00004 -0.00009 -0.00023
H6 0.00001 0.00009 -0.00028
H7 -0.00011 -0.00027 -0.00012
H8 -0.00044 0.00035 -0.00049
H9 0.00046 0.00033 -0.00044
H10 -0.00018 -0.00052 -0.00039
H11 -0.00003 0.00004 -0.00026
H12 0.10103 -0.46477 -0.05269
H13 -0.00009 0.00002 -0.00050
H14 0.00062 0.00130 0.00017
H15 0.00011 0.00012 -0.00039
H16 -0.00116 0.00121 -0.00043
H17 -0.00005 -0.00013 -0.00073
H18 0.00007 0.00009 -0.00063
H19 0.00000 -0.00011 -0.00030
H20 -0.00005 -0.00007 -0.00017
H21 -0.00031 -0.00033 0.00024
H22 0.00029 -0.00036 0.00074
H23 -0.00012 0.00053 -0.00041
H24 0.00018 -0.00079 -0.00022
Al1 -0.00033 0.00039 0.00033
Al2 -0.00036 -0.00033 0.00378
Al3 0.00059 0.00045 0.00040
Al4 0.00013 0.00030 0.00059
Al5 -0.00050 0.00131 0.00103
Al6 0.00001 -0.00077 0.00058
Cs1 -0.00082 -0.00009 -0.00242
Cs2 0.00020 0.00077 -0.00082
Hg1 0.00071 0.00127 0.00010
Hg2 0.00000 0.00042 -0.00006

H12 moved by -0.00003 -0.01500 -0.00004
H1 0.00011 -0.00007 0.00006
H2 0.10928 -0.48362 -0.06051
H3 0.00001 0.00004 -0.00021
H4 -0.00020 -0.00044 0.00239
H5 0.00008 -0.00004 0.00014
H6 0.00002 0.00010 0.00014
H7 -0.00016 -0.00001 0.00023
H8 0.00049 -0.00018 0.00079
H9 -0.00018 -0.00019 0.00051
H10 -0.00007 0.00075 0.00052
H11 0.00001 -0.00022 0.00049
H12 -0.11091 0.49018 0.05876
H13 0.00000 -0.00038 0.00013
H14 -0.00105 0.00032 -0.00005
H15 0.00005 -0.00012 0.00005
H16 0.00154 -0.00167 0.00277
H17 0.00008 0.00005 0.00024
H18 0.00005 -0.00018 -0.00020
H19 0.00006 -0.00014 0.00021
H20 0.00000 0.00025 0.00027
H21 -0.00021 0.00005 0.00018
H22 -0.00039 0.00009 -0.00015
H23 -0.00011 -0.00024 0.00073
H24 0.00117 -0.00034 -0.00021
Al1 -0.00036 0.00022 -0.00063
Al2 0.00026 0.00001 -0.00344
Al3 0.00039 -0.00053 -0.00072
Al4 0.00014 0.00029 -0.00085
Al5 0.00035 -0.00137 -0.00148
Al6 -0.00009 0.00126 -0.00022
Cs1 0.00090 -0.00035 0.00064
Cs2 -0.00003 -0.00046 -0.00048
Hg1 -0.00080 -0.00220 -0.00013
Hg2 -0.00039 -0.00088 0.00003

H12 moved by 0.00004 0.00230 0.01482
H1 0.00018 -0.00028 -0.00001
H2 -0.03257 0.14135 0.02241
H3 0.00000 0.00002 -0.00022
H4 0.00096 -0.00099 0.00090
H5 0.00003 -0.00010 -0.00010
H6 0.00012 0.00002 -0.00003
H7 -0.00012 0.00002 0.00011
H8 -0.00022 0.00003 -0.00023
H9 0.00027 0.00014 -0.00016
H10 -0.00011 -0.00048 -0.00021
H11 0.00005 -0.00020 0.00038
H12 0.02854 -0.13910 -0.02700
H13 -0.00002 -0.00020 -0.00028
H14 0.00011 0.00088 0.00015
H15 0.00005 0.00008 -0.00018
H16 0.00075 -0.00083 0.00143
H17 0.00004 -0.00006 -0.00024
H18 0.00013 -0.00001 -0.00043
H19 -0.00002 -0.00028 -0.00017
H20 0.00035 -0.00014 0.00032
H21 -0.00025 -0.00022 0.00027
H22 0.00037 -0.00003 0.00101
H23 -0.00015 0.00049 0.00001
H24 0.00043 -0.00055 -0.00019
Al1 -0.00028 0.00051 -0.00028
Al2 -0.00120 0.00100 0.00279
Al3 0.00045 0.00039 -0.00027
Al4 0.00014 0.00016 0.00008
Al5 -0.00038 0.00013 -0.00108
Al6 0.00036 -0.00042 0.00056
Cs1 0.00151 -0.00185 0.00152
Cs2 0.00027 0.00012 -0.00067
Hg1 0.00024 0.00021 -0.00011
Hg2 0.00001 0.00013 -0.00012

H12 moved by -0.00004 -0.00230 -0.01482
H1 0.00010 -0.00022 -0.00012
H2 0.02573 -0.11584 -0.01413
H3 -0.00003 -0.00007 -0.00022
H4 -0.00023 0.00021 0.00084
H5 0.00008 -0.00003 0.00000
H6 -0.00008 0.00016 -0.00010
H7 -0.00014 -0.00030 0.00000
H8 0.00029 0.00012 0.00053
H9 -0.00001 -0.00001 0.00025
H10 -0.00014 0.00073 0.00037
H11 -0.00007 0.00003 -0.00015
H12 -0.02321 0.11579 0.01937
H13 -0.00006 -0.00017 -0.00009
H14 -0.00055 0.00073 -0.00004
H15 0.00012 -0.00008 -0.00017
H16 -0.00038 0.00039 0.00092
H17 -0.00002 -0.00001 -0.00025
H18 -0.00001 -0.00009 -0.00040
H19 0.00008 0.00002 0.00008
H20 -0.00040 0.00033 -0.00022
H21 -0.00027 -0.00005 0.00015
H22 -0.00047 -0.00024 -0.00041
H23 -0.00008 -0.00020 0.00033
H24 0.00092 -0.00058 -0.00024
Al1 -0.00041 0.00010 -0.00002
Al2 0.00103 -0.00123 -0.00257
Al3 0.00052 -0.00050 -0.00007
Al4 0.00013 0.00042 -0.00033
Al5 0.00024 -0.00022 0.00063
Al6 -0.00041 0.00094 -0.00018
Cs1 -0.00144 0.00146 -0.00327
Cs2 -0.00008 0.00016 -0.00065
Hg1 -0.00034 -0.00116 0.00008
Hg2 -0.00039 -0.00059 0.00008

H13 moved by 0.01500 0.00000 -0.00001
H1 0.00009 -0.00025 -0.00006
H2 -0.00294 0.01023 0.00120
H3 0.00012 -0.00002 -0.00022
H4 -0.00064 -0.00038 0.00086
H5 0.00009 0.00110 -0.00018
H6 0.00004 -0.00109 0.00007
H7 -0.00131 -0.00013 0.00006
H8 0.00661 -0.00178 -0.00385
H9 0.00658 0.00191 0.00402
H10 -0.00082 0.00014 0.00007
H11 0.00021 -0.00009 0.00012
H12 0.00222 -0.00908 -0.00084
H13 -0.03570 -0.00037 -0.00021
H14 -0.00021 0.00077 0.00006
H15 0.00550 -0.00410 -0.00084
H16 0.00034 -0.00025 0.00118
H17 -0.00134 -0.00002 -0.00027
H18 0.00539 0.00395 0.00022
H19 0.00087 -0.00013 -0.00004
H20 0.00036 -0.00017 0.00017
H21 0.00012 0.00013 0.00009
H22 0.00284 -0.00015 0.00027
H23 -0.00076 0.00019 0.00025
H24 0.00069 -0.00056 -0.00023
Al1 -0.00158 0.00033 -0.00016
Al2 0.00902 -0.00003 0.00018
Al3 0.00110 -0.00008 -0.00018
Al4 0.01045 0.00048 -0.00012
Al5 0.00003 -0.00004 -0.00024
Al6 -0.00731 0.00024 0.00016
Cs1 0.00022 -0.00021 -0.00086
Cs2 0.00013 0.00015 -0.00066
Hg1 -0.00002 -0.00048 -0.00001
Hg2 -0.00035 -0.00023 0.00000

H13 moved by -0.01500 0.00000 0.00001
H1 0.00018 -0.00025 -0.00006
H2 -0.00294 0.01012 0.00125
H3 -0.00014 -0.00002 -0.00022
H4 0.00135 -0.00039 0.00086
H5 0.00003 -0.00121 0.00008
H6 0.00000 0.00129 -0.00021
H7 0.00104 -0.00013 0.00005
H8 -0.00647 0.00192 0.00407
H9 -0.00639 -0.00180 -0.00400
H10 0.00057 0.00007 0.00011
H11 -0.00023 -0.00009 0.00011
H12 0.00213 -0.00899 -0.00090
H13 0.03562 -0.00041 -0.00038
H14 -0.00024 0.00084 0.00005
H15 -0.00526 0.00401 0.00049
H16 0.00004 -0.00021 0.00117
H17 0.00136 -0.00004 -0.00025
H18 -0.00535 -0.00414 -0.00106
H19 -0.00081 -0.00014 -0.00006
H20 -0.00040 0.00035 -0.00007
H21 -0.00065 -0.00040 0.00032
H22 -0.00294 -0.00017 0.00030
H23 0.00054 0.00023 0.00020
H24 0.00067 -0.00057 -0.00020
Al1 0.00089 0.00029 -0.00015
Al2 -0.00915 -0.00009 0.00029
Al3 -0.00012 -0.00003 -0.00013
Al4 -0.01018 0.00051 -0.00007
Al5 -0.00016 -0.00002 -0.00021
Al6 0.00724 0.00024 0.00018
Cs1 -0.00012 -0.00023 -0.00090
Cs2 0.00004 0.00015 -0.00066
Hg1 -0.00009 -0.00048 -0.00002
Hg2 -0.00003 -0.00023 -0.00002

H13 moved by 0.00003 0.01500 0.00004
H1 0.00014 0.00027 0.00010
H2 -0.00291 0.00997 0.00132
H3 -0.00002 0.00002 -0.00002
H4 0.00034 -0.00245 0.00117
H5 0.00022 0.00216 -0.00007
H6 -0.00016 0.00239 -0.00010
H7 -0.00013 0.00442 0.00047
H8 0.00300 -0.00210 -0.00128
H9 -0.00281 -0.00211 -0.00137
H10 -0.00009 0.00934 -0.00507
H11 -0.00001 0.00067 0.00006
H12 0.00215 -0.00884 -0.00092
H13 -0.00009 -0.10609 0.00058
H14 -0.00025 0.00065 0.00005
H15 -0.00415 0.00186 0.00077
H16 0.00017 0.00026 0.00092
H17 0.00001 0.00327 -0.00514
H18 0.00430 0.00184 0.00052
H19 0.00001 -0.00144 -0.00028
H20 -0.00084 0.00208 -0.00011
H21 0.00054 0.00185 0.00007
H22 -0.00004 0.00024 0.00124
H23 -0.00012 0.00982 0.01331
H24 0.00067 -0.00046 -0.00022
Al1 -0.00031 -0.00015 -0.00053
Al2 -0.00003 0.01927 0.00569
Al3 0.00045 -0.00681 -0.00360
Al4 0.00016 0.05391 -0.00317
Al5 -0.00005 -0.00203 -0.00014
Al6 -0.00007 0.00829 -0.00526
Cs1 0.00008 0.00141 0.00029
Cs2 0.00009 -0.00029 -0.00009
Hg1 -0.00006 -0.00091 0.00051
Hg2 -0.00019 -0.00028 0.00028

H13 moved by -0.00003 -0.01500 -0.00004
H1 0.00014 -0.00077 -0.00023
H2 -0.00297 0.01038 0.00113
H3 -0.00001 -0.00006 -0.00042
H4 0.00037 0.00169 0.00056
H5 -0.00010 -0.00225 -0.00002
H6 0.00019 -0.00217 -0.00004
H7 -0.00014 -0.00467 -0.00036
H8 -0.00302 0.00228 0.00163
H9 0.00316 0.00227 0.00152
H10 -0.00016 -0.00900 0.00515
H11 -0.00001 -0.00085 0.00017
H12 0.00219 -0.00923 -0.00083
H13 0.00001 0.11091 -0.00234
H14 -0.00020 0.00096 0.00006
H15 0.00437 -0.00187 -0.00112
H16 0.00021 -0.00072 0.00142
H17 0.00001 -0.00335 0.00472
H18 -0.00425 -0.00196 -0.00135
H19 0.00005 0.00119 0.00019
H20 0.00077 -0.00187 0.00020
H21 -0.00105 -0.00210 0.00035
H22 -0.00006 -0.00048 -0.00066
H23 -0.00010 -0.00961 -0.01321
H24 0.00069 -0.00067 -0.00021
Al1 -0.00038 0.00078 0.00023
Al2 -0.00010 -0.01948 -0.00524
Al3 0.00052 0.00674 0.00325
Al4 0.00011 -0.05872 0.00412
Al5 -0.00008 0.00196 -0.00032
Al6 0.00000 -0.00786 0.00573
Cs1 0.00003 -0.00185 -0.00200
Cs2 0.00009 0.00059 -0.00123
Hg1 -0.00005 -0.00005 -0.00053
Hg2 -0.00019 -0.00017 -0.00031

H13 moved by 0.00004 0.00230 0.01482
H1 0.00013 0.00002 -0.00141
H2 -0.00299 0.01031 0.00136
H3 -0.00001 0.00009 -0.00040
H4 0.00029 -0.00129 0.00334
H5 -0.00002 0.00086 -0.00085
H6 0.00009 0.00104 -0.00087
H7 -0.00014 -0.00093 -0.00317
H8 -0.00563 0.00217 0.00196
H9 0.00582 0.00219 0.00194
H10 -0.00016 -0.00758 0.00214
H11 -0.00001 0.00001 -0.00058
H12 0.00230 -0.00932 -0.00093
H13 -0.00010 -0.01527 -0.09329
H14 -0.00032 0.00093 0.00003
H15 0.00278 -0.00209 -0.00216
H16 0.00018 0.00010 0.00185
H17 0.00002 -0.00903 0.00648
H18 -0.00260 -0.00210 -0.00237
H19 0.00001 -0.00030 -0.00144
H20 0.00054 -0.00002 -0.00061
H21 -0.00083 -0.00022 -0.00046
H22 -0.00002 0.00172 -0.00076
H23 -0.00010 0.01521 0.00623
H24 0.00072 -0.00077 -0.00016
Al1 -0.00033 -0.00084 0.00135
Al2 -0.00002 0.00979 0.04172
Al3 0.00048 0.00171 0.00606
Al4 0.00017 0.00861 0.02526
Al5 -0.00006 -0.00151 0.00027
Al6 -0.00007 -0.00339 0.01149
Cs1 0.00006 -0.00089 0.00044
Cs2 0.00009 0.00077 -0.00138
Hg1 -0.00006 -0.00003 -0.00061
Hg2 -0.00019 0.00006 -0.00049

H13 moved by -0.00004 -0.00230 -0.01482
H1 0.00014 -0.00052 0.00129
H2 -0.00289 0.01004 0.00109
H3 -0.00001 -0.00013 -0.00004
H4 0.00042 0.00051 -0.00160
H5 0.00014 -0.00099 0.00075
H6 -0.00006 -0.00085 0.00073
H7 -0.00013 0.00068 0.00329
H8 0.00578 -0.00203 -0.00167
H9 -0.00565 -0.00208 -0.00185
H10 -0.00009 0.00791 -0.00199
H11 -0.00001 -0.00018 0.00082
H12 0.00205 -0.00876 -0.00082
H13 0.00001 0.01450 0.09763
H14 -0.00013 0.00068 0.00008
H15 -0.00271 0.00215 0.00182
H16 0.00020 -0.00055 0.00050
H17 0.00001 0.00887 -0.00692
H18 0.00280 0.00205 0.00156
H19 0.00005 0.00003 0.00135
H20 -0.00061 0.00022 0.00071
H21 0.00032 -0.00004 0.00088
H22 -0.00008 -0.00198 0.00137
H23 -0.00013 -0.01515 -0.00586
H24 0.00064 -0.00036 -0.00028
Al1 -0.00036 0.00145 -0.00165
Al2 -0.00009 -0.00996 -0.04652
Al3 0.00050 -0.00185 -0.00641
Al4 0.00011 -0.00774 -0.02550
Al5 -0.00008 0.00141 -0.00072
Al6 0.00000 0.00401 -0.01124
Cs1 0.00005 0.00056 -0.00194
Cs2 0.00008 -0.00047 0.00008
Hg1 -0.00005 -0.00093 0.00058
Hg2 -0.00019 -0.00052 0.00047

H14 moved by 0.01500 0.00000 -0.00001
H1 0.00014 -0.00024 -0.00012
H2 -0.00214 0.00978 0.00125
H3 0.00003 0.00002 -0.00022
H4 0.00137 0.00072 0.00140
H5 0.00007 -0.00002 -0.00011
H6 0.00001 0.00012 -0.00011
H7 -0.00013 -0.00012 0.00000
H8 0.00021 0.00010 0.00023
H9 0.00020 0.00004 -0.00005
H10 -0.00009 0.00032 0.00013
H11 -0.00003 -0.00017 0.00014
H12 0.00256 -0.00819 -0.00067
H13 -0.00003 -0.00021 -0.00027
H14 -0.14653 0.21970 0.02511
H15 0.00007 -0.00001 -0.00022
H16 -0.00008 -0.00039 0.00124
H17 0.00011 -0.00006 -0.00019
H18 0.00007 -0.00006 -0.00047
H19 0.00003 -0.00013 -0.00008
H20 -0.00001 0.00012 0.00001
H21 -0.00027 -0.00005 0.00015
H22 -0.00005 0.00006 0.00010
H23 -0.00008 0.00011 0.00002
H24 0.14255 -0.22212 -0.02634
Al1 -0.00037 0.00028 -0.00007
Al2 0.00002 0.00003 -0.00016
Al3 0.00046 -0.00019 0.00004
Al4 0.00015 0.00029 0.00000
Al5 0.00024 -0.00005 -0.00080
Al6 -0.00006 0.00041 0.00036
Cs1 0.00030 0.00045 -0.00133
Cs2 0.00118 0.00113 0.00056
Hg1 -0.00020 -0.00032 0.00032
Hg2 0.00035 -0.00138 0.00011

H14 moved by -0.01500 0.00000 0.00001
H1 0.00013 -0.00026 0.00000
H2 -0.00373 0.01056 0.00120
H3 -0.00005 -0.00006 -0.00022
H4 -0.00065 -0.00148 0.00031
H5 0.00005 -0.00011 0.00001
H6 0.00002 0.00006 -0.00003
H7 -0.00013 -0.00016 0.00011
H8 -0.00014 0.00005 0.00007
H9 0.00006 0.00009 0.00014
H10 -0.00015 -0.00006 0.00003
H11 0.00000 0.00000 0.00008
H12 0.00181 -0.00986 -0.00107
H13 -0.00005 -0.00015 -0.00009
H14 0.14141 -0.22811 -0.02615
H15 0.00009 0.00001 -0.00012
H16 0.00046 -0.00005 0.00109
H17 -0.00008 -0.00002 -0.00030
H18 0.00005 -0.00004 -0.00036
H19 0.00003 -0.00012 -0.00001
H20 -0.00005 0.00007 0.00009
H21 -0.00024 -0.00022 0.00026
H22 -0.00005 -0.00034 0.00048
H23 -0.00015 0.00017 0.00032
H24 -0.13660 0.23095 0.02710
Al1 -0.00032 0.00033 -0.00023
Al2 -0.00015 -0.00031 0.00035
Al3 0.00051 0.00008 -0.00037
Al4 0.00013 0.00030 -0.00027
Al5 -0.00037 -0.00002 0.00038
Al6 -0.00001 0.00011 0.00000
Cs1 -0.00019 -0.00087 -0.00043
Cs2 -0.00099 -0.00085 -0.00191
Hg1 0.00008 -0.00060 -0.00034
Hg2 -0.00071 0.00089 -0.00014

H14 moved by 0.00003 0.01500 0.00004
H1 0.00014 -0.00018 0.00011
H2 -0.00329 0.00991 0.00114
H3 -0.00006 -0.00001 -0.00019
H4 0.00118 0.00011 0.00193
H5 0.00012 -0.00005 0.00003
H6 -0.00002 0.00007 0.00008
H7 -0.00009 0.00005 0.00022
H8 0.00014 -0.00005 0.00041
H9 0.00005 -0.00011 0.00007
H10 -0.00009 0.00024 0.00038
H11 0.00002 -0.00008 0.00024
H12 0.00219 -0.00855 -0.00087
H13 -0.00007 -0.00033 -0.00003
H14 0.23634 -0.37987 -0.04717
H15 0.00001 -0.00005 -0.00003
H16 0.00077 0.00126 0.00087
H17 -0.00006 0.00016 0.00006
H18 0.00011 -0.00010 -0.00030
H19 0.00005 -0.00019 0.00009
H20 0.00008 0.00005 0.00044
H21 -0.00007 0.00005 0.00021
H22 -0.00003 0.00010 0.00056
H23 -0.00017 0.00001 0.00019
H24 -0.23830 0.37372 0.04579
Al1 -0.00028 0.00039 -0.00040
Al2 0.00020 0.00070 -0.00088
Al3 0.00023 -0.00029 -0.00076
Al4 0.00016 0.00023 -0.00044
Al5 0.00029 -0.00016 -0.00085
Al6 -0.00017 0.00044 -0.00014
Cs1 0.00017 0.00113 -0.00107
Cs2 0.00141 0.00045 0.00084
Hg1 -0.00006 -0.00062 -0.00043
Hg2 -0.00087 0.00155 -0.00012

H14 moved by -0.00003 -0.01500 -0.00004
H1 0.00013 -0.00032 -0.00024
H2 -0.00259 0.01045 0.00131
H3 0.00003 -0.00003 -0.00025
H4 -0.00046 -0.00087 -0.00023
H5 0.00000 -0.00009 -0.00013
H6 0.00005 0.00011 -0.00021
H7 -0.00017 -0.00034 -0.00012
H8 -0.00007 0.00021 -0.00012
H9 0.00022 0.00025 0.00003
H10 -0.00016 0.00002 -0.00023
H11 -0.00004 -0.00009 -0.00001
H12 0.00217 -0.00953 -0.00087
H13 -0.00001 -0.00003 -0.00033
H14 -0.21188 0.35852 0.04256
H15 0.00016 0.00006 -0.00032
H16 -0.00040 -0.00172 0.00147
H17 0.00009 -0.00024 -0.00056
H18 0.00000 0.00000 -0.00052
H19 0.00001 -0.00006 -0.00018
H20 -0.00014 0.00013 -0.00034
H21 -0.00045 -0.00033 0.00020
H22 -0.00007 -0.00039 0.00002
H23 -0.00005 0.00027 0.00015
H24 0.21481 -0.35191 -0.04144
Al1 -0.00041 0.00022 0.00010
Al2 -0.00033 -0.00100 0.00110
Al3 0.00074 0.00019 0.00044
Al4 0.00011 0.00036 0.00017
Al5 -0.00042 0.00010 0.00043
Al6 0.00010 0.00006 0.00050
Cs1 -0.00006 -0.00158 -0.00069
Cs2 -0.00128 -0.00016 -0.00222
Hg1 -0.00009 -0.00025 0.00043
Hg2 0.00050 -0.00203 0.00009

H14 moved by 0.00004 0.00230 0.01482
H1 0.00015 -0.00036 0.00008
H2 -0.00294 0.01006 0.00123
H3 -0.00004 -0.00002 -0.00016
H4 0.00122 0.00046 0.00148
H5 0.00007 -0.00010 0.00010
H6 -0.00001 0.00010 -0.00001
H7 -0.00017 -0.00023 -0.00001
H8 0.00013 0.00009 0.00034
H9 0.00018 0.00005 0.00002
H10 -0.00010 0.00043 0.00036
H11 0.00001 -0.00003 0.00007
H12 0.00230 -0.00885 -0.00079
H13 -0.00004 -0.00021 -0.00019
H14 0.05738 -0.09635 -0.01476
H15 0.00005 0.00000 -0.00012
H16 0.00034 -0.00021 0.00131
H17 0.00011 -0.00004 -0.00053
H18 0.00009 -0.00005 -0.00032
H19 0.00005 -0.00003 0.00008
H20 -0.00011 0.00030 -0.00010
H21 -0.00037 -0.00019 0.00025
H22 -0.00039 -0.00063 0.00099
H23 -0.00009 0.00005 0.00011
H24 -0.05908 0.09537 0.01097
Al1 -0.00037 0.00035 -0.00032
Al2 -0.00014 0.00020 -0.00072
Al3 0.00075 -0.00036 -0.00027
Al4 0.00016 0.00038 0.00013
Al5 -0.00069 0.00034 0.00036
Al6 0.00000 -0.00010 -0.00048
Cs1 -0.00031 -0.00107 -0.00020
Cs2 0.00201 0.00156 0.00125
Hg1 0.00018 -0.00091 -0.00005
Hg2 -0.00028 -0.00002 -0.00013

H14 moved by -0.00004 -0.00230 -0.01482
H1 0.00013 -0.00013 -0.00021
H2 -0.00294 0.01029 0.00122
H3 0.00002 -0.00002 -0.00029
H4 -0.00050 -0.00124 0.00024
H5 0.00004 -0.00003 -0.00019
H6 0.00005 0.00009 -0.00013
H7 -0.00010 -0.00005 0.00012
H8 -0.00007 0.00006 -0.00004
H9 0.00008 0.00008 0.00008
H10 -0.00015 -0.00017 -0.00020
H11 -0.00003 -0.00014 0.00016
H12 0.00205 -0.00922 -0.00095
H13 -0.00004 -0.00016 -0.00018
H14 -0.06089 0.10383 0.02016
H15 0.00011 0.00001 -0.00023
H16 0.00003 -0.00024 0.00105
H17 -0.00009 -0.00003 0.00006
H18 0.00003 -0.00006 -0.00051
H19 0.00001 -0.00023 -0.00017
H20 0.00005 -0.00011 0.00020
H21 -0.00015 -0.00008 0.00017
H22 0.00029 0.00035 -0.00040
H23 -0.00014 0.00022 0.00022
H24 0.06358 -0.10232 -0.01664
Al1 -0.00032 0.00026 0.00002
Al2 0.00002 -0.00045 0.00091
Al3 0.00024 0.00024 -0.00005
Al4 0.00011 0.00021 -0.00040
Al5 0.00053 -0.00044 -0.00080
Al6 -0.00007 0.00062 0.00084
Cs1 0.00044 0.00067 -0.00154
Cs2 -0.00191 -0.00133 -0.00262
Hg1 -0.00030 -0.00002 0.00000
Hg2 -0.00009 -0.00046 0.00009

H15 moved by 0.01500 0.00000 -0.00001
H1 0.00022 -0.00061 0.00009
H2 -0.00290 0.01009 0.00124
H3 -0.00004 0.00090 0.00045
H4 0.00044 -0.00119 0.00109
H5 -0.00104 0.00071 -0.00014
H6 0.00120 0.00104 0.00004
H7 0.00488 0.00552 0.00043
H8 -0.00207 0.00210 -0.00211
H9 0.00388 0.00050 -0.00048
H10 0.00001 -0.00023 0.00026
H11 0.00039 0.00083 -0.00067
H12 0.00219 -0.00901 -0.00091
H13 0.00533 -0.00442 0.00322
H14 -0.00024 0.00073 0.00003
H15 -0.13598 -0.02270 0.03065
H16 0.00023 -0.00097 0.00068
H17 0.01032 0.00003 -0.00677
H18 0.02100 -0.00206 0.00130
H19 0.00273 0.00868 0.00012
H20 0.00170 -0.00011 0.00068
H21 -0.00081 -0.00034 0.00049
H22 0.00287 -0.00383 -0.00501
H23 0.00641 -0.00331 0.00615
H24 0.00063 -0.00055 -0.00021
Al1 -0.00023 -0.00391 0.00001
Al2 0.00309 0.00353 -0.00281
Al3 0.00102 -0.00298 -0.00287
Al4 0.04239 0.00208 -0.00375
Al5 0.00023 0.00324 -0.00045
Al6 0.03055 0.01749 -0.02090
Cs1 -0.00013 0.00001 -0.00080
Cs2 0.00191 -0.00051 0.00070
Hg1 0.00001 -0.00055 0.00006
Hg2 -0.00016 -0.00025 0.00017

H15 moved by -0.01500 0.00000 0.00001
H1 0.00005 0.00012 -0.00021
H2 -0.00298 0.01026 0.00121
H3 0.00002 -0.00094 -0.00089
H4 0.00029 0.00042 0.00063
H5 0.00117 -0.00084 0.00005
H6 -0.00118 -0.00086 -0.00018
H7 -0.00516 -0.00591 -0.00033
H8 0.00216 -0.00202 0.00250
H9 -0.00368 -0.00037 0.00057
H10 -0.00026 0.00049 -0.00010
H11 -0.00041 -0.00101 0.00091
H12 0.00216 -0.00907 -0.00083
H13 -0.00543 0.00415 -0.00363
H14 -0.00021 0.00088 0.00008
H15 0.14061 0.02154 -0.02943
H16 0.00014 0.00052 0.00167
H17 -0.01032 -0.00010 0.00641
H18 -0.02059 0.00191 -0.00207
H19 -0.00271 -0.00895 -0.00019
H20 -0.00176 0.00030 -0.00059
H21 0.00030 0.00007 -0.00008
H22 -0.00301 0.00355 0.00559
H23 -0.00666 0.00362 -0.00593
H24 0.00073 -0.00058 -0.00022
Al1 -0.00046 0.00454 -0.00030
Al2 -0.00328 -0.00385 0.00304
Al3 -0.00005 0.00291 0.00258
Al4 -0.04825 -0.00179 0.00374
Al5 -0.00036 -0.00333 0.00000
Al6 -0.02901 -0.01540 0.01925
Cs1 0.00024 -0.00045 -0.00094
Cs2 -0.00174 0.00080 -0.00202
Hg1 -0.00012 -0.00041 -0.00008
Hg2 -0.00022 -0.00021 -0.00020

H15 moved by 0.00003 0.01500 0.00004
H1 -0.00112 0.00220 0.00047
H2 -0.00293 0.01011 0.00122
H3 0.00003 0.00147 0.00028
H4 -0.00030 -0.00042 0.00035
H5 -0.00072 0.00133 -0.00022
H6 0.00100 0.00168 -0.00011
H7 0.00544 0.00525 0.00061
H8 -0.00213 0.00288 -0.00400
H9 0.00063 -0.00044 -0.00083
H10 -0.00060 0.00191 -0.00024
H11 0.00026 0.00203 -0.00049
H12 0.00217 -0.00892 -0.00081
H13 -0.00411 0.00170 -0.00262
H14 -0.00023 0.00075 0.00006
H15 -0.02286 -0.04644 0.02454
H16 0.00014 0.00019 0.00110
H17 0.00164 -0.00184 -0.00146
H18 0.00204 -0.00214 0.00004
H19 0.00465 0.01000 -0.00002
H20 0.00012 0.00130 0.00074
H21 -0.00047 0.00035 0.00032
H22 -0.00166 -0.00059 0.00218
H23 0.00190 -0.00216 0.00266
H24 0.00067 -0.00050 -0.00024
Al1 -0.00010 -0.00722 0.00049
Al2 0.00204 0.00254 0.00151
Al3 0.00114 -0.00498 -0.00258
Al4 -0.00434 0.01034 -0.00211
Al5 -0.00046 -0.00155 -0.00074
Al6 0.01891 0.02196 -0.01717
Cs1 0.00008 -0.00057 -0.00136
Cs2 -0.00049 0.00080 -0.00181
Hg1 -0.00002 -0.00069 0.00001
Hg2 -0.00027 -0.00034 0.00023

H15 moved by -0.00003 -0.01500 -0.00004
H1 0.00142 -0.00273 -0.00061
H2 -0.00295 0.01024 0.00123
H3 -0.00006 -0.00150 -0.00071
H4 0.00101 -0.00036 0.00137
H5 0.00084 -0.00146 0.00013
H6 -0.00096 -0.00149 -0.00003
H7 -0.00580 -0.00561 -0.00050
H8 0.00218 -0.00270 0.00424
H9 -0.00037 0.00056 0.00093
H10 0.00035 -0.00165 0.00039
H11 -0.00028 -0.00219 0.00071
H12 0.00218 -0.00915 -0.00094
H13 0.00398 -0.00205 0.00224
H14 -0.00022 0.00086 0.00005
H15 0.02172 0.04649 -0.02424
H16 0.00024 -0.00064 0.00125
H17 -0.00157 0.00178 0.00094
H18 -0.00198 0.00204 -0.00086
H19 -0.00451 -0.01010 -0.00005
H20 -0.00018 -0.00111 -0.00065
H21 -0.00004 -0.00061 0.00009
H22 0.00154 0.00034 -0.00157
H23 -0.00208 0.00242 -0.00227
H24 0.00069 -0.00063 -0.00019
Al1 -0.00056 0.00779 -0.00080
Al2 -0.00216 -0.00277 -0.00135
Al3 -0.00019 0.00488 0.00228
Al4 0.00512 -0.00983 0.00187
Al5 0.00033 0.00142 0.00030
Al6 -0.01816 -0.02154 0.01688
Cs1 0.00003 0.00014 -0.00038
Cs2 0.00068 -0.00050 0.00053
Hg1 -0.00009 -0.00027 -0.00004
Hg2 -0.00011 -0.00011 -0.00026

H15 moved by 0.00004 0.00230 0.01482
H1 0.00007 0.00023 -0.00087
H2 -0.00300 0.01031 0.00132
H3 0.00002 0.00001 -0.00023
H4 0.00137 -0.00136 0.00237
H5 0.00005 0.00003 -0.00043
H6 0.00022 0.00033 -0.00043
H7 -0.00029 -0.00075 -0.00103
H8 0.00220 -0.00371 0.00385
H9 -0.00023 -0.00096 -0.00035
H10 0.00013 -0.00022 -0.00003
H11 -0.00011 0.00010 -0.00048
H12 0.00227 -0.00924 -0.00083
H13 -0.00128 0.00101 -0.00266
H14 -0.00028 0.00094 0.00009
H15 0.02514 0.01675 -0.06005
H16 0.00017 0.00085 0.00223
H17 -0.00932 -0.00041 0.00468
H18 -0.00133 0.00008 -0.00329
H19 0.00143 0.00232 -0.00200
H20 -0.00070 0.00106 -0.00026
H21 -0.00003 0.00010 -0.00020
H22 -0.00499 0.00432 0.00641
H23 0.00431 -0.00197 0.00250
H24 0.00076 -0.00064 -0.00021
Al1 0.00002 -0.00126 0.00069
Al2 -0.00209 0.00218 0.00291
Al3 0.00066 0.00015 0.00201
Al4 0.00320 0.00035 0.01310
Al5 -0.00071 -0.00514 0.00118
Al6 -0.01968 -0.01316 0.02938
Cs1 0.00027 -0.00111 -0.00161
Cs2 0.00190 -0.00079 0.00259
Hg1 -0.00004 -0.00033 -0.00015
Hg2 -0.00008 -0.00008 -0.00021

H15 moved by -0.00004 -0.00230 -0.01482
H1 0.00020 -0.00071 0.00075
H2 -0.00288 0.01004 0.00113
H3 -0.00005 -0.00006 -0.00021
H4 -0.00066 0.00060 -0.00066
H5 0.00006 -0.00015 0.00034
H6 -0.00019 -0.00014 0.00030
H7 0.00006 0.00053 0.00115
H8 -0.00215 0.00393 -0.00360
H9 0.00050 0.00109 0.00045
H10 -0.00038 0.00047 0.00020
H11 0.00009 -0.00027 0.00072
H12 0.00208 -0.00884 -0.00091
H13 0.00124 -0.00143 0.00233
H14 -0.00017 0.00067 0.00002
H15 -0.02662 -0.01737 0.05977
H16 0.00021 -0.00132 0.00012
H17 0.00923 0.00031 -0.00511
H18 0.00139 -0.00018 0.00246
H19 -0.00139 -0.00260 0.00190
H20 0.00066 -0.00088 0.00037
H21 -0.00049 -0.00037 0.00062
H22 0.00499 -0.00468 -0.00595
H23 -0.00457 0.00225 -0.00217
H24 0.00060 -0.00049 -0.00022
Al1 -0.00071 0.00189 -0.00100
Al2 0.00197 -0.00243 -0.00279
Al3 0.00031 -0.00028 -0.00237
Al4 -0.00244 0.00022 -0.01329
Al5 0.00059 0.00509 -0.00167
Al6 0.02068 0.01447 -0.02917
Cs1 -0.00016 0.00066 -0.00012
Cs2 -0.00160 0.00097 -0.00368
Hg1 -0.00007 -0.00063 0.00012
Hg2 -0.00030 -0.00038 0.00018

H16 moved by 0.01500 0.00000 -0.00001
H1 -0.00100 -0.00024 -0.00001
H2 -0.00319 0.01044 0.00067
H3 -0.00047 -0.00003 -0.00021
H4 0.00050 -0.00050 0.00076
H5 0.00020 0.00063 -0.00121
H6 0.00019 -0.00061 0.00111
H7 0.00068 -0.00013 0.00006
H8 -0.00002 -0.00003 0.00025
H9 0.00011 0.00020 -0.00008
H10 0.00030 0.00003 0.00004
H11 -0.00103 -0.00016 0.00026
H12 0.00297 -0.01037 -0.00010
H13 0.00011 -0.00021 -0.00019
H14 -0.00050 0.00140 0.00012
H15 0.00014 -0.00005 -0.00019
H16 -0.02252 -0.00037 0.00117
H17 0.00016 -0.00003 -0.00023
H18 0.00016 0.00000 -0.00036
H19 0.00009 -0.00015 -0.00004
H20 0.00965 -0.00163 0.00924
H21 0.00931 0.00155 -0.00893
H22 -0.00099 0.00004 0.00047
H23 -0.00002 0.00013 0.00013
H24 0.00153 0.00023 -0.00082
Al1 0.00139 0.00033 -0.00025
Al2 0.00004 -0.00009 0.00021
Al3 -0.00847 0.00000 -0.00020
Al4 -0.00002 0.00028 -0.00010
Al5 0.01064 -0.00009 -0.00006
Al6 0.00005 0.00015 0.00015
Cs1 0.00003 -0.00018 -0.00096
Cs2 0.00024 0.00013 -0.00065
Hg1 -0.00031 -0.00047 -0.00003
Hg2 0.00009 -0.00021 -0.00001

H16 moved by -0.01500 0.00000 0.00001
H1 0.00128 -0.00026 -0.00012
H2 -0.00269 0.00990 0.00178
H3 0.00045 -0.00001 -0.00024
H4 0.00021 -0.00026 0.00097
H5 -0.00007 -0.00077 0.00111
H6 -0.00017 0.00078 -0.00124
H7 -0.00095 -0.00014 0.00007
H8 0.00010 0.00017 0.00006
H9 0.00014 -0.00008 0.00018
H10 -0.00055 0.00023 0.00011
H11 0.00101 0.00005 -0.00013
H12 0.00137 -0.00766 -0.00166
H13 -0.00019 -0.00016 -0.00018
H14 0.00005 0.00022 -0.00001
H15 0.00004 0.00005 -0.00017
H16 0.02292 -0.00004 0.00201
H17 -0.00014 -0.00004 -0.00026
H18 -0.00005 -0.00010 -0.00048
H19 -0.00003 -0.00009 -0.00006
H20 -0.00967 0.00182 -0.00905
H21 -0.00985 -0.00182 0.00943
H22 0.00089 -0.00043 0.00002
H23 -0.00021 0.00014 0.00021
H24 -0.00017 -0.00133 0.00038
Al1 -0.00208 0.00029 0.00002
Al2 -0.00016 -0.00020 -0.00004
Al3 0.00944 -0.00007 -0.00010
Al4 0.00029 0.00029 -0.00016
Al5 -0.01079 -0.00010 -0.00126
Al6 -0.00013 0.00042 0.00025
Cs1 0.00008 -0.00027 -0.00076
Cs2 -0.00007 0.00017 -0.00064
Hg1 0.00020 -0.00048 -0.00003
Hg2 -0.00047 -0.00024 -0.00003

H16 moved by 0.00003 0.01500 0.00004
H1 0.00013 -0.00247 0.00002
H2 -0.00190 0.01052 0.00173
H3 -0.00001 -0.00014 0.00049
H4 0.00030 0.00006 0.00031
H5 0.00106 -0.00040 -0.00047
H6 -0.00099 -0.00025 -0.00048
H7 -0.00013 -0.00046 0.00029
H8 -0.00060 0.00138 -0.00008
H9 0.00074 0.00136 -0.00020
H10 -0.00015 -0.00007 0.00033
H11 -0.00005 0.00261 -0.00843
H12 0.00071 -0.00757 -0.00171
H13 -0.00006 0.00031 0.00007
H14 -0.00038 0.00230 -0.00017
H15 -0.00067 0.00041 0.00087
H16 -0.00003 -0.02604 -0.00985
H17 0.00001 0.00013 0.00007
H18 0.00081 0.00037 0.00063
H19 0.00004 0.00143 -0.00003
H20 0.00077 -0.00164 0.00101
H21 -0.00105 -0.00190 0.00112
H22 -0.00006 0.00886 0.00864
H23 -0.00012 0.00027 0.00015
H24 0.00169 -0.00023 -0.00074
Al1 -0.00034 0.00044 0.00378
Al2 -0.00002 -0.00062 0.00070
Al3 0.00048 0.00176 -0.00225
Al4 0.00012 0.00074 -0.00022
Al5 -0.00002 0.01364 0.00736
Al6 -0.00008 -0.00674 -0.00387
Cs1 0.00008 -0.00064 -0.00079
Cs2 0.00008 0.00092 -0.00050
Hg1 -0.00006 -0.00003 0.00062
Hg2 -0.00027 0.00167 0.00162

H16 moved by -0.00003 -0.01500 -0.00004
H1 0.00015 0.00199 -0.00016
H2 -0.00399 0.00982 0.00072
H3 -0.00001 0.00010 -0.00095
H4 0.00042 -0.00082 0.00142
H5 -0.00096 0.00028 0.00037
H6 0.00103 0.00045 0.00033
H7 -0.00013 0.00016 -0.00020
H8 0.00066 -0.00121 0.00038
H9 -0.00047 -0.00122 0.00029
H10 -0.00010 0.00037 -0.00017
H11 0.00003 -0.00277 0.00872
H12 0.00361 -0.01044 -0.00004
H13 -0.00003 -0.00067 -0.00044
H14 -0.00005 -0.00068 0.00027
H15 0.00082 -0.00042 -0.00120
H16 0.00041 0.02579 0.01298
H17 0.00001 -0.00021 -0.00055
H18 -0.00068 -0.00048 -0.00145
H19 0.00002 -0.00169 -0.00006
H20 -0.00091 0.00185 -0.00100
H21 0.00061 0.00165 -0.00080
H22 -0.00004 -0.00906 -0.00799
H23 -0.00010 0.00000 0.00020
H24 -0.00032 -0.00085 0.00029
Al1 -0.00035 0.00015 -0.00406
Al2 -0.00011 0.00032 -0.00052
Al3 0.00049 -0.00194 0.00201
Al4 0.00015 -0.00013 -0.00005
Al5 -0.00012 -0.01403 -0.00852
Al6 0.00001 0.00725 0.00422
Cs1 0.00003 0.00019 -0.00093
Cs2 0.00009 -0.00062 -0.00079
Hg1 -0.00004 -0.00092 -0.00066
Hg2 -0.00011 -0.00222 -0.00169

H16 moved by 0.00004 0.00230 0.01482
H1 0.00015 -0.00027 0.00242
H2 -0.00374 0.01113 0.00132
H3 -0.00001 -0.00012 0.00195
H4 0.00046 -0.00043 -0.00128
H5 -0.00015 -0.00067 0.00160
H6 0.00023 -0.00049 0.00153
H7 -0.00014 0.00107 0.00143
H8 -0.00074 0.00087 -0.00038
H9 0.00092 0.00087 -0.00051
H10 -0.00013 -0.00204 -0.00086
H11 0.00000 -0.00454 0.00641
H12 0.00284 -0.01040 -0.00049
H13 -0.00004 -0.00036 0.00056
H14 -0.00017 0.00073 0.00019
H15 -0.00052 -0.00001 0.00105
H16 -0.00043 -0.01555 -0.15574
H17 0.00001 0.00033 0.00136
H18 0.00066 -0.00006 0.00081
H19 0.00003 -0.00080 0.00051
H20 0.00661 -0.00138 0.00530
H21 -0.00719 -0.00169 0.00572
H22 0.00001 0.00905 0.00615
H23 -0.00010 0.00080 -0.00045
H24 0.00029 -0.00168 0.00031
Al1 -0.00038 0.00107 -0.00588
Al2 -0.00008 0.00074 0.00283
Al3 0.00059 0.00462 -0.00463
Al4 0.00013 -0.00077 -0.00168
Al5 0.00106 0.01478 0.12943
Al6 -0.00002 -0.00432 -0.00282
Cs1 0.00006 0.00026 -0.00299
Cs2 0.00007 -0.00006 0.00171
Hg1 -0.00001 -0.00099 0.00263
Hg2 -0.00022 0.00029 0.00250

H16 moved by -0.00004 -0.00230 -0.01482
H1 0.00013 -0.00023 -0.00260
H2 -0.00214 0.00919 0.00111
H3 -0.00002 0.00008 -0.00241
H4 0.00025 -0.00034 0.00301
H5 0.00027 0.00054 -0.00170
H6 -0.00020 0.00068 -0.00167
H7 -0.00013 -0.00136 -0.00132
H8 0.00081 -0.00071 0.00068
H9 -0.00066 -0.00074 0.00060
H10 -0.00012 0.00231 0.00102
H11 -0.00002 0.00436 -0.00623
H12 0.00151 -0.00767 -0.00124
H13 -0.00004 -0.00001 -0.00093
H14 -0.00028 0.00087 -0.00008
H15 0.00068 0.00002 -0.00140
H16 0.00071 0.01406 0.14898
H17 0.00001 -0.00041 -0.00185
H18 -0.00054 -0.00004 -0.00164
H19 0.00004 0.00056 -0.00060
H20 -0.00665 0.00157 -0.00524
H21 0.00666 0.00142 -0.00535
H22 -0.00011 -0.00930 -0.00558
H23 -0.00012 -0.00053 0.00079
H24 0.00106 0.00056 -0.00073
Al1 -0.00031 -0.00049 0.00563
Al2 -0.00005 -0.00102 -0.00265
Al3 0.00039 -0.00475 0.00433
Al4 0.00015 0.00137 0.00142
Al5 -0.00110 -0.01384 -0.12022
Al6 -0.00005 0.00484 0.00319
Cs1 0.00005 -0.00071 0.00127
Cs2 0.00011 0.00039 -0.00337
Hg1 -0.00010 0.00003 -0.00267
Hg2 -0.00016 -0.00073 -0.00254

H17 moved by 0.01500 0.00000 -0.00001
H1 0.00029 -0.00025 -0.00007
H2 -0.00298 0.01026 0.00116
H3 -0.00008 -0.00003 -0.00023
H4 -0.00012 -0.00038 0.00086
H5 0.00003 -0.00007 -0.00007
H6 0.00000 0.00012 -0.00005
H7 -0.00169 -0.00008 0.00011
H8 0.00003 0.00078 -0.00114
H9 0.00014 -0.00061 0.00134
H10 -0.00005 0.00013 0.00008
H11 0.00013 -0.00009 0.00012
H12 0.00223 -0.00910 -0.00083
H13 -0.00139 -0.00021 -0.00012
H14 -0.00013 0.00073 0.00017
H15 0.01042 0.00161 -0.00987
H16 0.00034 -0.00023 0.00118
H17 -0.02761 -0.00002 -0.00059
H18 0.01032 -0.00166 0.00923
H19 0.00049 -0.00013 -0.00005
H20 0.00006 0.00008 0.00007
H21 -0.00018 -0.00013 0.00020
H22 0.00084 -0.00014 0.00029
H23 -0.00131 0.00014 0.00019
H24 0.00065 -0.00052 -0.00031
Al1 -0.00029 0.00031 -0.00014
Al2 0.00183 -0.00013 0.00006
Al3 0.00056 -0.00009 -0.00019
Al4 0.01514 0.00030 0.00015
Al5 -0.00021 -0.00004 -0.00022
Al6 -0.00969 0.00026 0.00020
Cs1 0.00028 -0.00014 -0.00086
Cs2 0.00197 0.00003 -0.00065
Hg1 0.00023 -0.00047 -0.00002
Hg2 -0.00023 -0.00023 -0.00001

H17 moved by -0.01500 0.00000 0.00001
H1 -0.00001 -0.00025 -0.00006
H2 -0.00291 0.01009 0.00129
H3 0.00005 -0.00001 -0.00023
H4 0.00084 -0.00038 0.00086
H5 0.00007 -0.00004 -0.00002
H6 0.00004 0.00008 -0.00009
H7 0.00142 -0.00007 0.00010
H8 0.00002 -0.00061 0.00144
H9 0.00013 0.00075 -0.00124
H10 -0.00020 0.00012 0.00009
H11 -0.00015 -0.00009 0.00012
H12 0.00212 -0.00897 -0.00091
H13 0.00131 -0.00022 -0.00013
H14 -0.00032 0.00088 -0.00006
H15 -0.01022 -0.00161 0.00946
H16 0.00004 -0.00023 0.00118
H17 0.02763 0.00002 -0.00068
H18 -0.01024 0.00156 -0.01012
H19 -0.00043 -0.00013 -0.00003
H20 -0.00011 0.00011 0.00004
H21 -0.00035 -0.00014 0.00023
H22 -0.00094 -0.00015 0.00028
H23 0.00109 0.00014 0.00017
H24 0.00071 -0.00061 -0.00012
Al1 -0.00040 0.00030 -0.00015
Al2 -0.00196 -0.00015 0.00005
Al3 0.00041 -0.00007 -0.00020
Al4 -0.01487 0.00032 0.00032
Al5 0.00007 -0.00001 -0.00024
Al6 0.00962 0.00022 0.00013
Cs1 -0.00018 -0.00032 -0.00085
Cs2 -0.00179 0.00017 -0.00061
Hg1 -0.00034 -0.00048 -0.00002
Hg2 -0.00015 -0.00022 -0.00002

H17 moved by 0.00003 0.01500 0.00004
H1 0.00014 -0.00016 -0.00003
H2 -0.00296 0.01038 0.00126
H3 0.00000 0.00041 -0.00073
H4 0.00036 -0.00014 0.00091
H5 -0.00084 0.00139 -0.00033
H6 0.00092 0.00156 -0.00036
H7 -0.00010 0.00995 0.01133
H8 0.00092 -0.00017 -0.00061
H9 -0.00074 -0.00019 -0.00072
H10 -0.00012 0.00201 -0.00028
H11 -0.00001 0.00045 0.00030
H12 0.00218 -0.00913 -0.00088
H13 -0.00003 0.00314 -0.00976
H14 -0.00025 0.00101 0.00002
H15 0.00010 -0.00182 -0.00021
H16 0.00019 -0.00006 0.00153
H17 -0.00007 -0.03252 -0.01082
H18 0.00007 -0.00187 -0.00040
H19 0.00003 -0.00003 -0.00009
H20 0.00099 0.00050 0.00133
H21 -0.00129 0.00028 0.00149
H22 -0.00005 -0.00070 0.00027
H23 -0.00012 -0.00227 0.00008
H24 0.00068 -0.00066 -0.00017
Al1 -0.00034 -0.00078 0.00070
Al2 -0.00007 -0.00040 0.00546
Al3 0.00047 -0.00806 -0.00487
Al4 0.00018 0.01887 0.00699
Al5 -0.00005 0.00078 -0.00028
Al6 -0.00006 0.00158 -0.00080
Cs1 0.00008 0.00568 0.00001
Cs2 0.00006 0.00177 -0.00030
Hg1 -0.00006 -0.00046 -0.00007
Hg2 -0.00019 -0.00037 0.00002

H17 moved by -0.00003 -0.01500 -0.00004
H1 0.00014 -0.00033 -0.00009
H2 -0.00292 0.00997 0.00120
H3 -0.00002 -0.00046 0.00028
H4 0.00035 -0.00063 0.00082
H5 0.00097 -0.00153 0.00024
H6 -0.00090 -0.00138 0.00023
H7 -0.00017 -0.01031 -0.01134
H8 -0.00084 0.00032 0.00093
H9 0.00099 0.00031 0.00083
H10 -0.00013 -0.00175 0.00044
H11 -0.00001 -0.00063 -0.00006
H12 0.00216 -0.00894 -0.00086
H13 -0.00005 -0.00350 0.00935
H14 -0.00020 0.00060 0.00009
H15 -0.00003 0.00180 -0.00004
H16 0.00018 -0.00039 0.00082
H17 0.00009 0.03195 0.00953
H18 0.00013 0.00175 -0.00034
H19 0.00003 -0.00025 0.00000
H20 -0.00106 -0.00031 -0.00124
H21 0.00078 -0.00055 -0.00108
H22 -0.00005 0.00044 0.00034
H23 -0.00010 0.00254 0.00028
H24 0.00068 -0.00047 -0.00027
Al1 -0.00035 0.00141 -0.00100
Al2 -0.00006 0.00014 -0.00530
Al3 0.00051 0.00797 0.00454
Al4 0.00010 -0.01811 -0.00659
Al5 -0.00008 -0.00088 -0.00018
Al6 -0.00001 -0.00100 0.00107
Cs1 0.00003 -0.00573 -0.00162
Cs2 0.00011 -0.00149 -0.00097
Hg1 -0.00005 -0.00050 0.00004
Hg2 -0.00019 -0.00008 -0.00005

H17 moved by 0.00004 0.00230 0.01482
H1 0.00014 0.00020 -0.00051
H2 -0.00317 0.01060 0.00120
H3 -0.00001 -0.00041 -0.00173
H4 0.00031 -0.00093 0.00310
H5 -0.00074 0.00082 -0.00026
H6 0.00082 0.00098 -0.00027
H7 -0.00011 0.00983 0.00629
H8 -0.00003 -0.00052 0.00178
H9 0.00017 -0.00053 0.00169
H10 -0.00012 -0.00061 0.00141
H11 -0.00001 -0.00039 0.00107
H12 0.00241 -0.00953 -0.00079
H13 -0.00005 -0.00456 0.00584
H14 -0.00017 0.00115 -0.00029
H15 -0.00638 -0.00146 0.00491
H16 0.00021 0.00010 0.00279
H17 -0.00008 -0.01443 -0.12801
H18 0.00655 -0.00150 0.00473
H19 0.00003 -0.00200 -0.00060
H20 0.00066 0.00029 0.00130
H21 -0.00095 0.00006 0.00144
H22 -0.00004 0.00099 0.00161
H23 -0.00012 -0.00026 0.00232
H24 0.00062 -0.00085 0.00006
Al1 -0.00035 0.00106 0.00168
Al2 -0.00005 0.00147 -0.00612
Al3 0.00047 -0.00513 -0.00463
Al4 0.00011 0.00837 0.10351
Al5 -0.00006 -0.00090 -0.00212
Al6 -0.00004 0.00453 -0.00463
Cs1 0.00003 0.00370 0.00206
Cs2 0.00021 -0.00005 0.00278
Hg1 -0.00003 -0.00006 -0.00085
Hg2 -0.00020 -0.00003 -0.00078

H17 moved by -0.00004 -0.00230 -0.01482
H1 0.00014 -0.00069 0.00038
H2 -0.00272 0.00976 0.00125
H3 -0.00002 0.00036 0.00128
H4 0.00040 0.00015 -0.00136
H5 0.00085 -0.00095 0.00017
H6 -0.00079 -0.00079 0.00014
H7 -0.00016 -0.01016 -0.00615
H8 0.00010 0.00067 -0.00147
H9 0.00008 0.00066 -0.00159
H10 -0.00013 0.00085 -0.00125
H11 -0.00001 0.00021 -0.00083
H12 0.00194 -0.00854 -0.00095
H13 -0.00003 0.00421 -0.00615
H14 -0.00028 0.00047 0.00040
H15 0.00657 0.00146 -0.00521
H16 0.00017 -0.00055 -0.00043
H17 0.00010 0.01476 0.13589
H18 -0.00646 0.00140 -0.00552
H19 0.00003 0.00174 0.00052
H20 -0.00071 -0.00010 -0.00119
H21 0.00044 -0.00033 -0.00102
H22 -0.00006 -0.00126 -0.00102
H23 -0.00011 0.00054 -0.00192
H24 0.00073 -0.00028 -0.00049
Al1 -0.00034 -0.00044 -0.00198
Al2 -0.00007 -0.00171 0.00624
Al3 0.00051 0.00501 0.00428
Al4 0.00017 -0.00827 -0.11236
Al5 -0.00008 0.00083 0.00165
Al6 -0.00003 -0.00400 0.00496
Cs1 0.00007 -0.00405 -0.00377
Cs2 -0.00004 0.00034 -0.00406
Hg1 -0.00008 -0.00089 0.00080
Hg2 -0.00018 -0.00043 0.00074

H18 moved by 0.01500 0.00000 -0.00001
H1 0.00023 0.00012 -0.00021
H2 -0.00299 0.01028 0.00122
H3 -0.00004 -0.00094 -0.00089
H4 0.00049 0.00040 0.00062
H5 0.00127 -0.00104 -0.00016
H6 -0.00109 -0.00068 0.00002
H7 0.00491 -0.00597 -0.00031
H8 0.00379 -0.00035 0.00066
H9 -0.00200 -0.00200 0.00236
H10 0.00001 0.00050 -0.00010
H11 0.00039 -0.00101 0.00090
H12 0.00215 -0.00903 -0.00080
H13 0.00533 0.00413 -0.00361
H14 -0.00021 0.00086 0.00008
H15 0.02073 0.00196 -0.00188
H16 0.00029 0.00052 0.00167
H17 0.01030 -0.00010 0.00639
H18 -0.14117 0.02184 -0.03005
H19 0.00271 -0.00899 -0.00021
H20 -0.00061 0.00031 -0.00025
H21 0.00147 0.00004 -0.00043
H22 0.00292 0.00359 0.00564
H23 0.00643 0.00362 -0.00591
H24 0.00071 -0.00059 -0.00026
Al1 -0.00020 0.00453 -0.00030
Al2 0.00312 -0.00383 0.00304
Al3 0.00105 0.00291 0.00259
Al4 0.04896 -0.00167 0.00368
Al5 0.00019 -0.00336 0.00001
Al6 0.02931 -0.01577 0.01962
Cs1 -0.00016 -0.00042 -0.00092
Cs2 0.00189 0.00075 -0.00193
Hg1 0.00002 -0.00041 -0.00009
Hg2 -0.00017 -0.00021 -0.00020

H18 moved by -0.01500 0.00000 0.00001
H1 0.00006 -0.00061 0.00009
H2 -0.00289 0.01007 0.00123
H3 0.00002 0.00090 0.00045
H4 0.00021 -0.00117 0.00111
H5 -0.00114 0.00090 0.00006
H6 0.00111 0.00086 -0.00016
H7 -0.00516 0.00558 0.00041
H8 -0.00367 0.00051 -0.00036
H9 0.00223 0.00206 -0.00217
H10 -0.00026 -0.00025 0.00026
H11 -0.00040 0.00083 -0.00067
H12 0.00220 -0.00905 -0.00094
H13 -0.00540 -0.00441 0.00321
H14 -0.00024 0.00075 0.00003
H15 -0.02086 -0.00200 0.00159
H16 0.00009 -0.00097 0.00068
H17 -0.01026 0.00004 -0.00674
H18 0.13680 -0.02312 0.03079
H19 -0.00260 0.00871 0.00014
H20 0.00054 -0.00012 0.00034
H21 -0.00198 -0.00032 0.00084
H22 -0.00298 -0.00387 -0.00506
H23 -0.00664 -0.00331 0.00613
H24 0.00065 -0.00054 -0.00017
Al1 -0.00049 -0.00390 0.00001
Al2 -0.00319 0.00351 -0.00282
Al3 -0.00007 -0.00298 -0.00288
Al4 -0.04253 0.00198 -0.00368
Al5 -0.00033 0.00327 -0.00046
Al6 -0.03099 0.01787 -0.02128
Cs1 0.00027 -0.00003 -0.00082
Cs2 -0.00171 -0.00045 0.00061
Hg1 -0.00013 -0.00054 0.00006
Hg2 -0.00022 -0.00024 0.00017

H18 moved by 0.00003 0.01500 0.00004
H1 0.00139 0.00216 0.00047
H2 -0.00291 0.01009 0.00122
H3 -0.00005 0.00146 0.00029
H4 0.00102 -0.00042 0.00036
H5 -0.00094 0.00153 -0.00009
H6 0.00080 0.00148 -0.00024
H7 -0.00574 0.00529 0.00059
H8 -0.00043 -0.00043 -0.00071
H9 0.00230 0.00283 -0.00405
H10 0.00036 0.00190 -0.00024
H11 -0.00028 0.00203 -0.00050
H12 0.00214 -0.00890 -0.00085
H13 0.00404 0.00173 -0.00261
H14 -0.00024 0.00076 0.00007
H15 -0.00182 -0.00208 0.00028
H16 0.00024 0.00020 0.00110
H17 -0.00157 -0.00183 -0.00142
H18 0.02281 -0.04671 0.02432
H19 -0.00455 0.01006 0.00002
H20 0.00019 0.00057 0.00017
H21 -0.00041 0.00107 0.00090
H22 0.00156 -0.00057 0.00222
H23 -0.00207 -0.00212 0.00261
H24 0.00068 -0.00049 -0.00020
Al1 -0.00060 -0.00721 0.00049
Al2 -0.00213 0.00250 0.00155
Al3 -0.00018 -0.00499 -0.00259
Al4 0.00483 0.01029 -0.00214
Al5 0.00032 -0.00157 -0.00072
Al6 -0.01924 0.02215 -0.01746
Cs1 0.00005 -0.00056 -0.00135
Cs2 0.00066 0.00076 -0.00174
Hg1 -0.00009 -0.00069 0.00002
Hg2 -0.00011 -0.00034 0.00023

H18 moved by -0.00003 -0.01500 -0.00004
H1 -0.00113 -0.00269 -0.00061
H2 -0.00297 0.01025 0.00123
H3 0.00003 -0.00150 -0.00071
H4 -0.00030 -0.00035 0.00136
H5 0.00105 -0.00166 -0.00001
H6 -0.00077 -0.00129 0.00011
H7 0.00556 -0.00564 -0.00048
H8 0.00050 0.00058 0.00101
H9 -0.00202 -0.00267 0.00408
H10 -0.00061 -0.00163 0.00039
H11 0.00026 -0.00219 0.00071
H12 0.00220 -0.00917 -0.00089
H13 -0.00408 -0.00208 0.00223
H14 -0.00021 0.00086 0.00004
H15 0.00205 0.00208 -0.00062
H16 0.00014 -0.00065 0.00125
H17 0.00155 0.00177 0.00089
H18 -0.02138 0.04667 -0.02450
H19 0.00453 -0.01016 -0.00008
H20 -0.00025 -0.00037 -0.00007
H21 -0.00011 -0.00133 -0.00049
H22 -0.00164 0.00032 -0.00161
H23 0.00180 0.00238 -0.00221
H24 0.00068 -0.00063 -0.00023
Al1 -0.00011 0.00777 -0.00080
Al2 0.00200 -0.00273 -0.00139
Al3 0.00118 0.00488 0.00228
Al4 -0.00508 -0.00979 0.00190
Al5 -0.00046 0.00144 0.00027
Al6 0.01834 -0.02174 0.01717
Cs1 0.00006 0.00012 -0.00039
Cs2 -0.00050 -0.00046 0.00046
Hg1 -0.00002 -0.00027 -0.00004
Hg2 -0.00027 -0.00012 -0.00025

H18 moved by 0.00004 0.00230 0.01482
H1 0.00020 0.00021 -0.00087
H2 -0.00301 0.01036 0.00127
H3 -0.00004 0.00000 -0.00023
H4 -0.00072 -0.00138 0.00233
H5 -0.00015 0.00017 -0.00041
H6 0.00002 0.00018 -0.00045
H7 0.00004 -0.00077 -0.00105
H8 0.00040 -0.00093 -0.00024
H9 -0.00206 -0.00368 0.00374
H10 -0.00038 -0.00021 -0.00004
H11 0.00009 0.00009 -0.00048
H12 0.00227 -0.00923 -0.00085
H13 0.00120 0.00102 -0.00266
H14 -0.00028 0.00091 0.00013
H15 0.00153 0.00014 -0.00306
H16 0.00026 0.00086 0.00223
H17 0.00942 -0.00039 0.00473
H18 -0.02613 0.01690 -0.06033
H19 -0.00135 0.00231 -0.00201
H20 -0.00027 0.00033 -0.00037
H21 0.00041 0.00081 -0.00011
H22 0.00495 0.00439 0.00647
H23 -0.00447 -0.00193 0.00246
H24 0.00074 -0.00067 -0.00022
Al1 -0.00071 -0.00124 0.00068
Al2 0.00197 0.00216 0.00293
Al3 0.00033 0.00016 0.00201
Al4 -0.00254 0.00029 0.01306
Al5 0.00055 -0.00518 0.00122
Al6 0.01999 -0.01352 0.02959
Cs1 -0.00017 -0.00107 -0.00159
Cs2 -0.00170 -0.00069 0.00241
Hg1 -0.00006 -0.00034 -0.00014
Hg2 -0.00030 -0.00009 -0.00019

H18 moved by -0.00004 -0.00230 -0.01482
H1 0.00009 -0.00070 0.00075
H2 -0.00287 0.00999 0.00118
H3 0.00002 -0.00005 -0.00022
H4 0.00144 0.00061 -0.00062
H5 0.00026 -0.00030 0.00032
H6 0.00002 0.00001 0.00031
H7 -0.00034 0.00056 0.00117
H8 -0.00034 0.00109 0.00055
H9 0.00234 0.00387 -0.00368
H10 0.00013 0.00046 0.00020
H11 -0.00011 -0.00027 0.00072
H12 0.00207 -0.00884 -0.00089
H13 -0.00133 -0.00144 0.00232
H14 -0.00017 0.00071 -0.00003
H15 -0.00130 -0.00013 0.00271
H16 0.00012 -0.00133 0.00012
H17 -0.00928 0.00029 -0.00515
H18 0.02790 -0.01765 0.05959
H19 0.00143 -0.00260 0.00190
H20 0.00022 -0.00014 0.00047
H21 -0.00094 -0.00109 0.00053
H22 -0.00514 -0.00475 -0.00602
H23 0.00429 0.00221 -0.00214
H24 0.00062 -0.00046 -0.00021
Al1 0.00002 0.00187 -0.00099
Al2 -0.00210 -0.00241 -0.00281
Al3 0.00065 -0.00029 -0.00238
Al4 0.00233 0.00028 -0.01326
Al5 -0.00070 0.00513 -0.00171
Al6 -0.02114 0.01485 -0.02939
Cs1 0.00027 0.00062 -0.00014
Cs2 0.00175 0.00088 -0.00351
Hg1 -0.00005 -0.00062 0.00011
Hg2 -0.00008 -0.00037 0.00016

H19 moved by 0.01500 0.00000 -0.00001
H1 -0.00107 -0.00023 -0.00007
H2 -0.00293 0.01016 0.00120
H3 -0.00152 0.00003 -0.00020
H4 0.00113 -0.00039 0.00087
H5 0.00482 -0.00554 0.00089
H6 0.00481 0.00558 -0.00101
H7 0.00086 -0.00013 0.00006
H8 0.00287 0.00167 0.00472
H9 0.00289 -0.00151 -0.00450
H10 0.00101 0.00013 0.00007
H11 -0.00075 -0.00006 0.00008
H12 0.00217 -0.00906 -0.00092
H13 0.00080 -0.00021 -0.00021
H14 -0.00022 0.00083 0.00007
H15 0.00281 0.00456 0.00054
H16 0.00025 -0.00022 0.00117
H17 0.00047 -0.00003 -0.00025
H18 0.00270 -0.00461 -0.00112
H19 -0.02792 -0.00020 -0.00029
H20 0.00010 0.00060 -0.00025
H21 -0.00013 -0.00064 0.00051
H22 -0.00094 -0.00012 0.00030
H23 0.00298 0.00012 0.00017
H24 0.00070 -0.00055 -0.00018
Al1 0.00915 0.00013 -0.00010
Al2 -0.00538 -0.00012 0.00011
Al3 -0.00439 -0.00005 -0.00015
Al4 -0.00476 0.00030 -0.00014
Al5 0.00040 -0.00007 -0.00021
Al6 0.01015 0.00044 0.00036
Cs1 -0.00148 -0.00022 -0.00085
Cs2 0.00057 0.00014 -0.00065
Hg1 -0.00002 -0.00048 -0.00002
Hg2 -0.00007 -0.00022 -0.00002

H19 moved by -0.01500 0.00000 0.00001
H1 0.00135 -0.00027 -0.00007
H2 -0.00296 0.01019 0.00125
H3 0.00150 -0.00009 -0.00027
H4 -0.00041 -0.00038 0.00085
H5 -0.00475 0.00547 -0.00100
H6 -0.00473 -0.00532 0.00086
H7 -0.00113 -0.00013 0.00005
H8 -0.00278 -0.00152 -0.00444
H9 -0.00266 0.00164 0.00458
H10 -0.00125 0.00013 0.00008
H11 0.00073 -0.00017 0.00019
H12 0.00218 -0.00901 -0.00082
H13 -0.00088 -0.00017 -0.00017
H14 -0.00023 0.00079 0.00004
H15 -0.00263 -0.00458 -0.00089
H16 0.00013 -0.00024 0.00118
H17 -0.00045 -0.00004 -0.00024
H18 -0.00260 0.00448 0.00029
H19 0.02799 0.00019 -0.00009
H20 -0.00016 -0.00041 0.00034
H21 -0.00038 0.00037 -0.00010
H22 0.00084 -0.00015 0.00028
H23 -0.00321 0.00015 0.00016
H24 0.00066 -0.00058 -0.00025
Al1 -0.00984 -0.00002 -0.00010
Al2 0.00525 -0.00016 0.00007
Al3 0.00536 -0.00004 -0.00014
Al4 0.00503 0.00026 -0.00013
Al5 -0.00053 0.00003 -0.00023
Al6 -0.01022 0.00032 0.00030
Cs1 0.00159 -0.00021 -0.00090
Cs2 -0.00039 0.00017 -0.00067
Hg1 -0.00009 -0.00048 -0.00001
Hg2 -0.00031 -0.00024 -0.00001

H19 moved by 0.00003 0.01500 0.00004
H1 0.00015 0.00453 -0.00166
H2 -0.00293 0.01009 0.00141
H3 0.00001 0.01030 0.00796
H4 0.00034 -0.00109 0.00208
H5 -0.00551 0.00532 -0.00144
H6 0.00550 0.00540 -0.00143
H7 -0.00014 0.00446 0.00043
H8 0.00360 -0.00043 0.00461
H9 -0.00341 -0.00048 0.00449
H10 -0.00014 -0.00222 -0.00126
H11 -0.00001 0.00897 -0.00865
H12 0.00222 -0.00902 -0.00103
H13 -0.00003 -0.00149 -0.00015
H14 -0.00023 0.00074 0.00017
H15 0.00883 0.00997 0.00074
H16 0.00016 0.00134 0.00024
H17 0.00001 0.00009 -0.00214
H18 -0.00870 0.01000 0.00052
H19 -0.00024 -0.13394 -0.02783
H20 0.00031 0.00178 -0.00039
H21 -0.00059 0.00156 -0.00023
H22 -0.00004 0.00457 0.00219
H23 -0.00011 0.00019 0.00195
H24 0.00067 -0.00049 -0.00031
Al1 -0.00017 0.05570 0.00113
Al2 -0.00009 0.00542 -0.00080
Al3 0.00052 -0.00545 0.00474
Al4 0.00016 -0.00044 0.00196
Al5 -0.00009 -0.01000 0.00256
Al6 0.00008 0.02625 0.01107
Cs1 0.00008 0.00130 -0.00218
Cs2 0.00008 -0.00280 0.00114
Hg1 -0.00006 -0.00045 0.00007
Hg2 -0.00018 0.00031 0.00001

H19 moved by -0.00003 -0.01500 -0.00004
H1 0.00013 -0.00505 0.00154
H2 -0.00295 0.01025 0.00104
H3 -0.00003 -0.01028 -0.00824
H4 0.00037 0.00032 -0.00035
H5 0.00556 -0.00543 0.00133
H6 -0.00540 -0.00519 0.00128
H7 -0.00012 -0.00475 -0.00032
H8 -0.00348 0.00064 -0.00423
H9 0.00361 0.00066 -0.00432
H10 -0.00011 0.00245 0.00141
H11 -0.00001 -0.00912 0.00879
H12 0.00213 -0.00905 -0.00072
H13 -0.00005 0.00114 -0.00021
H14 -0.00022 0.00087 -0.00006
H15 -0.00882 -0.01011 -0.00108
H16 0.00022 -0.00179 0.00210
H17 0.00001 -0.00015 0.00168
H18 0.00898 -0.01024 -0.00135
H19 0.00029 0.13002 0.03008
H20 -0.00036 -0.00158 0.00048
H21 0.00007 -0.00182 0.00063
H22 -0.00005 -0.00481 -0.00160
H23 -0.00011 0.00013 -0.00164
H24 0.00069 -0.00064 -0.00013
Al1 -0.00050 -0.04919 -0.00170
Al2 -0.00003 -0.00570 0.00100
Al3 0.00045 0.00537 -0.00501
Al4 0.00011 0.00094 -0.00222
Al5 -0.00005 0.00989 -0.00302
Al6 -0.00016 -0.02790 -0.01303
Cs1 0.00002 -0.00173 0.00045
Cs2 0.00009 0.00309 -0.00248
Hg1 -0.00005 -0.00051 -0.00009
Hg2 -0.00020 -0.00076 -0.00004

H19 moved by 0.00004 0.00230 0.01482
H1 0.00014 0.00096 -0.00365
H2 -0.00301 0.01034 0.00135
H3 0.00001 0.01323 0.00544
H4 0.00033 -0.00070 0.00236
H5 -0.00111 0.00129 -0.00134
H6 0.00118 0.00146 -0.00135
H7 -0.00013 0.00099 -0.00040
H8 0.00596 0.00192 0.00694
H9 -0.00576 0.00187 0.00686
H10 -0.00013 -0.00155 -0.00053
H11 -0.00002 -0.00390 0.00158
H12 0.00224 -0.00928 -0.00098
H13 -0.00003 -0.00061 -0.00153
H14 -0.00026 0.00093 0.00018
H15 0.00160 0.00158 -0.00197
H16 0.00019 0.00002 0.00159
H17 0.00001 -0.00007 -0.00109
H18 -0.00147 0.00156 -0.00222
H19 -0.00019 -0.04737 -0.06080
H20 -0.00030 0.00008 -0.00036
H21 0.00000 -0.00015 -0.00019
H22 -0.00004 0.00251 0.00015
H23 -0.00011 0.00107 -0.00089
H24 0.00073 -0.00072 -0.00028
Al1 -0.00032 0.00152 0.01559
Al2 -0.00008 0.00169 0.00193
Al3 0.00049 -0.00106 0.00341
Al4 0.00015 -0.00034 0.00228
Al5 -0.00007 0.00037 0.00127
Al6 0.00009 0.02253 0.03223
Cs1 0.00010 0.00001 -0.00312
Cs2 0.00008 0.00031 -0.00171
Hg1 -0.00005 -0.00041 0.00001
Hg2 -0.00017 -0.00008 -0.00074

H19 moved by -0.00004 -0.00230 -0.01482
H1 0.00014 -0.00148 0.00351
H2 -0.00288 0.01001 0.00110
H3 -0.00003 -0.01312 -0.00583
H4 0.00038 -0.00007 -0.00066
H5 0.00130 -0.00149 0.00127
H6 -0.00122 -0.00134 0.00123
H7 -0.00013 -0.00129 0.00051
H8 -0.00602 -0.00178 -0.00676
H9 0.00614 -0.00175 -0.00688
H10 -0.00012 0.00184 0.00071
H11 0.00000 0.00368 -0.00130
H12 0.00211 -0.00879 -0.00076
H13 -0.00005 0.00025 0.00117
H14 -0.00019 0.00068 -0.00007
H15 -0.00142 -0.00155 0.00164
H16 0.00018 -0.00048 0.00077
H17 0.00002 -0.00001 0.00060
H18 0.00157 -0.00163 0.00141
H19 0.00026 0.04988 0.06234
H20 0.00024 0.00010 0.00046
H21 -0.00052 -0.00013 0.00062
H22 -0.00006 -0.00280 0.00044
H23 -0.00011 -0.00081 0.00124
H24 0.00063 -0.00041 -0.00015
Al1 -0.00037 -0.00115 -0.01586
Al2 -0.00004 -0.00200 -0.00179
Al3 0.00048 0.00100 -0.00380
Al4 0.00012 0.00096 -0.00255
Al5 -0.00007 -0.00037 -0.00175
Al6 -0.00017 -0.02455 -0.03335
Cs1 0.00001 -0.00046 0.00140
Cs2 0.00009 0.00000 0.00040
Hg1 -0.00006 -0.00055 -0.00004
Hg2 -0.00021 -0.00039 0.00071

H20 moved by 0.01500 0.00000 -0.00001
H1 0.00674 0.00263 -0.00634
H2 -0.00305 0.01013 0.00116
H3 0.00005 0.00090 -0.00038
H4 0.00035 -0.00159 0.00013
H5 0.00368 -0.00060 0.00047
H6 -0.00203 -0.00201 0.00233
H7 0.00266 0.00337 0.00530
H8 0.00112 -0.00078 0.00004
H9 -0.00087 -0.00064 0.00007
H10 0.00258 -0.00813 -0.00023
H11 0.00513 0.00412 -0.00332
H12 0.00235 -0.00906 -0.00049
H13 0.00034 -0.00098 0.00052
H14 -0.00021 0.00091 -0.00004
H15 0.00181 0.00015 -0.00088
H16 0.00983 0.00055 0.00767
H17 0.00010 0.00098 0.00029
H18 -0.00051 0.00017 -0.00069
H19 0.00017 0.00021 -0.00037
H20 -0.14305 0.02878 -0.03931
H21 0.02083 0.00108 -0.00077
H22 0.00497 -0.00615 -0.00059
H23 0.00003 0.00066 0.00004
H24 0.00078 -0.00059 -0.00030
Al1 0.00255 -0.00309 0.00251
Al2 0.00010 0.00401 0.00017
Al3 0.03929 -0.02268 0.02689
Al4 0.00034 -0.00293 0.00025
Al5 0.04315 -0.00157 0.00476
Al6 0.00056 0.00333 0.00322
Cs1 0.00010 0.00001 -0.00137
Cs2 0.00017 0.00027 -0.00111
Hg1 0.00025 -0.00080 0.00061
Hg2 -0.00027 -0.00070 -0.00024

H20 moved by -0.01500 0.00000 0.00001
H1 -0.00647 -0.00316 0.00633
H2 -0.00283 0.01021 0.00129
H3 -0.00005 -0.00094 -0.00007
H4 0.00036 0.00083 0.00158
H5 -0.00362 0.00047 -0.00056
H6 0.00209 0.00228 -0.00257
H7 -0.00297 -0.00366 -0.00518
H8 -0.00106 0.00095 0.00026
H9 0.00114 0.00078 0.00003
H10 -0.00288 0.00840 0.00038
H11 -0.00516 -0.00438 0.00359
H12 0.00200 -0.00901 -0.00126
H13 -0.00042 0.00063 -0.00089
H14 -0.00024 0.00070 0.00015
H15 -0.00165 -0.00015 0.00055
H16 -0.00948 -0.00104 -0.00545
H17 -0.00007 -0.00106 -0.00077
H18 0.00064 -0.00027 -0.00013
H19 -0.00010 -0.00046 0.00029
H20 0.14719 -0.02713 0.03776
H21 -0.02105 -0.00131 0.00115
H22 -0.00509 0.00599 0.00120
H23 -0.00025 -0.00039 0.00030
H24 0.00059 -0.00054 -0.00013
Al1 -0.00331 0.00373 -0.00285
Al2 -0.00022 -0.00431 0.00001
Al3 -0.03643 0.02073 -0.02495
Al4 -0.00007 0.00354 -0.00051
Al5 -0.04944 0.00176 -0.00569
Al6 -0.00063 -0.00286 -0.00291
Cs1 0.00001 -0.00046 -0.00035
Cs2 0.00000 0.00002 -0.00020
Hg1 -0.00036 -0.00016 -0.00063
Hg2 -0.00011 0.00025 0.00022

H20 moved by 0.00003 0.01500 0.00004
H1 -0.00172 -0.00242 0.00257
H2 -0.00304 0.01039 0.00123
H3 0.00067 -0.00028 -0.00055
H4 0.00040 0.00087 0.00146
H5 -0.00036 -0.00063 -0.00087
H6 0.00192 0.00267 -0.00406
H7 0.00158 -0.00053 0.00216
H8 -0.00080 0.00157 0.00015
H9 0.00079 0.00142 -0.00002
H10 -0.00462 0.00953 0.00026
H11 0.00398 0.00183 -0.00214
H12 0.00211 -0.00920 -0.00108
H13 -0.00030 0.00178 -0.00060
H14 -0.00020 0.00076 0.00027
H15 -0.00012 0.00120 0.00063
H16 -0.00148 -0.00197 0.00001
H17 0.00000 0.00037 -0.00010
H18 0.00027 0.00042 -0.00025
H19 0.00054 0.00155 -0.00031
H20 0.02681 -0.04745 0.02351
H21 -0.00142 -0.00214 0.00075
H22 -0.00552 0.00558 0.00124
H23 0.00112 0.00264 0.00073
H24 0.00052 -0.00065 -0.00016
Al1 -0.00236 0.00297 0.00113
Al2 -0.00034 -0.00747 0.00057
Al3 -0.02251 0.02451 -0.02008
Al4 0.00041 -0.00136 -0.00086
Al5 0.00486 0.00913 -0.00162
Al6 -0.00071 -0.00477 -0.00235
Cs1 0.00020 -0.00043 -0.00030
Cs2 -0.00003 0.00024 -0.00083
Hg1 -0.00035 0.00023 -0.00007
Hg2 -0.00027 -0.00038 -0.00045

H20 moved by -0.00003 -0.01500 -0.00004
H1 0.00205 0.00194 -0.00275
H2 -0.00284 0.00996 0.00122
H3 -0.00070 0.00025 0.00011
H4 0.00031 -0.00165 0.00024
H5 0.00047 0.00051 0.00078
H6 -0.00190 -0.00250 0.00398
H7 -0.00186 0.00022 -0.00207
H8 0.00088 -0.00141 0.00015
H9 -0.00053 -0.00129 0.00011
H10 0.00446 -0.00943 -0.00011
H11 -0.00405 -0.00202 0.00239
H12 0.00224 -0.00888 -0.00066
H13 0.00022 -0.00216 0.00025
H14 -0.00025 0.00085 -0.00016
H15 0.00028 -0.00121 -0.00096
H16 0.00189 0.00150 0.00239
H17 0.00002 -0.00046 -0.00038
H18 -0.00015 -0.00053 -0.00058
H19 -0.00047 -0.00181 0.00023
H20 -0.02826 0.04751 -0.02413
H21 0.00084 0.00187 -0.00033
H22 0.00534 -0.00579 -0.00065
H23 -0.00132 -0.00233 -0.00038
H24 0.00083 -0.00048 -0.00027
Al1 0.00167 -0.00242 -0.00141
Al2 0.00024 0.00724 -0.00038
Al3 0.02438 -0.02446 0.02042
Al4 -0.00013 0.00200 0.00059
Al5 -0.00446 -0.00913 0.00114
Al6 0.00061 0.00529 0.00268
Cs1 -0.00009 -0.00001 -0.00143
Cs2 0.00021 0.00006 -0.00049
Hg1 0.00024 -0.00119 0.00004
Hg2 -0.00011 -0.00009 0.00042

H20 moved by 0.00004 0.00230 0.01482
H1 -0.00426 -0.00200 0.00240
H2 -0.00306 0.01041 0.00111
H3 -0.00128 -0.00087 0.00141
H4 0.00053 -0.00001 0.00049
H5 0.00053 -0.00102 -0.00047
H6 -0.00195 -0.00359 0.00366
H7 0.00469 0.00410 0.00643
H8 -0.00014 0.00021 -0.00024
H9 0.00012 0.00010 -0.00043
H10 -0.00137 0.00186 -0.00167
H11 0.00111 0.00130 -0.00216
H12 0.00239 -0.00928 -0.00060
H13 0.00004 -0.00003 -0.00088
H14 -0.00026 0.00119 -0.00012
H15 0.00069 0.00087 -0.00048
H16 0.00893 0.00047 0.00608
H17 0.00003 0.00130 0.00083
H18 -0.00020 0.00014 -0.00083
H19 -0.00019 -0.00029 -0.00043
H20 -0.03499 0.01706 -0.05481
H21 0.00063 0.00011 -0.00296
H22 0.00037 -0.00105 -0.00085
H23 -0.00011 0.00066 -0.00081
H24 0.00081 -0.00060 -0.00021
Al1 0.00178 0.00243 0.00266
Al2 -0.00033 -0.00144 0.00153
Al3 0.02520 -0.01663 0.02998
Al4 0.00062 -0.00464 0.00146
Al5 0.00032 0.00034 0.01126
Al6 -0.00014 0.00056 0.00265
Cs1 -0.00011 -0.00001 -0.00242
Cs2 0.00020 -0.00010 -0.00252
Hg1 -0.00023 -0.00062 0.00103
Hg2 -0.00033 -0.00090 -0.00007

H20 moved by -0.00004 -0.00230 -0.01482
H1 0.00450 0.00150 -0.00251
H2 -0.00282 0.00994 0.00134
H3 0.00125 0.00082 -0.00184
H4 0.00019 -0.00076 0.00124
H5 -0.00040 0.00089 0.00037
H6 0.00196 0.00372 -0.00375
H7 -0.00487 -0.00430 -0.00619
H8 0.00021 -0.00005 0.00054
H9 0.00014 0.00003 0.00053
H10 0.00110 -0.00156 0.00185
H11 -0.00108 -0.00141 0.00236
H12 0.00196 -0.00879 -0.00114
H13 -0.00012 -0.00033 0.00051
H14 -0.00019 0.00043 0.00023
H15 -0.00051 -0.00086 0.00013
H16 -0.00867 -0.00092 -0.00378
H17 0.00000 -0.00136 -0.00131
H18 0.00032 -0.00024 0.00000
H19 0.00025 0.00004 0.00034
H20 0.03342 -0.01611 0.05463
H21 -0.00120 -0.00038 0.00340
H22 -0.00044 0.00071 0.00143
H23 -0.00012 -0.00039 0.00115
H24 0.00054 -0.00053 -0.00023
Al1 -0.00245 -0.00185 -0.00290
Al2 0.00020 0.00113 -0.00135
Al3 -0.02311 0.01572 -0.03023
Al4 -0.00033 0.00521 -0.00169
Al5 -0.00003 -0.00038 -0.01173
Al6 0.00007 -0.00002 -0.00226
Cs1 0.00021 -0.00043 0.00069
Cs2 -0.00003 0.00040 0.00120
Hg1 0.00013 -0.00033 -0.00107
Hg2 -0.00006 0.00046 0.00003

H21 moved by 0.01500 0.00000 -0.00001
H1 0.00682 -0.00324 0.00644
H2 -0.00271 0.00990 0.00148
H3 0.00004 -0.00097 -0.00005
H4 0.00024 0.00077 0.00158
H5 -0.00202 0.00210 -0.00256
H6 0.00368 0.00062 -0.00057
H7 0.00268 -0.00371 -0.00529
H8 -0.00097 0.00079 0.00012
H9 0.00121 0.00092 0.00016
H10 0.00269 0.00832 0.00038
H11 0.00509 -0.00429 0.00347
H12 0.00221 -0.00909 -0.00085
H13 0.00034 0.00062 -0.00089
H14 -0.00024 0.00100 -0.00009
H15 -0.00048 -0.00021 0.00010
H16 0.00978 -0.00107 -0.00580
H17 0.00010 -0.00107 -0.00079
H18 0.00179 -0.00020 0.00029
H19 0.00015 -0.00045 0.00027
H20 0.02077 -0.00106 0.00108
H21 -0.14792 -0.02740 0.03873
H22 0.00496 0.00576 0.00107
H23 0.00001 -0.00040 0.00031
H24 0.00086 -0.00050 -0.00040
Al1 0.00263 0.00384 -0.00276
Al2 0.00005 -0.00431 0.00003
Al3 0.03780 0.02115 -0.02525
Al4 0.00035 0.00354 -0.00056
Al5 0.04931 0.00179 -0.00579
Al6 0.00055 -0.00281 -0.00283
Cs1 0.00010 -0.00045 -0.00036
Cs2 0.00020 0.00001 -0.00019
Hg1 0.00020 -0.00017 -0.00070
Hg2 -0.00024 0.00026 0.00021

H21 moved by -0.01500 0.00000 0.00001
H1 -0.00653 0.00271 -0.00644
H2 -0.00317 0.01045 0.00097
H3 -0.00008 0.00092 -0.00040
H4 0.00047 -0.00153 0.00014
H5 0.00211 -0.00215 0.00236
H6 -0.00359 -0.00043 0.00044
H7 -0.00290 0.00343 0.00540
H8 0.00103 -0.00062 0.00018
H9 -0.00094 -0.00078 -0.00006
H10 -0.00289 -0.00805 -0.00023
H11 -0.00510 0.00403 -0.00320
H12 0.00213 -0.00898 -0.00089
H13 -0.00042 -0.00097 0.00052
H14 -0.00021 0.00061 0.00020
H15 0.00063 0.00022 -0.00043
H16 -0.00938 0.00059 0.00802
H17 -0.00007 0.00099 0.00030
H18 -0.00166 0.00010 -0.00111
H19 -0.00009 0.00021 -0.00035
H20 -0.02112 0.00129 -0.00102
H21 0.14321 0.02862 -0.03996
H22 -0.00504 -0.00593 -0.00047
H23 -0.00023 0.00068 0.00003
H24 0.00050 -0.00063 -0.00004
Al1 -0.00325 -0.00320 0.00242
Al2 -0.00018 0.00400 0.00014
Al3 -0.03873 -0.02313 0.02720
Al4 -0.00008 -0.00293 0.00029
Al5 -0.04330 -0.00160 0.00484
Al6 -0.00061 0.00328 0.00314
Cs1 0.00000 0.00000 -0.00136
Cs2 -0.00002 0.00028 -0.00113
Hg1 -0.00031 -0.00078 0.00068
Hg2 -0.00014 -0.00071 -0.00023

H21 moved by 0.00003 0.01500 0.00004
H1 0.00208 -0.00249 0.00266
H2 -0.00286 0.01020 0.00142
H3 -0.00070 -0.00029 -0.00055
H4 0.00023 0.00087 0.00147
H5 -0.00188 0.00257 -0.00415
H6 0.00046 -0.00047 -0.00089
H7 -0.00184 -0.00054 0.00218
H8 -0.00062 0.00143 0.00009
H9 0.00096 0.00154 0.00004
H10 0.00441 0.00947 0.00027
H11 -0.00395 0.00176 -0.00208
H12 0.00234 -0.00923 -0.00093
H13 0.00022 0.00179 -0.00058
H14 -0.00014 0.00100 -0.00003
H15 -0.00012 0.00047 -0.00001
H16 0.00185 -0.00201 -0.00010
H17 0.00002 0.00037 -0.00011
H18 0.00024 0.00115 0.00037
H19 -0.00047 0.00156 -0.00031
H20 0.00123 -0.00191 0.00060
H21 -0.02772 -0.04782 0.02418
H22 0.00532 0.00543 0.00110
H23 -0.00136 0.00270 0.00074
H24 0.00076 -0.00065 -0.00029
Al1 0.00175 0.00303 0.00110
Al2 0.00019 -0.00749 0.00059
Al3 0.02389 0.02481 -0.02035
Al4 -0.00012 -0.00133 -0.00087
Al5 -0.00494 0.00914 -0.00157
Al6 0.00059 -0.00472 -0.00232
Cs1 -0.00009 -0.00044 -0.00029
Cs2 0.00021 0.00024 -0.00083
Hg1 0.00022 0.00023 -0.00011
Hg2 -0.00010 -0.00038 -0.00045

H21 moved by -0.00003 -0.01500 -0.00004
H1 -0.00185 0.00201 -0.00284
H2 -0.00302 0.01015 0.00103
H3 0.00068 0.00026 0.00011
H4 0.00049 -0.00165 0.00024
H5 0.00202 -0.00272 0.00411
H6 -0.00043 0.00067 0.00076
H7 0.00160 0.00023 -0.00209
H8 0.00069 -0.00127 0.00021
H9 -0.00071 -0.00141 0.00006
H10 -0.00474 -0.00937 -0.00013
H11 0.00398 -0.00195 0.00233
H12 0.00201 -0.00884 -0.00081
H13 -0.00031 -0.00217 0.00023
H14 -0.00031 0.00062 0.00014
H15 0.00028 -0.00048 -0.00033
H16 -0.00151 0.00154 0.00250
H17 0.00000 -0.00046 -0.00038
H18 -0.00012 -0.00126 -0.00118
H19 0.00054 -0.00182 0.00023
H20 -0.00123 0.00211 -0.00050
H21 0.02861 0.04743 -0.02451
H22 -0.00533 -0.00564 -0.00051
H23 0.00112 -0.00239 -0.00039
H24 0.00060 -0.00048 -0.00014
Al1 -0.00245 -0.00247 -0.00138
Al2 -0.00033 0.00726 -0.00040
Al3 -0.02384 -0.02476 0.02071
Al4 0.00039 0.00197 0.00059
Al5 0.00427 -0.00914 0.00110
Al6 -0.00064 0.00524 0.00265
Cs1 0.00020 0.00000 -0.00144
Cs2 -0.00004 0.00006 -0.00049
Hg1 -0.00032 -0.00118 0.00009
Hg2 -0.00027 -0.00008 0.00042

H21 moved by 0.00004 0.00230 0.01482
H1 0.00454 -0.00199 0.00239
H2 -0.00317 0.01062 0.00107
H3 0.00124 -0.00085 0.00138
H4 0.00023 -0.00001 0.00054
H5 0.00201 -0.00371 0.00365
H6 -0.00043 -0.00085 -0.00050
H7 -0.00494 0.00410 0.00648
H8 0.00005 0.00012 -0.00032
H9 0.00031 0.00021 -0.00035
H10 0.00117 0.00197 -0.00164
H11 -0.00108 0.00126 -0.00210
H12 0.00213 -0.00904 -0.00082
H13 -0.00012 -0.00001 -0.00089
H14 -0.00027 0.00084 0.00009
H15 0.00034 0.00019 -0.00058
H16 -0.00854 0.00045 0.00634
H17 0.00000 0.00130 0.00081
H18 -0.00054 0.00082 -0.00072
H19 0.00025 -0.00029 -0.00043
H20 -0.00072 0.00033 -0.00312
H21 0.03464 0.01702 -0.05508
H22 -0.00039 -0.00097 -0.00074
H23 -0.00012 0.00066 -0.00079
H24 0.00056 -0.00075 0.00000
Al1 -0.00242 0.00238 0.00263
Al2 0.00020 -0.00151 0.00147
Al3 -0.02446 -0.01687 0.03011
Al4 -0.00036 -0.00462 0.00150
Al5 -0.00042 0.00040 0.01108
Al6 0.00009 0.00052 0.00261
Cs1 0.00022 0.00000 -0.00238
Cs2 -0.00005 -0.00011 -0.00250
Hg1 0.00010 -0.00068 0.00087
Hg2 -0.00005 -0.00094 -0.00009

H21 moved by -0.00004 -0.00230 -0.01482
H1 -0.00423 0.00149 -0.00250
H2 -0.00272 0.00973 0.00137
H3 -0.00126 0.00081 -0.00181
H4 0.00048 -0.00076 0.00118
H5 -0.00187 0.00352 -0.00369
H6 0.00045 0.00104 0.00036
H7 0.00458 -0.00430 -0.00624
H8 0.00002 0.00004 0.00062
H9 -0.00006 -0.00008 0.00044
H10 -0.00139 -0.00168 0.00182
H11 0.00100 -0.00137 0.00229
H12 0.00222 -0.00904 -0.00092
H13 0.00003 -0.00035 0.00052
H14 -0.00018 0.00077 0.00003
H15 -0.00017 -0.00019 0.00023
H16 0.00903 -0.00090 -0.00405
H17 0.00003 -0.00136 -0.00129
H18 0.00064 -0.00092 -0.00011
H19 -0.00019 0.00004 0.00033
H20 0.00070 -0.00014 0.00323
H21 -0.03367 -0.01655 0.05525
H22 0.00026 0.00063 0.00132
H23 -0.00010 -0.00039 0.00112
H24 0.00081 -0.00037 -0.00044
Al1 0.00171 -0.00180 -0.00288
Al2 -0.00032 0.00120 -0.00128
Al3 0.02433 0.01597 -0.03039
Al4 0.00061 0.00518 -0.00174
Al5 -0.00015 -0.00044 -0.01154
Al6 -0.00016 0.00002 -0.00222
Cs1 -0.00011 -0.00044 0.00065
Cs2 0.00023 0.00040 0.00118
Hg1 -0.00022 -0.00027 -0.00092
Hg2 -0.00032 0.00049 0.00005

H22 moved by 0.01500 0.00000 -0.00001
H1 -0.00052 -0.00015 -0.00014
H2 -0.00265 0.01010 0.00174
H3 0.00004 -0.00001 -0.00023
H4 0.00099 -0.00043 0.00083
H5 0.00021 0.00043 -0.00043
H6 0.00015 -0.00039 0.00033
H7 0.00109 -0.00014 0.00006
H8 0.00253 -0.00422 -0.00042
H9 0.00270 0.00444 0.00060
H10 0.00083 0.00011 0.00009
H11 -0.00108 -0.00008 0.00014
H12 0.00225 -0.00870 -0.00051
H13 0.00285 -0.00017 -0.00015
H14 -0.00023 0.00083 -0.00030
H15 0.00303 -0.00159 -0.00497
H16 -0.00076 -0.00023 0.00124
H17 0.00090 -0.00004 -0.00024
H18 0.00301 0.00153 0.00445
H19 -0.00086 -0.00012 -0.00003
H20 0.00503 -0.00537 0.00129
H21 0.00471 0.00515 -0.00095
H22 -0.02795 -0.00047 0.00015
H23 0.00057 0.00014 0.00019
H24 0.00089 -0.00077 -0.00039
Al1 0.00020 0.00023 -0.00017
Al2 -0.00475 -0.00011 0.00013
Al3 -0.00437 -0.00006 -0.00021
Al4 -0.00552 0.00031 -0.00013
Al5 0.00764 0.00044 -0.00039
Al6 0.00909 0.00010 -0.00007
Cs1 -0.00001 -0.00022 -0.00088
Cs2 0.00027 0.00015 -0.00066
Hg1 -0.00026 -0.00047 0.00002
Hg2 0.00001 -0.00023 -0.00001

H22 moved by -0.01500 0.00000 0.00001
H1 0.00080 -0.00030 -0.00003
H2 -0.00324 0.01025 0.00070
H3 -0.00007 -0.00003 -0.00022
H4 -0.00028 -0.00034 0.00088
H5 -0.00009 -0.00056 0.00034
H6 -0.00012 0.00058 -0.00046
H7 -0.00136 -0.00014 0.00006
H8 -0.00245 0.00440 0.00072
H9 -0.00245 -0.00428 -0.00050
H10 -0.00108 0.00013 0.00007
H11 0.00106 -0.00009 0.00010
H12 0.00210 -0.00938 -0.00125
H13 -0.00294 -0.00018 -0.00020
H14 -0.00022 0.00079 0.00040
H15 -0.00285 0.00160 0.00466
H16 0.00113 -0.00021 0.00112
H17 -0.00088 -0.00004 -0.00025
H18 -0.00290 -0.00163 -0.00525
H19 0.00092 -0.00013 -0.00005
H20 -0.00504 0.00551 -0.00118
H21 -0.00528 -0.00548 0.00138
H22 0.02785 0.00002 0.00084
H23 -0.00080 0.00014 0.00017
H24 0.00047 -0.00036 -0.00005
Al1 -0.00089 0.00035 -0.00014
Al2 0.00462 -0.00014 0.00006
Al3 0.00534 -0.00006 -0.00015
Al4 0.00579 0.00028 -0.00012
Al5 -0.00776 0.00008 -0.00013
Al6 -0.00916 -0.00001 0.00003
Cs1 0.00012 -0.00023 -0.00085
Cs2 -0.00009 0.00015 -0.00065
Hg1 0.00015 -0.00048 -0.00003
Hg2 -0.00039 -0.00022 -0.00002

H22 moved by 0.00003 0.01500 0.00004
H1 0.00012 0.00816 -0.00869
H2 -0.00345 0.01069 0.00054
H3 -0.00001 0.00170 -0.00091
H4 0.00038 0.00046 -0.00142
H5 0.00038 0.00168 -0.00062
H6 -0.00031 0.00186 -0.00065
H7 -0.00014 -0.00256 -0.00129
H8 -0.00845 0.00991 0.00075
H9 0.00867 0.00995 0.00058
H10 -0.00011 0.00445 0.00051
H11 -0.00001 0.00417 -0.00135
H12 0.00216 -0.00925 -0.00072
H13 -0.00003 0.00016 0.00165
H14 -0.00003 0.00105 -0.00047
H15 -0.00358 -0.00050 0.00443
H16 0.00043 0.00870 0.00902
H17 0.00002 -0.00061 0.00099
H18 0.00378 -0.00054 0.00426
H19 0.00005 0.00454 0.00192
H20 -0.00606 0.00578 -0.00170
H21 0.00556 0.00540 -0.00147
H22 -0.00036 -0.14962 -0.03827
H23 -0.00011 -0.00083 0.00014
H24 0.00075 -0.00074 -0.00001
Al1 -0.00037 -0.00946 0.00213
Al2 -0.00009 -0.00093 0.00283
Al3 0.00055 -0.00514 0.00481
Al4 0.00008 0.00583 -0.00056
Al5 0.00026 0.05750 0.00188
Al6 0.00002 0.04101 0.02331
Cs1 0.00005 -0.00079 -0.00112
Cs2 0.00008 0.00111 -0.00169
Hg1 -0.00003 -0.00123 -0.00004
Hg2 -0.00020 -0.00192 0.00121

H22 moved by -0.00003 -0.01500 -0.00004
H1 0.00015 -0.00868 0.00865
H2 -0.00242 0.00964 0.00192
H3 -0.00001 -0.00175 0.00047
H4 0.00033 -0.00123 0.00312
H5 -0.00026 -0.00182 0.00054
H6 0.00034 -0.00168 0.00052
H7 -0.00013 0.00231 0.00140
H8 0.00837 -0.00963 -0.00046
H9 -0.00827 -0.00969 -0.00049
H10 -0.00014 -0.00418 -0.00034
H11 -0.00001 -0.00432 0.00158
H12 0.00219 -0.00881 -0.00101
H13 -0.00006 -0.00056 -0.00198
H14 -0.00042 0.00056 0.00059
H15 0.00381 0.00044 -0.00486
H16 -0.00005 -0.00922 -0.00681
H17 0.00000 0.00054 -0.00148
H18 -0.00373 0.00038 -0.00517
H19 0.00001 -0.00484 -0.00201
H20 0.00607 -0.00561 0.00181
H21 -0.00615 -0.00568 0.00190
H22 0.00028 0.15280 0.03610
H23 -0.00012 0.00109 0.00020
H24 0.00061 -0.00038 -0.00042
Al1 -0.00032 0.01010 -0.00242
Al2 -0.00003 0.00073 -0.00267
Al3 0.00042 0.00501 -0.00519
Al4 0.00019 -0.00525 0.00026
Al5 -0.00043 -0.06402 -0.00229
Al6 -0.00009 -0.03754 -0.02006
Cs1 0.00006 0.00036 -0.00061
Cs2 0.00009 -0.00082 0.00038
Hg1 -0.00008 0.00027 0.00002
Hg2 -0.00018 0.00147 -0.00123

H22 moved by 0.00004 0.00230 0.01482
H1 0.00012 -0.00366 0.00108
H2 -0.00273 0.01052 0.00180
H3 -0.00001 0.00010 0.00035
H4 0.00042 -0.00009 -0.00026
H5 -0.00019 -0.00001 -0.00040
H6 0.00026 0.00017 -0.00042
H7 -0.00014 -0.00185 -0.00067
H8 -0.00133 0.00151 -0.00153
H9 0.00149 0.00150 -0.00166
H10 -0.00014 0.00117 -0.00025
H11 -0.00001 0.00080 -0.00270
H12 0.00228 -0.00864 -0.00022
H13 -0.00005 0.00082 -0.00112
H14 -0.00037 0.00111 0.00062
H15 -0.00578 0.00179 0.00649
H16 0.00044 0.00929 0.00694
H17 0.00002 -0.00016 0.00127
H18 0.00600 0.00176 0.00632
H19 0.00004 0.00247 -0.00018
H20 -0.00186 0.00192 -0.00150
H21 0.00143 0.00155 -0.00122
H22 -0.00053 -0.06142 -0.06855
H23 -0.00012 0.00012 -0.00114
H24 0.00077 -0.00035 -0.00009
Al1 -0.00036 0.00038 0.00081
Al2 -0.00004 -0.00091 0.00304
Al3 0.00056 -0.00101 0.00379
Al4 0.00009 0.00213 0.00210
Al5 -0.00011 0.00271 0.01146
Al6 -0.00005 0.03748 0.03952
Cs1 0.00005 -0.00035 -0.00205
Cs2 0.00008 0.00055 -0.00216
Hg1 -0.00004 -0.00078 0.00021
Hg2 -0.00020 -0.00061 0.00032

H22 moved by -0.00004 -0.00230 -0.01482
H1 0.00016 0.00319 -0.00125
H2 -0.00318 0.00983 0.00062
H3 -0.00001 -0.00013 -0.00079
H4 0.00029 -0.00067 0.00198
H5 0.00031 -0.00011 0.00029
H6 -0.00023 0.00003 0.00028
H7 -0.00012 0.00155 0.00077
H8 0.00142 -0.00138 0.00182
H9 -0.00125 -0.00139 0.00175
H10 -0.00011 -0.00089 0.00041
H11 -0.00001 -0.00096 0.00294
H12 0.00205 -0.00944 -0.00155
H13 -0.00003 -0.00117 0.00074
H14 -0.00006 0.00050 -0.00053
H15 0.00581 -0.00176 -0.00671
H16 -0.00007 -0.00985 -0.00466
H17 0.00000 0.00008 -0.00174
H18 -0.00575 -0.00183 -0.00703
H19 0.00002 -0.00271 0.00009
H20 0.00174 -0.00167 0.00159
H21 -0.00190 -0.00177 0.00162
H22 0.00044 0.05792 0.06765
H23 -0.00011 0.00016 0.00148
H24 0.00059 -0.00078 -0.00035
Al1 -0.00033 0.00017 -0.00110
Al2 -0.00009 0.00061 -0.00285
Al3 0.00041 0.00088 -0.00407
Al4 0.00018 -0.00151 -0.00231
Al5 -0.00002 -0.00244 -0.01187
Al6 -0.00002 -0.03409 -0.03781
Cs1 0.00005 -0.00010 0.00032
Cs2 0.00010 -0.00024 0.00084
Hg1 -0.00007 -0.00017 -0.00024
Hg2 -0.00018 0.00017 -0.00035

H23 moved by 0.01500 0.00000 -0.00001
H1 0.00035 -0.00024 -0.00007
H2 -0.00293 0.01029 0.00110
H3 0.00012 -0.00002 -0.00022
H4 -0.00030 -0.00041 0.00084
H5 0.00043 -0.00034 0.00008
H6 0.00039 0.00037 -0.00019
H7 -0.00080 -0.00011 0.00003
H8 0.00548 0.00429 0.00082
H9 0.00551 -0.00412 -0.00065
H10 -0.00121 0.00011 0.00008
H11 -0.00004 -0.00009 0.00011
H12 0.00224 -0.00904 -0.00091
H13 -0.00069 -0.00027 -0.00023
H14 -0.00019 0.00075 0.00009
H15 0.00666 0.00197 0.00404
H16 0.00028 -0.00024 0.00119
H17 -0.00119 -0.00004 -0.00025
H18 0.00656 -0.00198 -0.00452
H19 0.00313 -0.00011 -0.00004
H20 0.00011 0.00131 -0.00013
H21 -0.00014 -0.00138 0.00039
H22 0.00064 -0.00013 0.00029
H23 -0.03562 0.00044 0.00058
H24 0.00064 -0.00058 -0.00023
Al1 -0.00016 0.00029 -0.00014
Al2 0.00994 -0.00036 0.00008
Al3 0.00106 -0.00007 -0.00017
Al4 0.00944 0.00026 -0.00041
Al5 -0.00124 -0.00004 -0.00024
Al6 -0.00802 0.00026 0.00023
Cs1 0.00006 -0.00022 -0.00086
Cs2 -0.00017 0.00016 -0.00066
Hg1 0.00001 -0.00048 -0.00002
Hg2 -0.00029 -0.00023 -0.00001

H23 moved by -0.01500 0.00000 0.00001
H1 -0.00007 -0.00026 -0.00006
H2 -0.00295 0.01006 0.00134
H3 -0.00014 -0.00002 -0.00022
H4 0.00101 -0.00038 0.00090
H5 -0.00032 0.00022 -0.00017
H6 -0.00035 -0.00018 0.00005
H7 0.00054 -0.00013 0.00007
H8 -0.00534 -0.00405 -0.00052
H9 -0.00533 0.00434 0.00074
H10 0.00096 0.00013 0.00009
H11 0.00002 -0.00008 0.00012
H12 0.00211 -0.00903 -0.00084
H13 0.00061 -0.00024 -0.00026
H14 -0.00026 0.00087 0.00002
H15 -0.00642 -0.00195 -0.00430
H16 0.00009 -0.00022 0.00116
H17 0.00121 -0.00003 -0.00024
H18 -0.00652 0.00190 0.00378
H19 -0.00306 -0.00009 -0.00002
H20 -0.00017 -0.00113 0.00023
H21 -0.00038 0.00110 0.00003
H22 -0.00074 -0.00013 0.00030
H23 0.03539 0.00027 0.00013
H24 0.00072 -0.00054 -0.00021
Al1 -0.00053 0.00030 -0.00016
Al2 -0.01007 -0.00032 0.00004
Al3 -0.00009 -0.00003 -0.00018
Al4 -0.00916 0.00017 -0.00028
Al5 0.00111 -0.00005 -0.00021
Al6 0.00795 0.00027 0.00016
Cs1 0.00005 -0.00021 -0.00086
Cs2 0.00034 0.00015 -0.00067
Hg1 -0.00011 -0.00048 -0.00001
Hg2 -0.00009 -0.00023 0.00000

H23 moved by 0.00003 0.01500 0.00004
H1 0.00014 0.00053 -0.00015
H2 -0.00293 0.00993 0.00127
H3 -0.00001 0.00047 -0.00085
H4 0.00045 0.00290 -0.00314
H5 -0.00089 0.00205 -0.00025
H6 0.00096 0.00220 -0.00026
H7 -0.00012 0.00853 -0.00492
H8 0.00445 0.00206 0.00134
H9 -0.00430 0.00204 0.00123
H10 -0.00012 0.00442 0.00042
H11 -0.00001 0.00030 0.00041
H12 0.00195 -0.00865 -0.00058
H13 -0.00006 0.00956 0.01381
H14 -0.00025 0.00067 -0.00001
H15 -0.00340 -0.00227 -0.00195
H16 0.00018 -0.00010 0.00182
H17 0.00001 -0.00244 -0.00027
H18 0.00357 -0.00231 -0.00220
H19 0.00002 -0.00011 0.00090
H20 0.00049 0.00257 0.00019
H21 -0.00079 0.00239 0.00034
H22 -0.00005 -0.00110 0.00042
H23 -0.00010 -0.10735 0.00387
H24 0.00075 -0.00046 -0.00007
Al1 -0.00032 -0.00148 0.00018
Al2 -0.00001 0.05705 -0.00564
Al3 0.00045 -0.00718 -0.00412
Al4 0.00017 0.02001 0.00600
Al5 -0.00005 -0.00037 -0.00136
Al6 -0.00006 0.00856 -0.00598
Cs1 0.00004 -0.00080 -0.00084
Cs2 0.00009 0.00003 0.00053
Hg1 -0.00005 -0.00111 -0.00020
Hg2 -0.00019 -0.00055 0.00001

H23 moved by -0.00003 -0.01500 -0.00004
H1 0.00014 -0.00102 0.00002
H2 -0.00295 0.01041 0.00118
H3 -0.00001 -0.00051 0.00041
H4 0.00027 -0.00364 0.00479
H5 0.00102 -0.00220 0.00016
H6 -0.00094 -0.00203 0.00013
H7 -0.00015 -0.00889 0.00512
H8 -0.00432 -0.00188 -0.00103
H9 0.00449 -0.00190 -0.00112
H10 -0.00013 -0.00420 -0.00025
H11 -0.00001 -0.00047 -0.00017
H12 0.00240 -0.00942 -0.00116
H13 -0.00002 -0.00987 -0.01394
H14 -0.00020 0.00094 0.00012
H15 0.00347 0.00225 0.00156
H16 0.00019 -0.00036 0.00053
H17 0.00002 0.00236 -0.00022
H18 -0.00336 0.00219 0.00132
H19 0.00004 -0.00018 -0.00098
H20 -0.00056 -0.00241 -0.00009
H21 0.00029 -0.00270 0.00007
H22 -0.00005 0.00082 0.00017
H23 -0.00012 0.10269 -0.00194
H24 0.00061 -0.00067 -0.00037
Al1 -0.00037 0.00210 -0.00048
Al2 -0.00012 -0.05216 0.00450
Al3 0.00052 0.00706 0.00382
Al4 0.00010 -0.01952 -0.00669
Al5 -0.00008 0.00028 0.00090
Al6 -0.00001 -0.00796 0.00622
Cs1 0.00006 0.00036 -0.00090
Cs2 0.00008 0.00026 -0.00183
Hg1 -0.00006 0.00015 0.00017
Hg2 -0.00019 0.00009 -0.00004

H23 moved by 0.00004 0.00230 0.01482
H1 0.00014 -0.00024 -0.00081
H2 -0.00301 0.01013 0.00158
H3 -0.00001 0.00024 0.00058
H4 0.00012 -0.00849 0.00675
H5 0.00067 -0.00031 -0.00065
H6 -0.00059 -0.00014 -0.00067
H7 -0.00016 -0.00703 0.00184
H8 -0.00304 -0.00222 -0.00178
H9 0.00334 -0.00233 -0.00196
H10 -0.00013 -0.00067 -0.00247
H11 -0.00001 0.00022 -0.00115
H12 0.00246 -0.00954 -0.00091
H13 -0.00002 0.01448 0.00594
H14 -0.00038 0.00080 -0.00001
H15 0.00558 0.00209 0.00152
H16 0.00014 -0.00023 0.00066
H17 0.00002 -0.00050 0.00188
H18 -0.00538 0.00200 0.00126
H19 0.00004 0.00165 -0.00125
H20 -0.00008 0.00103 -0.00099
H21 -0.00021 0.00081 -0.00081
H22 -0.00004 -0.00030 -0.00099
H23 -0.00002 -0.01258 -0.10716
H24 0.00061 -0.00084 -0.00013
Al1 -0.00033 -0.00094 0.00029
Al2 -0.00001 0.00748 0.02180
Al3 0.00050 0.00227 0.00594
Al4 0.00012 0.00820 0.06502
Al5 -0.00008 -0.00098 0.00150
Al6 -0.00008 -0.00378 0.01136
Cs1 0.00004 -0.00086 -0.00364
Cs2 0.00009 0.00061 -0.00269
Hg1 -0.00006 -0.00016 0.00007
Hg2 -0.00019 0.00013 0.00007

H23 moved by -0.00004 -0.00230 -0.01482
H1 0.00014 -0.00026 0.00069
H2 -0.00287 0.01022 0.00085
H3 -0.00001 -0.00029 -0.00102
H4 0.00060 0.00780 -0.00509
H5 -0.00054 0.00016 0.00056
H6 0.00062 0.00032 0.00053
H7 -0.00011 0.00668 -0.00172
H8 0.00303 0.00234 0.00207
H9 -0.00300 0.00242 0.00205
H10 -0.00012 0.00091 0.00263
H11 -0.00001 -0.00039 0.00138
H12 0.00190 -0.00853 -0.00085
H13 -0.00006 -0.01466 -0.00633
H14 -0.00007 0.00081 0.00012
H15 -0.00534 -0.00206 -0.00185
H16 0.00023 -0.00022 0.00169
H17 0.00001 0.00044 -0.00238
H18 0.00543 -0.00208 -0.00207
H19 0.00002 -0.00191 0.00114
H20 0.00002 -0.00084 0.00109
H21 -0.00031 -0.00108 0.00123
H22 -0.00006 0.00004 0.00158
H23 -0.00020 0.01321 0.10169
H24 0.00075 -0.00029 -0.00031
Al1 -0.00036 0.00157 -0.00060
Al2 -0.00012 -0.00806 -0.02163
Al3 0.00048 -0.00233 -0.00626
Al4 0.00015 -0.00775 -0.05943
Al5 -0.00006 0.00091 -0.00195
Al6 0.00001 0.00419 -0.01092
Cs1 0.00006 0.00043 0.00191
Cs2 0.00009 -0.00032 0.00137
Hg1 -0.00005 -0.00081 -0.00009
Hg2 -0.00019 -0.00059 -0.00010

H24 moved by 0.01500 0.00000 -0.00001
H1 0.00013 -0.00025 0.00005
H2 -0.00273 0.01096 0.00119
H3 -0.00005 0.00003 -0.00025
H4 0.00005 -0.00043 0.00073
H5 0.00008 -0.00005 -0.00007
H6 0.00002 0.00008 -0.00005
H7 -0.00011 -0.00013 0.00007
H8 -0.00008 0.00011 0.00016
H9 0.00024 0.00006 0.00006
H10 -0.00014 -0.00012 0.00005
H11 0.00000 -0.00005 0.00011
H12 0.00293 -0.00953 -0.00104
H13 -0.00003 -0.00019 -0.00014
H14 0.13706 -0.23050 -0.02801
H15 0.00003 -0.00001 -0.00009
H16 0.00103 0.00077 0.00063
H17 -0.00002 -0.00003 -0.00030
H18 0.00009 -0.00005 -0.00035
H19 0.00005 -0.00014 0.00001
H20 0.00007 -0.00006 0.00021
H21 -0.00008 -0.00006 0.00007
H22 0.00015 -0.00007 0.00037
H23 -0.00015 0.00021 0.00008
H24 -0.14037 0.22856 0.02964
Al1 -0.00030 0.00036 -0.00022
Al2 0.00022 0.00019 0.00084
Al3 0.00030 0.00000 -0.00029
Al4 0.00014 0.00030 -0.00012
Al5 0.00009 0.00046 -0.00028
Al6 -0.00010 0.00005 -0.00022
Cs1 0.00102 0.00049 -0.00195
Cs2 0.00037 0.00048 -0.00031
Hg1 0.00044 -0.00149 -0.00033
Hg2 -0.00032 0.00005 -0.00026

H24 moved by -0.01500 0.00000 0.00001
H1 0.00015 -0.00025 -0.00018
H2 -0.00317 0.00937 0.00127
H3 0.00003 -0.00008 -0.00019
H4 0.00066 -0.00035 0.00096
H5 0.00003 -0.00008 -0.00003
H6 0.00002 0.00010 -0.00009
H7 -0.00016 -0.00015 0.00005
H8 0.00014 0.00005 0.00013
H9 0.00003 0.00007 0.00004
H10 -0.00011 0.00038 0.00010
H11 -0.00003 -0.00013 0.00012
H12 0.00141 -0.00853 -0.00070
H13 -0.00005 -0.00017 -0.00023
H14 -0.14209 0.22215 0.02692
H15 0.00013 0.00001 -0.00025
H16 -0.00066 -0.00123 0.00172
H17 0.00004 -0.00004 -0.00019
H18 0.00003 -0.00005 -0.00048
H19 0.00002 -0.00011 -0.00010
H20 -0.00012 0.00025 -0.00011
H21 -0.00044 -0.00021 0.00035
H22 -0.00026 -0.00021 0.00021
H23 -0.00007 0.00007 0.00025
H24 0.14637 -0.21967 -0.02882
Al1 -0.00039 0.00025 -0.00008
Al2 -0.00036 -0.00047 -0.00063
Al3 0.00067 -0.00010 -0.00003
Al4 0.00013 0.00028 -0.00014
Al5 -0.00022 -0.00053 -0.00016
Al6 0.00004 0.00046 0.00058
Cs1 -0.00092 -0.00092 0.00019
Cs2 -0.00020 -0.00020 -0.00103
Hg1 -0.00056 0.00057 0.00031
Hg2 -0.00005 -0.00055 0.00023

H24 moved by 0.00003 0.01500 0.00004
H1 0.00013 -0.00040 -0.00013
H2 -0.00289 0.01066 0.00132
H3 0.00003 -0.00002 -0.00010
H4 0.00100 0.00101 0.00111
H5 0.00013 -0.00005 -0.00020
H6 -0.00002 0.00009 -0.00018
H7 -0.00015 -0.00026 -0.00007
H8 0.00009 0.00025 0.00002
H9 0.00028 0.00021 -0.00035
H10 -0.00008 0.00019 0.00002
H11 0.00001 -0.00003 -0.00024
H12 0.00197 -0.00927 -0.00082
H13 -0.00004 -0.00008 -0.00041
H14 -0.21456 0.35215 0.04222
H15 0.00010 0.00006 -0.00025
H16 0.00097 0.00008 -0.00002
H17 0.00006 -0.00013 -0.00052
H18 0.00004 0.00002 -0.00053
H19 0.00004 -0.00005 -0.00021
H20 -0.00005 0.00000 0.00002
H21 -0.00020 -0.00022 0.00003
H22 -0.00026 -0.00033 0.00054
H23 -0.00013 0.00025 -0.00013
H24 0.21255 -0.35747 -0.04130
Al1 -0.00037 0.00028 0.00021
Al2 0.00030 -0.00023 0.00084
Al3 0.00046 0.00003 0.00019
Al4 0.00015 0.00034 0.00029
Al5 0.00021 0.00110 0.00055
Al6 -0.00017 -0.00037 0.00042
Cs1 0.00126 0.00010 -0.00217
Cs2 -0.00004 0.00114 -0.00083
Hg1 -0.00081 0.00133 0.00031
Hg2 0.00004 -0.00041 0.00034

H24 moved by -0.00003 -0.01500 -0.00004
H1 0.00015 -0.00010 0.00000
H2 -0.00300 0.00970 0.00113
H3 -0.00005 -0.00002 -0.00034
H4 -0.00028 -0.00177 0.00059
H5 -0.00001 -0.00008 0.00010
H6 0.00005 0.00010 0.00005
H7 -0.00012 -0.00003 0.00018
H8 -0.00002 -0.00009 0.00027
H9 -0.00001 -0.00006 0.00045
H10 -0.00016 0.00007 0.00014
H11 -0.00003 -0.00014 0.00046
H12 0.00238 -0.00881 -0.00092
H13 -0.00004 -0.00028 0.00004
H14 0.23895 -0.37347 -0.04695
H15 0.00007 -0.00006 -0.00009
H16 -0.00059 -0.00054 0.00235
H17 -0.00003 0.00006 0.00003
H18 0.00008 -0.00012 -0.00030
H19 0.00002 -0.00020 0.00012
H20 -0.00001 0.00018 0.00007
H21 -0.00032 -0.00006 0.00038
H22 0.00016 0.00004 0.00004
H23 -0.00009 0.00003 0.00046
H24 -0.23611 0.37931 0.04575
Al1 -0.00032 0.00032 -0.00051
Al2 -0.00043 -0.00006 -0.00062
Al3 0.00052 -0.00013 -0.00051
Al4 0.00012 0.00025 -0.00055
Al5 -0.00034 -0.00115 -0.00097
Al6 0.00011 0.00086 -0.00006
Cs1 -0.00112 -0.00053 0.00039
Cs2 0.00021 -0.00083 -0.00051
Hg1 0.00070 -0.00227 -0.00034
Hg2 -0.00038 -0.00012 -0.00036

H24 moved by 0.00004 0.00230 0.01482
H1 0.00011 -0.00017 -0.00007
H2 -0.00298 0.01031 0.00133
H3 -0.00004 0.00007 -0.00020
H4 0.00053 0.00018 0.00131
H5 0.00000 -0.00010 0.00003
H6 0.00002 0.00009 -0.00007
H7 -0.00014 -0.00001 0.00016
H8 0.00020 0.00004 0.00020
H9 0.00014 -0.00009 -0.00021
H10 -0.00013 -0.00003 0.00008
H11 -0.00004 -0.00014 0.00032
H12 0.00212 -0.00907 -0.00084
H13 -0.00006 -0.00017 -0.00016
H14 -0.06243 0.10159 0.01664
H15 0.00009 -0.00001 -0.00018
H16 -0.00028 -0.00069 0.00160
H17 -0.00008 0.00000 -0.00002
H18 0.00001 -0.00002 -0.00044
H19 0.00007 -0.00021 -0.00012
H20 -0.00011 0.00014 0.00005
H21 -0.00043 -0.00022 0.00041
H22 -0.00025 0.00004 0.00043
H23 -0.00013 0.00031 0.00019
H24 0.06498 -0.10212 -0.02070
Al1 -0.00038 0.00035 -0.00022
Al2 0.00070 0.00021 0.00057
Al3 0.00052 0.00007 -0.00036
Al4 0.00014 0.00021 -0.00046
Al5 0.00005 -0.00067 -0.00074
Al6 -0.00039 0.00040 0.00080
Cs1 -0.00135 -0.00133 0.00079
Cs2 0.00021 0.00094 -0.00006
Hg1 -0.00027 0.00004 -0.00013
Hg2 -0.00035 0.00006 0.00007

H24 moved by -0.00004 -0.00230 -0.01482
H1 0.00017 -0.00033 -0.00006
H2 -0.00290 0.01005 0.00113
H3 0.00002 -0.00012 -0.00025
H4 0.00018 -0.00095 0.00042
H5 0.00012 -0.00003 -0.00012
H6 0.00002 0.00010 -0.00007
H7 -0.00012 -0.00027 -0.00005
H8 -0.00013 0.00012 0.00010
H9 0.00011 0.00022 0.00030
H10 -0.00012 0.00029 0.00008
H11 0.00002 -0.00003 -0.00008
H12 0.00223 -0.00900 -0.00090
H13 -0.00003 -0.00019 -0.00021
H14 0.05882 -0.09418 -0.01127
H15 0.00007 0.00002 -0.00017
H16 0.00066 0.00024 0.00076
H17 0.00010 -0.00007 -0.00047
H18 0.00011 -0.00008 -0.00039
H19 -0.00001 -0.00005 0.00003
H20 0.00006 0.00006 0.00005
H21 -0.00009 -0.00005 0.00001
H22 0.00015 -0.00031 0.00015
H23 -0.00010 -0.00003 0.00015
H24 -0.06047 0.09517 0.01501
Al1 -0.00031 0.00026 -0.00008
Al2 -0.00079 -0.00047 -0.00037
Al3 0.00046 -0.00017 0.00003
Al4 0.00014 0.00037 0.00021
Al5 -0.00019 0.00056 0.00028
Al6 0.00031 0.00013 -0.00041
Cs1 0.00150 0.00093 -0.00253
Cs2 -0.00006 -0.00068 -0.00128
Hg1 0.00015 -0.00098 0.00010
Hg2 -0.00003 -0.00053 -0.00010

Al1 moved by 0.01500 0.00000 -0.00001
H1 0.01067 -0.00055 0.00006
H2 -0.00292 0.01009 0.00126
H3 0.01454 -0.00005 -0.00074
H4 0.00022 -0.00039 0.00084
H5 0.04148 0.00488 -0.00360
H6 0.04798 -0.00439 0.00309
H7 -0.00502 -0.00012 0.00006
H8 0.00030 0.00041 0.00064
H9 0.00045 -0.00025 -0.00047
H10 -0.00570 0.00011 0.00009
H11 0.00898 -0.00015 0.00046
H12 0.00219 -0.00902 -0.00080
H13 -0.00127 -0.00012 -0.00016
H14 -0.00025 0.00087 0.00002
H15 0.00018 0.00022 0.00016
H16 0.00192 -0.00023 0.00114
H17 0.00007 -0.00003 -0.00024
H18 0.00022 -0.00030 -0.00074
H19 0.00953 0.00034 -0.00009
H20 0.00292 -0.00195 0.00250
H21 0.00266 0.00195 -0.00221
H22 0.00050 -0.00016 0.00028
H23 0.00007 0.00018 0.00018
H24 0.00073 -0.00059 -0.00025
Al1 -0.17700 -0.00018 0.00022
Al2 0.00164 -0.00019 0.00002
Al3 0.04911 -0.00010 -0.00016
Al4 -0.00112 0.00021 -0.00014
Al5 -0.00968 -0.00012 -0.00008
Al6 0.00065 0.00035 0.00027
Cs1 0.00698 -0.00019 -0.00090
Cs2 -0.00078 0.00015 -0.00068
Hg1 0.00009 -0.00048 -0.00001
Hg2 -0.00029 -0.00023 -0.00001

Al1 moved by -0.01500 0.00000 0.00001
H1 -0.01039 -0.00052 0.00003
H2 -0.00296 0.01026 0.00119
H3 -0.01457 -0.00005 -0.00090
H4 0.00050 -0.00038 0.00086
H5 -0.04777 -0.00457 0.00314
H6 -0.04154 0.00502 -0.00359
H7 0.00475 -0.00009 0.00007
H8 -0.00025 -0.00024 -0.00035
H9 -0.00017 0.00040 0.00055
H10 0.00545 0.00011 0.00003
H11 -0.00900 -0.00015 0.00052
H12 0.00216 -0.00905 -0.00094
H13 0.00119 -0.00020 -0.00018
H14 -0.00020 0.00074 0.00009
H15 -0.00004 -0.00023 -0.00051
H16 -0.00154 -0.00023 0.00121
H17 -0.00004 -0.00003 -0.00023
H18 -0.00008 0.00019 -0.00008
H19 -0.00946 0.00005 -0.00003
H20 -0.00295 0.00211 -0.00239
H21 -0.00321 -0.00225 0.00264
H22 -0.00059 -0.00011 0.00030
H23 -0.00029 0.00013 0.00015
H24 0.00063 -0.00054 -0.00018
Al1 0.17629 0.00028 -0.00002
Al2 -0.00177 -0.00012 0.00010
Al3 -0.04813 -0.00005 -0.00004
Al4 0.00140 0.00030 -0.00012
Al5 0.00954 -0.00011 -0.00010
Al6 -0.00072 0.00019 0.00015
Cs1 -0.00688 -0.00032 -0.00069
Cs2 0.00096 0.00015 -0.00067
Hg1 -0.00020 -0.00049 -0.00001
Hg2 -0.00009 -0.00022 -0.00002

Al1 moved by 0.00003 0.01500 0.00004
H1 0.00015 0.05536 -0.00049
H2 -0.00296 0.01028 0.00119
H3 0.00001 0.01889 0.00587
H4 0.00038 0.00063 -0.00006
H5 -0.00158 0.01014 -0.00165
H6 0.00187 0.01029 -0.00167
H7 -0.00013 -0.00094 -0.00063
H8 -0.00309 -0.00137 -0.00449
H9 0.00321 -0.00134 -0.00461
H10 -0.00011 0.00552 0.00108
H11 0.00001 0.01951 0.00581
H12 0.00212 -0.00895 -0.00068
H13 -0.00002 -0.00064 -0.00126
H14 -0.00025 0.00090 0.00008
H15 -0.00415 -0.00751 -0.00059
H16 0.00021 -0.00007 0.00192
H17 0.00002 -0.00113 0.00070
H18 0.00428 -0.00756 -0.00083
H19 0.00011 0.04925 -0.00671
H20 -0.00342 0.00280 0.00182
H21 0.00326 0.00262 0.00189
H22 -0.00011 -0.00990 0.00190
H23 -0.00012 -0.00164 -0.00083
H24 0.00074 -0.00058 -0.00017
Al1 -0.00092 -0.19122 0.02432
Al2 -0.00007 -0.00454 0.00349
Al3 0.00061 -0.00288 0.00335
Al4 0.00011 0.00579 -0.00170
Al5 -0.00015 0.01051 -0.04938
Al6 0.00003 0.03416 0.02418
Cs1 0.00014 -0.00209 -0.00471
Cs2 0.00010 0.00727 0.00344
Hg1 -0.00005 -0.00077 -0.00069
Hg2 -0.00021 -0.00077 0.00010

Al1 moved by -0.00003 -0.01500 -0.00004
H1 0.00013 -0.05025 -0.00112
H2 -0.00292 0.01007 0.00126
H3 -0.00004 -0.01920 -0.00737
H4 0.00033 -0.00140 0.00178
H5 0.00243 -0.01033 0.00159
H6 -0.00257 -0.01016 0.00157
H7 -0.00013 0.00073 0.00075
H8 0.00318 0.00157 0.00482
H9 -0.00297 0.00152 0.00473
H10 -0.00013 -0.00528 -0.00095
H11 -0.00003 -0.01958 -0.00464
H12 0.00222 -0.00912 -0.00107
H13 -0.00006 0.00029 0.00091
H14 -0.00020 0.00072 0.00003
H15 0.00430 0.00748 0.00025
H16 0.00016 -0.00038 0.00042
H17 0.00001 0.00106 -0.00117
H18 -0.00415 0.00743 0.00001
H19 -0.00007 -0.05569 0.00673
H20 0.00337 -0.00260 -0.00172
H21 -0.00378 -0.00288 -0.00148
H22 0.00001 0.00967 -0.00135
H23 -0.00010 0.00194 0.00115
H24 0.00062 -0.00054 -0.00027
Al1 0.00025 0.19224 -0.02270
Al2 -0.00006 0.00427 -0.00333
Al3 0.00036 0.00273 -0.00364
Al4 0.00017 -0.00527 0.00144
Al5 0.00002 -0.01005 0.04825
Al6 -0.00010 -0.03398 -0.02372
Cs1 -0.00004 0.00168 0.00298
Cs2 0.00007 -0.00684 -0.00468
Hg1 -0.00006 -0.00018 0.00068
Hg2 -0.00017 0.00032 -0.00013

Al1 moved by 0.00004 0.00230 0.01482
H1 0.00018 0.00359 0.02513
H2 -0.00266 0.00969 0.00128
H3 0.00004 0.01005 0.11575
H4 0.00037 -0.00004 -0.00051
H5 0.00377 -0.00071 0.01301
H6 -0.00338 -0.00063 0.01303
H7 -0.00014 0.00157 0.00174
H8 0.00006 -0.00037 0.00089
H9 0.00008 -0.00042 0.00077
H10 -0.00013 0.00085 0.00228
H11 0.00003 0.00760 0.06057
H12 0.00197 -0.00855 -0.00104
H13 -0.00004 -0.00063 0.00121
H14 -0.00015 0.00058 -0.00007
H15 -0.00041 -0.00051 0.00051
H16 0.00006 0.00371 -0.00507
H17 0.00001 0.00063 0.00160
H18 0.00055 -0.00056 0.00026
H19 0.00008 0.00963 0.01452
H20 0.00211 0.00174 0.00290
H21 -0.00228 0.00151 0.00303
H22 -0.00007 0.00061 0.00115
H23 -0.00010 0.00019 0.00041
H24 0.00062 -0.00021 -0.00034
Al1 -0.00086 -0.00570 -0.27351
Al2 -0.00011 0.00128 0.00196
Al3 0.00061 0.00426 -0.00590
Al4 0.00014 -0.00046 -0.00245
Al5 -0.00011 -0.04426 0.01699
Al6 -0.00002 0.00278 -0.00232
Cs1 -0.00003 -0.00400 0.00417
Cs2 0.00011 0.00563 0.00207
Hg1 -0.00007 -0.00030 0.00093
Hg2 -0.00018 0.00145 0.00502

Al1 moved by -0.00004 -0.00230 -0.01482
H1 0.00010 -0.00495 -0.02508
H2 -0.00322 0.01066 0.00118
H3 -0.00006 -0.00950 -0.10702
H4 0.00034 -0.00073 0.00225
H5 -0.00277 0.00052 -0.01296
H6 0.00253 0.00075 -0.01302
H7 -0.00012 -0.00185 -0.00163
H8 0.00001 0.00055 -0.00058
H9 0.00017 0.00057 -0.00066
H10 -0.00012 -0.00062 -0.00216
H11 -0.00005 -0.00736 -0.06685
H12 0.00237 -0.00952 -0.00070
H13 -0.00004 0.00027 -0.00158
H14 -0.00030 0.00103 0.00018
H15 0.00057 0.00051 -0.00086
H16 0.00032 -0.00411 0.00741
H17 0.00001 -0.00071 -0.00209
H18 -0.00043 0.00046 -0.00108
H19 -0.00001 -0.00912 -0.01444
H20 -0.00216 -0.00156 -0.00280
H21 0.00175 -0.00179 -0.00261
H22 -0.00003 -0.00088 -0.00056
H23 -0.00012 0.00009 -0.00007
H24 0.00074 -0.00091 -0.00010
Al1 0.00017 0.00490 0.27074
Al2 -0.00002 -0.00156 -0.00180
Al3 0.00037 -0.00430 0.00555
Al4 0.00014 0.00106 0.00217
Al5 -0.00002 0.04479 -0.01835
Al6 -0.00005 -0.00244 0.00267
Cs1 0.00013 0.00350 -0.00581
Cs2 0.00006 -0.00522 -0.00329
Hg1 -0.00003 -0.00067 -0.00096
Hg2 -0.00020 -0.00188 -0.00506

Al2 moved by 0.01500 0.00000 -0.00001
H1 0.00025 -0.00026 -0.00005
H2 -0.00259 0.00966 0.00143
H3 -0.00001 -0.00003 -0.00023
H4 0.01022 -0.00050 0.00067
H5 0.00034 0.00036 0.00057
H6 0.00032 -0.00035 -0.00070
H7 0.00037 -0.00016 0.00006
H8 0.05018 0.00392 0.00098
H9 0.04428 -0.00410 0.00005
H10 0.00730 -0.00011 0.00005
H11 -0.00129 -0.00007 0.00011
H12 0.00204 -0.00934 -0.00196
H13 0.00905 -0.00010 -0.00049
H14 -0.00014 0.00107 -0.00006
H15 0.00328 0.00211 -0.00257
H16 0.00029 -0.00019 0.00114
H17 0.00191 -0.00005 -0.00023
H18 0.00320 -0.00212 0.00196
H19 -0.00528 -0.00012 -0.00002
H20 0.00011 -0.00019 -0.00018
H21 -0.00013 0.00013 0.00043
H22 -0.00474 -0.00019 0.00032
H23 0.00989 0.00048 0.00006
H24 0.00097 -0.00020 0.00048
Al1 0.00136 0.00031 -0.00017
Al2 -0.17262 0.00006 0.00055
Al3 0.00136 0.00001 -0.00013
Al4 -0.00987 0.00046 -0.00031
Al5 -0.00093 -0.00002 -0.00019
Al6 0.04619 0.00023 0.00004
Cs1 0.00048 -0.00022 -0.00088
Cs2 0.00063 0.00014 -0.00066
Hg1 -0.00061 -0.00048 0.00000
Hg2 0.00419 -0.00016 -0.00008

Al2 moved by -0.01500 0.00000 0.00001
H1 0.00003 -0.00026 -0.00006
H2 -0.00329 0.01067 0.00102
H3 -0.00001 -0.00001 -0.00019
H4 -0.00953 -0.00026 0.00244
H5 -0.00021 -0.00050 -0.00065
H6 -0.00030 0.00053 0.00058
H7 -0.00064 -0.00014 0.00006
H8 -0.04361 -0.00411 -0.00001
H9 -0.05058 0.00386 0.00071
H10 -0.00755 -0.00034 0.00010
H11 0.00127 -0.00014 0.00011
H12 0.00230 -0.00873 0.00021
H13 -0.00913 -0.00014 -0.00046
H14 -0.00031 0.00054 0.00018
H15 -0.00309 -0.00209 0.00221
H16 0.00009 -0.00028 0.00119
H17 -0.00188 -0.00002 -0.00025
H18 -0.00310 0.00204 -0.00279
H19 0.00535 -0.00009 -0.00002
H20 -0.00021 0.00039 0.00027
H21 -0.00036 -0.00038 -0.00001
H22 0.00464 -0.00014 0.00025
H23 -0.01012 0.00041 0.00004
H24 0.00039 -0.00093 -0.00092
Al1 -0.00205 0.00032 -0.00007
Al2 0.17252 0.00013 -0.00199
Al3 -0.00038 -0.00014 -0.00024
Al4 0.01014 0.00030 -0.00021
Al5 0.00080 -0.00001 -0.00026
Al6 -0.04626 0.00036 0.00024
Cs1 -0.00038 -0.00023 -0.00087
Cs2 -0.00045 0.00016 -0.00066
Hg1 0.00050 -0.00050 0.00000
Hg2 -0.00457 -0.00029 0.00008

Al2 moved by 0.00003 0.01500 0.00004
H1 0.00013 -0.00220 -0.00100
H2 -0.00322 0.01127 0.00093
H3 0.00000 0.00084 -0.00069
H4 0.00033 0.01320 0.00263
H5 -0.00300 -0.00143 -0.00436
H6 0.00303 -0.00124 -0.00441
H7 -0.00016 -0.00981 0.00228
H8 -0.00085 0.00908 -0.00098
H9 0.00134 0.00911 -0.00112
H10 -0.00003 0.05850 -0.00092
H11 0.00000 -0.00026 -0.00055
H12 0.00174 -0.00918 0.00029
H13 0.00001 0.01914 0.00655
H14 -0.00005 0.00164 0.00025
H15 0.00377 0.00265 0.00175
H16 0.00024 -0.00070 0.00214
H17 0.00003 -0.00029 0.00140
H18 -0.00360 0.00256 0.00152
H19 0.00004 0.00544 0.00098
H20 0.00413 -0.00725 -0.00012
H21 -0.00441 -0.00748 -0.00001
H22 -0.00004 -0.00099 -0.00035
H23 -0.00011 0.05193 0.00048
H24 0.00101 -0.00064 0.00014
Al1 -0.00037 -0.00410 0.00199
Al2 -0.00044 -0.19098 0.02895
Al3 0.00056 0.03272 0.02126
Al4 0.00015 0.01308 -0.05014
Al5 -0.00010 0.00551 -0.00182
Al6 0.00006 -0.00289 0.00313
Cs1 0.00004 -0.00113 -0.00117
Cs2 0.00008 0.00150 -0.00210
Hg1 -0.00009 0.00330 -0.00579
Hg2 -0.00017 -0.00089 -0.00115

Al2 moved by -0.00003 -0.01500 -0.00004
H1 0.00015 0.00169 0.00089
H2 -0.00265 0.00905 0.00153
H3 -0.00003 -0.00087 0.00025
H4 0.00037 -0.01386 0.00042
H5 0.00311 0.00126 0.00425
H6 -0.00299 0.00139 0.00425
H7 -0.00011 0.00949 -0.00213
H8 0.00013 -0.00889 0.00122
H9 -0.00029 -0.00894 0.00115
H10 -0.00020 -0.05178 0.00137
H11 -0.00002 0.00008 0.00077
H12 0.00261 -0.00886 -0.00204
H13 -0.00009 -0.01960 -0.00771
H14 -0.00040 -0.00005 -0.00014
H15 -0.00360 -0.00266 -0.00208
H16 0.00013 0.00024 0.00020
H17 0.00000 0.00022 -0.00186
H18 0.00371 -0.00268 -0.00234
H19 0.00003 -0.00567 -0.00105
H20 -0.00419 0.00747 0.00022
H21 0.00390 0.00724 0.00042
H22 -0.00006 0.00065 0.00092
H23 -0.00011 -0.05726 0.00156
H24 0.00034 -0.00047 -0.00057
Al1 -0.00032 0.00470 -0.00227
Al2 0.00030 0.19016 -0.03181
Al3 0.00042 -0.03255 -0.02169
Al4 0.00012 -0.01305 0.05057
Al5 -0.00004 -0.00553 0.00138
Al6 -0.00013 0.00344 -0.00278
Cs1 0.00006 0.00069 -0.00057
Cs2 0.00010 -0.00120 0.00077
Hg1 -0.00002 -0.00425 0.00577
Hg2 -0.00021 0.00041 0.00115

Al2 moved by 0.00004 0.00230 0.01482
H1 0.00014 -0.00030 0.00036
H2 -0.00204 0.00800 -0.00021
H3 -0.00001 0.00005 -0.00209
H4 0.00023 0.00724 0.12497
H5 -0.00016 -0.00071 0.00075
H6 0.00022 -0.00058 0.00076
H7 -0.00013 0.00104 0.00154
H8 0.00515 -0.00034 0.01101
H9 -0.00462 -0.00042 0.01096
H10 -0.00006 0.01315 0.01139
H11 -0.00001 -0.00112 0.00192
H12 -0.00043 -0.00548 0.00142
H13 -0.00006 0.00787 0.04686
H14 -0.00045 -0.00005 -0.00058
H15 -0.00223 0.00183 0.00276
H16 0.00033 0.00029 0.00397
H17 0.00002 0.00524 -0.00699
H18 0.00240 0.00178 0.00253
H19 0.00004 -0.00015 0.00214
H20 0.00068 -0.00056 0.00139
H21 -0.00094 -0.00077 0.00147
H22 -0.00002 0.00244 0.00272
H23 -0.00006 0.00384 0.02248
H24 0.00145 0.00015 0.00019
Al1 -0.00038 0.00300 0.00153
Al2 0.00056 0.00183 -0.25831
Al3 0.00048 0.00367 -0.00315
Al4 0.00009 -0.04749 0.01842
Al5 -0.00009 -0.00056 -0.00428
Al6 0.00012 0.00309 -0.00576
Cs1 0.00006 0.00162 0.00776
Cs2 0.00008 -0.00019 0.00281
Hg1 -0.00002 -0.00472 -0.00052
Hg2 -0.00030 -0.00273 -0.00025

Al2 moved by -0.00004 -0.00230 -0.01482
H1 0.00014 -0.00020 -0.00048
H2 -0.00384 0.01230 0.00267
H3 -0.00001 -0.00009 0.00165
H4 0.00058 -0.00785 -0.13330
H5 0.00028 0.00055 -0.00083
H6 -0.00019 0.00075 -0.00088
H7 -0.00014 -0.00132 -0.00143
H8 -0.00595 0.00056 -0.01091
H9 0.00575 0.00062 -0.01106
H10 -0.00019 -0.01356 -0.01146
H11 -0.00001 0.00093 -0.00168
H12 0.00478 -0.01256 -0.00319
H13 -0.00003 -0.00858 -0.04190
H14 0.00001 0.00164 0.00069
H15 0.00240 -0.00182 -0.00309
H16 0.00005 -0.00075 -0.00162
H17 0.00000 -0.00534 0.00652
H18 -0.00228 -0.00188 -0.00335
H19 0.00002 -0.00007 -0.00217
H20 -0.00075 0.00076 -0.00129
H21 0.00043 0.00051 -0.00106
H22 -0.00008 -0.00273 -0.00214
H23 -0.00016 -0.00274 -0.02234
H24 -0.00010 -0.00126 -0.00063
Al1 -0.00031 -0.00239 -0.00183
Al2 -0.00078 -0.00146 0.26304
Al3 0.00050 -0.00365 0.00280
Al4 0.00018 0.04738 -0.01782
Al5 -0.00004 0.00048 0.00384
Al6 -0.00019 -0.00263 0.00614
Cs1 0.00004 -0.00208 -0.00950
Cs2 0.00010 0.00049 -0.00412
Hg1 -0.00008 0.00372 0.00051
Hg2 -0.00009 0.00227 0.00025

Al3 moved by 0.01500 0.00000 -0.00001
H1 -0.00740 -0.00025 -0.00008
H2 -0.00297 0.01037 0.00097
H3 -0.00995 0.00001 -0.00022
H4 0.00023 -0.00042 0.00086
H5 0.03114 -0.01941 0.02419
H6 0.02944 0.01796 -0.02267
H7 0.00960 -0.00040 -0.00013
H8 0.00059 -0.00062 0.00011
H9 0.00064 0.00076 0.00010
H10 0.00887 0.00067 0.00044
H11 -0.00782 -0.00009 0.00011
H12 0.00196 -0.00894 -0.00092
H13 0.00057 -0.00022 -0.00019
H14 -0.00024 0.00055 0.00035
H15 0.00063 0.00067 -0.00010
H16 -0.00876 -0.00024 0.00129
H17 0.00009 -0.00005 -0.00025
H18 0.00060 -0.00073 -0.00047
H19 -0.00484 -0.00007 -0.00004
H20 0.03688 -0.02269 0.02702
H21 0.03896 0.02460 -0.02934
H22 -0.00490 -0.00007 0.00038
H23 0.00046 0.00010 0.00018
H24 0.00050 -0.00059 -0.00018
Al1 0.04827 0.00005 0.00019
Al2 0.00081 -0.00009 0.00007
Al3 -0.20596 -0.00092 0.00043
Al4 0.00066 0.00040 -0.00014
Al5 0.04662 0.00026 -0.00070
Al6 -0.00087 0.00019 0.00011
Cs1 -0.00201 -0.00023 -0.00084
Cs2 0.00014 0.00015 -0.00063
Hg1 -0.00192 -0.00046 0.00009
Hg2 0.00004 -0.00024 -0.00004

Al3 moved by -0.01500 0.00000 0.00001
H1 0.00768 -0.00026 -0.00003
H2 -0.00291 0.00998 0.00148
H3 0.00993 -0.00001 -0.00020
H4 0.00048 -0.00035 0.00085
H5 -0.02936 0.01786 -0.02253
H6 -0.03106 -0.01919 0.02429
H7 -0.00987 -0.00051 -0.00023
H8 -0.00050 0.00078 0.00019
H9 -0.00040 -0.00063 0.00000
H10 -0.00911 0.00032 0.00023
H11 0.00780 -0.00007 0.00009
H12 0.00239 -0.00913 -0.00082
H13 -0.00065 -0.00015 -0.00017
H14 -0.00020 0.00106 -0.00024
H15 -0.00044 -0.00066 -0.00024
H16 0.00914 -0.00026 0.00104
H17 -0.00006 -0.00001 -0.00023
H18 -0.00051 0.00063 -0.00036
H19 0.00491 -0.00016 -0.00006
H20 -0.03885 0.02453 -0.02896
H21 -0.03756 -0.02319 0.02770
H22 0.00481 -0.00021 0.00023
H23 -0.00068 0.00017 0.00015
H24 0.00086 -0.00053 -0.00026
Al1 -0.04897 0.00000 0.00022
Al2 -0.00093 -0.00021 0.00012
Al3 0.20691 0.00019 -0.00025
Al4 -0.00039 0.00021 -0.00014
Al5 -0.04675 0.00023 -0.00048
Al6 0.00079 0.00032 0.00024
Cs1 0.00212 -0.00021 -0.00090
Cs2 0.00003 0.00017 -0.00065
Hg1 0.00181 -0.00048 -0.00007
Hg2 -0.00042 -0.00022 -0.00002

Al3 moved by 0.00003 0.01500 0.00004
H1 0.00012 0.00775 -0.00524
H2 -0.00285 0.00989 0.00079
H3 -0.00005 0.00118 0.00349
H4 0.00052 -0.00690 -0.00301
H5 -0.01674 0.02221 -0.01795
H6 0.01696 0.02234 -0.01812
H7 -0.00007 0.03320 0.02492
H8 0.00270 -0.00465 0.00104
H9 -0.00255 -0.00467 0.00094
H10 -0.00004 0.04093 0.02738
H11 0.00000 0.00788 -0.00475
H12 0.00194 -0.00854 -0.00050
H13 -0.00006 -0.00692 0.00266
H14 -0.00036 0.00056 -0.00021
H15 -0.00288 -0.00493 0.00082
H16 0.00021 0.00161 0.00559
H17 0.00000 -0.00802 -0.00415
H18 0.00303 -0.00501 0.00058
H19 0.00002 -0.00556 -0.00024
H20 -0.02194 0.02452 -0.02020
H21 0.02223 0.02460 -0.02056
H22 -0.00006 -0.00516 0.00014
H23 -0.00013 -0.00708 0.00365
H24 0.00073 -0.00048 -0.00011
Al1 -0.00027 -0.00249 0.00464
Al2 0.00001 0.03260 -0.00147
Al3 -0.00049 -0.19909 0.02166
Al4 0.00017 0.03491 -0.00099
Al5 0.00000 -0.00265 0.00274
Al6 -0.00005 0.01275 -0.00354
Cs1 0.00007 0.00090 -0.00471
Cs2 0.00009 -0.00031 0.00169
Hg1 -0.00003 -0.00445 0.00232
Hg2 -0.00021 -0.00092 0.00068

Al3 moved by -0.00003 -0.01500 -0.00004
H1 0.00016 -0.00823 0.00510
H2 -0.00303 0.01045 0.00166
H3 0.00002 -0.00125 -0.00388
H4 0.00019 0.00606 0.00472
H5 0.01750 -0.02230 0.01840
H6 -0.01758 -0.02212 0.01853
H7 -0.00019 -0.03098 -0.02249
H8 -0.00266 0.00481 -0.00073
H9 0.00284 0.00480 -0.00084
H10 -0.00023 -0.04381 -0.02997
H11 -0.00002 -0.00808 0.00500
H12 0.00240 -0.00953 -0.00125
H13 -0.00002 0.00667 -0.00308
H14 -0.00009 0.00105 0.00032
H15 0.00302 0.00493 -0.00117
H16 0.00017 -0.00206 -0.00329
H17 0.00002 0.00801 0.00366
H18 -0.00288 0.00490 -0.00141
H19 0.00005 0.00523 0.00015
H20 0.02115 -0.02444 0.01972
H21 -0.02200 -0.02497 0.02038
H22 -0.00004 0.00496 0.00046
H23 -0.00009 0.00721 -0.00326
H24 0.00063 -0.00065 -0.00032
Al1 -0.00042 0.00313 -0.00486
Al2 -0.00014 -0.03281 0.00127
Al3 0.00145 0.19972 -0.02161
Al4 0.00010 -0.03426 0.00115
Al5 -0.00014 0.00255 -0.00328
Al6 -0.00002 -0.01223 0.00390
Cs1 0.00004 -0.00132 0.00301
Cs2 0.00008 0.00060 -0.00300
Hg1 -0.00008 0.00348 -0.00227
Hg2 -0.00017 0.00048 -0.00072

Al3 moved by 0.00004 0.00230 0.01482
H1 0.00018 -0.00457 0.01159
H2 -0.00283 0.00940 0.00117
H3 -0.00002 -0.00097 -0.00464
H4 0.00046 -0.00579 -0.00252
H5 0.01739 -0.01403 0.02913
H6 -0.01720 -0.01378 0.02915
H7 -0.00007 0.02266 0.03825
H8 0.00302 -0.00268 0.00279
H9 -0.00287 -0.00271 0.00270
H10 -0.00006 0.02853 0.03574
H11 -0.00004 -0.00479 0.01107
H12 0.00195 -0.00840 -0.00100
H13 -0.00006 -0.00462 0.00702
H14 -0.00005 0.00018 -0.00001
H15 -0.00307 -0.00317 0.00255
H16 0.00012 -0.00204 -0.00234
H17 0.00002 -0.00588 -0.00454
H18 0.00322 -0.00324 0.00231
H19 0.00001 0.00384 0.00279
H20 0.02189 -0.01601 0.03014
H21 -0.02218 -0.01625 0.03041
H22 -0.00009 0.00404 0.00343
H23 -0.00011 -0.00490 0.00741
H24 0.00056 -0.00020 -0.00045
Al1 -0.00028 0.00332 -0.00566
Al2 0.00000 0.02610 -0.00639
Al3 0.00009 -0.00845 -0.21467
Al4 0.00017 0.02838 -0.00637
Al5 0.00005 0.00266 -0.00564
Al6 -0.00008 -0.00208 -0.01460
Cs1 0.00005 -0.00414 0.00876
Cs2 0.00012 0.00054 0.00436
Hg1 -0.00002 -0.00111 0.00756
Hg2 -0.00021 0.00017 0.00049

Al3 moved by -0.00004 -0.00230 -0.01482
H1 0.00010 0.00406 -0.01167
H2 -0.00305 0.01095 0.00128
H3 -0.00001 0.00093 0.00429
H4 0.00026 0.00499 0.00417
H5 -0.01640 0.01321 -0.02895
H6 0.01637 0.01329 -0.02901
H7 -0.00019 -0.02026 -0.03636
H8 -0.00295 0.00285 -0.00250
H9 0.00313 0.00286 -0.00261
H10 -0.00020 -0.03116 -0.03707
H11 0.00002 0.00463 -0.01087
H12 0.00239 -0.00966 -0.00074
H13 -0.00002 0.00426 -0.00738
H14 -0.00041 0.00144 0.00011
H15 0.00322 0.00315 -0.00289
H16 0.00026 0.00157 0.00461
H17 0.00001 0.00584 0.00412
H18 -0.00309 0.00312 -0.00312
H19 0.00005 -0.00412 -0.00287
H20 -0.02291 0.01692 -0.03017
H21 0.02261 0.01670 -0.03010
H22 -0.00001 -0.00428 -0.00284
H23 -0.00012 0.00516 -0.00706
H24 0.00081 -0.00093 0.00001
Al1 -0.00041 -0.00277 0.00540
Al2 -0.00013 -0.02637 0.00655
Al3 0.00090 0.00852 0.21369
Al4 0.00010 -0.02772 0.00613
Al5 -0.00018 -0.00265 0.00517
Al6 0.00001 0.00259 0.01495
Cs1 0.00006 0.00359 -0.01041
Cs2 0.00006 -0.00022 -0.00569
Hg1 -0.00008 0.00014 -0.00765
Hg2 -0.00017 -0.00062 -0.00051

Al4 moved by 0.01500 0.00000 -0.00001
H1 -0.00120 -0.00020 -0.00005
H2 -0.00293 0.01013 0.00122
H3 0.00004 -0.00001 -0.00021
H4 0.00213 -0.00038 0.00089
H5 0.00021 -0.00034 -0.00036
H6 0.00014 0.00036 0.00024
H7 0.00879 0.00028 0.00006
H8 0.00316 -0.00207 0.00264
H9 0.00324 0.00215 -0.00241
H10 0.00035 0.00013 0.00007
H11 0.00015 -0.00007 0.00011
H12 0.00217 -0.00904 -0.00087
H13 0.01028 -0.00048 -0.00008
H14 -0.00022 0.00083 0.00007
H15 0.04864 -0.00462 0.00310
H16 0.00003 -0.00024 0.00116
H17 0.01502 -0.00006 -0.00093
H18 0.04257 0.00502 -0.00395
H19 -0.00486 -0.00005 -0.00002
H20 0.00017 0.00037 0.00048
H21 -0.00003 -0.00038 -0.00025
H22 -0.00570 -0.00020 0.00025
H23 0.00919 0.00009 0.00046
H24 0.00069 -0.00055 -0.00022
Al1 -0.00161 0.00024 -0.00014
Al2 -0.01007 -0.00018 0.00019
Al3 0.00101 0.00000 -0.00011
Al4 -0.17861 -0.00009 0.00017
Al5 0.00188 -0.00005 -0.00031
Al6 0.04871 0.00015 0.00019
Cs1 -0.00098 -0.00015 -0.00084
Cs2 0.00776 0.00009 -0.00051
Hg1 -0.00005 -0.00047 -0.00001
Hg2 0.00000 -0.00022 -0.00002

Al4 moved by -0.01500 0.00000 0.00001
H1 0.00148 -0.00024 -0.00005
H2 -0.00295 0.01021 0.00123
H3 -0.00006 -0.00002 -0.00021
H4 -0.00141 -0.00039 0.00083
H5 -0.00007 0.00019 0.00027
H6 -0.00014 -0.00018 -0.00037
H7 -0.00905 0.00016 0.00002
H8 -0.00307 0.00221 -0.00232
H9 -0.00301 -0.00204 0.00253
H10 -0.00060 0.00015 0.00008
H11 -0.00017 -0.00008 0.00011
H12 0.00218 -0.00903 -0.00088
H13 -0.01036 -0.00049 -0.00006
H14 -0.00023 0.00078 0.00004
H15 -0.04202 0.00504 -0.00383
H16 0.00034 -0.00022 0.00117
H17 -0.01499 -0.00008 -0.00069
H18 -0.04893 -0.00471 0.00273
H19 0.00493 -0.00013 -0.00006
H20 -0.00024 -0.00016 -0.00039
H21 -0.00046 0.00013 0.00066
H22 0.00560 -0.00012 0.00029
H23 -0.00941 0.00006 0.00060
H24 0.00067 -0.00058 -0.00021
Al1 0.00092 0.00030 -0.00015
Al2 0.00994 -0.00029 0.00027
Al3 -0.00004 -0.00007 -0.00017
Al4 0.17891 0.00020 0.00008
Al5 -0.00201 -0.00005 -0.00021
Al6 -0.04878 0.00031 0.00029
Cs1 0.00108 -0.00029 -0.00092
Cs2 -0.00758 0.00014 -0.00066
Hg1 -0.00006 -0.00048 -0.00001
Hg2 -0.00038 -0.00023 0.00000

Al4 moved by 0.00003 0.01500 0.00004
H1 0.00015 -0.00069 -0.00102
H2 -0.00290 0.01005 0.00140
H3 -0.00001 -0.00113 0.00095
H4 0.00032 -0.00062 0.00156
H5 0.00437 -0.00763 -0.00033
H6 -0.00433 -0.00751 -0.00034
H7 -0.00013 0.05507 -0.00693
H8 -0.00341 0.00272 0.00184
H9 0.00357 0.00272 0.00178
H10 -0.00017 -0.00996 0.00178
H11 -0.00001 -0.00203 -0.00099
H12 0.00219 -0.00903 -0.00100
H13 -0.00004 0.05907 -0.00132
H14 -0.00023 0.00074 0.00015
H15 0.00172 0.01004 -0.00160
H16 0.00018 0.00021 0.00003
H17 0.00004 0.01833 0.00511
H18 -0.00128 0.00997 -0.00191
H19 0.00004 -0.00077 -0.00058
H20 -0.00325 -0.00154 -0.00465
H21 0.00297 -0.00176 -0.00449
H22 -0.00005 0.00538 0.00127
H23 -0.00005 0.01996 0.00583
H24 0.00069 -0.00051 -0.00031
Al1 -0.00039 0.00581 -0.00178
Al2 -0.00002 0.01321 -0.05023
Al3 0.00059 0.03428 0.02291
Al4 -0.00036 -0.20385 0.02702
Al5 -0.00012 -0.00427 0.00299
Al6 0.00003 -0.00275 0.00341
Cs1 0.00012 0.00773 0.00407
Cs2 0.00005 -0.00186 -0.00441
Hg1 -0.00006 0.00029 -0.00002
Hg2 -0.00018 0.00035 -0.00020

Al4 moved by -0.00003 -0.01500 -0.00004
H1 0.00013 0.00021 0.00090
H2 -0.00298 0.01030 0.00105
H3 -0.00001 0.00110 -0.00138
H4 0.00039 -0.00015 0.00015
H5 -0.00424 0.00747 0.00024
H6 0.00434 0.00767 0.00020
H7 -0.00014 -0.06187 0.00723
H8 0.00348 -0.00255 -0.00154
H9 -0.00331 -0.00258 -0.00169
H10 -0.00008 0.01026 -0.00166
H11 -0.00001 0.00188 0.00121
H12 0.00215 -0.00904 -0.00074
H13 -0.00005 -0.05355 -0.00055
H14 -0.00022 0.00087 -0.00004
H15 -0.00231 -0.01010 0.00130
H16 0.00020 -0.00067 0.00233
H17 -0.00001 -0.01865 -0.00665
H18 0.00216 -0.01013 0.00112
H19 0.00003 0.00059 0.00051
H20 0.00321 0.00178 0.00478
H21 -0.00350 0.00154 0.00493
H22 -0.00005 -0.00568 -0.00071
H23 -0.00018 -0.01959 -0.00457
H24 0.00067 -0.00061 -0.00013
Al1 -0.00030 -0.00526 0.00149
Al2 -0.00010 -0.01292 0.04970
Al3 0.00038 -0.03474 -0.02312
Al4 0.00063 0.20489 -0.02543
Al5 -0.00002 0.00421 -0.00347
Al6 -0.00010 0.00322 -0.00302
Cs1 -0.00001 -0.00803 -0.00571
Cs2 0.00013 0.00219 0.00309
Hg1 -0.00005 -0.00126 0.00000
Hg2 -0.00020 -0.00081 0.00018

Al4 moved by 0.00004 0.00230 0.01482
H1 0.00014 -0.00089 0.00159
H2 -0.00267 0.00976 0.00088
H3 -0.00001 0.00055 0.00145
H4 0.00053 0.00498 -0.00498
H5 0.00048 -0.00072 0.00073
H6 -0.00040 -0.00053 0.00068
H7 -0.00006 0.00933 0.01409
H8 0.00237 0.00221 0.00304
H9 -0.00225 0.00226 0.00295
H10 -0.00013 0.00107 0.00035
H11 -0.00002 -0.00021 0.00029
H12 0.00168 -0.00832 -0.00079
H13 -0.00003 0.00432 0.02578
H14 -0.00009 0.00049 0.00038
H15 -0.00362 -0.00050 0.01319
H16 0.00021 -0.00024 -0.00053
H17 0.00001 0.00946 0.11200
H18 0.00398 -0.00057 0.01288
H19 0.00002 0.00183 0.00196
H20 -0.00014 -0.00086 0.00101
H21 -0.00019 -0.00110 0.00122
H22 -0.00007 0.00028 0.00269
H23 -0.00012 0.00948 0.05908
H24 0.00069 -0.00014 -0.00063
Al1 -0.00037 -0.00039 -0.00247
Al2 -0.00012 -0.04764 0.01783
Al3 0.00051 0.00410 -0.00272
Al4 -0.00044 -0.00503 -0.26625
Al5 -0.00009 0.00229 0.00169
Al6 0.00017 0.00408 -0.00622
Cs1 0.00015 0.00627 0.00240
Cs2 0.00016 -0.00385 0.00446
Hg1 -0.00006 -0.00124 0.00109
Hg2 -0.00019 -0.00055 0.00086

Al4 moved by -0.00004 -0.00230 -0.01482
H1 0.00014 0.00041 -0.00173
H2 -0.00322 0.01058 0.00156
H3 -0.00001 -0.00060 -0.00190
H4 0.00019 -0.00571 0.00669
H5 -0.00036 0.00058 -0.00082
H6 0.00042 0.00071 -0.00082
H7 -0.00021 -0.00879 -0.01382
H8 -0.00230 -0.00205 -0.00274
H9 0.00250 -0.00213 -0.00285
H10 -0.00012 -0.00080 -0.00018
H11 0.00000 0.00004 -0.00006
H12 0.00267 -0.00975 -0.00095
H13 -0.00005 -0.00558 -0.02597
H14 -0.00035 0.00112 -0.00028
H15 0.00292 0.00044 -0.01340
H16 0.00016 -0.00021 0.00290
H17 0.00001 -0.00899 -0.10359
H18 -0.00299 0.00041 -0.01356
H19 0.00005 -0.00207 -0.00205
H20 0.00010 0.00109 -0.00092
H21 -0.00034 0.00086 -0.00081
H22 -0.00003 -0.00059 -0.00215
H23 -0.00010 -0.00873 -0.06503
H24 0.00066 -0.00099 0.00020
Al1 -0.00032 0.00100 0.00217
Al2 0.00000 0.04799 -0.01853
Al3 0.00047 -0.00438 0.00241
Al4 0.00071 0.00413 0.26356
Al5 -0.00004 -0.00236 -0.00215
Al6 -0.00025 -0.00352 0.00656
Cs1 -0.00004 -0.00660 -0.00403
Cs2 0.00002 0.00408 -0.00569
Hg1 -0.00004 0.00029 -0.00115
Hg2 -0.00019 0.00009 -0.00089

Al5 moved by 0.01500 0.00000 -0.00001
H1 0.00947 -0.00016 -0.00037
H2 -0.00283 0.00990 0.00223
H3 0.00195 -0.00001 -0.00023
H4 0.00061 -0.00033 0.00087
H5 0.00309 -0.00215 0.00235
H6 0.00305 0.00219 -0.00243
H7 -0.00555 -0.00008 0.00015
H8 0.00013 -0.00011 -0.00013
H9 0.00022 0.00024 0.00032
H10 -0.00529 0.00014 0.00008
H11 0.01010 0.00012 0.00006
H12 0.00258 -0.00945 -0.00111
H13 0.00005 -0.00018 -0.00017
H14 0.00008 0.00116 -0.00062
H15 0.00037 -0.00040 -0.00076
H16 0.01092 -0.00014 0.00285
H17 -0.00013 -0.00002 -0.00022
H18 0.00033 0.00033 0.00016
H19 0.00050 -0.00016 -0.00004
H20 0.04950 0.00445 -0.00029
H21 0.04282 -0.00503 0.00098
H22 0.00765 -0.00019 0.00017
H23 -0.00129 0.00013 0.00015
H24 0.00083 -0.00029 -0.00014
Al1 -0.00995 0.00034 -0.00029
Al2 -0.00093 -0.00013 0.00007
Al3 0.04717 -0.00005 -0.00022
Al4 0.00208 0.00025 -0.00012
Al5 -0.17173 0.00003 -0.00191
Al6 0.00067 0.00036 0.00024
Cs1 0.00057 -0.00024 -0.00087
Cs2 0.00040 0.00016 -0.00065
Hg1 0.00335 -0.00052 -0.00012
Hg2 -0.00079 -0.00019 0.00001

Al5 moved by -0.01500 0.00000 0.00001
H1 -0.00920 -0.00023 -0.00036
H2 -0.00305 0.01044 0.00021
H3 -0.00198 -0.00003 -0.00022
H4 0.00010 -0.00046 0.00083
H5 -0.00300 0.00204 -0.00246
H6 -0.00299 -0.00198 0.00228
H7 0.00529 -0.00016 0.00001
H8 -0.00009 0.00028 0.00043
H9 0.00007 -0.00009 -0.00023
H10 0.00504 0.00005 0.00007
H11 -0.01012 0.00026 -0.00005
H12 0.00176 -0.00860 -0.00062
H13 -0.00014 -0.00021 -0.00019
H14 -0.00053 0.00045 0.00073
H15 -0.00022 0.00039 0.00043
H16 -0.01052 -0.00018 0.00085
H17 0.00015 -0.00005 -0.00025
H18 -0.00019 -0.00045 -0.00097
H19 -0.00044 -0.00012 -0.00004
H20 -0.04310 -0.00467 0.00101
H21 -0.04981 0.00436 0.00008
H22 -0.00775 -0.00085 0.00042
H23 0.00106 0.00010 0.00017
H24 0.00053 -0.00083 -0.00029
Al1 0.00926 0.00043 -0.00025
Al2 0.00080 -0.00008 0.00010
Al3 -0.04620 0.00000 -0.00020
Al4 -0.00181 0.00036 -0.00007
Al5 0.17154 0.00046 -0.00006
Al6 -0.00074 0.00013 0.00008
Cs1 -0.00046 -0.00020 -0.00086
Cs2 -0.00023 0.00014 -0.00068
Hg1 -0.00345 -0.00044 0.00012
Hg2 0.00041 -0.00026 -0.00002

Al5 moved by 0.00003 0.01500 0.00004
H1 0.00018 0.01955 0.00430
H2 -0.00283 0.00958 0.00115
H3 -0.00002 0.00012 -0.00007
H4 0.00037 -0.00146 0.00184
H5 -0.00354 0.00263 0.00148
H6 0.00365 0.00282 0.00145
H7 -0.00014 0.00528 0.00079
H8 0.00405 -0.00736 -0.00013
H9 -0.00395 -0.00743 -0.00020
H10 -0.00015 -0.00064 -0.00075
H11 -0.00001 0.04462 -0.00054
H12 0.00171 -0.00768 -0.00090
H13 -0.00005 -0.00219 -0.00134
H14 -0.00024 0.00067 0.00047
H15 0.00337 -0.00150 -0.00513
H16 0.00023 0.01379 0.01444
H17 0.00000 0.00080 -0.00125
H18 -0.00326 -0.00155 -0.00540
H19 -0.00002 -0.01009 0.00189
H20 -0.00197 0.00927 -0.00099
H21 0.00190 0.00902 -0.00079
H22 0.00016 0.06401 -0.00639
H23 -0.00011 -0.00020 -0.00074
H24 0.00117 0.00058 -0.00102
Al1 -0.00039 0.01032 -0.04641
Al2 -0.00007 0.00541 -0.00130
Al3 0.00060 -0.00263 0.00290
Al4 0.00014 -0.00395 0.00290
Al5 -0.00066 -0.19214 0.01417
Al6 0.00001 0.03580 0.02340
Cs1 0.00006 0.00121 -0.00183
Cs2 0.00009 -0.00065 -0.00106
Hg1 -0.00012 -0.00037 0.00121
Hg2 -0.00015 0.00435 0.00382

Al5 moved by -0.00003 -0.01500 -0.00004
H1 0.00010 -0.02015 -0.00521
H2 -0.00305 0.01074 0.00130
H3 0.00000 -0.00016 -0.00034
H4 0.00034 0.00069 -0.00015
H5 0.00365 -0.00278 -0.00156
H6 -0.00361 -0.00265 -0.00158
H7 -0.00012 -0.00554 -0.00065
H8 -0.00400 0.00755 0.00043
H9 0.00422 0.00759 0.00029
H10 -0.00010 0.00082 0.00089
H11 -0.00001 -0.04999 0.00239
H12 0.00263 -0.01037 -0.00084
H13 -0.00003 0.00180 0.00099
H14 -0.00021 0.00093 -0.00036
H15 -0.00320 0.00147 0.00478
H16 0.00016 -0.01385 -0.01098
H17 0.00002 -0.00087 0.00077
H18 0.00338 0.00141 0.00455
H19 0.00008 0.00980 -0.00195
H20 0.00113 -0.00901 0.00103
H21 -0.00165 -0.00923 0.00114
H22 -0.00023 -0.05756 0.00713
H23 -0.00011 0.00046 0.00107
H24 0.00019 -0.00169 0.00058
Al1 -0.00030 -0.01023 0.04677
Al2 -0.00006 -0.00563 0.00149
Al3 0.00037 0.00257 -0.00325
Al4 0.00013 0.00453 -0.00314
Al5 0.00047 0.19043 -0.01719
Al6 -0.00008 -0.03500 -0.02316
Cs1 0.00004 -0.00165 0.00008
Cs2 0.00009 0.00095 -0.00027
Hg1 0.00001 -0.00057 -0.00122
Hg2 -0.00023 -0.00484 -0.00384

Al5 moved by 0.00004 0.00230 0.01482
H1 0.00020 0.00874 0.04707
H2 -0.00089 0.00783 0.00324
H3 -0.00003 0.00545 -0.00672
H4 0.00021 0.00002 0.00364
H5 0.00227 0.00181 0.00270
H6 -0.00217 0.00202 0.00265
H7 -0.00015 -0.00013 0.00223
H8 0.00090 -0.00077 0.00144
H9 -0.00077 -0.00081 0.00136
H10 -0.00013 0.00231 0.00242
H11 0.00003 0.00373 0.02255
H12 0.00164 -0.00757 -0.00192
H13 -0.00005 -0.00040 0.00012
H14 -0.00080 0.00015 0.00079
H15 0.00036 -0.00076 0.00058
H16 0.00081 0.00885 0.12175
H17 0.00002 0.00005 -0.00228
H18 -0.00022 -0.00078 0.00037
H19 0.00003 0.00110 0.00134
H20 0.00457 0.00013 0.01149
H21 -0.00467 -0.00006 0.01149
H22 -0.00013 0.01080 0.01051
H23 -0.00013 -0.00104 0.00193
H24 0.00069 0.00037 -0.00096
Al1 -0.00035 -0.04675 0.01828
Al2 -0.00003 -0.00087 -0.00393
Al3 0.00051 0.00251 -0.00554
Al4 0.00010 0.00283 0.00176
Al5 -0.00154 -0.01213 -0.25532
Al6 -0.00005 0.00522 -0.00256
Cs1 0.00004 -0.00091 0.00262
Cs2 0.00017 0.00194 0.00786
Hg1 -0.00022 0.00168 -0.00069
Hg2 -0.00016 0.00539 -0.00031

Al5 moved by -0.00004 -0.00230 -0.01482
H1 0.00009 -0.00955 -0.04183
H2 -0.00499 0.01248 -0.00081
H3 0.00001 -0.00552 0.00629
H4 0.00051 -0.00079 -0.00193
H5 -0.00216 -0.00195 -0.00279
H6 0.00221 -0.00183 -0.00277
H7 -0.00012 -0.00012 -0.00207
H8 -0.00084 0.00093 -0.00114
H9 0.00104 0.00095 -0.00126
H10 -0.00011 -0.00206 -0.00226
H11 -0.00005 -0.00311 -0.02251
H12 0.00270 -0.01047 0.00019
H13 -0.00003 0.00003 -0.00048
H14 0.00036 0.00145 -0.00069
H15 -0.00020 0.00073 -0.00091
H16 -0.00054 -0.01036 -0.12936
H17 0.00000 -0.00012 0.00179
H18 0.00033 0.00065 -0.00119
H19 0.00003 -0.00136 -0.00142
H20 -0.00550 0.00013 -0.01158
H21 0.00503 -0.00014 -0.01127
H22 0.00003 -0.01183 -0.01011
H23 -0.00009 0.00131 -0.00159
H24 0.00066 -0.00148 0.00053
Al1 -0.00034 0.04669 -0.01774
Al2 -0.00009 0.00058 0.00412
Al3 0.00047 -0.00268 0.00524
Al4 0.00018 -0.00224 -0.00202
Al5 0.00150 0.01391 0.25927
Al6 -0.00002 -0.00457 0.00287
Cs1 0.00006 0.00046 -0.00435
Cs2 0.00001 -0.00167 -0.00918
Hg1 0.00011 -0.00263 0.00067
Hg2 -0.00022 -0.00584 0.00027

Al6 moved by 0.01500 0.00000 -0.00001
H1 0.00083 -0.00026 -0.00006
H2 -0.00310 0.01042 0.00117
H3 0.00000 -0.00002 -0.00022
H4 -0.00822 -0.00038 0.00077
H5 0.00056 -0.00073 -0.00014
H6 0.00050 0.00073 0.00005
H7 -0.00516 -0.00012 0.00004
H8 0.03850 -0.02400 0.02755
H9 0.03983 0.02535 -0.02893
H10 -0.00471 0.00012 0.00008
H11 0.00067 -0.00012 0.00012
H12 0.00237 -0.00898 -0.00049
H13 -0.00732 -0.00021 -0.00020
H14 -0.00025 0.00067 0.00011
H15 0.02903 0.01786 -0.02269
H16 0.00028 -0.00027 0.00120
H17 -0.00964 -0.00002 -0.00022
H18 0.03104 -0.01968 0.02412
H19 0.01021 -0.00032 -0.00019
H20 0.00058 -0.00056 0.00004
H21 0.00031 0.00048 0.00024
H22 0.00908 0.00024 0.00048
H23 -0.00810 0.00014 0.00012
H24 0.00061 -0.00070 -0.00055
Al1 0.00034 0.00038 -0.00015
Al2 0.04616 0.00017 -0.00023
Al3 -0.00034 -0.00007 -0.00020
Al4 0.04888 -0.00002 0.00032
Al5 0.00064 -0.00001 -0.00024
Al6 -0.20948 0.00078 -0.00045
Cs1 0.00009 -0.00025 -0.00086
Cs2 -0.00219 0.00015 -0.00067
Hg1 0.00005 -0.00048 -0.00001
Hg2 -0.00200 -0.00027 0.00006

Al6 moved by -0.01500 0.00000 0.00001
H1 -0.00055 -0.00023 -0.00005
H2 -0.00278 0.00992 0.00128
H3 -0.00002 -0.00001 -0.00022
H4 0.00893 -0.00042 0.00092
H5 -0.00046 0.00060 0.00005
H6 -0.00045 -0.00054 -0.00018
H7 0.00489 -0.00014 0.00006
H8 -0.04041 0.02594 -0.02929
H9 -0.03761 -0.02346 0.02700
H10 0.00446 0.00013 0.00010
H11 -0.00069 -0.00005 0.00010
H12 0.00198 -0.00908 -0.00125
H13 0.00724 -0.00017 -0.00017
H14 -0.00020 0.00094 0.00000
H15 -0.03053 -0.01926 0.02411
H16 0.00010 -0.00019 0.00115
H17 0.00967 -0.00001 -0.00026
H18 -0.02926 0.01817 -0.02319
H19 -0.01016 -0.00050 -0.00033
H20 -0.00061 0.00075 0.00006
H21 -0.00085 -0.00075 0.00018
H22 -0.00918 0.00019 0.00061
H23 0.00788 0.00014 0.00018
H24 0.00075 -0.00042 0.00012
Al1 -0.00103 0.00026 -0.00016
Al2 -0.04629 0.00017 -0.00029
Al3 0.00132 -0.00004 -0.00013
Al4 -0.04861 0.00005 0.00015
Al5 -0.00077 -0.00009 -0.00020
Al6 0.20944 -0.00119 0.00121
Cs1 0.00002 -0.00018 -0.00084
Cs2 0.00237 0.00015 -0.00065
Hg1 -0.00016 -0.00048 -0.00002
Hg2 0.00162 -0.00021 -0.00004

Al6 moved by 0.00003 0.01500 0.00004
H1 0.00014 -0.00778 0.00366
H2 -0.00308 0.01049 0.00120
H3 -0.00002 -0.00835 -0.00268
H4 0.00025 -0.00011 0.00517
H5 0.00303 -0.00509 0.00118
H6 -0.00294 -0.00491 0.00115
H7 -0.00013 -0.00554 0.00011
H8 -0.02431 0.02576 -0.02096
H9 0.02405 0.02542 -0.02082
H10 -0.00013 -0.00507 0.00025
H11 -0.00002 -0.00713 0.00350
H12 0.00242 -0.01004 -0.00140
H13 -0.00006 0.00790 -0.00515
H14 -0.00007 0.00099 -0.00034
H15 0.01619 0.02178 -0.01725
H16 0.00005 -0.00725 -0.00238
H17 0.00001 0.00123 0.00389
H18 -0.01632 0.02191 -0.01772
H19 0.00012 0.02806 0.02073
H20 0.00306 -0.00495 0.00113
H21 -0.00330 -0.00512 0.00125
H22 0.00004 0.03757 0.02921
H23 -0.00013 0.00838 -0.00510
H24 0.00047 -0.00118 0.00002
Al1 -0.00027 0.03447 -0.00261
Al2 -0.00003 -0.00331 0.00342
Al3 0.00042 0.01244 -0.00451
Al4 0.00016 -0.00268 0.00420
Al5 0.00005 0.03545 -0.00097
Al6 0.00053 -0.19591 0.02869
Cs1 0.00001 -0.00113 0.00112
Cs2 0.00009 0.00158 -0.00467
Hg1 -0.00006 0.00078 -0.00009
Hg2 -0.00019 0.00131 -0.00325

Al6 moved by -0.00003 -0.01500 -0.00004
H1 0.00014 0.00741 -0.00383
H2 -0.00281 0.00986 0.00124
H3 0.00000 0.00837 0.00223
H4 0.00047 -0.00063 -0.00351
H5 -0.00288 0.00495 -0.00128
H6 0.00294 0.00509 -0.00129
H7 -0.00014 0.00517 0.00000
H8 0.02351 -0.02566 0.02061
H9 -0.02293 -0.02534 0.02026
H10 -0.00012 0.00541 -0.00008
H11 0.00000 0.00682 -0.00321
H12 0.00193 -0.00802 -0.00034
H13 -0.00002 -0.00825 0.00478
H14 -0.00037 0.00062 0.00045
H15 -0.01667 -0.02173 0.01744
H16 0.00033 0.00674 0.00473
H17 0.00001 -0.00132 -0.00432
H18 0.01707 -0.02197 0.01742
H19 -0.00005 -0.02605 -0.01873
H20 -0.00314 0.00515 -0.00102
H21 0.00281 0.00485 -0.00083
H22 -0.00014 -0.04093 -0.03130
H23 -0.00009 -0.00813 0.00546
H24 0.00088 0.00005 -0.00045
Al1 -0.00042 -0.03383 0.00270
Al2 -0.00009 0.00302 -0.00332
Al3 0.00055 -0.01254 0.00417
Al4 0.00011 0.00329 -0.00438
Al5 -0.00019 -0.03549 0.00012
Al6 -0.00060 0.19724 -0.02751
Cs1 0.00010 0.00067 -0.00285
Cs2 0.00009 -0.00127 0.00338
Hg1 -0.00005 -0.00175 0.00005
Hg2 -0.00019 -0.00177 0.00321

Al6 moved by 0.00004 0.00230 0.01482
H1 0.00015 -0.00511 0.00768
H2 -0.00291 0.00984 0.00076
H3 -0.00003 -0.00652 -0.00434
H4 0.00036 -0.00043 -0.00262
H5 0.00306 -0.00337 0.00272
H6 -0.00294 -0.00320 0.00269
H7 -0.00015 0.00406 0.00305
H8 0.02206 -0.01578 0.02858
H9 -0.02129 -0.01539 0.02824
H10 -0.00011 0.00414 0.00264
H11 -0.00002 -0.00513 0.00749
H12 0.00231 -0.00879 -0.00064
H13 -0.00007 -0.00442 0.01128
H14 -0.00002 0.00051 -0.00061
H15 -0.01757 -0.01383 0.02918
H16 0.00012 -0.00531 -0.00178
H17 0.00002 -0.00076 -0.00422
H18 0.01822 -0.01433 0.02918
H19 0.00012 0.01706 0.03480
H20 0.00347 -0.00317 0.00304
H21 -0.00367 -0.00334 0.00316
H22 -0.00005 0.02572 0.03947
H23 -0.00009 -0.00465 0.01142
H24 0.00026 -0.00042 0.00038
Al1 -0.00028 0.02924 -0.00669
Al2 -0.00004 0.00236 -0.00580
Al3 0.00040 -0.00177 -0.01503
Al4 0.00021 0.00300 -0.00633
Al5 0.00003 0.02840 -0.00660
Al6 -0.00137 -0.00114 -0.20857
Cs1 0.00001 0.00064 0.00406
Cs2 0.00010 -0.00453 0.00982
Hg1 -0.00006 -0.00107 0.00029
Hg2 -0.00019 -0.00249 0.00327

Al6 moved by -0.00004 -0.00230 -0.01482
H1 0.00013 0.00463 -0.00780
H2 -0.00296 0.01049 0.00169
H3 0.00000 0.00652 0.00394
H4 0.00035 -0.00033 0.00425
H5 -0.00293 0.00322 -0.00281
H6 0.00296 0.00336 -0.00282
H7 -0.00012 -0.00436 -0.00294
H8 -0.02283 0.01659 -0.02830
H9 0.02238 0.01617 -0.02817
H10 -0.00014 -0.00386 -0.00249
H11 0.00000 0.00494 -0.00726
H12 0.00202 -0.00927 -0.00110
H13 -0.00001 0.00404 -0.01161
H14 -0.00043 0.00109 0.00073
H15 0.01686 0.01317 -0.02926
H16 0.00026 0.00481 0.00408
H17 0.00000 0.00068 0.00382
H18 -0.01722 0.01353 -0.02974
H19 -0.00004 -0.01485 -0.03313
H20 -0.00353 0.00338 -0.00295
H21 0.00316 0.00309 -0.00276
H22 -0.00005 -0.02891 -0.04049
H23 -0.00013 0.00494 -0.01111
H24 0.00111 -0.00070 -0.00082
Al1 -0.00041 -0.02856 0.00643
Al2 -0.00008 -0.00256 0.00597
Al3 0.00057 0.00167 0.01471
Al4 0.00007 -0.00247 0.00612
Al5 -0.00016 -0.02849 0.00613
Al6 0.00129 0.00222 0.20815
Cs1 0.00009 -0.00107 -0.00580
Cs2 0.00008 0.00474 -0.01103
Hg1 -0.00005 0.00010 -0.00031
Hg2 -0.00019 0.00205 -0.00331

Cs1 moved by 0.01500 0.00000 -0.00001
H1 0.00020 -0.00025 -0.00006
H2 -0.00272 0.01024 0.00122
H3 0.00111 0.00010 -0.00042
H4 0.00041 -0.00041 0.00086
H5 0.00166 0.00044 -0.00161
H6 0.00157 -0.00041 0.00151
H7 0.00029 -0.00017 0.00004
H8 0.00015 -0.00014 0.00038
H9 0.00020 0.00029 -0.00017
H10 -0.00001 0.00014 0.00009
H11 -0.00022 -0.00009 0.00013
H12 0.00252 -0.00991 0.00076
H13 0.00013 -0.00015 -0.00018
H14 0.00001 0.00092 -0.00034
H15 -0.00010 0.00003 0.00004
H16 0.00016 -0.00021 0.00117
H17 0.00024 0.00000 -0.00026
H18 -0.00017 -0.00005 -0.00063
H19 -0.00150 -0.00008 0.00002
H20 0.00002 0.00024 -0.00013
H21 -0.00021 -0.00028 0.00040
H22 -0.00011 -0.00014 0.00030
H23 -0.00011 0.00013 0.00016
H24 0.00165 0.00061 -0.00183
Al1 0.00658 0.00043 -0.00034
Al2 0.00037 -0.00015 0.00011
Al3 -0.00158 -0.00003 -0.00016
Al4 -0.00089 0.00038 -0.00003
Al5 0.00045 -0.00002 -0.00024
Al6 0.00000 0.00019 0.00013
Cs1 -0.01462 -0.00116 -0.00032
Cs2 0.00171 0.00013 -0.00064
Hg1 -0.00080 -0.00054 -0.00007
Hg2 0.00366 -0.00007 0.00009

Cs1 moved by -0.01500 0.00000 0.00001
H1 0.00008 -0.00025 -0.00007
H2 -0.00316 0.01011 0.00125
H3 -0.00112 -0.00004 -0.00017
H4 0.00030 -0.00035 0.00082
H5 -0.00151 -0.00057 0.00151
H6 -0.00156 0.00061 -0.00166
H7 -0.00055 -0.00012 0.00007
H8 -0.00007 0.00030 -0.00008
H9 0.00004 -0.00016 0.00027
H10 -0.00024 0.00012 0.00007
H11 0.00020 -0.00009 0.00010
H12 0.00182 -0.00819 -0.00249
H13 -0.00021 -0.00020 -0.00018
H14 -0.00048 0.00070 0.00046
H15 0.00027 -0.00002 -0.00038
H16 0.00021 -0.00026 0.00117
H17 -0.00022 -0.00006 -0.00021
H18 0.00027 -0.00004 -0.00020
H19 0.00157 -0.00014 -0.00006
H20 -0.00008 -0.00005 0.00023
H21 -0.00030 0.00001 0.00002
H22 0.00001 -0.00013 0.00029
H23 -0.00012 0.00015 0.00017
H24 -0.00029 -0.00178 0.00143
Al1 -0.00727 0.00028 -0.00011
Al2 -0.00049 -0.00013 0.00010
Al3 0.00255 -0.00007 -0.00015
Al4 0.00116 0.00025 -0.00020
Al5 -0.00058 -0.00004 -0.00021
Al6 -0.00007 0.00028 0.00020
Cs1 0.01473 0.00045 -0.00135
Cs2 -0.00153 0.00017 -0.00068
Hg1 0.00069 -0.00045 0.00001
Hg2 -0.00404 -0.00031 0.00002

Cs1 moved by 0.00003 0.01500 0.00004
H1 0.00014 -0.00069 0.00038
H2 -0.00290 0.01089 0.00110
H3 0.00004 0.00149 -0.00060
H4 0.00034 0.00052 0.00129
H5 0.00076 0.00079 -0.00118
H6 -0.00064 0.00094 -0.00113
H7 -0.00013 -0.00300 0.00039
H8 0.00031 0.00026 -0.00041
H9 -0.00016 0.00024 -0.00052
H10 -0.00012 0.00117 0.00050
H11 -0.00001 -0.00011 0.00038
H12 0.00133 -0.00891 -0.00254
H13 -0.00003 0.00144 -0.00116
H14 0.00042 0.00215 -0.00101
H15 0.00031 -0.00035 -0.00100
H16 0.00023 -0.00064 0.00172
H17 0.00010 0.00545 0.00270
H18 -0.00013 -0.00039 -0.00121
H19 0.00002 0.00137 -0.00006
H20 0.00020 -0.00011 0.00028
H21 -0.00048 -0.00035 0.00046
H22 -0.00004 -0.00071 0.00025
H23 -0.00012 -0.00044 -0.00040
H24 0.00138 -0.00026 -0.00140
Al1 -0.00027 -0.00160 -0.00363
Al2 -0.00006 -0.00105 0.00213
Al3 0.00047 0.00105 -0.00423
Al4 0.00020 0.00812 0.00512
Al5 -0.00009 0.00139 -0.00113
Al6 -0.00007 -0.00062 0.00119
Cs1 -0.00077 -0.02933 -0.00365
Cs2 0.00009 0.00457 -0.00057
Hg1 -0.00007 0.00636 0.00593
Hg2 -0.00022 0.00038 0.00202

Cs1 moved by -0.00003 -0.01500 -0.00004
H1 0.00014 0.00021 -0.00050
H2 -0.00297 0.00945 0.00138
H3 -0.00006 -0.00152 0.00014
H4 0.00037 -0.00130 0.00039
H5 -0.00063 -0.00093 0.00106
H6 0.00067 -0.00076 0.00097
H7 -0.00013 0.00271 -0.00027
H8 -0.00025 -0.00010 0.00071
H9 0.00042 -0.00011 0.00062
H10 -0.00013 -0.00092 -0.00035
H11 -0.00001 -0.00005 -0.00015
H12 0.00304 -0.00917 0.00083
H13 -0.00005 -0.00183 0.00081
H14 -0.00091 -0.00056 0.00117
H15 -0.00015 0.00035 0.00068
H16 0.00014 0.00020 0.00062
H17 -0.00008 -0.00595 -0.00340
H18 0.00026 0.00028 0.00040
H19 0.00004 -0.00165 -0.00005
H20 -0.00026 0.00031 -0.00019
H21 -0.00004 0.00008 -0.00004
H22 -0.00006 0.00044 0.00034
H23 -0.00011 0.00071 0.00075
H24 -0.00003 -0.00089 0.00099
Al1 -0.00042 0.00217 0.00335
Al2 -0.00007 0.00078 -0.00196
Al3 0.00050 -0.00117 0.00388
Al4 0.00007 -0.00764 -0.00548
Al5 -0.00005 -0.00147 0.00068
Al6 0.00000 0.00117 -0.00084
Cs1 0.00090 0.02935 0.00196
Cs2 0.00009 -0.00428 -0.00074
Hg1 -0.00004 -0.00707 -0.00573
Hg2 -0.00016 -0.00084 -0.00204

Cs1 moved by 0.00004 0.00230 0.01482
H1 0.00013 0.00007 -0.00087
H2 -0.00313 0.01058 0.00119
H3 0.00000 0.00070 0.00268
H4 0.00041 -0.00053 0.00437
H5 -0.00085 -0.00089 0.00227
H6 0.00084 -0.00065 0.00207
H7 -0.00014 0.00084 -0.00109
H8 -0.00038 0.00015 -0.00176
H9 0.00054 0.00014 -0.00188
H10 -0.00013 -0.00079 -0.00110
H11 -0.00002 0.00082 -0.00234
H12 0.00340 -0.01057 0.00153
H13 -0.00002 0.00113 0.00056
H14 -0.00058 0.00083 0.00060
H15 0.00018 -0.00053 -0.00097
H16 0.00010 -0.00022 -0.00088
H17 0.00002 0.00162 0.00300
H18 -0.00002 -0.00057 -0.00119
H19 0.00005 -0.00119 -0.00211
H20 -0.00050 0.00062 -0.00156
H21 0.00019 0.00040 -0.00136
H22 -0.00006 -0.00048 -0.00086
H23 -0.00011 0.00009 -0.00270
H24 -0.00028 -0.00181 0.00147
Al1 -0.00042 -0.00377 0.00487
Al2 -0.00006 -0.00060 0.00907
Al3 0.00051 -0.00369 0.00934
Al4 0.00018 0.00626 0.00312
Al5 -0.00007 -0.00077 0.00327
Al6 -0.00005 0.00206 0.00496
Cs1 0.00038 -0.00747 -0.03955
Cs2 0.00007 0.00070 -0.00386
Hg1 -0.00009 0.00606 0.00533
Hg2 -0.00008 0.00142 0.00435

Cs1 moved by -0.00004 -0.00230 -0.01482
H1 0.00014 -0.00056 0.00073
H2 -0.00276 0.00980 0.00128
H3 -0.00003 -0.00075 -0.00314
H4 0.00030 -0.00024 -0.00225
H5 0.00104 0.00085 -0.00256
H6 -0.00087 0.00093 -0.00240
H7 -0.00013 -0.00113 0.00120
H8 0.00045 0.00000 0.00206
H9 -0.00029 -0.00001 0.00198
H10 -0.00012 0.00105 0.00125
H11 0.00000 -0.00100 0.00257
H12 0.00099 -0.00757 -0.00322
H13 -0.00006 -0.00163 -0.00116
H14 0.00011 0.00079 -0.00047
H15 -0.00002 0.00054 0.00063
H16 0.00028 -0.00023 0.00323
H17 0.00000 -0.00172 -0.00352
H18 0.00014 0.00048 0.00036
H19 0.00002 0.00094 0.00201
H20 0.00045 -0.00044 0.00166
H21 -0.00072 -0.00068 0.00177
H22 -0.00004 0.00020 0.00145
H23 -0.00011 0.00019 0.00304
H24 0.00161 0.00062 -0.00188
Al1 -0.00027 0.00444 -0.00521
Al2 -0.00006 0.00032 -0.00891
Al3 0.00046 0.00366 -0.00977
Al4 0.00009 -0.00580 -0.00344
Al5 -0.00006 0.00070 -0.00371
Al6 -0.00002 -0.00156 -0.00461
Cs1 -0.00027 0.00682 0.03801
Cs2 0.00010 -0.00039 0.00253
Hg1 -0.00002 -0.00682 -0.00525
Hg2 -0.00030 -0.00183 -0.00429

Cs2 moved by 0.01500 0.00000 -0.00001
H1 0.00037 -0.00027 -0.00010
H2 -0.00244 0.00929 -0.00044
H3 0.00045 -0.00007 -0.00024
H4 0.00030 -0.00032 0.00087
H5 -0.00010 -0.00006 -0.00025
H6 -0.00013 0.00010 0.00012
H7 -0.00178 -0.00014 0.00006
H8 0.00009 0.00023 -0.00006
H9 0.00018 -0.00008 0.00025
H10 -0.00010 0.00014 0.00008
H11 0.00001 -0.00009 0.00009
H12 0.00242 -0.00892 -0.00071
H13 0.00000 -0.00018 -0.00018
H14 0.00086 0.00216 0.00185
H15 0.00189 -0.00059 0.00168
H16 0.00034 -0.00023 0.00114
H17 0.00189 -0.00002 -0.00021
H18 0.00188 0.00054 -0.00226
H19 0.00051 -0.00014 -0.00005
H20 0.00006 -0.00002 0.00019
H21 -0.00016 -0.00001 0.00005
H22 0.00013 -0.00014 0.00028
H23 -0.00037 0.00014 0.00018
H24 0.00098 -0.00069 -0.00006
Al1 -0.00122 0.00034 -0.00011
Al2 0.00047 -0.00015 0.00008
Al3 0.00054 -0.00007 -0.00015
Al4 0.00781 0.00029 -0.00016
Al5 0.00025 -0.00004 -0.00014
Al6 -0.00232 0.00026 0.00020
Cs1 0.00167 -0.00022 -0.00089
Cs2 -0.02138 -0.00030 -0.00126
Hg1 0.00747 -0.00048 0.00013
Hg2 -0.00056 -0.00026 0.00000

Cs2 moved by -0.01500 0.00000 0.00001
H1 -0.00009 -0.00022 -0.00003
H2 -0.00344 0.01108 0.00291
H3 -0.00048 0.00003 -0.00020
H4 0.00041 -0.00044 0.00084
H5 0.00020 -0.00006 0.00016
H6 0.00017 0.00010 -0.00026
H7 0.00151 -0.00011 0.00010
H8 -0.00002 -0.00007 0.00036
H9 0.00009 0.00022 -0.00015
H10 -0.00015 0.00012 0.00008
H11 -0.00003 -0.00008 0.00013
H12 0.00192 -0.00915 -0.00103
H13 -0.00009 -0.00018 -0.00019
H14 -0.00131 -0.00051 -0.00170
H15 -0.00176 0.00060 -0.00203
H16 0.00003 -0.00022 0.00118
H17 -0.00187 0.00005 -0.00046
H18 -0.00173 -0.00063 0.00142
H19 -0.00045 -0.00012 -0.00005
H20 -0.00011 0.00021 -0.00008
H21 -0.00038 -0.00026 0.00037
H22 -0.00023 -0.00013 0.00031
H23 0.00014 0.00014 0.00017
H24 0.00040 -0.00044 -0.00036
Al1 0.00053 0.00031 -0.00016
Al2 -0.00060 -0.00013 0.00011
Al3 0.00043 -0.00008 -0.00021
Al4 -0.00754 0.00040 -0.00028
Al5 -0.00038 -0.00004 -0.00029
Al6 0.00225 0.00025 0.00018
Cs1 -0.00157 -0.00022 -0.00085
Cs2 0.02155 0.00036 -0.00006
Hg1 -0.00757 -0.00060 0.00010
Hg2 0.00018 -0.00017 -0.00005

Cs2 moved by 0.00003 0.01500 0.00004
H1 0.00014 0.00128 -0.00051
H2 -0.00392 0.01020 0.00287
H3 -0.00002 0.00306 0.00149
H4 0.00039 -0.00091 0.00076
H5 -0.00011 -0.00046 -0.00063
H6 0.00018 -0.00029 -0.00066
H7 -0.00013 0.00125 0.00021
H8 -0.00003 -0.00021 0.00076
H9 0.00019 -0.00023 0.00067
H10 -0.00012 -0.00044 0.00001
H11 -0.00001 -0.00077 -0.00025
H12 0.00234 -0.00842 -0.00098
H13 -0.00004 -0.00062 0.00051
H14 0.00077 0.00113 0.00150
H15 -0.00057 0.00065 -0.00115
H16 0.00017 0.00054 0.00081
H17 -0.00005 0.00160 -0.00069
H18 0.00066 0.00056 -0.00131
H19 0.00002 -0.00307 0.00056
H20 0.00009 0.00018 -0.00022
H21 -0.00039 -0.00004 -0.00007
H22 -0.00005 0.00082 0.00054
H23 -0.00011 0.00003 0.00065
H24 0.00104 0.00042 0.00047
Al1 -0.00034 0.00731 0.00421
Al2 -0.00007 0.00120 -0.00045
Al3 0.00048 -0.00048 0.00030
Al4 0.00013 -0.00176 -0.00380
Al5 -0.00005 -0.00084 0.00175
Al6 -0.00004 0.00167 -0.00471
Cs1 0.00003 0.00420 -0.00101
Cs2 -0.00030 -0.02194 0.00585
Hg1 -0.00007 0.00016 -0.00279
Hg2 -0.00018 0.00422 -0.00471

Cs2 moved by -0.00003 -0.01500 -0.00004
H1 0.00014 -0.00181 0.00039
H2 -0.00199 0.01016 -0.00039
H3 -0.00001 -0.00344 -0.00208
H4 0.00033 0.00014 0.00095
H5 0.00023 0.00032 0.00056
H6 -0.00015 0.00048 0.00054
H7 -0.00013 -0.00155 -0.00012
H8 0.00010 0.00038 -0.00046
H9 0.00007 0.00036 -0.00058
H10 -0.00012 0.00070 0.00015
H11 -0.00001 0.00059 0.00049
H12 0.00200 -0.00965 -0.00075
H13 -0.00004 0.00026 -0.00088
H14 -0.00121 0.00051 -0.00135
H15 0.00073 -0.00065 0.00079
H16 0.00021 -0.00101 0.00150
H17 0.00008 -0.00167 0.00019
H18 -0.00054 -0.00067 0.00046
H19 0.00005 0.00281 -0.00065
H20 -0.00015 0.00001 0.00032
H21 -0.00012 -0.00023 0.00049
H22 -0.00005 -0.00110 0.00004
H23 -0.00012 0.00025 -0.00031
H24 0.00036 -0.00154 -0.00087
Al1 -0.00035 -0.00680 -0.00460
Al2 -0.00006 -0.00149 0.00063
Al3 0.00050 0.00042 -0.00064
Al4 0.00015 0.00230 0.00357
Al5 -0.00008 0.00078 -0.00221
Al6 -0.00003 -0.00119 0.00505
Cs1 0.00007 -0.00465 -0.00072
Cs2 0.00045 0.02288 -0.00715
Hg1 -0.00004 -0.00109 0.00276
Hg2 -0.00020 -0.00485 0.00485

Cs2 moved by 0.00004 0.00230 0.01482
H1 0.00014 0.00070 0.00047
H2 -0.00455 0.01162 0.00367
H3 0.00000 0.00078 0.00248
H4 0.00049 -0.00039 -0.00118
H5 -0.00005 -0.00057 -0.00074
H6 0.00012 -0.00042 -0.00076
H7 -0.00015 -0.00132 -0.00190
H8 -0.00047 0.00081 -0.00143
H9 0.00066 0.00080 -0.00156
H10 -0.00012 -0.00004 -0.00135
H11 -0.00001 -0.00021 -0.00268
H12 0.00233 -0.00913 -0.00086
H13 -0.00004 0.00032 -0.00091
H14 0.00117 0.00240 0.00200
H15 0.00129 -0.00102 0.00288
H16 0.00019 0.00002 0.00382
H17 -0.00001 0.00053 0.00305
H18 -0.00106 -0.00100 0.00246
H19 0.00004 0.00121 -0.00128
H20 -0.00046 -0.00005 -0.00182
H21 0.00018 -0.00028 -0.00165
H22 -0.00005 -0.00101 -0.00102
H23 -0.00011 0.00129 -0.00197
H24 0.00111 -0.00058 0.00054
Al1 -0.00035 0.00534 0.00256
Al2 -0.00006 -0.00136 0.00370
Al3 0.00049 0.00218 0.00457
Al4 0.00023 -0.00370 0.00493
Al5 -0.00005 -0.00058 0.00864
Al6 -0.00004 -0.00349 0.01041
Cs1 0.00007 0.00055 -0.00410
Cs2 -0.00064 0.00322 -0.03999
Hg1 -0.00009 -0.00281 0.00529
Hg2 -0.00018 -0.00381 0.00371

Cs2 moved by -0.00004 -0.00230 -0.01482
H1 0.00014 -0.00132 -0.00081
H2 -0.00140 0.00882 -0.00115
H3 -0.00003 -0.00083 -0.00295
H4 0.00023 -0.00038 0.00289
H5 0.00016 0.00046 0.00065
H6 -0.00008 0.00062 0.00063
H7 -0.00011 0.00105 0.00201
H8 0.00054 -0.00066 0.00172
H9 -0.00040 -0.00067 0.00165
H10 -0.00013 0.00030 0.00151
H11 -0.00001 0.00003 0.00293
H12 0.00202 -0.00897 -0.00086
H13 -0.00004 -0.00068 0.00053
H14 -0.00158 -0.00071 -0.00183
H15 -0.00122 0.00113 -0.00346
H16 0.00019 -0.00048 -0.00111
H17 0.00004 -0.00062 -0.00355
H18 0.00126 0.00100 -0.00351
H19 0.00002 -0.00148 0.00120
H20 0.00040 0.00025 0.00193
H21 -0.00071 0.00001 0.00207
H22 -0.00005 0.00073 0.00159
H23 -0.00012 -0.00102 0.00230
H24 0.00029 -0.00055 -0.00093
Al1 -0.00034 -0.00483 -0.00290
Al2 -0.00007 0.00108 -0.00351
Al3 0.00048 -0.00230 -0.00491
Al4 0.00004 0.00436 -0.00524
Al5 -0.00009 0.00049 -0.00912
Al6 -0.00003 0.00408 -0.01017
Cs1 0.00004 -0.00099 0.00236
Cs2 0.00080 -0.00301 0.03902
Hg1 -0.00002 0.00180 -0.00526
Hg2 -0.00020 0.00328 -0.00371

Hg1 moved by 0.01500 0.00000 -0.00001
H1 -0.00003 -0.00025 -0.00006
H2 -0.00271 0.01046 0.00103
H3 -0.00028 -0.00002 -0.00022
H4 0.00058 -0.00044 0.00087
H5 -0.00004 -0.00001 -0.00023
H6 -0.00007 0.00004 0.00012
H7 -0.00001 -0.00013 0.00005
H8 -0.00005 0.00014 0.00014
H9 0.00004 0.00000 0.00007
H10 -0.00004 0.00010 0.00010
H11 -0.00043 -0.00009 0.00013
H12 0.00230 -0.00828 -0.00069
H13 -0.00001 -0.00019 -0.00018
H14 -0.00036 0.00082 0.00029
H15 0.00015 0.00004 -0.00016
H16 -0.00006 -0.00023 0.00121
H17 0.00029 -0.00004 -0.00022
H18 0.00013 -0.00009 -0.00041
H19 0.00006 -0.00013 -0.00004
H20 0.00026 -0.00019 -0.00009
H21 0.00001 0.00014 0.00033
H22 -0.00025 -0.00012 0.00030
H23 -0.00005 0.00014 0.00017
H24 0.00118 -0.00132 -0.00031
Al1 -0.00020 0.00031 -0.00017
Al2 -0.00061 -0.00015 0.00011
Al3 -0.00138 -0.00004 -0.00015
Al4 0.00014 0.00029 -0.00015
Al5 0.00333 -0.00009 -0.00031
Al6 0.00007 0.00026 0.00018
Cs1 -0.00069 -0.00022 -0.00089
Cs2 0.00761 0.00018 -0.00084
Hg1 -0.01375 -0.00078 0.00005
Hg2 0.00491 -0.00013 -0.00003

Hg1 moved by -0.01500 0.00000 0.00001
H1 0.00030 -0.00026 -0.00007
H2 -0.00318 0.00989 0.00142
H3 0.00025 -0.00002 -0.00022
H4 0.00013 -0.00033 0.00086
H5 0.00016 -0.00011 0.00013
H6 0.00010 0.00015 -0.00025
H7 -0.00026 -0.00015 0.00005
H8 0.00013 0.00001 0.00017
H9 0.00021 0.00012 0.00003
H10 -0.00020 0.00017 0.00006
H11 0.00041 -0.00007 0.00008
H12 0.00205 -0.00978 -0.00104
H13 -0.00008 -0.00018 -0.00018
H14 -0.00008 0.00079 -0.00019
H15 0.00002 -0.00003 -0.00018
H16 0.00044 -0.00021 0.00112
H17 -0.00027 -0.00004 -0.00026
H18 -0.00002 -0.00001 -0.00042
H19 0.00000 -0.00012 -0.00005
H20 -0.00034 0.00039 0.00019
H21 -0.00050 -0.00040 0.00009
H22 0.00015 -0.00018 0.00027
H23 -0.00017 0.00013 0.00018
H24 0.00018 0.00020 -0.00012
Al1 -0.00049 0.00030 -0.00012
Al2 0.00049 -0.00009 0.00004
Al3 0.00235 -0.00010 -0.00021
Al4 0.00013 0.00030 -0.00013
Al5 -0.00347 0.00006 0.00001
Al6 -0.00014 0.00026 0.00018
Cs1 0.00080 -0.00018 -0.00081
Cs2 -0.00743 0.00025 -0.00073
Hg1 0.01366 -0.00019 0.00004
Hg2 -0.00530 -0.00059 0.00002

Hg1 moved by 0.00003 0.01500 0.00004
H1 0.00014 0.00004 -0.00023
H2 -0.00225 0.01069 0.00095
H3 -0.00002 0.00012 -0.00063
H4 0.00044 -0.00009 0.00106
H5 0.00024 0.00019 0.00013
H6 -0.00017 0.00035 0.00012
H7 -0.00013 -0.00018 0.00002
H8 0.00051 -0.00043 0.00073
H9 -0.00034 -0.00043 0.00062
H10 -0.00013 0.00154 0.00010
H11 -0.00001 0.00043 -0.00016
H12 0.00244 -0.00728 -0.00044
H13 -0.00004 -0.00061 0.00033
H14 -0.00009 0.00062 -0.00037
H15 0.00001 -0.00021 0.00001
H16 0.00019 0.00022 0.00060
H17 0.00002 -0.00002 0.00017
H18 0.00013 -0.00026 -0.00024
H19 0.00003 -0.00010 0.00002
H20 -0.00035 0.00080 -0.00020
H21 0.00005 0.00057 -0.00010
H22 -0.00005 -0.00088 0.00010
H23 -0.00011 -0.00049 0.00059
H24 -0.00037 0.00127 0.00003
Al1 -0.00034 0.00001 0.00008
Al2 -0.00006 0.00362 -0.00470
Al3 0.00049 -0.00400 -0.00017
Al4 0.00014 0.00107 -0.00102
Al5 -0.00010 0.00005 0.00193
Al6 -0.00004 0.00151 -0.00060
Cs1 0.00001 0.00639 0.00452
Cs2 0.00016 0.00076 -0.00307
Hg1 -0.00038 -0.01544 -0.00046
Hg2 -0.00001 0.00014 0.00024

Hg1 moved by -0.00003 -0.01500 -0.00004
H1 0.00014 -0.00054 0.00011
H2 -0.00360 0.00968 0.00150
H3 -0.00001 -0.00017 0.00020
H4 0.00027 -0.00074 0.00066
H5 -0.00012 -0.00032 -0.00023
H6 0.00020 -0.00016 -0.00026
H7 -0.00013 -0.00009 0.00009
H8 -0.00045 0.00059 -0.00045
H9 0.00061 0.00057 -0.00054
H10 -0.00012 -0.00131 0.00005
H11 -0.00001 -0.00061 0.00040
H12 0.00193 -0.01074 -0.00129
H13 -0.00004 0.00025 -0.00071
H14 -0.00036 0.00099 0.00047
H15 0.00015 0.00021 -0.00035
H16 0.00018 -0.00067 0.00176
H17 0.00001 -0.00005 -0.00066
H18 -0.00001 0.00016 -0.00059
H19 0.00003 -0.00016 -0.00011
H20 0.00028 -0.00061 0.00031
H21 -0.00056 -0.00084 0.00053
H22 -0.00005 0.00062 0.00049
H23 -0.00011 0.00077 -0.00027
H24 0.00169 -0.00233 -0.00045
Al1 -0.00035 0.00061 -0.00039
Al2 -0.00007 -0.00393 0.00502
Al3 0.00048 0.00392 -0.00019
Al4 0.00013 -0.00049 0.00076
Al5 -0.00004 -0.00014 -0.00240
Al6 -0.00003 -0.00102 0.00097
Cs1 0.00010 -0.00705 -0.00647
Cs2 0.00001 -0.00049 0.00175
Hg1 0.00027 0.01469 0.00054
Hg2 -0.00038 -0.00060 -0.00027

Hg1 moved by 0.00004 0.00230 0.01482
H1 0.00014 -0.00011 -0.00069
H2 -0.00318 0.01042 0.00115
H3 -0.00002 -0.00003 -0.00108
H4 0.00032 -0.00068 0.00310
H5 -0.00017 0.00000 -0.00064
H6 0.00024 0.00016 -0.00065
H7 -0.00014 -0.00066 -0.00045
H8 -0.00009 0.00043 0.00034
H9 0.00026 0.00043 0.00024
H10 -0.00011 0.00013 0.00278
H11 0.00001 0.00003 -0.00008
H12 0.00272 -0.00866 -0.00092
H13 -0.00004 0.00027 -0.00078
H14 0.00013 0.00035 0.00004
H15 0.00014 0.00000 -0.00028
H16 0.00019 0.00047 0.00366
H17 0.00002 -0.00009 -0.00099
H18 0.00000 -0.00006 -0.00051
H19 0.00003 -0.00004 -0.00002
H20 0.00053 0.00015 0.00110
H21 -0.00089 -0.00012 0.00111
H22 -0.00002 -0.00028 0.00049
H23 -0.00012 -0.00014 0.00035
H24 0.00021 0.00003 -0.00034
Al1 -0.00034 -0.00042 0.00094
Al2 -0.00006 -0.00532 -0.00029
Al3 0.00057 0.00160 0.00720
Al4 0.00014 0.00040 0.00084
Al5 -0.00018 0.00119 -0.00077
Al6 -0.00003 0.00038 0.00036
Cs1 0.00001 0.00645 0.00433
Cs2 0.00014 -0.00248 0.00465
Hg1 -0.00014 -0.00312 -0.02334
Hg2 -0.00019 -0.00069 -0.00085

Hg1 moved by -0.00004 -0.00230 -0.01482
H1 0.00014 -0.00038 0.00056
H2 -0.00271 0.00993 0.00130
H3 -0.00001 -0.00001 0.00063
H4 0.00040 -0.00010 -0.00136
H5 0.00029 -0.00013 0.00055
H6 -0.00020 0.00003 0.00051
H7 -0.00013 0.00037 0.00057
H8 0.00016 -0.00027 -0.00003
H9 -0.00001 -0.00029 -0.00014
H10 -0.00014 0.00007 -0.00248
H11 -0.00003 -0.00020 0.00031
H12 0.00163 -0.00941 -0.00083
H13 -0.00004 -0.00063 0.00041
H14 -0.00057 0.00126 0.00008
H15 0.00002 0.00001 -0.00006
H16 0.00019 -0.00091 -0.00127
H17 0.00001 0.00001 0.00051
H18 0.00012 -0.00005 -0.00031
H19 0.00003 -0.00021 -0.00006
H20 -0.00060 0.00006 -0.00093
H21 0.00038 -0.00013 -0.00063
H22 -0.00007 0.00001 0.00010
H23 -0.00010 0.00041 0.00000
H24 0.00115 -0.00116 -0.00010
Al1 -0.00035 0.00103 -0.00123
Al2 -0.00006 0.00495 0.00045
Al3 0.00041 -0.00168 -0.00732
Al4 0.00014 0.00019 -0.00112
Al5 0.00004 -0.00124 0.00030
Al6 -0.00004 0.00013 -0.00001
Cs1 0.00010 -0.00710 -0.00615
Cs2 0.00004 0.00284 -0.00601
Hg1 0.00003 0.00234 0.02292
Hg2 -0.00019 0.00025 0.00081

Hg2 moved by 0.01500 0.00000 -0.00001
H1 0.00016 -0.00026 -0.00006
H2 -0.00276 0.01055 0.00112
H3 -0.00001 -0.00002 -0.00019
H4 0.00076 -0.00037 0.00082
H5 0.00006 -0.00008 -0.00001
H6 0.00000 0.00011 -0.00010
H7 -0.00014 -0.00015 0.00005
H8 0.00069 0.00015 -0.00040
H9 0.00077 -0.00003 0.00065
H10 -0.00075 0.00014 0.00010
H11 0.00002 -0.00010 0.00012
H12 0.00234 -0.00884 -0.00070
H13 -0.00020 -0.00018 -0.00018
H14 0.00031 0.00012 0.00006
H15 0.00011 -0.00008 -0.00004
H16 0.00047 -0.00031 0.00116
H17 -0.00003 -0.00004 -0.00025
H18 0.00009 0.00003 -0.00054
H19 0.00015 -0.00012 -0.00003
H20 -0.00010 0.00001 -0.00007
H21 -0.00032 -0.00005 0.00033
H22 0.00015 -0.00015 0.00029
H23 -0.00021 0.00014 0.00017
H24 0.00054 -0.00035 -0.00041
Al1 -0.00045 0.00029 -0.00015
Al2 0.00432 -0.00015 0.00005
Al3 0.00071 -0.00005 -0.00018
Al4 0.00032 0.00030 -0.00013
Al5 -0.00066 -0.00001 -0.00022
Al6 -0.00184 0.00025 0.00019
Cs1 0.00390 -0.00030 -0.00084
Cs2 -0.00029 0.00015 -0.00063
Hg1 0.00506 -0.00017 -0.00008
Hg2 -0.01314 -0.00046 0.00009

Hg2 moved by -0.01500 0.00000 0.00001
H1 0.00012 -0.00024 -0.00006
H2 -0.00312 0.00979 0.00133
H3 -0.00001 -0.00003 -0.00024
H4 -0.00005 -0.00043 0.00090
H5 0.00006 -0.00005 -0.00008
H6 0.00004 0.00008 -0.00004
H7 -0.00013 -0.00013 0.00006
H8 -0.00064 0.00000 0.00070
H9 -0.00049 0.00015 -0.00055
H10 0.00050 0.00009 0.00004
H11 -0.00004 -0.00008 0.00012
H12 0.00201 -0.00924 -0.00104
H13 0.00011 -0.00019 -0.00019
H14 -0.00075 0.00149 0.00005
H15 0.00005 0.00009 -0.00030
H16 -0.00009 -0.00014 0.00121
H17 0.00006 -0.00003 -0.00023
H18 0.00004 -0.00013 -0.00029
H19 -0.00009 -0.00014 -0.00006
H20 0.00006 0.00017 0.00018
H21 -0.00022 -0.00022 0.00009
H22 -0.00025 -0.00012 0.00030
H23 -0.00001 0.00014 0.00016
H24 0.00081 -0.00077 -0.00003
Al1 -0.00024 0.00033 -0.00017
Al2 -0.00445 -0.00017 0.00030
Al3 0.00026 -0.00002 -0.00014
Al4 -0.00005 0.00028 -0.00013
Al5 0.00053 -0.00009 -0.00027
Al6 0.00177 0.00025 0.00018
Cs1 -0.00379 -0.00022 -0.00105
Cs2 0.00046 0.00012 -0.00066
Hg1 -0.00515 -0.00052 0.00001
Hg2 0.01275 -0.00003 -0.00011

Hg2 moved by 0.00003 0.01500 0.00004
H1 0.00014 -0.00057 -0.00041
H2 -0.00272 0.01119 0.00096
H3 0.00000 0.00010 -0.00030
H4 0.00038 0.00021 0.00111
H5 0.00026 -0.00001 -0.00030
H6 -0.00019 0.00015 -0.00032
H7 -0.00013 -0.00041 0.00001
H8 0.00033 0.00015 -0.00011
H9 -0.00018 0.00015 -0.00027
H10 -0.00013 0.00126 0.00028
H11 -0.00001 0.00042 -0.00061
H12 0.00258 -0.00840 -0.00061
H13 -0.00004 -0.00024 0.00012
H14 -0.00134 0.00256 0.00000
H15 0.00006 -0.00012 -0.00001
H16 0.00021 0.00179 0.00141
H17 0.00001 -0.00019 -0.00002
H18 0.00007 -0.00016 -0.00026
H19 0.00004 0.00041 0.00003
H20 -0.00051 -0.00005 -0.00062
H21 0.00024 -0.00028 -0.00050
H22 -0.00005 -0.00183 0.00015
H23 -0.00011 -0.00018 0.00059
H24 0.00098 -0.00071 0.00010
Al1 -0.00035 -0.00025 0.00166
Al2 0.00001 -0.00078 -0.00235
Al3 0.00048 -0.00076 0.00036
Al4 0.00014 0.00087 -0.00055
Al5 -0.00003 0.00459 0.00483
Al6 -0.00007 0.00181 -0.00234
Cs1 0.00018 0.00040 0.00070
Cs2 0.00004 0.00476 -0.00503
Hg1 0.00019 -0.00010 -0.00055
Hg2 -0.00043 -0.01578 0.00284

Hg2 moved by -0.00003 -0.01500 -0.00004
H1 0.00014 0.00008 0.00027
H2 -0.00319 0.00912 0.00149
H3 -0.00002 -0.00013 -0.00016
H4 0.00033 -0.00099 0.00061
H5 -0.00015 -0.00012 0.00020
H6 0.00022 0.00005 0.00017
H7 -0.00013 0.00013 0.00010
H8 -0.00027 0.00000 0.00043
H9 0.00045 -0.00002 0.00038
H10 -0.00012 -0.00098 -0.00012
H11 -0.00001 -0.00058 0.00082
H12 0.00175 -0.00970 -0.00113
H13 -0.00004 -0.00013 -0.00049
H14 0.00093 -0.00102 0.00011
H15 0.00010 0.00012 -0.00034
H16 0.00017 -0.00211 0.00096
H17 0.00002 0.00011 -0.00046
H18 0.00005 0.00006 -0.00057
H19 0.00002 -0.00066 -0.00012
H20 0.00044 0.00024 0.00070
H21 -0.00074 0.00001 0.00090
H22 -0.00005 0.00154 0.00042
H23 -0.00011 0.00046 -0.00024
H24 0.00038 -0.00042 -0.00054
Al1 -0.00034 0.00085 -0.00191
Al2 -0.00014 0.00051 0.00252
Al3 0.00050 0.00063 -0.00067
Al4 0.00013 -0.00028 0.00027
Al5 -0.00010 -0.00459 -0.00512
Al6 0.00000 -0.00127 0.00271
Cs1 -0.00008 -0.00083 -0.00243
Cs2 0.00013 -0.00430 0.00353
Hg1 -0.00029 -0.00085 0.00052
Hg2 0.00005 0.01505 -0.00286

Hg2 moved by 0.00004 0.00230 0.01482
H1 0.00014 -0.00065 -0.00084
H2 -0.00316 0.01036 0.00120
H3 0.00000 -0.00027 -0.00020
H4 0.00031 -0.00082 0.00331
H5 0.00029 -0.00024 -0.00059
H6 -0.00021 -0.00008 -0.00061
H7 -0.00013 -0.00042 -0.00016
H8 -0.00006 -0.00029 0.00164
H9 0.00025 -0.00035 0.00161
H10 -0.00012 -0.00027 0.00017
H11 -0.00001 -0.00044 0.00036
H12 0.00250 -0.00897 -0.00092
H13 -0.00003 0.00010 -0.00066
H14 -0.00027 0.00098 -0.00005
H15 0.00026 0.00023 -0.00037
H16 0.00020 0.00172 0.00350
H17 0.00001 -0.00002 -0.00097
H18 -0.00012 0.00017 -0.00059
H19 0.00003 -0.00001 -0.00075
H20 -0.00033 -0.00036 -0.00003
H21 0.00003 -0.00059 0.00010
H22 -0.00004 0.00082 0.00042
H23 -0.00012 0.00011 0.00032
H24 0.00048 -0.00024 -0.00013
Al1 -0.00034 0.00032 0.00514
Al2 -0.00012 -0.00138 -0.00037
Al3 0.00048 0.00054 0.00030
Al4 0.00013 0.00019 0.00070
Al5 -0.00005 0.00451 -0.00036
Al6 0.00001 -0.00275 0.00360
Cs1 0.00012 0.00184 0.00335
Cs2 0.00011 -0.00385 0.00312
Hg1 -0.00003 -0.00018 -0.00097
Hg2 -0.00017 0.00027 -0.02025

Hg2 moved by -0.00004 -0.00230 -0.01482
H1 0.00014 0.00014 0.00072
H2 -0.00272 0.00998 0.00125
H3 -0.00003 0.00023 -0.00027
H4 0.00040 0.00005 -0.00157
H5 -0.00016 0.00010 0.00050
H6 0.00023 0.00026 0.00047
H7 -0.00013 0.00013 0.00028
H8 0.00010 0.00041 -0.00126
H9 0.00003 0.00045 -0.00144
H10 -0.00013 0.00053 0.00001
H11 -0.00001 0.00028 -0.00005
H12 0.00185 -0.00909 -0.00082
H13 -0.00005 -0.00047 0.00030
H14 -0.00018 0.00064 0.00016
H15 -0.00010 -0.00022 0.00004
H16 0.00017 -0.00212 -0.00111
H17 0.00001 -0.00005 0.00049
H18 0.00024 -0.00027 -0.00023
H19 0.00004 -0.00023 0.00068
H20 0.00027 0.00054 0.00014
H21 -0.00055 0.00031 0.00032
H22 -0.00006 -0.00108 0.00017
H23 -0.00011 0.00016 0.00003
H24 0.00088 -0.00088 -0.00030
Al1 -0.00035 0.00029 -0.00544
Al2 -0.00001 0.00108 0.00053
Al3 0.00050 -0.00063 -0.00065
Al4 0.00015 0.00040 -0.00098
Al5 -0.00009 -0.00447 -0.00013
Al6 -0.00008 0.00319 -0.00320
Cs1 -0.00002 -0.00233 -0.00514
Cs2 0.00007 0.00423 -0.00445
Hg1 -0.00008 -0.00081 0.00094
Hg2 -0.00021 -0.00076 0.01999
```

### The stretched cell

Its vectors, as rows in Å, are:

```
 5.8194  -0.0003  -0.0028
 0.0157   7.9045   0.0211
 0.0249   1.4251   9.2556
```

It returned this stress in GPa, positive in tension:

```
 0.2685  -0.0008  -0.0003
-0.0008   0.2710   0.0010
-0.0003   0.0010   0.2652
```

So its pressure is -0.2678 GPa from the relaxed cell's -0.0004, at a volume +1.20% from it. The largest force left on an atom is 11.0 meV/Å. Its displaced cells returned these forces in eV/Å, with the shifts in Å:

```
at rest
H1 0.00014 -0.00026 -0.00005
H2 -0.00343 0.01038 0.00124
H3 -0.00001 -0.00004 -0.00020
H4 0.00035 -0.00037 0.00077
H5 0.00004 -0.00005 -0.00005
H6 0.00004 0.00011 -0.00007
H7 -0.00013 -0.00017 0.00005
H8 0.00006 0.00005 0.00017
H9 0.00009 0.00004 0.00007
H10 -0.00012 0.00017 0.00007
H11 -0.00001 -0.00007 0.00011
H12 0.00265 -0.00926 -0.00091
H13 -0.00004 -0.00020 -0.00017
H14 -0.00010 0.00092 -0.00001
H15 0.00010 0.00001 -0.00018
H16 0.00019 -0.00023 0.00110
H17 0.00001 -0.00007 -0.00017
H18 0.00005 -0.00004 -0.00042
H19 0.00003 -0.00016 -0.00004
H20 -0.00001 0.00010 0.00007
H21 -0.00029 -0.00013 0.00023
H22 -0.00005 -0.00011 0.00026
H23 -0.00012 0.00016 0.00015
H24 0.00057 -0.00069 -0.00016
Al1 -0.00034 0.00031 -0.00018
Al2 -0.00008 -0.00015 0.00008
Al3 0.00049 -0.00003 -0.00016
Al4 0.00014 0.00030 -0.00014
Al5 -0.00008 -0.00005 -0.00024
Al6 -0.00003 0.00027 0.00020
Cs1 0.00006 -0.00023 -0.00081
Cs2 0.00008 0.00017 -0.00060
Hg1 -0.00005 -0.00061 0.00000
Hg2 -0.00018 -0.00008 -0.00002

H1 moved by 0.01500 0.00000 -0.00001
H1 -0.03552 -0.00044 -0.00020
H2 -0.00341 0.01034 0.00124
H3 -0.00124 -0.00002 -0.00023
H4 0.00046 -0.00038 0.00077
H5 0.00522 0.00391 0.00045
H6 0.00530 -0.00398 -0.00053
H7 0.00065 -0.00018 0.00004
H8 0.00042 -0.00017 0.00028
H9 0.00044 0.00027 -0.00004
H10 0.00291 0.00015 0.00005
H11 -0.00071 0.00002 0.00016
H12 0.00263 -0.00923 -0.00088
H13 -0.00009 -0.00020 -0.00018
H14 -0.00010 0.00092 -0.00001
H15 0.00014 -0.00114 -0.00003
H16 -0.00092 -0.00024 0.00111
H17 0.00014 -0.00007 -0.00017
H18 0.00009 0.00112 -0.00058
H19 -0.00114 -0.00014 -0.00005
H20 0.00661 -0.00182 -0.00402
H21 0.00632 0.00181 0.00420
H22 -0.00076 -0.00014 0.00025
H23 0.00007 0.00016 0.00015
H24 0.00056 -0.00070 -0.00018
Al1 0.01012 0.00048 -0.00013
Al2 0.00003 -0.00014 0.00008
Al3 -0.00692 -0.00005 -0.00012
Al4 -0.00115 0.00031 -0.00014
Al5 0.00919 0.00004 -0.00009
Al6 0.00060 0.00026 0.00021
Cs1 0.00010 -0.00024 -0.00082
Cs2 0.00033 0.00017 -0.00061
Hg1 -0.00021 -0.00060 0.00001
Hg2 -0.00017 -0.00008 -0.00002

H1 moved by -0.01500 0.00000 0.00001
H1 0.03581 -0.00045 -0.00013
H2 -0.00344 0.01041 0.00124
H3 0.00121 -0.00003 -0.00021
H4 0.00025 -0.00037 0.00076
H5 -0.00521 -0.00409 -0.00055
H6 -0.00515 0.00411 0.00040
H7 -0.00091 -0.00018 0.00004
H8 -0.00029 0.00028 0.00006
H9 -0.00027 -0.00019 0.00018
H10 -0.00316 0.00014 0.00006
H11 0.00069 -0.00001 0.00016
H12 0.00266 -0.00929 -0.00094
H13 0.00001 -0.00020 -0.00017
H14 -0.00011 0.00092 -0.00002
H15 0.00006 0.00117 -0.00033
H16 0.00129 -0.00023 0.00110
H17 -0.00012 -0.00007 -0.00017
H18 0.00000 -0.00118 -0.00026
H19 0.00121 -0.00016 -0.00004
H20 -0.00655 0.00200 0.00408
H21 -0.00697 -0.00210 -0.00381
H22 0.00067 -0.00012 0.00028
H23 -0.00030 0.00016 0.00015
H24 0.00058 -0.00068 -0.00014
Al1 -0.01081 0.00049 -0.00014
Al2 -0.00020 -0.00013 0.00008
Al3 0.00789 -0.00004 -0.00021
Al4 0.00144 0.00029 -0.00014
Al5 -0.00934 0.00000 -0.00011
Al6 -0.00067 0.00027 0.00021
Cs1 0.00002 -0.00023 -0.00081
Cs2 -0.00016 0.00017 -0.00061
Hg1 0.00011 -0.00061 0.00000
Hg2 -0.00020 -0.00009 -0.00002

H1 moved by 0.00003 0.01500 0.00004
H1 0.00007 -0.10149 0.00059
H2 -0.00348 0.01048 0.00110
H3 -0.00003 0.00322 -0.00455
H4 0.00034 0.00011 0.00041
H5 0.00426 0.00171 0.00093
H6 -0.00415 0.00186 0.00089
H7 -0.00013 -0.00144 -0.00010
H8 -0.00079 0.00204 0.00002
H9 0.00095 0.00203 -0.00008
H10 -0.00012 0.00052 0.00106
H11 -0.00002 0.01053 0.01330
H12 0.00268 -0.00942 -0.00091
H13 -0.00004 0.00032 0.00003
H14 -0.00010 0.00098 -0.00013
H15 -0.00020 0.00231 -0.00012
H16 0.00019 -0.00245 0.00142
H17 0.00001 0.00002 0.00025
H18 0.00034 0.00222 -0.00037
H19 0.00005 0.00461 0.00046
H20 0.00286 -0.00209 -0.00132
H21 -0.00320 -0.00237 -0.00111
H22 0.00002 0.00857 -0.00459
H23 -0.00011 0.00091 0.00006
H24 0.00056 -0.00083 -0.00005
Al1 -0.00033 0.04927 -0.00298
Al2 -0.00008 -0.00211 0.00032
Al3 0.00048 0.00794 -0.00575
Al4 0.00016 -0.00020 -0.00072
Al5 -0.00002 0.01990 0.00620
Al6 -0.00004 -0.00734 -0.00368
Cs1 0.00006 -0.00069 -0.00042
Cs2 0.00006 0.00165 0.00013
Hg1 -0.00004 -0.00033 0.00008
Hg2 -0.00020 -0.00042 -0.00037

H1 moved by -0.00003 -0.01500 -0.00004
H1 0.00021 0.10587 -0.00203
H2 -0.00338 0.01027 0.00138
H3 0.00000 -0.00330 0.00420
H4 0.00037 -0.00084 0.00112
H5 -0.00424 -0.00182 -0.00104
H6 0.00429 -0.00165 -0.00103
H7 -0.00014 0.00110 0.00019
H8 0.00090 -0.00192 0.00032
H9 -0.00076 -0.00193 0.00022
H10 -0.00012 -0.00014 -0.00093
H11 -0.00001 -0.01074 -0.01334
H12 0.00262 -0.00909 -0.00091
H13 -0.00004 -0.00072 -0.00039
H14 -0.00011 0.00086 0.00010
H15 0.00039 -0.00225 -0.00024
H16 0.00018 0.00199 0.00080
H17 0.00001 -0.00016 -0.00059
H18 -0.00023 -0.00227 -0.00047
H19 0.00002 -0.00489 -0.00055
H20 -0.00296 0.00232 0.00151
H21 0.00272 0.00214 0.00163
H22 -0.00012 -0.00872 0.00504
H23 -0.00013 -0.00060 0.00024
H24 0.00058 -0.00055 -0.00026
Al1 -0.00035 -0.05375 0.00382
Al2 -0.00008 0.00182 -0.00017
Al3 0.00050 -0.00809 0.00557
Al4 0.00013 0.00081 0.00044
Al5 -0.00013 -0.01993 -0.00644
Al6 -0.00002 0.00790 0.00406
Cs1 0.00006 0.00022 -0.00121
Cs2 0.00011 -0.00131 -0.00131
Hg1 -0.00005 -0.00088 -0.00009
Hg2 -0.00017 0.00026 0.00034

H1 moved by 0.00004 0.00228 0.01483
H1 -0.00003 -0.01468 -0.09157
H2 -0.00353 0.01063 0.00127
H3 0.00000 -0.00921 0.00636
H4 0.00035 -0.00011 0.00136
H5 -0.00265 -0.00213 -0.00187
H6 0.00273 -0.00200 -0.00187
H7 -0.00013 -0.00035 -0.00135
H8 0.00058 -0.00024 -0.00042
H9 -0.00043 -0.00024 -0.00051
H10 -0.00012 0.00196 -0.00089
H11 0.00000 0.01576 0.00582
H12 0.00269 -0.00941 -0.00084
H13 -0.00004 0.00007 -0.00152
H14 -0.00016 0.00110 0.00007
H15 0.00022 0.00090 -0.00108
H16 0.00024 -0.00053 0.00358
H17 0.00001 -0.00003 -0.00059
H18 -0.00007 0.00085 -0.00133
H19 0.00003 -0.00100 -0.00331
H20 -0.00577 0.00242 0.00183
H21 0.00559 0.00224 0.00197
H22 -0.00009 -0.00752 0.00197
H23 -0.00012 0.00022 -0.00059
H24 0.00068 -0.00079 -0.00014
Al1 -0.00029 0.00906 0.02447
Al2 -0.00007 -0.00141 0.00067
Al3 0.00045 -0.00391 0.01137
Al4 0.00014 -0.00074 0.00156
Al5 -0.00003 0.00745 0.04152
Al6 -0.00004 0.00286 0.00675
Cs1 0.00006 0.00014 -0.00162
Cs2 0.00005 -0.00016 0.00016
Hg1 -0.00004 -0.00073 -0.00054
Hg2 -0.00019 -0.00047 -0.00073

H1 moved by -0.00004 -0.00228 -0.01483
H1 0.00032 0.01380 0.09619
H2 -0.00333 0.01012 0.00121
H3 -0.00003 0.00906 -0.00672
H4 0.00036 -0.00063 0.00017
H5 0.00282 0.00209 0.00178
H6 -0.00274 0.00227 0.00175
H7 -0.00013 0.00000 0.00144
H8 -0.00047 0.00036 0.00076
H9 0.00062 0.00034 0.00066
H10 -0.00013 -0.00161 0.00106
H11 -0.00003 -0.01610 -0.00556
H12 0.00261 -0.00911 -0.00098
H13 -0.00004 -0.00046 0.00118
H14 -0.00005 0.00074 -0.00010
H15 -0.00003 -0.00088 0.00073
H16 0.00013 0.00004 -0.00134
H17 0.00001 -0.00011 0.00025
H18 0.00018 -0.00093 0.00049
H19 0.00004 0.00071 0.00323
H20 0.00584 -0.00224 -0.00170
H21 -0.00626 -0.00252 -0.00151
H22 0.00000 0.00738 -0.00146
H23 -0.00011 0.00009 0.00089
H24 0.00045 -0.00059 -0.00018
Al1 -0.00040 -0.00823 -0.02477
Al2 -0.00009 0.00109 -0.00051
Al3 0.00052 0.00395 -0.01179
Al4 0.00014 0.00134 -0.00184
Al5 -0.00013 -0.00741 -0.04700
Al6 -0.00003 -0.00237 -0.00638
Cs1 0.00006 -0.00062 0.00000
Cs2 0.00012 0.00060 -0.00117
Hg1 -0.00005 -0.00048 0.00053
Hg2 -0.00018 0.00030 0.00069

H2 moved by 0.01500 0.00000 -0.00001
H1 0.00016 -0.00030 -0.00015
H2 -0.04677 0.14314 0.01949
H3 -0.00002 -0.00005 -0.00031
H4 0.00120 -0.00234 -0.00046
H5 0.00004 -0.00005 -0.00015
H6 0.00007 0.00009 -0.00014
H7 -0.00013 -0.00023 -0.00003
H8 0.00001 0.00012 0.00015
H9 0.00031 0.00003 -0.00014
H10 -0.00014 -0.00009 -0.00009
H11 0.00002 0.00013 -0.00019
H12 0.04254 -0.14015 -0.01690
H13 -0.00004 -0.00017 -0.00024
H14 0.00066 0.00057 0.00003
H15 0.00014 0.00002 -0.00025
H16 -0.00001 0.00083 0.00010
H17 -0.00003 -0.00009 -0.00040
H18 0.00000 -0.00001 -0.00051
H19 0.00005 -0.00015 -0.00012
H20 -0.00013 0.00002 -0.00004
H21 -0.00005 -0.00005 -0.00002
H22 0.00022 -0.00062 0.00049
H23 -0.00012 0.00017 0.00008
H24 0.00082 -0.00059 -0.00020
Al1 -0.00032 0.00028 0.00013
Al2 0.00027 -0.00044 0.00107
Al3 0.00046 0.00004 -0.00003
Al4 0.00016 0.00034 0.00015
Al5 -0.00002 0.00005 0.00178
Al6 -0.00020 0.00017 0.00028
Cs1 0.00028 -0.00018 -0.00099
Cs2 0.00042 -0.00061 -0.00178
Hg1 0.00019 0.00002 -0.00032
Hg2 -0.00005 0.00008 -0.00027

H2 moved by -0.01500 0.00000 0.00001
H1 0.00013 -0.00021 0.00004
H2 0.03329 -0.11829 -0.01647
H3 -0.00001 -0.00002 -0.00010
H4 -0.00049 0.00159 0.00198
H5 0.00005 -0.00005 0.00005
H6 0.00000 0.00012 0.00001
H7 -0.00014 -0.00010 0.00012
H8 0.00011 -0.00001 0.00019
H9 -0.00013 0.00005 0.00028
H10 -0.00011 0.00043 0.00023
H11 -0.00005 -0.00027 0.00040
H12 -0.03062 0.11750 0.01457
H13 -0.00003 -0.00023 -0.00011
H14 -0.00088 0.00127 -0.00006
H15 0.00006 0.00000 -0.00011
H16 0.00038 -0.00126 0.00206
H17 0.00005 -0.00005 0.00006
H18 0.00010 -0.00007 -0.00033
H19 0.00002 -0.00017 0.00003
H20 0.00011 0.00018 0.00018
H21 -0.00053 -0.00021 0.00047
H22 -0.00031 0.00039 0.00004
H23 -0.00012 0.00014 0.00022
H24 0.00033 -0.00079 -0.00012
Al1 -0.00036 0.00033 -0.00047
Al2 -0.00043 0.00014 -0.00089
Al3 0.00051 -0.00011 -0.00028
Al4 0.00013 0.00026 -0.00042
Al5 -0.00015 -0.00014 -0.00222
Al6 0.00013 0.00037 0.00013
Cs1 -0.00016 -0.00029 -0.00064
Cs2 -0.00027 0.00095 0.00057
Hg1 -0.00028 -0.00123 0.00032
Hg2 -0.00033 -0.00025 0.00023

H2 moved by 0.00003 0.01500 0.00004
H1 0.00011 -0.00016 0.00019
H2 0.13621 -0.47648 -0.05933
H3 0.00002 -0.00003 -0.00007
H4 -0.00151 0.00193 0.00307
H5 0.00007 -0.00008 0.00019
H6 -0.00003 0.00012 0.00010
H7 -0.00017 0.00007 0.00029
H8 0.00020 -0.00016 0.00021
H9 -0.00019 -0.00010 0.00048
H10 -0.00016 0.00067 0.00047
H11 -0.00006 -0.00025 0.00049
H12 -0.13493 0.47176 0.05707
H13 0.00002 -0.00040 -0.00001
H14 -0.00050 0.00068 -0.00008
H15 0.00001 -0.00005 -0.00003
H16 0.00050 0.00002 0.00204
H17 0.00009 0.00013 0.00023
H18 0.00015 -0.00012 -0.00022
H19 0.00002 -0.00023 0.00013
H20 -0.00002 0.00029 0.00029
H21 -0.00056 -0.00013 0.00070
H22 -0.00011 0.00042 0.00053
H23 -0.00002 -0.00007 0.00016
H24 0.00132 -0.00024 -0.00010
Al1 -0.00042 0.00041 -0.00068
Al2 -0.00054 0.00089 -0.00219
Al3 0.00068 -0.00029 -0.00087
Al4 0.00010 0.00017 -0.00054
Al5 -0.00034 -0.00059 -0.00246
Al6 0.00020 0.00056 -0.00017
Cs1 0.00010 0.00045 -0.00061
Cs2 -0.00061 0.00007 0.00053
Hg1 0.00021 -0.00013 0.00016
Hg2 0.00016 0.00085 0.00001

H2 moved by -0.00003 -0.01500 -0.00004
H1 0.00018 -0.00036 -0.00030
H2 -0.12603 0.45625 0.05480
H3 -0.00004 -0.00004 -0.00034
H4 0.00222 -0.00268 -0.00155
H5 0.00001 -0.00002 -0.00029
H6 0.00010 0.00010 -0.00024
H7 -0.00010 -0.00041 -0.00019
H8 -0.00007 0.00027 0.00013
H9 0.00037 0.00018 -0.00034
H10 -0.00009 -0.00033 -0.00034
H11 0.00004 0.00011 -0.00029
H12 0.12321 -0.44932 -0.05181
H13 -0.00009 0.00001 -0.00034
H14 0.00030 0.00117 0.00005
H15 0.00019 0.00008 -0.00033
H16 -0.00017 -0.00046 0.00008
H17 -0.00007 -0.00027 -0.00058
H18 -0.00006 0.00004 -0.00062
H19 0.00005 -0.00008 -0.00022
H20 0.00000 -0.00009 -0.00016
H21 -0.00001 -0.00014 -0.00023
H22 0.00001 -0.00065 -0.00004
H23 -0.00022 0.00039 0.00014
H24 -0.00020 -0.00115 -0.00021
Al1 -0.00026 0.00020 0.00035
Al2 0.00039 -0.00120 0.00237
Al3 0.00031 0.00022 0.00057
Al4 0.00018 0.00043 0.00026
Al5 0.00016 0.00053 0.00206
Al6 -0.00027 -0.00002 0.00057
Cs1 0.00002 -0.00094 -0.00101
Cs2 0.00079 0.00027 -0.00177
Hg1 -0.00029 -0.00105 -0.00016
Hg2 -0.00053 -0.00103 -0.00005

H2 moved by 0.00004 0.00228 0.01483
H1 0.00014 -0.00037 0.00004
H2 0.03341 -0.11353 -0.01747
H3 0.00001 -0.00006 -0.00013
H4 -0.00100 0.00158 0.00173
H5 0.00008 -0.00002 0.00001
H6 -0.00002 0.00011 0.00005
H7 -0.00010 -0.00028 0.00005
H8 0.00011 -0.00002 0.00020
H9 -0.00026 0.00001 0.00040
H10 -0.00016 0.00074 0.00047
H11 -0.00005 0.00004 -0.00010
H12 -0.03155 0.11127 0.01346
H13 -0.00006 -0.00014 -0.00002
H14 -0.00014 0.00081 0.00000
H15 0.00011 0.00000 -0.00007
H16 -0.00031 0.00034 0.00128
H17 -0.00003 -0.00001 -0.00012
H18 0.00005 -0.00006 -0.00035
H19 0.00000 0.00001 0.00008
H20 -0.00009 0.00015 -0.00002
H21 -0.00008 0.00006 0.00012
H22 0.00039 -0.00069 0.00089
H23 -0.00021 0.00016 0.00050
H24 0.00064 -0.00054 -0.00008
Al1 -0.00032 0.00028 -0.00019
Al2 0.00005 -0.00029 -0.00163
Al3 0.00029 -0.00049 -0.00025
Al4 0.00013 0.00045 -0.00058
Al5 0.00082 -0.00028 0.00142
Al6 -0.00006 0.00037 -0.00027
Cs1 -0.00001 -0.00015 -0.00089
Cs2 -0.00138 0.00153 0.00145
Hg1 -0.00017 -0.00077 0.00000
Hg2 -0.00023 -0.00020 -0.00001

H2 moved by -0.00004 -0.00228 -0.01483
H1 0.00014 -0.00013 -0.00014
H2 -0.04167 0.13982 0.02565
H3 -0.00003 -0.00001 -0.00028
H4 0.00172 -0.00235 -0.00022
H5 0.00000 -0.00007 -0.00011
H6 0.00009 0.00011 -0.00019
H7 -0.00017 -0.00006 0.00004
H8 0.00001 0.00012 0.00014
H9 0.00044 0.00007 -0.00026
H10 -0.00009 -0.00040 -0.00033
H11 0.00002 -0.00018 0.00032
H12 0.03815 -0.13523 -0.02096
H13 -0.00002 -0.00026 -0.00033
H14 -0.00007 0.00103 -0.00003
H15 0.00009 0.00003 -0.00029
H16 0.00068 -0.00081 0.00096
H17 0.00006 -0.00013 -0.00022
H18 0.00005 -0.00002 -0.00049
H19 0.00006 -0.00033 -0.00017
H20 0.00009 0.00005 0.00017
H21 -0.00050 -0.00032 0.00035
H22 -0.00048 0.00048 -0.00037
H23 -0.00003 0.00015 -0.00020
H24 0.00048 -0.00085 -0.00024
Al1 -0.00036 0.00033 -0.00016
Al2 -0.00021 0.00000 0.00181
Al3 0.00068 0.00043 -0.00006
Al4 0.00016 0.00014 0.00031
Al5 -0.00094 0.00012 -0.00190
Al6 -0.00001 0.00019 0.00069
Cs1 0.00011 -0.00030 -0.00075
Cs2 0.00161 -0.00125 -0.00270
Hg1 0.00009 -0.00042 -0.00002
Hg2 -0.00014 0.00003 -0.00004

H3 moved by 0.01500 0.00000 -0.00001
H1 -0.00108 -0.00030 0.00003
H2 -0.00343 0.01041 0.00125
H3 -0.02662 -0.00011 -0.00049
H4 0.00041 -0.00038 0.00077
H5 0.01077 -0.00189 0.00996
H6 0.01083 0.00202 -0.01024
H7 0.00035 -0.00016 0.00006
H8 0.00013 0.00002 0.00023
H9 0.00014 0.00008 0.00004
H10 0.00085 0.00016 0.00004
H11 -0.00118 -0.00007 0.00012
H12 0.00265 -0.00928 -0.00090
H13 0.00008 -0.00020 -0.00017
H14 -0.00007 0.00088 -0.00003
H15 0.00008 0.00006 -0.00015
H16 -0.00029 -0.00023 0.00111
H17 -0.00004 -0.00006 -0.00017
H18 0.00001 -0.00007 -0.00044
H19 -0.00150 -0.00007 0.00003
H20 0.00003 0.00081 -0.00134
H21 -0.00023 -0.00084 0.00163
H22 0.00001 -0.00011 0.00027
H23 0.00001 0.00015 0.00015
H24 0.00053 -0.00065 -0.00019
Al1 0.01419 0.00031 0.00018
Al2 -0.00008 -0.00012 0.00007
Al3 -0.00961 -0.00006 -0.00015
Al4 0.00018 0.00030 -0.00013
Al5 0.00193 -0.00007 -0.00030
Al6 -0.00002 0.00023 0.00016
Cs1 0.00089 -0.00023 -0.00079
Cs2 0.00057 0.00016 -0.00058
Hg1 -0.00030 -0.00061 0.00000
Hg2 -0.00017 -0.00008 -0.00002

H3 moved by -0.01500 0.00000 0.00001
H1 0.00137 -0.00028 -0.00001
H2 -0.00342 0.01034 0.00123
H3 0.02661 0.00009 -0.00071
H4 0.00030 -0.00037 0.00077
H5 -0.01072 0.00180 -0.01012
H6 -0.01071 -0.00180 0.01004
H7 -0.00062 -0.00018 0.00004
H8 0.00000 0.00009 0.00013
H9 0.00003 0.00001 0.00012
H10 -0.00110 0.00017 0.00008
H11 0.00115 -0.00007 0.00012
H12 0.00265 -0.00924 -0.00093
H13 -0.00016 -0.00019 -0.00018
H14 -0.00014 0.00096 0.00000
H15 0.00013 -0.00002 -0.00021
H16 0.00066 -0.00023 0.00110
H17 0.00006 -0.00008 -0.00018
H18 0.00007 0.00000 -0.00040
H19 0.00157 -0.00012 -0.00001
H20 -0.00006 -0.00060 0.00149
H21 -0.00034 0.00059 -0.00116
H22 -0.00010 -0.00011 0.00026
H23 -0.00024 0.00016 0.00015
H24 0.00060 -0.00073 -0.00013
Al1 -0.01488 0.00033 0.00024
Al2 -0.00008 -0.00015 0.00007
Al3 0.01058 -0.00003 -0.00019
Al4 0.00010 0.00030 -0.00013
Al5 -0.00209 -0.00004 -0.00027
Al6 -0.00004 0.00025 0.00018
Cs1 -0.00078 -0.00033 -0.00079
Cs2 -0.00040 0.00018 -0.00060
Hg1 0.00020 -0.00060 0.00000
Hg2 -0.00020 -0.00009 -0.00004

H3 moved by 0.00003 0.01500 0.00004
H1 0.00014 0.00302 -0.00980
H2 -0.00344 0.01038 0.00121
H3 -0.00017 -0.02900 -0.01012
H4 0.00034 -0.00042 0.00112
H5 -0.00004 -0.00203 -0.00013
H6 0.00013 -0.00189 -0.00017
H7 -0.00014 -0.00002 0.00008
H8 0.00107 0.00045 0.00156
H9 -0.00091 0.00042 0.00146
H10 -0.00013 -0.00045 0.00010
H11 -0.00002 -0.00263 -0.00002
H12 0.00265 -0.00931 -0.00086
H13 -0.00004 -0.00015 -0.00007
H14 -0.00008 0.00093 -0.00002
H15 0.00101 0.00147 -0.00038
H16 0.00018 -0.00033 0.00103
H17 0.00000 0.00038 -0.00064
H18 -0.00086 0.00141 -0.00062
H19 0.00010 0.01002 0.01158
H20 0.00092 -0.00017 -0.00073
H21 -0.00124 -0.00041 -0.00055
H22 -0.00004 0.00165 0.00011
H23 -0.00011 0.00064 0.00033
H24 0.00062 -0.00069 -0.00006
Al1 -0.00031 0.01950 0.00692
Al2 -0.00009 0.00073 0.00001
Al3 0.00048 0.00120 -0.00134
Al4 0.00015 -0.00083 0.00062
Al5 -0.00006 0.00004 0.00529
Al6 -0.00004 -0.00813 -0.00502
Cs1 0.00014 0.00124 -0.00031
Cs2 0.00004 0.00338 -0.00026
Hg1 -0.00005 -0.00047 -0.00002
Hg2 -0.00018 0.00006 -0.00028

H3 moved by -0.00003 -0.01500 -0.00004
H1 0.00014 -0.00353 0.00966
H2 -0.00341 0.01037 0.00127
H3 0.00015 0.02852 0.00892
H4 0.00037 -0.00031 0.00042
H5 0.00022 0.00191 0.00013
H6 -0.00015 0.00208 0.00013
H7 -0.00013 -0.00036 0.00001
H8 -0.00096 -0.00034 -0.00123
H9 0.00110 -0.00033 -0.00133
H10 -0.00012 0.00082 0.00006
H11 -0.00001 0.00248 0.00025
H12 0.00265 -0.00920 -0.00096
H13 -0.00004 -0.00024 -0.00027
H14 -0.00013 0.00091 -0.00001
H15 -0.00082 -0.00145 0.00003
H16 0.00019 -0.00013 0.00119
H17 0.00002 -0.00052 0.00029
H18 0.00097 -0.00150 -0.00021
H19 -0.00003 -0.01041 -0.01178
H20 -0.00092 0.00036 0.00089
H21 0.00065 0.00014 0.00103
H22 -0.00005 -0.00187 0.00041
H23 -0.00012 -0.00034 -0.00002
H24 0.00052 -0.00070 -0.00025
Al1 -0.00038 -0.01870 -0.00657
Al2 -0.00007 -0.00104 0.00014
Al3 0.00049 -0.00118 0.00094
Al4 0.00014 0.00144 -0.00089
Al5 -0.00009 -0.00012 -0.00580
Al6 -0.00003 0.00869 0.00542
Cs1 -0.00002 -0.00173 -0.00128
Cs2 0.00013 -0.00274 -0.00085
Hg1 -0.00005 -0.00074 0.00002
Hg2 -0.00019 -0.00023 0.00023

H3 moved by 0.00004 0.00228 0.01483
H1 0.00013 -0.00409 0.00571
H2 -0.00354 0.01051 0.00130
H3 -0.00005 -0.01325 -0.13002
H4 0.00033 -0.00030 0.00223
H5 0.00662 -0.00152 0.00512
H6 -0.00652 -0.00139 0.00508
H7 -0.00014 -0.00202 -0.00036
H8 0.00056 -0.00017 0.00166
H9 -0.00040 -0.00020 0.00158
H10 -0.00012 0.00124 0.00158
H11 -0.00002 0.00012 0.00266
H12 0.00278 -0.00931 -0.00091
H13 -0.00004 0.00000 -0.00042
H14 -0.00010 0.00097 0.00005
H15 0.00091 0.00074 -0.00033
H16 0.00020 0.00042 0.00320
H17 0.00001 -0.00050 -0.00173
H18 -0.00076 0.00070 -0.00056
H19 0.00008 0.00949 0.00616
H20 -0.00002 -0.00028 0.00163
H21 -0.00026 -0.00052 0.00178
H22 -0.00005 -0.00053 0.00091
H23 -0.00012 -0.00038 0.00105
H24 0.00055 -0.00060 -0.00015
Al1 -0.00018 0.00874 0.10538
Al2 -0.00010 -0.00048 -0.00170
Al3 0.00045 0.00382 -0.00538
Al4 0.00014 0.00129 0.00156
Al5 -0.00008 0.00014 -0.00594
Al6 -0.00003 -0.00360 -0.00426
Cs1 -0.00005 -0.00031 0.00217
Cs2 0.00006 0.00234 0.00188
Hg1 -0.00005 -0.00095 -0.00079
Hg2 -0.00016 -0.00014 -0.00012

H3 moved by -0.00004 -0.00228 -0.01483
H1 0.00015 0.00359 -0.00574
H2 -0.00332 0.01024 0.00119
H3 0.00004 0.01362 0.13815
H4 0.00038 -0.00045 -0.00069
H5 -0.00656 0.00143 -0.00517
H6 0.00662 0.00161 -0.00517
H7 -0.00012 0.00167 0.00045
H8 -0.00044 0.00028 -0.00131
H9 0.00058 0.00028 -0.00142
H10 -0.00013 -0.00090 -0.00143
H11 -0.00001 -0.00026 -0.00238
H12 0.00252 -0.00920 -0.00091
H13 -0.00004 -0.00040 0.00008
H14 -0.00011 0.00087 -0.00008
H15 -0.00071 -0.00072 -0.00002
H16 0.00017 -0.00088 -0.00098
H17 0.00001 0.00036 0.00138
H18 0.00086 -0.00078 -0.00027
H19 -0.00002 -0.00985 -0.00620
H20 0.00001 0.00048 -0.00148
H21 -0.00032 0.00026 -0.00130
H22 -0.00004 0.00030 -0.00039
H23 -0.00011 0.00069 -0.00074
H24 0.00058 -0.00078 -0.00016
Al1 -0.00051 -0.00862 -0.11451
Al2 -0.00007 0.00018 0.00185
Al3 0.00052 -0.00387 0.00504
Al4 0.00014 -0.00068 -0.00185
Al5 -0.00007 -0.00022 0.00540
Al6 -0.00003 0.00413 0.00464
Cs1 0.00017 -0.00017 -0.00376
Cs2 0.00011 -0.00193 -0.00306
Hg1 -0.00005 -0.00027 0.00079
Hg2 -0.00020 -0.00003 0.00008

H4 moved by 0.01500 0.00000 -0.00001
H1 0.00025 -0.00027 -0.00006
H2 -0.00258 0.00848 0.00014
H3 0.00004 -0.00005 -0.00023
H4 -0.02253 -0.00023 0.00144
H5 0.00010 -0.00006 -0.00005
H6 0.00015 0.00011 -0.00010
H7 -0.00001 -0.00014 0.00004
H8 0.00967 -0.00183 0.00880
H9 0.00983 0.00195 -0.00855
H10 -0.00164 -0.00014 -0.00012
H11 0.00003 -0.00009 0.00015
H12 0.00247 -0.00861 -0.00040
H13 -0.00101 -0.00021 -0.00024
H14 0.00082 0.00168 0.00068
H15 0.00016 -0.00067 0.00098
H16 0.00032 -0.00029 0.00122
H17 -0.00049 -0.00006 -0.00022
H18 0.00018 0.00064 -0.00164
H19 0.00083 -0.00017 -0.00006
H20 0.00000 0.00014 0.00023
H21 -0.00041 -0.00026 0.00014
H22 0.00059 -0.00009 0.00032
H23 -0.00077 0.00026 -0.00014
H24 0.00027 -0.00015 -0.00011
Al1 -0.00047 0.00033 -0.00016
Al2 0.00998 -0.00017 -0.00053
Al3 0.00036 0.00015 -0.00007
Al4 0.00196 0.00026 0.00006
Al5 0.00016 -0.00003 -0.00040
Al6 -0.00875 0.00018 0.00024
Cs1 0.00021 -0.00025 -0.00075
Cs2 0.00002 0.00020 -0.00048
Hg1 0.00022 -0.00052 -0.00006
Hg2 0.00004 -0.00008 -0.00007

H4 moved by -0.01500 0.00000 0.00001
H1 0.00003 -0.00024 -0.00005
H2 -0.00427 0.01222 0.00232
H3 -0.00007 -0.00002 -0.00019
H4 0.02323 -0.00040 0.00096
H5 -0.00003 -0.00004 -0.00006
H6 -0.00006 0.00011 -0.00004
H7 -0.00026 -0.00019 0.00005
H8 -0.00952 0.00192 -0.00837
H9 -0.00968 -0.00188 0.00878
H10 0.00140 0.00036 0.00017
H11 -0.00005 -0.00005 0.00007
H12 0.00282 -0.00988 -0.00142
H13 0.00093 -0.00019 -0.00012
H14 -0.00103 0.00014 -0.00073
H15 0.00002 0.00068 -0.00134
H16 0.00005 -0.00017 0.00100
H17 0.00051 -0.00008 -0.00013
H18 -0.00007 -0.00073 0.00081
H19 -0.00077 -0.00014 -0.00001
H20 0.00000 0.00005 -0.00009
H21 -0.00019 -0.00002 0.00033
H22 -0.00069 -0.00013 0.00020
H23 0.00054 0.00010 0.00034
H24 0.00087 -0.00123 -0.00021
Al1 -0.00022 0.00027 -0.00018
Al2 -0.01013 -0.00011 -0.00021
Al3 0.00062 -0.00015 -0.00019
Al4 -0.00167 0.00034 -0.00027
Al5 -0.00032 -0.00007 -0.00010
Al6 0.00869 0.00039 0.00018
Cs1 -0.00009 -0.00022 -0.00085
Cs2 0.00015 0.00014 -0.00071
Hg1 -0.00031 -0.00068 0.00003
Hg2 -0.00041 -0.00009 0.00001

H4 moved by 0.00003 0.01500 0.00004
H1 0.00013 0.00022 0.00014
H2 -0.00537 0.01264 0.00286
H3 -0.00001 -0.00009 -0.00012
H4 0.00038 -0.02557 -0.00500
H5 0.00083 0.00021 0.00099
H6 -0.00076 0.00037 0.00097
H7 -0.00014 0.00152 -0.00014
H8 -0.00094 -0.00132 -0.00068
H9 0.00112 -0.00132 -0.00082
H10 -0.00010 0.00896 0.00925
H11 -0.00002 -0.00032 0.00012
H12 0.00391 -0.00933 -0.00157
H13 -0.00004 -0.00227 -0.00077
H14 0.00090 0.00133 0.00073
H15 -0.00071 -0.00001 -0.00117
H16 0.00007 0.00022 0.00098
H17 0.00001 0.00018 -0.00074
H18 0.00083 -0.00007 -0.00143
H19 0.00003 -0.00089 -0.00026
H20 -0.00122 0.00136 0.00025
H21 0.00087 0.00112 0.00041
H22 -0.00009 0.00077 0.00043
H23 -0.00014 0.00342 -0.00856
H24 0.00049 0.00059 0.00015
Al1 -0.00035 0.00136 0.00001
Al2 -0.00015 0.01364 0.00524
Al3 0.00046 -0.00659 -0.00459
Al4 0.00015 0.00002 0.00532
Al5 -0.00002 -0.00118 0.00033
Al6 -0.00003 0.00047 0.00016
Cs1 0.00004 0.00075 -0.00110
Cs2 0.00014 -0.00038 -0.00049
Hg1 -0.00010 -0.00034 -0.00039
Hg2 -0.00016 0.00052 -0.00054

H4 moved by -0.00003 -0.01500 -0.00004
H1 0.00015 -0.00073 -0.00024
H2 -0.00143 0.00802 -0.00042
H3 -0.00001 0.00002 -0.00029
H4 0.00031 0.02493 0.00749
H5 -0.00074 -0.00031 -0.00108
H6 0.00082 -0.00016 -0.00109
H7 -0.00013 -0.00186 0.00024
H8 0.00098 0.00145 0.00094
H9 -0.00086 0.00144 0.00088
H10 -0.00015 -0.00857 -0.00900
H11 -0.00001 0.00017 0.00009
H12 0.00137 -0.00916 -0.00025
H13 -0.00004 0.00188 0.00041
H14 -0.00113 0.00047 -0.00078
H15 0.00092 0.00004 0.00080
H16 0.00031 -0.00068 0.00123
H17 0.00001 -0.00031 0.00039
H18 -0.00074 0.00000 0.00058
H19 0.00004 0.00056 0.00016
H20 0.00119 -0.00115 -0.00010
H21 -0.00143 -0.00138 0.00006
H22 0.00000 -0.00095 0.00010
H23 -0.00009 -0.00312 0.00891
H24 0.00062 -0.00198 -0.00048
Al1 -0.00034 -0.00072 -0.00035
Al2 0.00000 -0.01402 -0.00601
Al3 0.00052 0.00652 0.00427
Al4 0.00013 0.00056 -0.00558
Al5 -0.00014 0.00106 -0.00082
Al6 -0.00003 -0.00001 0.00032
Cs1 0.00008 -0.00122 -0.00050
Cs2 0.00003 0.00073 -0.00071
Hg1 0.00000 -0.00083 0.00035
Hg2 -0.00021 -0.00068 0.00048

H4 moved by 0.00004 0.00228 0.01483
H1 0.00014 -0.00053 0.00063
H2 -0.00492 0.01298 0.00212
H3 -0.00001 0.00030 0.00121
H4 0.00051 -0.00989 -0.15696
H5 0.00076 -0.00007 0.00121
H6 -0.00068 0.00008 0.00118
H7 -0.00014 -0.00057 0.00056
H8 0.00666 -0.00146 0.00517
H9 -0.00625 -0.00143 0.00484
H10 -0.00010 0.01080 0.00647
H11 -0.00002 0.00037 -0.00059
H12 0.00407 -0.01082 -0.00077
H13 -0.00004 -0.00023 0.00203
H14 0.00059 0.00202 0.00056
H15 0.00019 -0.00052 0.00126
H16 0.00006 -0.00072 -0.00107
H17 0.00001 -0.00001 0.00197
H18 -0.00006 -0.00056 0.00098
H19 0.00005 0.00097 0.00125
H20 -0.00092 0.00092 -0.00039
H21 0.00061 0.00068 -0.00018
H22 -0.00008 -0.00227 -0.00050
H23 -0.00015 -0.00327 0.00522
H24 0.00042 -0.00025 0.00027
Al1 -0.00035 -0.00048 -0.00132
Al2 -0.00077 0.00241 0.13261
Al3 0.00049 -0.00496 -0.00349
Al4 0.00017 0.00099 -0.00520
Al5 -0.00004 0.00078 0.00256
Al6 -0.00012 0.00464 -0.00392
Cs1 0.00006 0.00019 0.00051
Cs2 0.00010 0.00001 -0.00263
Hg1 -0.00005 -0.00036 0.00216
Hg2 -0.00021 0.00025 0.00225

H4 moved by -0.00004 -0.00228 -0.01483
H1 0.00014 0.00003 -0.00073
H2 -0.00192 0.00772 0.00037
H3 -0.00001 -0.00037 -0.00163
H4 0.00028 0.00931 0.14940
H5 -0.00067 -0.00002 -0.00131
H6 0.00076 0.00014 -0.00132
H7 -0.00013 0.00025 -0.00047
H8 -0.00653 0.00156 -0.00487
H9 0.00642 0.00151 -0.00474
H10 -0.00015 -0.01041 -0.00635
H11 -0.00001 -0.00051 0.00081
H12 0.00120 -0.00765 -0.00107
H13 -0.00004 -0.00017 -0.00244
H14 -0.00081 -0.00020 -0.00059
H15 0.00000 0.00055 -0.00163
H16 0.00031 0.00025 0.00328
H17 0.00001 -0.00012 -0.00233
H18 0.00016 0.00048 -0.00182
H19 0.00002 -0.00130 -0.00134
H20 0.00091 -0.00072 0.00053
H21 -0.00119 -0.00094 0.00065
H22 -0.00002 0.00207 0.00102
H23 -0.00009 0.00358 -0.00499
H24 0.00071 -0.00114 -0.00059
Al1 -0.00034 0.00110 0.00098
Al2 0.00053 -0.00284 -0.12284
Al3 0.00049 0.00490 0.00319
Al4 0.00012 -0.00042 0.00497
Al5 -0.00011 -0.00090 -0.00306
Al6 0.00005 -0.00412 0.00435
Cs1 0.00005 -0.00068 -0.00244
Cs2 0.00006 0.00033 0.00144
Hg1 -0.00005 -0.00087 -0.00217
Hg2 -0.00016 -0.00042 -0.00229

H5 moved by 0.01500 0.00000 -0.00001
H1 0.00536 0.00404 -0.00350
H2 -0.00343 0.01040 0.00128
H3 0.01074 -0.00020 0.00653
H4 0.00042 0.00041 0.00137
H5 -0.13581 0.02137 -0.02878
H6 0.02105 0.00220 -0.00144
H7 0.00248 -0.00884 0.00018
H8 -0.00053 0.00015 -0.00006
H9 0.00178 0.00011 -0.00049
H10 0.00296 0.00392 0.00564
H11 0.00663 0.00307 -0.00587
H12 0.00269 -0.00928 -0.00094
H13 -0.00004 -0.00009 -0.00030
H14 -0.00009 0.00098 0.00000
H15 -0.00101 -0.00077 -0.00007
H16 0.00030 0.00078 0.00075
H17 -0.00001 -0.00096 -0.00084
H18 0.00124 -0.00103 -0.00048
H19 0.00476 -0.00576 -0.00046
H20 0.00369 -0.00033 0.00059
H21 -0.00242 -0.00217 0.00261
H22 0.00009 0.00025 -0.00006
H23 0.00025 -0.00084 0.00091
H24 0.00059 -0.00063 -0.00022
Al1 0.04403 -0.00229 0.00324
Al2 0.00019 -0.00323 0.00033
Al3 0.02916 -0.01556 0.01751
Al4 0.00028 0.00465 -0.00032
Al5 0.00305 -0.00364 0.00263
Al6 0.00047 0.00326 0.00275
Cs1 0.00153 0.00037 -0.00171
Cs2 -0.00006 -0.00003 -0.00069
Hg1 -0.00015 -0.00042 -0.00026
Hg2 -0.00019 0.00012 0.00020

H5 moved by -0.01500 0.00000 0.00001
H1 -0.00506 -0.00446 0.00336
H2 -0.00342 0.01035 0.00120
H3 -0.01074 0.00014 -0.00679
H4 0.00029 -0.00115 0.00016
H5 0.13165 -0.02256 0.03027
H6 -0.02127 -0.00203 0.00135
H7 -0.00271 0.00849 -0.00007
H8 0.00064 -0.00005 0.00039
H9 -0.00159 -0.00003 0.00063
H10 -0.00316 -0.00358 -0.00550
H11 -0.00663 -0.00319 0.00597
H12 0.00261 -0.00923 -0.00089
H13 -0.00003 -0.00031 -0.00004
H14 -0.00012 0.00086 -0.00002
H15 0.00120 0.00079 -0.00029
H16 0.00006 -0.00124 0.00146
H17 0.00003 0.00082 0.00050
H18 -0.00113 0.00094 -0.00035
H19 -0.00469 0.00534 0.00037
H20 -0.00365 0.00053 -0.00045
H21 0.00181 0.00183 -0.00204
H22 -0.00019 -0.00047 0.00057
H23 -0.00048 0.00114 -0.00061
H24 0.00055 -0.00075 -0.00009
Al1 -0.03881 0.00256 -0.00338
Al2 -0.00036 0.00292 -0.00018
Al3 -0.02980 0.01707 -0.01980
Al4 0.00001 -0.00404 0.00005
Al5 -0.00315 0.00351 -0.00308
Al6 -0.00053 -0.00269 -0.00232
Cs1 -0.00141 -0.00084 0.00008
Cs2 0.00023 0.00037 -0.00052
Hg1 0.00005 -0.00079 0.00026
Hg2 -0.00018 -0.00029 -0.00023

H5 moved by 0.00003 0.01500 0.00004
H1 0.00417 0.00153 -0.00249
H2 -0.00343 0.01034 0.00127
H3 -0.00183 -0.00199 -0.00139
H4 0.00035 -0.00010 0.00070
H5 0.02228 -0.04579 0.02388
H6 -0.00199 -0.00211 0.00046
H7 -0.00460 0.00989 -0.00013
H8 0.00027 0.00059 0.00031
H9 -0.00014 0.00126 0.00074
H10 0.00155 -0.00040 0.00209
H11 -0.00204 -0.00225 0.00261
H12 0.00265 -0.00928 -0.00095
H13 0.00103 0.00186 0.00042
H14 -0.00006 0.00094 -0.00005
H15 0.00087 0.00137 -0.00031
H16 0.00090 -0.00058 0.00053
H17 0.00000 0.00137 0.00051
H18 -0.00091 0.00153 -0.00042
H19 -0.00534 0.00512 0.00059
H20 -0.00053 -0.00049 -0.00076
H21 0.00189 0.00258 -0.00397
H22 0.00046 0.00167 0.00005
H23 -0.00040 0.00229 -0.00044
H24 0.00058 -0.00067 -0.00019
Al1 0.00420 0.01062 -0.00231
Al2 0.00036 -0.00161 -0.00032
Al3 -0.01757 0.02159 -0.01676
Al4 -0.00013 -0.00720 0.00031
Al5 -0.00223 0.00269 0.00117
Al6 -0.00067 -0.00477 -0.00230
Cs1 0.00044 0.00055 -0.00162
Cs2 0.00007 -0.00019 -0.00107
Hg1 0.00000 -0.00035 0.00002
Hg2 -0.00019 -0.00003 -0.00020

H5 moved by -0.00003 -0.01500 -0.00004
H1 -0.00385 -0.00202 0.00237
H2 -0.00343 0.01041 0.00121
H3 0.00177 0.00194 0.00093
H4 0.00036 -0.00063 0.00083
H5 -0.02094 0.04572 -0.02335
H6 0.00213 0.00233 -0.00059
H7 0.00425 -0.01007 0.00024
H8 -0.00015 -0.00047 0.00003
H9 0.00032 -0.00117 -0.00061
H10 -0.00177 0.00078 -0.00193
H11 0.00196 0.00210 -0.00234
H12 0.00265 -0.00923 -0.00088
H13 -0.00113 -0.00227 -0.00077
H14 -0.00015 0.00090 0.00002
H15 -0.00067 -0.00135 -0.00005
H16 -0.00053 0.00010 0.00168
H17 0.00003 -0.00150 -0.00083
H18 0.00101 -0.00160 -0.00042
H19 0.00549 -0.00552 -0.00067
H20 0.00052 0.00068 0.00091
H21 -0.00245 -0.00282 0.00438
H22 -0.00055 -0.00188 0.00047
H23 0.00016 -0.00196 0.00072
H24 0.00056 -0.00071 -0.00013
Al1 -0.00537 -0.01008 0.00199
Al2 -0.00052 0.00125 0.00049
Al3 0.01774 -0.02174 0.01582
Al4 0.00039 0.00775 -0.00060
Al5 0.00207 -0.00274 -0.00168
Al6 0.00063 0.00530 0.00273
Cs1 -0.00034 -0.00103 0.00003
Cs2 0.00010 0.00054 -0.00014
Hg1 -0.00010 -0.00086 -0.00002
Hg2 -0.00017 -0.00014 0.00016

H5 moved by 0.00004 0.00228 0.01483
H1 0.00123 0.00098 -0.00239
H2 -0.00353 0.01061 0.00127
H3 0.00972 -0.00051 0.00481
H4 0.00036 0.00068 0.00186
H5 -0.02539 0.01628 -0.05826
H6 0.00117 0.00031 -0.00302
H7 -0.00141 0.00214 -0.00191
H8 -0.00016 0.00015 -0.00020
H9 0.00069 0.00085 -0.00018
H10 0.00497 0.00454 0.00652
H11 -0.00431 -0.00179 0.00248
H12 0.00274 -0.00944 -0.00094
H13 -0.00002 0.00008 -0.00091
H14 -0.00015 0.00101 0.00011
H15 0.00013 0.00005 -0.00056
H16 -0.00088 -0.00072 0.00272
H17 -0.00001 -0.00013 -0.00027
H18 -0.00021 0.00017 -0.00079
H19 0.00008 -0.00067 -0.00105
H20 0.00042 -0.00077 -0.00038
H21 -0.00244 -0.00389 0.00400
H22 -0.00036 -0.00042 -0.00004
H23 -0.00004 0.00029 -0.00052
H24 0.00055 -0.00084 -0.00008
Al1 -0.00333 0.00031 0.01298
Al2 0.00058 -0.00464 0.00147
Al3 0.01967 -0.01378 0.02869
Al4 -0.00019 -0.00110 0.00075
Al5 0.00208 0.00182 0.00254
Al6 -0.00024 0.00071 0.00236
Cs1 -0.00121 -0.00105 0.00129
Cs2 -0.00013 -0.00051 -0.00129
Hg1 -0.00022 -0.00039 -0.00058
Hg2 -0.00016 -0.00032 -0.00049

H5 moved by -0.00004 -0.00228 -0.01483
H1 -0.00099 -0.00154 0.00232
H2 -0.00333 0.01014 0.00122
H3 -0.00963 0.00042 -0.00516
H4 0.00035 -0.00144 -0.00033
H5 0.02703 -0.01701 0.05827
H6 -0.00103 -0.00009 0.00288
H7 0.00117 -0.00251 0.00198
H8 0.00028 -0.00004 0.00054
H9 -0.00053 -0.00077 0.00034
H10 -0.00531 -0.00428 -0.00651
H11 0.00432 0.00164 -0.00227
H12 0.00256 -0.00907 -0.00089
H13 -0.00005 -0.00046 0.00056
H14 -0.00006 0.00083 -0.00013
H15 0.00007 -0.00003 0.00021
H16 0.00126 0.00025 -0.00052
H17 0.00003 -0.00001 -0.00008
H18 0.00030 -0.00025 -0.00005
H19 -0.00005 0.00042 0.00098
H20 -0.00044 0.00097 0.00053
H21 0.00188 0.00370 -0.00359
H22 0.00027 0.00020 0.00056
H23 -0.00019 0.00002 0.00082
H24 0.00058 -0.00055 -0.00024
Al1 0.00220 0.00029 -0.01324
Al2 -0.00077 0.00437 -0.00135
Al3 -0.01975 0.01451 -0.02915
Al4 0.00048 0.00171 -0.00104
Al5 -0.00224 -0.00189 -0.00308
Al6 0.00017 -0.00020 -0.00199
Cs1 0.00123 0.00048 -0.00274
Cs2 0.00029 0.00084 0.00010
Hg1 0.00012 -0.00083 0.00059
Hg2 -0.00021 0.00016 0.00045

H6 moved by 0.01500 0.00000 -0.00001
H1 0.00536 -0.00445 0.00334
H2 -0.00340 0.01031 0.00120
H3 0.01075 0.00011 -0.00684
H4 0.00046 -0.00116 0.00016
H5 0.02135 -0.00218 0.00136
H6 -0.13162 -0.02224 0.03049
H7 0.00248 0.00850 -0.00007
H8 0.00173 -0.00003 0.00072
H9 -0.00048 -0.00006 0.00029
H10 0.00284 -0.00359 -0.00553
H11 0.00660 -0.00322 0.00599
H12 0.00262 -0.00925 -0.00081
H13 -0.00005 -0.00032 -0.00005
H14 -0.00011 0.00089 -0.00004
H15 0.00127 0.00098 -0.00012
H16 0.00036 -0.00124 0.00147
H17 -0.00001 0.00083 0.00050
H18 -0.00105 0.00074 -0.00053
H19 0.00474 0.00523 0.00036
H20 -0.00210 0.00203 -0.00221
H21 0.00334 0.00032 -0.00028
H22 0.00008 -0.00048 0.00057
H23 0.00024 0.00114 -0.00061
H24 0.00057 -0.00072 -0.00015
Al1 0.03828 0.00257 -0.00334
Al2 0.00023 0.00289 -0.00019
Al3 0.03074 0.01709 -0.01985
Al4 0.00028 -0.00406 0.00006
Al5 0.00297 0.00353 -0.00307
Al6 0.00043 -0.00267 -0.00228
Cs1 0.00150 -0.00080 -0.00003
Cs2 -0.00006 0.00037 -0.00053
Hg1 -0.00013 -0.00080 0.00025
Hg2 -0.00020 -0.00029 -0.00023

H6 moved by -0.01500 0.00000 0.00001
H1 -0.00509 0.00403 -0.00348
H2 -0.00346 0.01044 0.00128
H3 -0.01079 -0.00016 0.00657
H4 0.00025 0.00042 0.00138
H5 -0.02097 0.00204 -0.00141
H6 0.13595 0.02136 -0.02904
H7 -0.00279 -0.00885 0.00018
H8 -0.00162 0.00013 -0.00039
H9 0.00067 0.00014 -0.00015
H10 -0.00314 0.00393 0.00567
H11 -0.00664 0.00310 -0.00589
H12 0.00268 -0.00926 -0.00101
H13 -0.00003 -0.00008 -0.00030
H14 -0.00010 0.00095 0.00001
H15 -0.00108 -0.00096 -0.00024
H16 0.00003 0.00078 0.00074
H17 0.00003 -0.00097 -0.00084
H18 0.00116 -0.00083 -0.00031
H19 -0.00469 -0.00564 -0.00045
H20 0.00212 -0.00191 0.00245
H21 -0.00398 -0.00058 0.00075
H22 -0.00017 0.00025 -0.00005
H23 -0.00048 -0.00084 0.00091
H24 0.00057 -0.00066 -0.00016
Al1 -0.04488 -0.00231 0.00320
Al2 -0.00039 -0.00319 0.00035
Al3 -0.02816 -0.01559 0.01755
Al4 0.00001 0.00467 -0.00033
Al5 -0.00318 -0.00367 0.00262
Al6 -0.00050 0.00324 0.00271
Cs1 -0.00139 0.00033 -0.00160
Cs2 0.00023 -0.00003 -0.00068
Hg1 0.00004 -0.00041 -0.00026
Hg2 -0.00017 0.00012 0.00019

H6 moved by 0.00003 0.01500 0.00004
H1 -0.00392 0.00152 -0.00248
H2 -0.00344 0.01039 0.00124
H3 0.00191 -0.00202 -0.00144
H4 0.00035 -0.00010 0.00070
H5 0.00217 -0.00228 0.00049
H6 -0.02255 -0.04555 0.02385
H7 0.00437 0.00993 -0.00012
H8 0.00028 0.00127 0.00083
H9 -0.00012 0.00058 0.00022
H10 -0.00178 -0.00042 0.00208
H11 0.00206 -0.00228 0.00267
H12 0.00262 -0.00926 -0.00098
H13 -0.00114 0.00193 0.00043
H14 -0.00008 0.00090 -0.00001
H15 0.00105 0.00156 -0.00018
H16 -0.00053 -0.00058 0.00056
H17 0.00003 0.00138 0.00051
H18 -0.00072 0.00132 -0.00054
H19 0.00537 0.00504 0.00058
H20 -0.00222 0.00277 -0.00416
H21 0.00024 -0.00072 -0.00060
H22 -0.00054 0.00169 0.00006
H23 0.00016 0.00228 -0.00044
H24 0.00055 -0.00069 -0.00016
Al1 -0.00475 0.01064 -0.00237
Al2 -0.00052 -0.00156 -0.00036
Al3 0.01858 0.02158 -0.01684
Al4 0.00042 -0.00726 0.00035
Al5 0.00208 0.00272 0.00119
Al6 0.00058 -0.00476 -0.00229
Cs1 -0.00033 0.00054 -0.00153
Cs2 0.00009 -0.00019 -0.00108
Hg1 -0.00010 -0.00036 0.00002
Hg2 -0.00017 -0.00004 -0.00020

H6 moved by -0.00003 -0.01500 -0.00004
H1 0.00416 -0.00201 0.00236
H2 -0.00341 0.01036 0.00124
H3 -0.00189 0.00196 0.00099
H4 0.00036 -0.00064 0.00084
H5 -0.00215 0.00218 -0.00058
H6 0.02137 0.04578 -0.02335
H7 -0.00456 -0.01010 0.00023
H8 -0.00016 -0.00116 -0.00050
H9 0.00030 -0.00049 -0.00007
H10 0.00150 0.00080 -0.00192
H11 -0.00204 0.00213 -0.00240
H12 0.00268 -0.00925 -0.00084
H13 0.00108 -0.00235 -0.00079
H14 -0.00013 0.00094 -0.00002
H15 -0.00085 -0.00154 -0.00018
H16 0.00090 0.00011 0.00165
H17 -0.00001 -0.00151 -0.00084
H18 0.00082 -0.00140 -0.00029
H19 -0.00539 -0.00543 -0.00067
H20 0.00219 -0.00255 0.00424
H21 -0.00082 0.00045 0.00106
H22 0.00044 -0.00191 0.00046
H23 -0.00040 -0.00195 0.00072
H24 0.00058 -0.00069 -0.00016
Al1 0.00455 -0.01011 0.00205
Al2 0.00036 0.00121 0.00053
Al3 -0.01680 -0.02172 0.01588
Al4 -0.00011 0.00781 -0.00063
Al5 -0.00224 -0.00277 -0.00170
Al6 -0.00067 0.00530 0.00272
Cs1 0.00046 -0.00101 -0.00007
Cs2 0.00007 0.00053 -0.00013
Hg1 0.00001 -0.00085 -0.00002
Hg2 -0.00019 -0.00013 0.00016

H6 moved by 0.00004 0.00228 0.01483
H1 -0.00090 0.00093 -0.00235
H2 -0.00350 0.01054 0.00133
H3 -0.00977 -0.00049 0.00479
H4 0.00032 0.00068 0.00185
H5 -0.00099 0.00014 -0.00300
H6 0.02497 0.01622 -0.05817
H7 0.00115 0.00217 -0.00190
H8 -0.00053 0.00086 -0.00009
H9 0.00031 0.00014 -0.00030
H10 -0.00517 0.00454 0.00657
H11 0.00428 -0.00180 0.00251
H12 0.00276 -0.00946 -0.00086
H13 -0.00006 0.00008 -0.00091
H14 -0.00014 0.00106 0.00003
H15 0.00036 0.00023 -0.00055
H16 0.00127 -0.00071 0.00267
H17 0.00003 -0.00013 -0.00026
H18 0.00001 0.00001 -0.00080
H19 0.00001 -0.00063 -0.00103
H20 0.00212 -0.00356 0.00383
H21 -0.00069 -0.00100 -0.00022
H22 0.00028 -0.00043 -0.00004
H23 -0.00019 0.00030 -0.00052
H24 0.00059 -0.00081 -0.00014
Al1 0.00281 0.00030 0.01297
Al2 -0.00077 -0.00464 0.00150
Al3 -0.01860 -0.01376 0.02872
Al4 0.00047 -0.00111 0.00073
Al5 -0.00217 0.00184 0.00250
Al6 0.00018 0.00070 0.00234
Cs1 0.00136 -0.00099 0.00110
Cs2 0.00028 -0.00051 -0.00129
Hg1 0.00012 -0.00038 -0.00057
Hg2 -0.00020 -0.00032 -0.00049

H6 moved by -0.00004 -0.00228 -0.01483
H1 0.00123 -0.00150 0.00228
H2 -0.00335 0.01021 0.00115
H3 0.00963 0.00040 -0.00514
H4 0.00039 -0.00143 -0.00032
H5 0.00101 -0.00023 0.00289
H6 -0.02644 -0.01663 0.05813
H7 -0.00144 -0.00254 0.00198
H8 0.00067 -0.00076 0.00044
H9 -0.00013 -0.00005 0.00045
H10 0.00501 -0.00428 -0.00656
H11 -0.00435 0.00166 -0.00231
H12 0.00253 -0.00905 -0.00097
H13 -0.00003 -0.00047 0.00056
H14 -0.00007 0.00078 -0.00005
H15 -0.00016 -0.00020 0.00019
H16 -0.00091 0.00025 -0.00048
H17 -0.00001 -0.00001 -0.00009
H18 0.00008 -0.00008 -0.00004
H19 0.00009 0.00037 0.00096
H20 -0.00215 0.00382 -0.00374
H21 0.00013 0.00074 0.00070
H22 -0.00037 0.00021 0.00057
H23 -0.00004 0.00001 0.00083
H24 0.00055 -0.00057 -0.00018
Al1 -0.00305 0.00030 -0.01324
Al2 0.00062 0.00436 -0.00138
Al3 0.02063 0.01448 -0.02918
Al4 -0.00018 0.00173 -0.00102
Al5 0.00202 -0.00192 -0.00305
Al6 -0.00025 -0.00018 -0.00198
Cs1 -0.00115 0.00042 -0.00256
Cs2 -0.00011 0.00084 0.00010
Hg1 -0.00022 -0.00083 0.00058
Hg2 -0.00017 0.00015 0.00045

H7 moved by 0.01500 0.00000 -0.00001
H1 0.00092 -0.00026 -0.00006
H2 -0.00343 0.01034 0.00128
H3 0.00048 -0.00004 -0.00022
H4 0.00048 -0.00038 0.00077
H5 0.00263 -0.00448 -0.00068
H6 0.00268 0.00455 0.00055
H7 -0.02742 -0.00008 -0.00008
H8 0.00017 0.00057 -0.00016
H9 0.00021 -0.00047 0.00040
H10 -0.00104 0.00018 0.00007
H11 0.00299 -0.00008 0.00010
H12 0.00267 -0.00924 -0.00091
H13 -0.00118 -0.00019 -0.00018
H14 -0.00011 0.00096 -0.00005
H15 0.00506 0.00556 -0.00119
H16 0.00103 -0.00023 0.00110
H17 -0.00154 -0.00005 -0.00016
H18 0.00497 -0.00558 0.00057
H19 0.00098 -0.00016 -0.00004
H20 0.00286 0.00186 0.00464
H21 0.00254 -0.00190 -0.00435
H22 0.00113 -0.00012 0.00025
H23 -0.00085 0.00014 0.00015
H24 0.00059 -0.00071 -0.00016
Al1 -0.00518 0.00030 -0.00017
Al2 0.00042 -0.00015 0.00009
Al3 0.01042 0.00012 0.00000
Al4 0.00927 0.00003 -0.00005
Al5 -0.00555 -0.00005 -0.00025
Al6 -0.00502 0.00029 0.00022
Cs1 0.00046 -0.00023 -0.00082
Cs2 -0.00152 0.00018 -0.00063
Hg1 0.00007 -0.00061 0.00000
Hg2 -0.00019 -0.00008 -0.00002

H7 moved by -0.01500 0.00000 0.00001
H1 -0.00064 -0.00026 -0.00006
H2 -0.00343 0.01041 0.00120
H3 -0.00050 -0.00003 -0.00019
H4 0.00023 -0.00037 0.00077
H5 -0.00256 0.00437 0.00058
H6 -0.00259 -0.00436 -0.00069
H7 0.02716 -0.00004 -0.00015
H8 -0.00006 -0.00046 0.00050
H9 -0.00002 0.00055 -0.00026
H10 0.00079 0.00017 0.00006
H11 -0.00302 -0.00007 0.00010
H12 0.00263 -0.00928 -0.00092
H13 0.00111 -0.00020 -0.00018
H14 -0.00010 0.00088 0.00002
H15 -0.00482 -0.00548 0.00081
H16 -0.00066 -0.00023 0.00111
H17 0.00156 -0.00011 -0.00020
H18 -0.00492 0.00556 -0.00142
H19 -0.00091 -0.00014 -0.00004
H20 -0.00285 -0.00166 -0.00452
H21 -0.00314 0.00164 0.00480
H22 -0.00122 -0.00011 0.00027
H23 0.00061 0.00011 0.00019
H24 0.00055 -0.00068 -0.00015
Al1 0.00449 0.00028 -0.00018
Al2 -0.00059 -0.00011 0.00007
Al3 -0.00945 0.00011 0.00001
Al4 -0.00899 0.00004 -0.00013
Al5 0.00540 -0.00006 -0.00024
Al6 0.00496 0.00026 0.00022
Cs1 -0.00035 -0.00023 -0.00081
Cs2 0.00168 0.00017 -0.00059
Hg1 -0.00017 -0.00060 0.00000
Hg2 -0.00017 -0.00008 -0.00002

H7 moved by 0.00003 0.01500 0.00004
H1 0.00014 -0.00152 -0.00003
H2 -0.00349 0.01062 0.00109
H3 0.00000 0.00015 -0.00209
H4 0.00038 0.00133 0.00009
H5 -0.00854 0.00987 0.00079
H6 0.00864 0.01005 0.00075
H7 -0.00023 -0.14047 -0.02967
H8 0.00048 0.00182 -0.00030
H9 -0.00032 0.00183 -0.00039
H10 -0.00010 0.00488 0.00218
H11 -0.00001 0.00027 0.00184
H12 0.00266 -0.00938 -0.00072
H13 -0.00004 0.00434 -0.00172
H14 -0.00009 0.00111 -0.00013
H15 0.00586 0.00541 -0.00167
H16 0.00019 -0.00056 0.00243
H17 0.00001 0.01004 0.00851
H18 -0.00575 0.00539 -0.00191
H19 0.00003 0.00449 0.00041
H20 0.00373 -0.00020 0.00457
H21 -0.00406 -0.00043 0.00474
H22 -0.00005 -0.00267 -0.00110
H23 -0.00011 0.00919 -0.00839
H24 0.00057 -0.00081 0.00000
Al1 -0.00036 -0.00078 0.00169
Al2 -0.00009 -0.01016 0.00287
Al3 0.00055 0.02927 0.01348
Al4 0.00022 0.05893 0.00049
Al5 -0.00005 0.00549 -0.00105
Al6 -0.00003 -0.00502 0.00540
Cs1 0.00004 -0.00310 0.00056
Cs2 0.00006 0.00167 -0.00199
Hg1 -0.00004 -0.00069 -0.00048
Hg2 -0.00019 -0.00037 -0.00026

H7 moved by -0.00003 -0.01500 -0.00004
H1 0.00014 0.00102 -0.00006
H2 -0.00336 0.01013 0.00139
H3 -0.00002 -0.00020 0.00170
H4 0.00033 -0.00206 0.00144
H5 0.00878 -0.01010 -0.00088
H6 -0.00872 -0.00996 -0.00088
H7 -0.00003 0.13652 0.03232
H8 -0.00036 -0.00170 0.00063
H9 0.00050 -0.00173 0.00053
H10 -0.00015 -0.00450 -0.00204
H11 -0.00002 -0.00037 -0.00166
H12 0.00264 -0.00913 -0.00110
H13 -0.00004 -0.00477 0.00138
H14 -0.00012 0.00073 0.00010
H15 -0.00560 -0.00536 0.00130
H16 0.00018 0.00010 -0.00021
H17 0.00001 -0.01013 -0.00870
H18 0.00578 -0.00545 0.00106
H19 0.00003 -0.00483 -0.00050
H20 -0.00369 0.00045 -0.00436
H21 0.00342 0.00023 -0.00420
H22 -0.00005 0.00243 0.00162
H23 -0.00012 -0.00885 0.00862
H24 0.00056 -0.00057 -0.00031
Al1 -0.00032 0.00131 -0.00203
Al2 -0.00007 0.00983 -0.00272
Al3 0.00042 -0.03176 -0.01628
Al4 0.00007 -0.05225 -0.00107
Al5 -0.00011 -0.00559 0.00058
Al6 -0.00003 0.00558 -0.00494
Cs1 0.00008 0.00263 -0.00221
Cs2 0.00010 -0.00132 0.00080
Hg1 -0.00006 -0.00053 0.00048
Hg2 -0.00018 0.00020 0.00022

H7 moved by 0.00004 0.00228 0.01483
H1 0.00014 -0.00058 -0.00142
H2 -0.00352 0.01065 0.00119
H3 0.00000 0.00003 -0.00091
H4 0.00035 -0.00031 0.00121
H5 -0.00116 0.00130 -0.00183
H6 0.00125 0.00149 -0.00185
H7 -0.00021 -0.05026 -0.06161
H8 -0.00015 -0.00003 -0.00020
H9 0.00031 -0.00005 -0.00030
H10 -0.00011 0.00271 0.00011
H11 -0.00001 0.00092 -0.00089
H12 0.00275 -0.00945 -0.00081
H13 -0.00004 0.00092 -0.00373
H14 -0.00015 0.00112 -0.00012
H15 0.00137 0.00140 -0.00158
H16 0.00018 -0.00006 0.00264
H17 0.00002 0.01264 0.00559
H18 -0.00118 0.00131 -0.00183
H19 0.00004 0.00093 -0.00049
H20 0.00578 0.00218 0.00663
H21 -0.00615 0.00197 0.00683
H22 -0.00004 -0.00182 -0.00048
H23 -0.00014 -0.00355 0.00141
H24 0.00058 -0.00083 -0.00001
Al1 -0.00036 -0.00056 0.00193
Al2 -0.00008 0.00051 0.00166
Al3 0.00057 0.02524 0.03333
Al4 0.00020 0.00178 0.01511
Al5 -0.00002 0.00159 0.00169
Al6 -0.00005 -0.00052 0.00396
Cs1 0.00004 -0.00040 -0.00176
Cs2 0.00005 0.00060 -0.00275
Hg1 -0.00005 -0.00068 -0.00051
Hg2 -0.00019 -0.00018 -0.00024

H7 moved by -0.00004 -0.00228 -0.01483
H1 0.00014 0.00008 0.00132
H2 -0.00334 0.01010 0.00130
H3 -0.00002 -0.00010 0.00049
H4 0.00036 -0.00044 0.00033
H5 0.00122 -0.00136 0.00175
H6 -0.00116 -0.00124 0.00173
H7 -0.00006 0.05280 0.06323
H8 0.00027 0.00013 0.00055
H9 -0.00013 0.00012 0.00046
H10 -0.00014 -0.00238 0.00003
H11 -0.00002 -0.00108 0.00112
H12 0.00254 -0.00906 -0.00102
H13 -0.00004 -0.00133 0.00337
H14 -0.00006 0.00072 0.00009
H15 -0.00123 -0.00144 0.00124
H16 0.00019 -0.00041 -0.00045
H17 0.00000 -0.01262 -0.00588
H18 0.00135 -0.00146 0.00101
H19 0.00003 -0.00128 0.00040
H20 -0.00591 -0.00200 -0.00660
H21 0.00570 -0.00226 -0.00648
H22 -0.00005 0.00163 0.00101
H23 -0.00010 0.00382 -0.00107
H24 0.00056 -0.00055 -0.00030
Al1 -0.00032 0.00120 -0.00229
Al2 -0.00008 -0.00074 -0.00153
Al3 0.00040 -0.02791 -0.03502
Al4 0.00008 -0.00149 -0.01535
Al5 -0.00013 -0.00172 -0.00222
Al6 -0.00002 0.00109 -0.00363
Cs1 0.00008 -0.00006 0.00013
Cs2 0.00012 -0.00026 0.00156
Hg1 -0.00005 -0.00052 0.00051
Hg2 -0.00018 0.00001 0.00020

H8 moved by 0.01500 0.00000 -0.00001
H1 0.00049 -0.00109 0.00061
H2 -0.00348 0.01051 0.00127
H3 0.00005 0.00097 0.00014
H4 0.00994 -0.00137 0.00750
H5 -0.00054 0.00017 -0.00030
H6 0.00171 0.00033 -0.00071
H7 -0.00001 0.00025 -0.00023
H8 -0.14135 0.02893 -0.03894
H9 0.02093 0.00173 -0.00096
H10 0.00460 -0.00567 -0.00046
H11 0.00012 0.00040 -0.00005
H12 0.00301 -0.00971 -0.00111
H13 0.00645 0.00279 -0.00635
H14 0.00006 0.00103 0.00008
H15 -0.00204 -0.00215 0.00236
H16 0.00013 -0.00089 0.00040
H17 0.00002 0.00082 -0.00037
H18 0.00376 -0.00052 0.00001
H19 0.00288 0.00352 0.00551
H20 0.00107 -0.00074 0.00001
H21 -0.00129 -0.00079 0.00034
H22 0.00240 -0.00855 0.00020
H23 0.00533 0.00457 -0.00367
H24 0.00045 -0.00064 -0.00001
Al1 -0.00005 -0.00288 0.00035
Al2 0.04091 -0.00112 0.00523
Al3 0.00100 0.00266 0.00240
Al4 0.00326 -0.00313 0.00279
Al5 0.00003 0.00405 0.00005
Al6 0.03961 -0.02363 0.02654
Cs1 0.00017 0.00004 -0.00130
Cs2 0.00012 0.00011 -0.00110
Hg1 -0.00013 -0.00014 -0.00018
Hg2 0.00041 0.00016 -0.00007

H8 moved by -0.01500 0.00000 0.00001
H1 -0.00021 0.00060 -0.00071
H2 -0.00338 0.01024 0.00122
H3 -0.00007 -0.00105 -0.00055
H4 -0.00925 0.00063 -0.00610
H5 0.00063 -0.00026 0.00021
H6 -0.00164 -0.00011 0.00058
H7 -0.00025 -0.00058 0.00033
H8 0.14547 -0.02726 0.03767
H9 -0.02045 -0.00161 0.00108
H10 -0.00486 0.00612 0.00061
H11 -0.00016 -0.00054 0.00027
H12 0.00228 -0.00880 -0.00072
H13 -0.00655 -0.00321 0.00612
H14 -0.00027 0.00081 -0.00011
H15 0.00227 0.00226 -0.00283
H16 0.00025 0.00042 0.00181
H17 0.00002 -0.00096 0.00002
H18 -0.00372 0.00044 -0.00085
H19 -0.00286 -0.00384 -0.00559
H20 -0.00109 0.00095 0.00013
H21 0.00072 0.00054 0.00013
H22 -0.00254 0.00836 0.00031
H23 -0.00557 -0.00435 0.00401
H24 0.00068 -0.00074 -0.00030
Al1 -0.00063 0.00352 -0.00070
Al2 -0.04712 0.00108 -0.00557
Al3 -0.00003 -0.00276 -0.00275
Al4 -0.00304 0.00375 -0.00311
Al5 -0.00019 -0.00418 -0.00054
Al6 -0.03769 0.02222 -0.02389
Cs1 -0.00005 -0.00051 -0.00032
Cs2 0.00005 0.00023 -0.00009
Hg1 0.00003 -0.00108 0.00018
Hg2 -0.00078 -0.00033 0.00003

H8 moved by 0.00003 0.01500 0.00004
H1 -0.00008 0.00172 -0.00065
H2 -0.00336 0.01016 0.00121
H3 -0.00005 0.00036 -0.00049
H4 -0.00146 -0.00177 -0.00049
H5 0.00014 0.00048 -0.00004
H6 -0.00004 0.00132 0.00057
H7 0.00038 0.00159 -0.00031
H8 0.02704 -0.04763 0.02445
H9 -0.00155 -0.00204 0.00058
H10 -0.00523 0.00555 0.00052
H11 0.00116 0.00220 0.00070
H12 0.00257 -0.00901 -0.00098
H13 -0.00189 -0.00240 0.00231
H14 -0.00008 0.00079 0.00001
H15 0.00218 0.00283 -0.00453
H16 0.00009 0.00104 0.00172
H17 0.00072 -0.00031 -0.00074
H18 -0.00038 -0.00055 -0.00132
H19 0.00169 -0.00065 0.00198
H20 -0.00087 0.00156 -0.00001
H21 0.00041 0.00118 0.00007
H22 -0.00422 0.00951 0.00018
H23 0.00400 0.00210 -0.00248
H24 0.00060 -0.00054 -0.00022
Al1 -0.00001 -0.00122 -0.00037
Al2 0.00423 0.00902 -0.00175
Al3 -0.00020 -0.00478 -0.00222
Al4 -0.00204 0.00293 0.00156
Al5 -0.00027 -0.00742 -0.00001
Al6 -0.02339 0.02529 -0.01879
Cs1 -0.00015 -0.00005 -0.00076
Cs2 0.00023 -0.00014 0.00019
Hg1 0.00001 -0.00110 0.00041
Hg2 -0.00017 -0.00003 -0.00032

H8 moved by -0.00003 -0.01500 -0.00004
H1 0.00037 -0.00224 0.00057
H2 -0.00349 0.01059 0.00128
H3 0.00002 -0.00044 0.00008
H4 0.00220 0.00100 0.00207
H5 -0.00005 -0.00059 -0.00006
H6 0.00011 -0.00111 -0.00069
H7 -0.00065 -0.00193 0.00041
H8 -0.02836 0.04768 -0.02489
H9 0.00167 0.00212 -0.00043
H10 0.00490 -0.00514 -0.00038
H11 -0.00116 -0.00231 -0.00046
H12 0.00273 -0.00951 -0.00084
H13 0.00186 0.00202 -0.00272
H14 -0.00013 0.00105 -0.00004
H15 -0.00200 -0.00283 0.00423
H16 0.00028 -0.00152 0.00047
H17 -0.00070 0.00019 0.00040
H18 0.00048 0.00048 0.00048
H19 -0.00165 0.00030 -0.00209
H20 0.00086 -0.00136 0.00016
H21 -0.00100 -0.00144 0.00040
H22 0.00420 -0.00987 0.00032
H23 -0.00428 -0.00181 0.00279
H24 0.00053 -0.00084 -0.00010
Al1 -0.00067 0.00189 0.00002
Al2 -0.00388 -0.00922 0.00189
Al3 0.00115 0.00473 0.00188
Al4 0.00233 -0.00239 -0.00182
Al5 0.00014 0.00735 -0.00047
Al6 0.02431 -0.02465 0.01991
Cs1 0.00026 -0.00041 -0.00087
Cs2 -0.00007 0.00048 -0.00138
Hg1 -0.00011 -0.00011 -0.00040
Hg2 -0.00021 -0.00015 0.00029

H8 moved by 0.00004 0.00228 0.01483
H1 0.00022 -0.00010 -0.00071
H2 -0.00344 0.01038 0.00126
H3 0.00003 0.00141 0.00103
H4 0.00852 -0.00140 0.00568
H5 -0.00017 0.00017 -0.00044
H6 0.00059 0.00096 -0.00034
H7 -0.00038 -0.00036 -0.00032
H8 -0.03460 0.01781 -0.05327
H9 0.00080 0.00024 -0.00281
H10 -0.00013 -0.00035 -0.00081
H11 -0.00004 0.00039 -0.00080
H12 0.00287 -0.00984 -0.00120
H13 -0.00415 -0.00193 0.00217
H14 -0.00002 0.00115 0.00014
H15 -0.00192 -0.00377 0.00365
H16 0.00026 -0.00026 0.00067
H17 -0.00119 -0.00088 0.00149
H18 0.00050 -0.00093 -0.00085
H19 0.00489 0.00429 0.00644
H20 -0.00025 0.00032 -0.00035
H21 -0.00021 0.00000 -0.00025
H22 -0.00123 0.00191 -0.00149
H23 0.00120 0.00167 -0.00242
H24 0.00058 -0.00079 -0.00011
Al1 0.00022 -0.00457 0.00130
Al2 0.00086 0.00013 0.01108
Al3 0.00034 0.00015 0.00206
Al4 0.00235 0.00229 0.00285
Al5 -0.00037 -0.00144 0.00113
Al6 0.02439 -0.01635 0.02855
Cs1 0.00023 -0.00075 -0.00263
Cs2 -0.00010 0.00073 -0.00212
Hg1 -0.00005 -0.00012 0.00017
Hg2 -0.00057 -0.00020 0.00125

H8 moved by -0.00004 -0.00228 -0.01483
H1 0.00007 -0.00041 0.00060
H2 -0.00342 0.01038 0.00122
H3 -0.00005 -0.00146 -0.00143
H4 -0.00793 0.00068 -0.00420
H5 0.00025 -0.00027 0.00034
H6 -0.00050 -0.00073 0.00020
H7 0.00011 0.00003 0.00040
H8 0.03334 -0.01702 0.05343
H9 -0.00066 -0.00016 0.00297
H10 -0.00009 0.00062 0.00094
H11 0.00001 -0.00053 0.00102
H12 0.00243 -0.00867 -0.00063
H13 0.00403 0.00153 -0.00250
H14 -0.00019 0.00068 -0.00017
H15 0.00209 0.00373 -0.00396
H16 0.00011 -0.00020 0.00154
H17 0.00120 0.00074 -0.00182
H18 -0.00039 0.00085 0.00001
H19 -0.00473 -0.00453 -0.00640
H20 0.00024 -0.00012 0.00049
H21 -0.00038 -0.00027 0.00072
H22 0.00111 -0.00209 0.00202
H23 -0.00139 -0.00130 0.00269
H24 0.00055 -0.00059 -0.00021
Al1 -0.00089 0.00515 -0.00161
Al2 -0.00060 -0.00038 -0.01092
Al3 0.00064 -0.00019 -0.00234
Al4 -0.00205 -0.00173 -0.00307
Al5 0.00021 0.00130 -0.00161
Al6 -0.02346 0.01614 -0.02818
Cs1 -0.00012 0.00028 0.00100
Cs2 0.00026 -0.00039 0.00093
Hg1 -0.00005 -0.00110 -0.00018
Hg2 0.00021 0.00004 -0.00129

H9 moved by 0.01500 0.00000 -0.00001
H1 0.00050 0.00060 -0.00071
H2 -0.00321 0.01009 0.00093
H3 0.00005 -0.00104 -0.00055
H4 0.01012 0.00062 -0.00589
H5 0.00173 -0.00028 0.00060
H6 -0.00054 -0.00010 0.00019
H7 -0.00002 -0.00058 0.00034
H8 0.02060 -0.00158 0.00109
H9 -0.14508 -0.02668 0.03703
H10 0.00464 0.00608 0.00064
H11 0.00012 -0.00056 0.00027
H12 0.00235 -0.00892 -0.00080
H13 0.00644 -0.00322 0.00612
H14 -0.00005 0.00083 0.00004
H15 0.00392 0.00050 -0.00063
H16 0.00017 0.00040 0.00183
H17 0.00000 -0.00095 0.00001
H18 -0.00212 0.00222 -0.00308
H19 0.00288 -0.00383 -0.00559
H20 -0.00102 0.00078 -0.00003
H21 0.00078 0.00071 0.00030
H22 0.00252 0.00840 0.00029
H23 0.00534 -0.00438 0.00411
H24 0.00067 -0.00056 -0.00017
Al1 -0.00002 0.00348 -0.00072
Al2 0.04743 0.00117 -0.00553
Al3 0.00098 -0.00277 -0.00276
Al4 0.00334 0.00374 -0.00316
Al5 0.00000 -0.00422 -0.00057
Al6 0.03697 0.02177 -0.02345
Cs1 0.00013 -0.00051 -0.00033
Cs2 0.00011 0.00022 -0.00007
Hg1 -0.00012 -0.00108 0.00019
Hg2 0.00038 -0.00035 0.00005

H9 moved by -0.01500 0.00000 0.00001
H1 -0.00021 -0.00110 0.00061
H2 -0.00365 0.01065 0.00155
H3 -0.00007 0.00097 0.00014
H4 -0.00939 -0.00136 0.00729
H5 -0.00164 0.00019 -0.00069
H6 0.00061 0.00032 -0.00032
H7 -0.00025 0.00025 -0.00024
H8 -0.02078 0.00172 -0.00078
H9 0.14121 0.02830 -0.03849
H10 -0.00487 -0.00563 -0.00049
H11 -0.00015 0.00042 -0.00005
H12 0.00294 -0.00958 -0.00102
H13 -0.00650 0.00280 -0.00634
H14 -0.00016 0.00100 -0.00007
H15 -0.00366 -0.00048 0.00027
H16 0.00020 -0.00086 0.00038
H17 0.00000 0.00081 -0.00035
H18 0.00218 -0.00222 0.00214
H19 -0.00277 0.00351 0.00551
H20 0.00100 -0.00057 0.00017
H21 -0.00135 -0.00096 0.00017
H22 -0.00257 -0.00859 0.00022
H23 -0.00556 0.00459 -0.00376
H24 0.00047 -0.00082 -0.00015
Al1 -0.00067 -0.00285 0.00037
Al2 -0.04152 -0.00121 0.00520
Al3 0.00000 0.00267 0.00241
Al4 -0.00298 -0.00312 0.00284
Al5 -0.00016 0.00409 0.00008
Al6 -0.03900 -0.02315 0.02609
Cs1 -0.00002 0.00004 -0.00130
Cs2 0.00005 0.00011 -0.00112
Hg1 0.00003 -0.00014 -0.00018
Hg2 -0.00075 0.00018 -0.00009

H9 moved by 0.00003 0.01500 0.00004
H1 0.00037 0.00172 -0.00064
H2 -0.00344 0.01024 0.00123
H3 0.00002 0.00034 -0.00050
H4 0.00225 -0.00176 -0.00049
H5 0.00012 0.00117 0.00059
H6 -0.00006 0.00064 -0.00005
H7 -0.00064 0.00161 -0.00031
H8 0.00179 -0.00203 0.00068
H9 -0.02683 -0.04749 0.02423
H10 0.00499 0.00554 0.00056
H11 -0.00121 0.00227 0.00073
H12 0.00255 -0.00900 -0.00087
H13 0.00185 -0.00243 0.00236
H14 -0.00013 0.00075 0.00000
H15 0.00055 -0.00050 -0.00110
H16 0.00032 0.00104 0.00174
H17 -0.00069 -0.00032 -0.00073
H18 -0.00202 0.00276 -0.00472
H19 -0.00159 -0.00070 0.00193
H20 -0.00072 0.00142 -0.00009
H21 0.00056 0.00132 0.00017
H22 0.00418 0.00957 0.00015
H23 -0.00427 0.00210 -0.00253
H24 0.00057 -0.00057 -0.00032
Al1 -0.00067 -0.00117 -0.00042
Al2 -0.00425 0.00909 -0.00182
Al3 0.00117 -0.00480 -0.00225
Al4 0.00230 0.00294 0.00160
Al5 0.00008 -0.00749 -0.00003
Al6 0.02299 0.02504 -0.01859
Cs1 0.00027 -0.00006 -0.00076
Cs2 -0.00006 -0.00014 0.00019
Hg1 -0.00011 -0.00109 0.00042
Hg2 -0.00021 -0.00002 -0.00035

H9 moved by -0.00003 -0.01500 -0.00004
H1 -0.00009 -0.00225 0.00056
H2 -0.00342 0.01051 0.00125
H3 -0.00005 -0.00042 0.00009
H4 -0.00157 0.00100 0.00207
H5 -0.00003 -0.00127 -0.00068
H6 0.00013 -0.00043 -0.00008
H7 0.00038 -0.00195 0.00040
H8 -0.00161 0.00214 -0.00034
H9 0.02846 0.04752 -0.02487
H10 -0.00516 -0.00513 -0.00042
H11 0.00116 -0.00238 -0.00049
H12 0.00274 -0.00951 -0.00095
H13 -0.00197 0.00204 -0.00276
H14 -0.00008 0.00109 -0.00003
H15 -0.00035 0.00053 0.00074
H16 0.00006 -0.00151 0.00045
H17 0.00072 0.00020 0.00039
H18 0.00214 -0.00286 0.00395
H19 0.00168 0.00034 -0.00204
H20 0.00071 -0.00122 0.00024
H21 -0.00115 -0.00158 0.00030
H22 -0.00435 -0.00994 0.00035
H23 0.00408 -0.00180 0.00284
H24 0.00057 -0.00081 0.00001
Al1 -0.00001 0.00184 0.00006
Al2 0.00358 -0.00930 0.00195
Al3 -0.00017 0.00475 0.00191
Al4 -0.00202 -0.00240 -0.00186
Al5 -0.00026 0.00743 -0.00044
Al6 -0.02404 -0.02441 0.01971
Cs1 -0.00015 -0.00041 -0.00087
Cs2 0.00023 0.00048 -0.00139
Hg1 0.00001 -0.00012 -0.00041
Hg2 -0.00015 -0.00015 0.00033

H9 moved by 0.00004 0.00228 0.01483
H1 0.00007 -0.00010 -0.00071
H2 -0.00364 0.01076 0.00151
H3 -0.00004 0.00140 0.00104
H4 -0.00784 -0.00141 0.00547
H5 -0.00051 0.00081 -0.00032
H6 0.00024 0.00033 -0.00046
H7 0.00011 -0.00035 -0.00032
H8 -0.00062 0.00024 -0.00271
H9 0.03350 0.01742 -0.05291
H10 -0.00012 -0.00033 -0.00081
H11 0.00000 0.00040 -0.00080
H12 0.00287 -0.00968 -0.00105
H13 0.00415 -0.00195 0.00226
H14 -0.00020 0.00094 -0.00004
H15 -0.00035 -0.00089 -0.00061
H16 0.00008 -0.00027 0.00066
H17 0.00121 -0.00089 0.00150
H18 0.00203 -0.00376 0.00337
H19 -0.00477 0.00428 0.00646
H20 -0.00010 0.00024 -0.00042
H21 -0.00005 0.00009 -0.00018
H22 0.00114 0.00190 -0.00151
H23 -0.00144 0.00164 -0.00249
H24 0.00058 -0.00106 -0.00038
Al1 -0.00093 -0.00456 0.00128
Al2 -0.00070 0.00011 0.01110
Al3 0.00066 0.00014 0.00205
Al4 -0.00204 0.00236 0.00285
Al5 0.00021 -0.00144 0.00114
Al6 -0.02385 -0.01596 0.02830
Cs1 -0.00010 -0.00076 -0.00265
Cs2 0.00026 0.00073 -0.00215
Hg1 -0.00005 -0.00013 0.00018
Hg2 0.00025 -0.00026 0.00131

H9 moved by -0.00004 -0.00228 -0.01483
H1 0.00021 -0.00041 0.00060
H2 -0.00322 0.00999 0.00097
H3 0.00002 -0.00146 -0.00144
H4 0.00866 0.00068 -0.00399
H5 0.00057 -0.00090 0.00021
H6 -0.00016 -0.00012 0.00032
H7 -0.00038 0.00002 0.00041
H8 0.00078 -0.00014 0.00306
H9 -0.03194 -0.01666 0.05287
H10 -0.00016 0.00060 0.00093
H11 -0.00002 -0.00055 0.00102
H12 0.00243 -0.00883 -0.00078
H13 -0.00419 0.00155 -0.00259
H14 -0.00001 0.00091 0.00001
H15 0.00054 0.00092 0.00025
H16 0.00030 -0.00019 0.00155
H17 -0.00118 0.00075 -0.00183
H18 -0.00190 0.00362 -0.00415
H19 0.00475 -0.00451 -0.00642
H20 0.00009 -0.00004 0.00057
H21 -0.00054 -0.00035 0.00065
H22 -0.00121 -0.00209 0.00204
H23 0.00116 -0.00128 0.00275
H24 0.00055 -0.00033 0.00006
Al1 0.00022 0.00515 -0.00159
Al2 0.00010 -0.00037 -0.01095
Al3 0.00032 -0.00018 -0.00233
Al4 0.00231 -0.00180 -0.00307
Al5 -0.00036 0.00131 -0.00163
Al6 0.02280 0.01577 -0.02793
Cs1 0.00022 0.00029 0.00102
Cs2 -0.00009 -0.00040 0.00095
Hg1 -0.00005 -0.00109 -0.00019
Hg2 -0.00063 0.00010 -0.00136

H10 moved by 0.01500 0.00000 -0.00001
H1 0.00318 -0.00025 -0.00004
H2 -0.00344 0.01034 0.00121
H3 0.00096 -0.00004 -0.00020
H4 -0.00117 -0.00035 0.00080
H5 0.00309 0.00160 0.00490
H6 0.00304 -0.00152 -0.00496
H7 -0.00105 -0.00015 0.00006
H8 0.00481 -0.00505 0.00092
H9 0.00482 0.00508 -0.00069
H10 -0.02623 -0.00004 0.00016
H11 0.00073 -0.00008 0.00011
H12 0.00271 -0.00931 -0.00089
H13 -0.00079 -0.00013 -0.00024
H14 -0.00008 0.00095 0.00001
H15 0.00022 -0.00047 0.00017
H16 0.00063 -0.00026 0.00110
H17 0.00008 -0.00006 -0.00017
H18 0.00018 0.00045 -0.00076
H19 0.00112 -0.00017 -0.00005
H20 0.00270 -0.00433 -0.00048
H21 0.00247 0.00435 0.00081
H22 0.00087 -0.00010 0.00024
H23 -0.00117 0.00017 0.00015
H24 0.00055 -0.00065 -0.00017
Al1 -0.00594 0.00033 -0.00017
Al2 0.00763 0.00020 0.00008
Al3 0.00972 -0.00019 -0.00035
Al4 0.00061 0.00024 -0.00014
Al5 -0.00521 -0.00005 -0.00024
Al6 -0.00460 0.00026 0.00020
Cs1 0.00018 -0.00023 -0.00082
Cs2 0.00010 0.00017 -0.00060
Hg1 0.00008 -0.00062 0.00003
Hg2 -0.00082 -0.00009 -0.00001

H10 moved by -0.01500 0.00000 0.00001
H1 -0.00289 -0.00024 -0.00004
H2 -0.00342 0.01041 0.00127
H3 -0.00098 -0.00003 -0.00021
H4 0.00187 -0.00039 0.00076
H5 -0.00303 -0.00169 -0.00497
H6 -0.00294 0.00174 0.00485
H7 0.00078 -0.00019 0.00004
H8 -0.00465 0.00511 -0.00057
H9 -0.00468 -0.00506 0.00085
H10 0.02598 0.00026 0.00027
H11 -0.00076 -0.00005 0.00012
H12 0.00259 -0.00920 -0.00093
H13 0.00071 -0.00021 -0.00015
H14 -0.00013 0.00089 -0.00004
H15 -0.00003 0.00049 -0.00052
H16 -0.00026 -0.00021 0.00111
H17 -0.00006 -0.00007 -0.00017
H18 -0.00007 -0.00053 -0.00007
H19 -0.00106 -0.00014 -0.00003
H20 -0.00270 0.00456 0.00063
H21 -0.00306 -0.00459 -0.00034
H22 -0.00097 -0.00013 0.00028
H23 0.00094 0.00015 0.00016
H24 0.00058 -0.00073 -0.00014
Al1 0.00526 0.00028 -0.00017
Al2 -0.00779 0.00004 0.00002
Al3 -0.00875 -0.00027 -0.00034
Al4 -0.00033 0.00033 -0.00014
Al5 0.00505 -0.00002 -0.00025
Al6 0.00453 0.00026 0.00016
Cs1 -0.00007 -0.00024 -0.00080
Cs2 0.00007 0.00017 -0.00060
Hg1 -0.00018 -0.00061 0.00000
Hg2 0.00045 -0.00009 -0.00002

H10 moved by 0.00003 0.01500 0.00004
H1 0.00015 0.00005 0.00172
H2 -0.00369 0.01087 0.00174
H3 -0.00002 -0.00067 0.00098
H4 0.00011 0.00838 0.01009
H5 0.00378 -0.00068 0.00448
H6 -0.00369 -0.00053 0.00446
H7 -0.00013 0.00450 0.00190
H8 -0.00579 0.00540 -0.00112
H9 0.00592 0.00537 -0.00123
H10 -0.00035 -0.14435 -0.04111
H11 -0.00001 -0.00124 0.00002
H12 0.00324 -0.00987 -0.00142
H13 -0.00001 0.00916 -0.00958
H14 0.00008 0.00103 0.00028
H15 -0.00029 0.00181 -0.00080
H16 0.00008 -0.00042 -0.00113
H17 0.00001 0.00184 -0.00118
H18 0.00045 0.00174 -0.00103
H19 0.00003 -0.00259 -0.00140
H20 -0.00840 0.00958 0.00037
H21 0.00803 0.00928 0.00062
H22 -0.00006 0.00426 0.00065
H23 -0.00013 0.00445 -0.00135
H24 0.00033 -0.00064 -0.00033
Al1 -0.00035 0.00583 -0.00024
Al2 0.00006 0.04891 0.00526
Al3 0.00068 0.04222 0.02296
Al4 0.00013 -0.01005 0.00241
Al5 -0.00004 -0.00093 0.00213
Al6 -0.00004 -0.00493 0.00507
Cs1 0.00007 0.00084 -0.00193
Cs2 0.00009 -0.00044 -0.00069
Hg1 -0.00008 0.00080 -0.00007
Hg2 -0.00016 0.00104 -0.00053

H10 moved by -0.00003 -0.01500 -0.00004
H1 0.00013 -0.00060 -0.00178
H2 -0.00316 0.00987 0.00074
H3 0.00000 0.00060 -0.00139
H4 0.00061 -0.00915 -0.00871
H5 -0.00376 0.00052 -0.00465
H6 0.00383 0.00069 -0.00468
H7 -0.00014 -0.00488 -0.00180
H8 0.00599 -0.00531 0.00148
H9 -0.00581 -0.00531 0.00139
H10 0.00011 0.14759 0.03880
H11 -0.00002 0.00108 0.00019
H12 0.00205 -0.00863 -0.00040
H13 -0.00007 -0.00959 0.00933
H14 -0.00029 0.00081 -0.00031
H15 0.00049 -0.00180 0.00045
H16 0.00029 -0.00007 0.00331
H17 0.00001 -0.00199 0.00085
H18 -0.00035 -0.00184 0.00021
H19 0.00003 0.00230 0.00133
H20 0.00823 -0.00925 -0.00023
H21 -0.00845 -0.00941 -0.00014
H22 -0.00004 -0.00446 -0.00012
H23 -0.00010 -0.00411 0.00164
H24 0.00080 -0.00074 0.00002
Al1 -0.00033 -0.00523 -0.00013
Al2 -0.00024 -0.05519 -0.00530
Al3 0.00031 -0.03921 -0.02042
Al4 0.00015 0.01069 -0.00269
Al5 -0.00012 0.00090 -0.00263
Al6 -0.00003 0.00545 -0.00473
Cs1 0.00005 -0.00131 0.00031
Cs2 0.00008 0.00079 -0.00051
Hg1 -0.00002 -0.00202 0.00007
Hg2 -0.00021 -0.00121 0.00049

H10 moved by 0.00004 0.00228 0.01483
H1 0.00015 0.00079 -0.00092
H2 -0.00363 0.01085 0.00166
H3 -0.00003 -0.00012 0.00149
H4 0.00017 0.00989 0.00719
H5 0.00620 0.00183 0.00692
H6 -0.00613 0.00199 0.00696
H7 -0.00013 0.00263 0.00004
H8 -0.00138 0.00134 -0.00098
H9 0.00158 0.00138 -0.00108
H10 -0.00031 -0.06277 -0.06670
H11 -0.00001 -0.00029 -0.00128
H12 0.00302 -0.00978 -0.00121
H13 -0.00005 -0.00384 0.00117
H14 -0.00003 0.00123 0.00025
H15 0.00024 -0.00001 -0.00038
H16 0.00014 -0.00002 -0.00022
H17 0.00001 -0.00011 0.00099
H18 -0.00008 -0.00007 -0.00062
H19 0.00003 -0.00186 -0.00070
H20 -0.00152 0.00166 -0.00167
H21 0.00122 0.00145 -0.00146
H22 -0.00004 0.00099 -0.00009
H23 -0.00013 0.00116 -0.00271
H24 0.00050 -0.00074 -0.00018
Al1 -0.00033 0.00223 0.00197
Al2 -0.00006 0.00656 0.01279
Al3 0.00064 0.03425 0.03437
Al4 0.00014 0.00038 0.00033
Al5 -0.00008 -0.00103 0.00261
Al6 -0.00005 -0.00041 0.00355
Cs1 0.00007 0.00032 -0.00231
Cs2 0.00008 0.00001 -0.00202
Hg1 -0.00004 -0.00016 0.00227
Hg2 -0.00016 0.00027 -0.00006

H10 moved by -0.00004 -0.00228 -0.01483
H1 0.00014 -0.00128 0.00080
H2 -0.00323 0.00989 0.00082
H3 0.00001 0.00004 -0.00188
H4 0.00054 -0.01079 -0.00572
H5 -0.00598 -0.00191 -0.00689
H6 0.00607 -0.00175 -0.00697
H7 -0.00014 -0.00296 0.00004
H8 0.00144 -0.00117 0.00130
H9 -0.00134 -0.00123 0.00121
H10 0.00005 0.06024 0.06541
H11 -0.00002 0.00015 0.00149
H12 0.00227 -0.00872 -0.00061
H13 -0.00002 0.00348 -0.00157
H14 -0.00018 0.00061 -0.00029
H15 -0.00004 0.00005 0.00001
H16 0.00023 -0.00044 0.00244
H17 0.00001 -0.00002 -0.00135
H18 0.00018 0.00000 -0.00023
H19 0.00003 0.00152 0.00061
H20 0.00153 -0.00150 0.00180
H21 -0.00183 -0.00175 0.00192
H22 -0.00005 -0.00118 0.00061
H23 -0.00011 -0.00084 0.00301
H24 0.00063 -0.00064 -0.00014
Al1 -0.00036 -0.00158 -0.00226
Al2 -0.00011 -0.00671 -0.01255
Al3 0.00034 -0.03155 -0.03346
Al4 0.00015 0.00015 -0.00059
Al5 -0.00008 0.00090 -0.00309
Al6 -0.00002 0.00091 -0.00309
Cs1 0.00004 -0.00079 0.00068
Cs2 0.00008 0.00032 0.00083
Hg1 -0.00006 -0.00102 -0.00231
Hg2 -0.00021 -0.00044 0.00001

H11 moved by 0.01500 0.00000 -0.00001
H1 -0.00056 -0.00034 -0.00010
H2 -0.00340 0.01033 0.00122
H3 -0.00118 -0.00003 -0.00021
H4 0.00039 -0.00038 0.00076
H5 0.00664 -0.00204 -0.00408
H6 0.00669 0.00214 0.00401
H7 0.00287 -0.00015 0.00005
H8 0.00020 0.00121 -0.00003
H9 0.00023 -0.00115 0.00027
H10 0.00062 0.00018 0.00008
H11 -0.03428 0.00014 0.00031
H12 0.00263 -0.00928 -0.00085
H13 0.00016 -0.00020 -0.00017
H14 -0.00012 0.00094 0.00000
H15 0.00049 0.00028 -0.00032
H16 -0.00082 -0.00027 0.00113
H17 0.00015 -0.00006 -0.00017
H18 0.00043 -0.00031 -0.00028
H19 -0.00078 -0.00013 -0.00006
H20 0.00520 0.00410 0.00057
H21 0.00480 -0.00402 -0.00024
H22 -0.00109 -0.00012 0.00027
H23 -0.00016 0.00015 0.00015
H24 0.00058 -0.00067 -0.00019
Al1 0.00857 0.00023 -0.00040
Al2 -0.00131 -0.00014 0.00009
Al3 -0.00721 0.00001 -0.00016
Al4 0.00031 0.00028 -0.00015
Al5 0.01001 -0.00023 -0.00028
Al6 0.00058 0.00025 0.00018
Cs1 -0.00015 -0.00023 -0.00082
Cs2 0.00011 0.00017 -0.00060
Hg1 -0.00046 -0.00060 0.00002
Hg2 -0.00013 -0.00008 -0.00001

H11 moved by -0.01500 0.00000 0.00001
H1 0.00084 -0.00032 -0.00012
H2 -0.00346 0.01042 0.00126
H3 0.00115 -0.00003 -0.00021
H4 0.00031 -0.00036 0.00078
H5 -0.00663 0.00197 0.00407
H6 -0.00655 -0.00191 -0.00406
H7 -0.00314 -0.00014 0.00006
H8 -0.00008 -0.00111 0.00038
H9 -0.00005 0.00122 -0.00012
H10 -0.00087 0.00017 0.00007
H11 0.03425 0.00008 0.00029
H12 0.00267 -0.00923 -0.00098
H13 -0.00023 -0.00020 -0.00017
H14 -0.00009 0.00090 -0.00003
H15 -0.00028 -0.00026 -0.00004
H16 0.00119 -0.00021 0.00111
H17 -0.00012 -0.00007 -0.00017
H18 -0.00034 0.00023 -0.00056
H19 0.00084 -0.00014 -0.00003
H20 -0.00515 -0.00382 -0.00043
H21 -0.00545 0.00384 0.00071
H22 0.00100 -0.00012 0.00026
H23 -0.00008 0.00016 0.00015
H24 0.00055 -0.00071 -0.00012
Al1 -0.00926 0.00022 -0.00039
Al2 0.00115 -0.00016 0.00007
Al3 0.00819 -0.00005 -0.00013
Al4 -0.00002 0.00029 -0.00013
Al5 -0.01017 -0.00021 -0.00029
Al6 -0.00065 0.00029 0.00020
Cs1 0.00027 -0.00023 -0.00081
Cs2 0.00006 0.00017 -0.00059
Hg1 0.00037 -0.00061 -0.00001
Hg2 -0.00024 -0.00008 -0.00001

H11 moved by 0.00003 0.01500 0.00004
H1 0.00016 0.01041 0.01457
H2 -0.00323 0.01019 0.00138
H3 -0.00001 -0.00259 0.00038
H4 0.00033 -0.00061 0.00125
H5 0.00322 -0.00223 -0.00148
H6 -0.00314 -0.00209 -0.00148
H7 -0.00013 0.00013 0.00101
H8 0.00052 0.00229 0.00029
H9 -0.00039 0.00235 0.00020
H10 -0.00014 -0.00099 0.00003
H11 -0.00006 -0.09975 0.00448
H12 0.00258 -0.00912 -0.00105
H13 -0.00004 0.00054 -0.00017
H14 -0.00019 0.00093 0.00004
H15 0.00105 0.00211 -0.00032
H16 0.00008 0.00248 -0.00382
H17 0.00001 0.00047 -0.00056
H18 -0.00090 0.00206 -0.00056
H19 0.00009 0.00910 -0.00529
H20 0.00436 0.00199 0.00115
H21 -0.00455 0.00171 0.00131
H22 -0.00005 0.00409 0.00052
H23 -0.00012 0.00054 0.00041
H24 0.00061 -0.00063 -0.00022
Al1 -0.00032 0.01989 0.00428
Al2 -0.00004 -0.00038 -0.00094
Al3 0.00046 0.00799 -0.00623
Al4 0.00015 -0.00168 0.00003
Al5 -0.00012 0.04804 -0.00427
Al6 -0.00007 -0.00675 -0.00394
Cs1 0.00005 -0.00027 0.00010
Cs2 0.00008 -0.00050 -0.00064
Hg1 -0.00006 -0.00009 0.00002
Hg2 -0.00019 0.00037 -0.00049

H11 moved by -0.00003 -0.01500 -0.00004
H1 0.00012 -0.01085 -0.01442
H2 -0.00363 0.01055 0.00111
H3 -0.00001 0.00252 -0.00080
H4 0.00037 -0.00013 0.00029
H5 -0.00304 0.00211 0.00134
H6 0.00312 0.00228 0.00129
H7 -0.00014 -0.00051 -0.00091
H8 -0.00041 -0.00222 0.00006
H9 0.00059 -0.00230 -0.00004
H10 -0.00011 0.00133 0.00012
H11 0.00003 0.09511 -0.00275
H12 0.00272 -0.00939 -0.00078
H13 -0.00004 -0.00093 -0.00018
H14 -0.00002 0.00091 -0.00007
H15 -0.00086 -0.00210 -0.00003
H16 0.00029 -0.00295 0.00596
H17 0.00001 -0.00061 0.00022
H18 0.00101 -0.00215 -0.00027
H19 -0.00002 -0.00949 0.00528
H20 -0.00430 -0.00178 -0.00099
H21 0.00390 -0.00195 -0.00082
H22 -0.00005 -0.00435 0.00001
H23 -0.00012 -0.00023 -0.00011
H24 0.00052 -0.00075 -0.00010
Al1 -0.00037 -0.01935 -0.00505
Al2 -0.00012 0.00007 0.00110
Al3 0.00052 -0.00796 0.00580
Al4 0.00014 0.00228 -0.00031
Al5 -0.00004 -0.04345 0.00251
Al6 0.00000 0.00725 0.00436
Cs1 0.00006 -0.00021 -0.00170
Cs2 0.00009 0.00085 -0.00056
Hg1 -0.00004 -0.00112 -0.00003
Hg2 -0.00018 -0.00052 0.00047

H11 moved by 0.00004 0.00228 0.01483
H1 0.00015 0.01460 0.00580
H2 -0.00369 0.01073 0.00099
H3 -0.00001 -0.00056 0.00241
H4 0.00039 -0.00039 0.00014
H5 -0.00535 0.00208 0.00175
H6 0.00548 0.00228 0.00175
H7 -0.00012 0.00161 -0.00109
H8 -0.00003 0.00098 -0.00081
H9 0.00018 0.00099 -0.00091
H10 -0.00013 -0.00008 -0.00131
H11 -0.00014 -0.01095 -0.11069
H12 0.00276 -0.00960 -0.00061
H13 -0.00003 -0.00012 -0.00086
H14 -0.00009 0.00105 -0.00007
H15 -0.00054 -0.00028 -0.00072
H16 0.00035 -0.00825 0.00784
H17 0.00001 0.00018 0.00067
H18 0.00069 -0.00034 -0.00097
H19 -0.00001 -0.00761 0.00191
H20 -0.00284 -0.00184 -0.00172
H21 0.00247 -0.00206 -0.00152
H22 -0.00003 -0.00093 -0.00232
H23 -0.00012 0.00052 -0.00111
H24 0.00057 -0.00102 0.00008
Al1 -0.00031 0.00796 0.06670
Al2 -0.00008 -0.00088 0.00183
Al3 0.00048 -0.00370 0.01065
Al4 0.00014 -0.00107 0.00019
Al5 0.00000 0.00599 0.02197
Al6 -0.00002 0.00263 0.00644
Cs1 0.00007 0.00001 -0.00312
Cs2 0.00006 -0.00027 -0.00334
Hg1 -0.00003 -0.00080 -0.00012
Hg2 -0.00018 -0.00085 0.00015

H11 moved by -0.00004 -0.00228 -0.01483
H1 0.00014 -0.01493 -0.00594
H2 -0.00316 0.01001 0.00149
H3 -0.00001 0.00051 -0.00285
H4 0.00032 -0.00035 0.00140
H5 0.00536 -0.00216 -0.00183
H6 -0.00533 -0.00204 -0.00187
H7 -0.00014 -0.00196 0.00116
H8 0.00014 -0.00087 0.00115
H9 0.00001 -0.00092 0.00106
H10 -0.00012 0.00044 0.00145
H11 0.00011 0.01099 0.10488
H12 0.00254 -0.00891 -0.00121
H13 -0.00004 -0.00028 0.00051
H14 -0.00012 0.00079 0.00004
H15 0.00073 0.00030 0.00036
H16 0.00002 0.00789 -0.00569
H17 0.00001 -0.00032 -0.00101
H18 -0.00058 0.00025 0.00013
H19 0.00008 0.00723 -0.00198
H20 0.00274 0.00199 0.00185
H21 -0.00296 0.00175 0.00198
H22 -0.00007 0.00069 0.00284
H23 -0.00011 -0.00022 0.00141
H24 0.00056 -0.00036 -0.00040
Al1 -0.00038 -0.00748 -0.06093
Al2 -0.00009 0.00058 -0.00167
Al3 0.00049 0.00354 -0.01087
Al4 0.00014 0.00169 -0.00048
Al5 -0.00015 -0.00624 -0.02251
Al6 -0.00004 -0.00205 -0.00603
Cs1 0.00005 -0.00048 0.00150
Cs2 0.00010 0.00062 0.00214
Hg1 -0.00007 -0.00041 0.00011
Hg2 -0.00018 0.00068 -0.00019

H12 moved by 0.01500 0.00000 -0.00001
H1 0.00013 -0.00023 -0.00001
H2 0.02984 -0.11623 -0.01408
H3 -0.00001 -0.00004 -0.00007
H4 0.00017 0.00087 0.00200
H5 0.00008 -0.00005 0.00005
H6 0.00001 0.00008 0.00005
H7 -0.00011 -0.00016 0.00015
H8 0.00042 -0.00003 0.00040
H9 -0.00020 -0.00005 0.00031
H10 -0.00007 0.00076 0.00035
H11 -0.00004 -0.00014 0.00023
H12 -0.03379 0.11829 0.01140
H13 0.00000 -0.00022 -0.00004
H14 0.00025 0.00098 0.00010
H15 0.00011 0.00000 -0.00008
H16 0.00093 -0.00166 0.00203
H17 0.00006 -0.00006 0.00007
H18 0.00003 -0.00007 -0.00031
H19 0.00003 -0.00012 0.00002
H20 0.00017 0.00004 0.00029
H21 -0.00027 0.00001 0.00019
H22 -0.00001 -0.00011 0.00034
H23 -0.00006 -0.00006 0.00047
H24 0.00133 -0.00093 -0.00019
Al1 -0.00033 0.00026 -0.00038
Al2 -0.00023 -0.00052 -0.00236
Al3 0.00029 -0.00025 -0.00035
Al4 0.00013 0.00031 -0.00065
Al5 0.00031 -0.00049 -0.00077
Al6 0.00016 0.00050 0.00027
Cs1 0.00031 -0.00095 0.00032
Cs2 0.00032 0.00034 -0.00048
Hg1 0.00004 -0.00043 0.00047
Hg2 -0.00001 0.00032 0.00023

H12 moved by -0.01500 0.00000 0.00001
H1 0.00016 -0.00029 -0.00009
H2 -0.04332 0.14110 0.01705
H3 -0.00001 -0.00004 -0.00033
H4 0.00052 -0.00167 -0.00052
H5 0.00000 -0.00005 -0.00014
H6 0.00007 0.00014 -0.00019
H7 -0.00015 -0.00018 -0.00006
H8 -0.00031 0.00014 -0.00007
H9 0.00039 0.00014 -0.00017
H10 -0.00018 -0.00043 -0.00022
H11 0.00001 0.00000 -0.00001
H12 0.04572 -0.14087 -0.01367
H13 -0.00008 -0.00018 -0.00031
H14 -0.00048 0.00085 -0.00013
H15 0.00009 0.00002 -0.00029
H16 -0.00056 0.00119 0.00017
H17 -0.00004 -0.00008 -0.00041
H18 0.00006 -0.00001 -0.00053
H19 0.00004 -0.00020 -0.00010
H20 -0.00018 0.00016 -0.00015
H21 -0.00031 -0.00027 0.00028
H22 -0.00008 -0.00011 0.00018
H23 -0.00018 0.00037 -0.00018
H24 -0.00020 -0.00045 -0.00013
Al1 -0.00035 0.00035 0.00004
Al2 0.00008 0.00022 0.00257
Al3 0.00068 0.00019 0.00005
Al4 0.00015 0.00028 0.00038
Al5 -0.00047 0.00038 0.00030
Al6 -0.00023 0.00004 0.00014
Cs1 -0.00018 0.00049 -0.00197
Cs2 -0.00016 0.00000 -0.00072
Hg1 -0.00013 -0.00077 -0.00048
Hg2 -0.00036 -0.00049 -0.00027

H12 moved by 0.00003 0.01500 0.00004
H1 0.00017 -0.00043 -0.00018
H2 -0.12415 0.45044 0.05215
H3 -0.00003 -0.00009 -0.00025
H4 0.00103 -0.00049 -0.00089
H5 0.00001 -0.00007 -0.00024
H6 0.00004 0.00011 -0.00028
H7 -0.00011 -0.00030 -0.00013
H8 -0.00040 0.00031 -0.00046
H9 0.00043 0.00030 -0.00041
H10 -0.00018 -0.00047 -0.00039
H11 -0.00004 0.00006 -0.00026
H12 0.12407 -0.45411 -0.04972
H13 -0.00008 -0.00001 -0.00048
H14 0.00071 0.00139 0.00009
H15 0.00014 0.00013 -0.00041
H16 -0.00115 0.00120 -0.00052
H17 -0.00005 -0.00016 -0.00067
H18 0.00006 0.00009 -0.00064
H19 0.00000 -0.00015 -0.00029
H20 -0.00005 -0.00005 -0.00016
H21 -0.00033 -0.00031 0.00025
H22 0.00026 -0.00033 0.00065
H23 -0.00011 0.00053 -0.00042
H24 0.00008 -0.00092 -0.00017
Al1 -0.00033 0.00039 0.00031
Al2 -0.00034 -0.00033 0.00365
Al3 0.00059 0.00046 0.00040
Al4 0.00014 0.00030 0.00058
Al5 -0.00048 0.00121 0.00105
Al6 0.00000 -0.00069 0.00059
Cs1 -0.00064 -0.00023 -0.00211
Cs2 0.00015 0.00080 -0.00068
Hg1 0.00061 0.00093 0.00008
Hg2 -0.00001 0.00049 -0.00005

H12 moved by -0.00003 -0.01500 -0.00004
H1 0.00011 -0.00009 0.00008
H2 0.13432 -0.47065 -0.05682
H3 0.00001 0.00002 -0.00016
H4 -0.00024 -0.00033 0.00229
H5 0.00007 -0.00003 0.00014
H6 0.00004 0.00011 0.00014
H7 -0.00015 -0.00004 0.00022
H8 0.00051 -0.00019 0.00080
H9 -0.00023 -0.00021 0.00053
H10 -0.00007 0.00078 0.00050
H11 0.00001 -0.00021 0.00048
H12 -0.13587 0.47663 0.05513
H13 0.00000 -0.00039 0.00013
H14 -0.00090 0.00046 -0.00012
H15 0.00006 -0.00010 0.00004
H16 0.00153 -0.00167 0.00272
H17 0.00007 0.00002 0.00032
H18 0.00004 -0.00017 -0.00020
H19 0.00006 -0.00016 0.00020
H20 0.00004 0.00024 0.00030
H21 -0.00025 0.00004 0.00023
H22 -0.00035 0.00012 -0.00013
H23 -0.00012 -0.00021 0.00070
H24 0.00105 -0.00046 -0.00014
Al1 -0.00035 0.00023 -0.00066
Al2 0.00020 0.00001 -0.00334
Al3 0.00039 -0.00049 -0.00070
Al4 0.00014 0.00029 -0.00085
Al5 0.00032 -0.00130 -0.00153
Al6 -0.00008 0.00121 -0.00019
Cs1 0.00074 -0.00024 0.00044
Cs2 0.00000 -0.00044 -0.00050
Hg1 -0.00069 -0.00212 -0.00008
Hg2 -0.00037 -0.00067 0.00001

H12 moved by 0.00004 0.00228 0.01483
H1 0.00018 -0.00028 0.00000
H2 -0.03911 0.13629 0.02130
H3 0.00000 0.00000 -0.00022
H4 0.00096 -0.00104 0.00079
H5 0.00001 -0.00008 -0.00010
H6 0.00014 0.00004 -0.00003
H7 -0.00012 0.00000 0.00010
H8 -0.00020 0.00002 -0.00020
H9 0.00025 0.00012 -0.00014
H10 -0.00011 -0.00043 -0.00022
H11 0.00005 -0.00019 0.00037
H12 0.03529 -0.13393 -0.02537
H13 -0.00002 -0.00022 -0.00027
H14 0.00021 0.00099 0.00007
H15 0.00006 0.00009 -0.00019
H16 0.00074 -0.00086 0.00135
H17 0.00004 -0.00009 -0.00018
H18 0.00013 0.00000 -0.00044
H19 -0.00002 -0.00032 -0.00017
H20 0.00037 -0.00013 0.00034
H21 -0.00030 -0.00021 0.00028
H22 0.00032 0.00000 0.00091
H23 -0.00014 0.00048 -0.00006
H24 0.00032 -0.00068 -0.00013
Al1 -0.00028 0.00052 -0.00030
Al2 -0.00112 0.00094 0.00270
Al3 0.00044 0.00041 -0.00025
Al4 0.00014 0.00017 0.00010
Al5 -0.00036 0.00014 -0.00110
Al6 0.00032 -0.00042 0.00053
Cs1 0.00134 -0.00171 0.00137
Cs2 0.00028 0.00008 -0.00065
Hg1 0.00021 0.00003 -0.00009
Hg2 -0.00001 0.00024 -0.00010

H12 moved by -0.00004 -0.00228 -0.01483
H1 0.00011 -0.00023 -0.00011
H2 0.03097 -0.11013 -0.01313
H3 -0.00002 -0.00008 -0.00019
H4 -0.00024 0.00028 0.00077
H5 0.00007 -0.00001 0.00000
H6 -0.00006 0.00017 -0.00010
H7 -0.00014 -0.00033 0.00000
H8 0.00032 0.00008 0.00054
H9 -0.00007 -0.00004 0.00028
H10 -0.00014 0.00077 0.00036
H11 -0.00007 0.00004 -0.00015
H12 -0.02869 0.10994 0.01780
H13 -0.00005 -0.00018 -0.00008
H14 -0.00041 0.00085 -0.00009
H15 0.00014 -0.00007 -0.00018
H16 -0.00038 0.00041 0.00085
H17 -0.00002 -0.00004 -0.00017
H18 -0.00003 -0.00008 -0.00040
H19 0.00008 -0.00001 0.00008
H20 -0.00038 0.00033 -0.00019
H21 -0.00028 -0.00005 0.00019
H22 -0.00041 -0.00021 -0.00038
H23 -0.00009 -0.00017 0.00036
H24 0.00080 -0.00070 -0.00018
Al1 -0.00041 0.00010 -0.00005
Al2 0.00092 -0.00119 -0.00250
Al3 0.00053 -0.00047 -0.00006
Al4 0.00014 0.00042 -0.00036
Al5 0.00021 -0.00026 0.00062
Al6 -0.00037 0.00096 -0.00011
Cs1 -0.00126 0.00128 -0.00301
Cs2 -0.00011 0.00025 -0.00054
Hg1 -0.00030 -0.00123 0.00008
Hg2 -0.00036 -0.00041 0.00005

H13 moved by 0.01500 0.00000 -0.00001
H1 0.00009 -0.00025 -0.00005
H2 -0.00343 0.01043 0.00121
H3 0.00011 -0.00004 -0.00020
H4 -0.00061 -0.00037 0.00077
H5 0.00004 0.00104 -0.00020
H6 0.00003 -0.00099 0.00009
H7 -0.00128 -0.00016 0.00005
H8 0.00660 -0.00184 -0.00374
H9 0.00652 0.00192 0.00394
H10 -0.00087 0.00018 0.00006
H11 0.00018 -0.00007 0.00011
H12 0.00269 -0.00930 -0.00089
H13 -0.03546 -0.00039 -0.00023
H14 -0.00010 0.00089 -0.00001
H15 0.00549 -0.00401 -0.00082
H16 0.00032 -0.00025 0.00110
H17 -0.00131 -0.00005 -0.00020
H18 0.00537 0.00389 0.00020
H19 0.00083 -0.00016 -0.00004
H20 0.00037 -0.00016 0.00019
H21 0.00008 0.00014 0.00012
H22 0.00285 -0.00012 0.00023
H23 -0.00083 0.00021 0.00023
H24 0.00057 -0.00069 -0.00017
Al1 -0.00155 0.00033 -0.00018
Al2 0.00899 -0.00004 0.00018
Al3 0.00106 -0.00006 -0.00017
Al4 0.01044 0.00049 -0.00012
Al5 0.00002 -0.00005 -0.00025
Al6 -0.00722 0.00025 0.00018
Cs1 0.00026 -0.00023 -0.00081
Cs2 0.00011 0.00017 -0.00060
Hg1 -0.00001 -0.00061 0.00000
Hg2 -0.00034 -0.00009 -0.00001

H13 moved by -0.01500 0.00000 0.00001
H1 0.00019 -0.00026 -0.00005
H2 -0.00342 0.01032 0.00127
H3 -0.00013 -0.00004 -0.00020
H4 0.00132 -0.00038 0.00077
H5 0.00004 -0.00112 0.00010
H6 0.00005 0.00123 -0.00022
H7 0.00101 -0.00016 0.00004
H8 -0.00640 0.00193 0.00400
H9 -0.00641 -0.00185 -0.00388
H10 0.00062 0.00011 0.00010
H11 -0.00021 -0.00007 0.00011
H12 0.00261 -0.00921 -0.00094
H13 0.03539 -0.00040 -0.00035
H14 -0.00011 0.00095 -0.00002
H15 -0.00522 0.00396 0.00046
H16 0.00005 -0.00022 0.00110
H17 0.00133 -0.00007 -0.00018
H18 -0.00534 -0.00405 -0.00104
H19 -0.00076 -0.00017 -0.00005
H20 -0.00037 0.00036 -0.00005
H21 -0.00067 -0.00040 0.00035
H22 -0.00294 -0.00014 0.00026
H23 0.00060 0.00024 0.00018
H24 0.00056 -0.00069 -0.00014
Al1 0.00086 0.00029 -0.00017
Al2 -0.00916 -0.00010 0.00026
Al3 -0.00008 -0.00001 -0.00012
Al4 -0.01016 0.00049 -0.00008
Al5 -0.00018 -0.00003 -0.00023
Al6 0.00715 0.00026 0.00020
Cs1 -0.00015 -0.00024 -0.00084
Cs2 0.00005 0.00017 -0.00061
Hg1 -0.00008 -0.00060 0.00000
Hg2 -0.00003 -0.00008 -0.00002

H13 moved by 0.00003 0.01500 0.00004
H1 0.00014 0.00026 0.00013
H2 -0.00340 0.01017 0.00133
H3 -0.00001 0.00001 -0.00001
H4 0.00034 -0.00245 0.00107
H5 0.00015 0.00204 -0.00010
H6 -0.00009 0.00227 -0.00012
H7 -0.00013 0.00440 0.00047
H8 0.00301 -0.00215 -0.00122
H9 -0.00285 -0.00216 -0.00131
H10 -0.00009 0.00957 -0.00511
H11 -0.00001 0.00066 0.00007
H12 0.00263 -0.00907 -0.00096
H13 -0.00011 -0.10415 0.00039
H14 -0.00013 0.00077 -0.00002
H15 -0.00418 0.00184 0.00076
H16 0.00016 0.00025 0.00086
H17 0.00001 0.00322 -0.00507
H18 0.00433 0.00181 0.00051
H19 0.00001 -0.00151 -0.00029
H20 -0.00085 0.00208 -0.00007
H21 0.00055 0.00186 0.00010
H22 -0.00003 0.00032 0.00122
H23 -0.00012 0.00991 0.01340
H24 0.00056 -0.00060 -0.00017
Al1 -0.00030 -0.00019 -0.00056
Al2 -0.00004 0.01940 0.00574
Al3 0.00045 -0.00687 -0.00373
Al4 0.00019 0.05225 -0.00276
Al5 -0.00006 -0.00207 -0.00015
Al6 -0.00006 0.00829 -0.00532
Cs1 0.00008 0.00128 0.00015
Cs2 0.00008 -0.00030 -0.00002
Hg1 -0.00005 -0.00102 0.00051
Hg2 -0.00018 -0.00013 0.00026

H13 moved by -0.00003 -0.01500 -0.00004
H1 0.00014 -0.00078 -0.00024
H2 -0.00346 0.01058 0.00115
H3 -0.00001 -0.00008 -0.00040
H4 0.00037 0.00170 0.00048
H5 -0.00007 -0.00210 0.00000
H6 0.00016 -0.00202 -0.00001
H7 -0.00014 -0.00470 -0.00038
H8 -0.00298 0.00228 0.00161
H9 0.00312 0.00227 0.00151
H10 -0.00016 -0.00916 0.00517
H11 -0.00002 -0.00080 0.00015
H12 0.00267 -0.00944 -0.00086
H13 0.00003 0.10885 -0.00210
H14 -0.00008 0.00107 -0.00001
H15 0.00444 -0.00183 -0.00113
H16 0.00021 -0.00072 0.00135
H17 0.00001 -0.00336 0.00479
H18 -0.00430 -0.00190 -0.00136
H19 0.00005 0.00119 0.00020
H20 0.00083 -0.00187 0.00021
H21 -0.00112 -0.00210 0.00036
H22 -0.00006 -0.00050 -0.00071
H23 -0.00011 -0.00965 -0.01334
H24 0.00057 -0.00079 -0.00015
Al1 -0.00038 0.00081 0.00021
Al2 -0.00012 -0.01962 -0.00533
Al3 0.00052 0.00684 0.00340
Al4 0.00010 -0.05697 0.00367
Al5 -0.00009 0.00196 -0.00033
Al6 0.00000 -0.00783 0.00583
Cs1 0.00004 -0.00175 -0.00176
Cs2 0.00008 0.00064 -0.00118
Hg1 -0.00005 -0.00019 -0.00051
Hg2 -0.00019 -0.00003 -0.00030

H13 moved by 0.00004 0.00228 0.01483
H1 0.00014 0.00004 -0.00140
H2 -0.00349 0.01051 0.00138
H3 -0.00001 0.00007 -0.00044
H4 0.00029 -0.00128 0.00315
H5 -0.00007 0.00086 -0.00088
H6 0.00014 0.00104 -0.00090
H7 -0.00014 -0.00099 -0.00320
H8 -0.00559 0.00219 0.00191
H9 0.00577 0.00221 0.00188
H10 -0.00016 -0.00771 0.00209
H11 -0.00001 0.00005 -0.00058
H12 0.00278 -0.00953 -0.00097
H13 -0.00012 -0.01512 -0.09218
H14 -0.00019 0.00105 -0.00004
H15 0.00283 -0.00208 -0.00219
H16 0.00018 0.00008 0.00175
H17 0.00001 -0.00914 0.00646
H18 -0.00264 -0.00209 -0.00240
H19 0.00002 -0.00035 -0.00144
H20 0.00056 -0.00005 -0.00060
H21 -0.00085 -0.00026 -0.00045
H22 -0.00002 0.00172 -0.00082
H23 -0.00010 0.01535 0.00617
H24 0.00060 -0.00090 -0.00010
Al1 -0.00033 -0.00085 0.00133
Al2 -0.00004 0.00962 0.04141
Al3 0.00048 0.00187 0.00609
Al4 0.00017 0.00887 0.02543
Al5 -0.00007 -0.00155 0.00024
Al6 -0.00006 -0.00338 0.01154
Cs1 0.00006 -0.00110 0.00010
Cs2 0.00009 0.00081 -0.00133
Hg1 -0.00005 -0.00017 -0.00054
Hg2 -0.00018 0.00020 -0.00044

H13 moved by -0.00004 -0.00228 -0.01483
H1 0.00015 -0.00054 0.00131
H2 -0.00337 0.01024 0.00110
H3 -0.00001 -0.00014 0.00003
H4 0.00042 0.00052 -0.00158
H5 0.00016 -0.00096 0.00079
H6 -0.00007 -0.00082 0.00077
H7 -0.00013 0.00067 0.00330
H8 0.00578 -0.00210 -0.00158
H9 -0.00567 -0.00215 -0.00175
H10 -0.00009 0.00813 -0.00196
H11 -0.00001 -0.00018 0.00080
H12 0.00252 -0.00898 -0.00086
H13 0.00003 0.01434 0.09652
H14 -0.00002 0.00079 0.00001
H15 -0.00272 0.00216 0.00184
H16 0.00020 -0.00054 0.00046
H17 0.00001 0.00892 -0.00675
H18 0.00283 0.00206 0.00157
H19 0.00005 0.00002 0.00136
H20 -0.00058 0.00026 0.00075
H21 0.00028 0.00001 0.00092
H22 -0.00008 -0.00192 0.00137
H23 -0.00014 -0.01525 -0.00583
H24 0.00053 -0.00048 -0.00021
Al1 -0.00036 0.00147 -0.00167
Al2 -0.00012 -0.00978 -0.04622
Al3 0.00050 -0.00197 -0.00642
Al4 0.00011 -0.00801 -0.02567
Al5 -0.00009 0.00141 -0.00073
Al6 0.00000 0.00402 -0.01125
Cs1 0.00006 0.00072 -0.00152
Cs2 0.00008 -0.00047 0.00014
Hg1 -0.00005 -0.00104 0.00054
Hg2 -0.00019 -0.00037 0.00041

H14 moved by 0.01500 0.00000 -0.00001
H1 0.00015 -0.00025 -0.00011
H2 -0.00266 0.00997 0.00127
H3 0.00002 -0.00001 -0.00021
H4 0.00128 0.00064 0.00132
H5 0.00005 0.00000 -0.00010
H6 0.00003 0.00014 -0.00011
H7 -0.00013 -0.00015 0.00000
H8 0.00022 0.00008 0.00025
H9 0.00015 0.00002 -0.00002
H10 -0.00010 0.00035 0.00011
H11 -0.00003 -0.00015 0.00013
H12 0.00303 -0.00844 -0.00072
H13 -0.00003 -0.00023 -0.00026
H14 -0.14058 0.21778 0.02465
H15 0.00009 0.00001 -0.00023
H16 -0.00008 -0.00040 0.00119
H17 0.00010 -0.00009 -0.00011
H18 0.00007 -0.00005 -0.00047
H19 0.00003 -0.00017 -0.00007
H20 0.00001 0.00013 0.00002
H21 -0.00032 -0.00006 0.00019
H22 -0.00006 0.00007 0.00012
H23 -0.00009 0.00012 -0.00001
H24 0.13700 -0.21996 -0.02593
Al1 -0.00037 0.00028 -0.00010
Al2 0.00000 0.00003 -0.00017
Al3 0.00048 -0.00016 0.00004
Al4 0.00015 0.00029 0.00000
Al5 0.00018 -0.00007 -0.00076
Al6 -0.00006 0.00039 0.00037
Cs1 0.00026 0.00035 -0.00122
Cs2 0.00108 0.00108 0.00052
Hg1 -0.00017 -0.00044 0.00032
Hg2 0.00030 -0.00111 0.00010

H14 moved by -0.01500 0.00000 0.00001
H1 0.00014 -0.00026 0.00001
H2 -0.00419 0.01078 0.00122
H3 -0.00005 -0.00006 -0.00020
H4 -0.00056 -0.00138 0.00021
H5 0.00003 -0.00009 0.00000
H6 0.00004 0.00008 -0.00003
H7 -0.00013 -0.00019 0.00010
H8 -0.00010 0.00003 0.00009
H9 0.00004 0.00007 0.00017
H10 -0.00015 -0.00001 0.00002
H11 0.00000 0.00001 0.00008
H12 0.00230 -0.01005 -0.00110
H13 -0.00005 -0.00017 -0.00009
H14 0.13530 -0.22522 -0.02573
H15 0.00011 0.00002 -0.00013
H16 0.00044 -0.00006 0.00099
H17 -0.00007 -0.00005 -0.00023
H18 0.00003 -0.00003 -0.00037
H19 0.00003 -0.00015 -0.00001
H20 -0.00003 0.00007 0.00012
H21 -0.00026 -0.00020 0.00028
H22 -0.00003 -0.00029 0.00040
H23 -0.00014 0.00019 0.00031
H24 -0.13087 0.22782 0.02672
Al1 -0.00032 0.00033 -0.00025
Al2 -0.00017 -0.00032 0.00034
Al3 0.00050 0.00009 -0.00034
Al4 0.00013 0.00031 -0.00027
Al5 -0.00033 -0.00003 0.00030
Al6 0.00000 0.00015 0.00003
Cs1 -0.00013 -0.00080 -0.00044
Cs2 -0.00090 -0.00075 -0.00175
Hg1 0.00006 -0.00074 -0.00032
Hg2 -0.00065 0.00091 -0.00014

H14 moved by 0.00003 0.01500 0.00004
H1 0.00014 -0.00020 0.00012
H2 -0.00378 0.01013 0.00117
H3 -0.00005 -0.00003 -0.00016
H4 0.00113 0.00006 0.00182
H5 0.00010 -0.00003 0.00004
H6 0.00001 0.00009 0.00007
H7 -0.00010 0.00002 0.00022
H8 0.00017 -0.00007 0.00042
H9 0.00001 -0.00012 0.00011
H10 -0.00009 0.00028 0.00036
H11 0.00001 -0.00006 0.00023
H12 0.00272 -0.00879 -0.00091
H13 -0.00007 -0.00034 -0.00002
H14 0.23404 -0.38689 -0.04796
H15 0.00002 -0.00004 -0.00003
H16 0.00069 0.00115 0.00081
H17 -0.00006 0.00013 0.00015
H18 0.00011 -0.00009 -0.00030
H19 0.00005 -0.00022 0.00010
H20 0.00008 0.00005 0.00045
H21 -0.00012 0.00004 0.00025
H22 -0.00004 0.00013 0.00054
H23 -0.00016 0.00003 0.00019
H24 -0.23575 0.38131 0.04657
Al1 -0.00028 0.00039 -0.00043
Al2 0.00015 0.00062 -0.00090
Al3 0.00025 -0.00026 -0.00073
Al4 0.00017 0.00024 -0.00047
Al5 0.00025 -0.00016 -0.00083
Al6 -0.00016 0.00044 -0.00013
Cs1 0.00016 0.00104 -0.00099
Cs2 0.00125 0.00038 0.00075
Hg1 -0.00002 -0.00080 -0.00041
Hg2 -0.00082 0.00156 -0.00012

H14 moved by -0.00003 -0.01500 -0.00004
H1 0.00014 -0.00031 -0.00022
H2 -0.00308 0.01063 0.00132
H3 0.00003 -0.00005 -0.00025
H4 -0.00042 -0.00080 -0.00030
H5 -0.00002 -0.00007 -0.00013
H6 0.00007 0.00013 -0.00021
H7 -0.00017 -0.00036 -0.00012
H8 -0.00005 0.00019 -0.00009
H9 0.00018 0.00021 0.00003
H10 -0.00016 0.00006 -0.00023
H11 -0.00004 -0.00008 -0.00002
H12 0.00259 -0.00973 -0.00091
H13 -0.00001 -0.00005 -0.00033
H14 -0.20938 0.36477 0.04309
H15 0.00018 0.00007 -0.00033
H16 -0.00033 -0.00163 0.00138
H17 0.00009 -0.00027 -0.00050
H18 -0.00001 0.00001 -0.00054
H19 0.00001 -0.00010 -0.00018
H20 -0.00010 0.00015 -0.00031
H21 -0.00047 -0.00031 0.00022
H22 -0.00005 -0.00035 -0.00003
H23 -0.00007 0.00028 0.00011
H24 0.21207 -0.35876 -0.04198
Al1 -0.00040 0.00022 0.00008
Al2 -0.00032 -0.00093 0.00108
Al3 0.00073 0.00021 0.00043
Al4 0.00012 0.00035 0.00020
Al5 -0.00040 0.00006 0.00038
Al6 0.00009 0.00009 0.00053
Cs1 -0.00003 -0.00152 -0.00066
Cs2 -0.00112 -0.00005 -0.00200
Hg1 -0.00011 -0.00034 0.00042
Hg2 0.00045 -0.00175 0.00008

H14 moved by 0.00004 0.00228 0.01483
H1 0.00015 -0.00036 0.00008
H2 -0.00343 0.01027 0.00126
H3 -0.00003 -0.00004 -0.00013
H4 0.00117 0.00044 0.00139
H5 0.00006 -0.00008 0.00009
H6 0.00001 0.00011 -0.00001
H7 -0.00016 -0.00025 -0.00001
H8 0.00017 0.00006 0.00036
H9 0.00013 0.00003 0.00006
H10 -0.00010 0.00047 0.00034
H11 0.00000 -0.00001 0.00007
H12 0.00278 -0.00908 -0.00085
H13 -0.00004 -0.00023 -0.00018
H14 0.05656 -0.09758 -0.01447
H15 0.00007 0.00001 -0.00013
H16 0.00034 -0.00021 0.00122
H17 0.00010 -0.00006 -0.00045
H18 0.00008 -0.00004 -0.00034
H19 0.00005 -0.00006 0.00008
H20 -0.00008 0.00030 -0.00008
H21 -0.00039 -0.00017 0.00027
H22 -0.00032 -0.00057 0.00083
H23 -0.00010 0.00006 0.00009
H24 -0.05821 0.09663 0.01111
Al1 -0.00037 0.00034 -0.00034
Al2 -0.00016 0.00016 -0.00074
Al3 0.00072 -0.00032 -0.00026
Al4 0.00016 0.00038 0.00011
Al5 -0.00064 0.00029 0.00031
Al6 0.00000 -0.00003 -0.00042
Cs1 -0.00023 -0.00096 -0.00024
Cs2 0.00180 0.00143 0.00112
Hg1 0.00018 -0.00104 0.00000
Hg2 -0.00027 0.00010 -0.00014

H14 moved by -0.00004 -0.00228 -0.01483
H1 0.00014 -0.00015 -0.00018
H2 -0.00342 0.01048 0.00123
H3 0.00001 -0.00003 -0.00028
H4 -0.00046 -0.00119 0.00015
H5 0.00002 -0.00001 -0.00019
H6 0.00007 0.00011 -0.00013
H7 -0.00011 -0.00008 0.00011
H8 -0.00005 0.00004 -0.00002
H9 0.00005 0.00005 0.00009
H10 -0.00015 -0.00013 -0.00020
H11 -0.00003 -0.00013 0.00015
H12 0.00252 -0.00943 -0.00098
H13 -0.00004 -0.00018 -0.00017
H14 -0.05977 0.10532 0.01975
H15 0.00013 0.00002 -0.00023
H16 0.00003 -0.00025 0.00100
H17 -0.00009 -0.00007 0.00012
H18 0.00002 -0.00004 -0.00050
H19 0.00002 -0.00026 -0.00017
H20 0.00006 -0.00009 0.00022
H21 -0.00020 -0.00009 0.00020
H22 0.00023 0.00035 -0.00031
H23 -0.00013 0.00024 0.00020
H24 0.06241 -0.10386 -0.01668
Al1 -0.00032 0.00027 -0.00001
Al2 0.00000 -0.00043 0.00090
Al3 0.00026 0.00025 -0.00004
Al4 0.00012 0.00021 -0.00038
Al5 0.00045 -0.00042 -0.00078
Al6 -0.00007 0.00058 0.00082
Cs1 0.00038 0.00053 -0.00140
Cs2 -0.00171 -0.00116 -0.00237
Hg1 -0.00028 -0.00016 -0.00002
Hg2 -0.00009 -0.00029 0.00009

H15 moved by 0.01500 0.00000 -0.00001
H1 0.00018 -0.00054 0.00012
H2 -0.00339 0.01029 0.00127
H3 -0.00004 0.00087 0.00048
H4 0.00043 -0.00118 0.00099
H5 -0.00106 0.00073 -0.00013
H6 0.00121 0.00105 0.00005
H7 0.00480 0.00550 0.00047
H8 -0.00208 0.00212 -0.00213
H9 0.00385 0.00049 -0.00045
H10 0.00000 -0.00022 0.00027
H11 0.00037 0.00088 -0.00068
H12 0.00266 -0.00922 -0.00096
H13 0.00531 -0.00448 0.00327
H14 -0.00012 0.00084 -0.00003
H15 -0.13183 -0.02185 0.02998
H16 0.00023 -0.00099 0.00058
H17 0.01042 0.00001 -0.00678
H18 0.02106 -0.00209 0.00119
H19 0.00268 0.00863 0.00006
H20 0.00171 -0.00010 0.00071
H21 -0.00087 -0.00033 0.00052
H22 0.00290 -0.00392 -0.00509
H23 0.00639 -0.00328 0.00608
H24 0.00052 -0.00067 -0.00016
Al1 -0.00023 -0.00395 -0.00007
Al2 0.00310 0.00352 -0.00287
Al3 0.00101 -0.00300 -0.00282
Al4 0.03929 0.00229 -0.00358
Al5 0.00022 0.00327 -0.00048
Al6 0.02978 0.01649 -0.01979
Cs1 -0.00011 0.00003 -0.00075
Cs2 0.00174 -0.00042 0.00052
Hg1 0.00001 -0.00066 0.00005
Hg2 -0.00016 -0.00010 0.00016

H15 moved by -0.01500 0.00000 0.00001
H1 0.00010 0.00004 -0.00022
H2 -0.00347 0.01046 0.00122
H3 0.00001 -0.00095 -0.00088
H4 0.00029 0.00044 0.00055
H5 0.00116 -0.00083 0.00004
H6 -0.00114 -0.00084 -0.00018
H7 -0.00508 -0.00594 -0.00038
H8 0.00223 -0.00209 0.00257
H9 -0.00373 -0.00040 0.00060
H10 -0.00025 0.00056 -0.00013
H11 -0.00040 -0.00103 0.00090
H12 0.00264 -0.00929 -0.00087
H13 -0.00541 0.00418 -0.00366
H14 -0.00009 0.00100 0.00000
H15 0.13632 0.02076 -0.02877
H16 0.00014 0.00053 0.00162
H17 -0.01042 -0.00014 0.00658
H18 -0.02067 0.00196 -0.00198
H19 -0.00266 -0.00897 -0.00012
H20 -0.00173 0.00030 -0.00057
H21 0.00030 0.00007 -0.00006
H22 -0.00304 0.00370 0.00560
H23 -0.00664 0.00362 -0.00590
H24 0.00061 -0.00071 -0.00016
Al1 -0.00045 0.00459 -0.00027
Al2 -0.00333 -0.00384 0.00307
Al3 -0.00004 0.00297 0.00255
Al4 -0.04497 -0.00201 0.00353
Al5 -0.00037 -0.00339 -0.00001
Al6 -0.02822 -0.01441 0.01820
Cs1 0.00022 -0.00049 -0.00089
Cs2 -0.00158 0.00076 -0.00172
Hg1 -0.00011 -0.00055 -0.00005
Hg2 -0.00021 -0.00007 -0.00020

H15 moved by 0.00003 0.01500 0.00004
H1 -0.00100 0.00201 0.00049
H2 -0.00342 0.01031 0.00124
H3 0.00003 0.00143 0.00032
H4 -0.00032 -0.00040 0.00024
H5 -0.00074 0.00131 -0.00021
H6 0.00101 0.00166 -0.00010
H7 0.00535 0.00517 0.00064
H8 -0.00216 0.00290 -0.00407
H9 0.00059 -0.00048 -0.00077
H10 -0.00060 0.00197 -0.00024
H11 0.00026 0.00204 -0.00052
H12 0.00264 -0.00914 -0.00085
H13 -0.00403 0.00165 -0.00260
H14 -0.00011 0.00086 -0.00001
H15 -0.02199 -0.04555 0.02357
H16 0.00014 0.00019 0.00105
H17 0.00171 -0.00190 -0.00143
H18 0.00208 -0.00216 0.00006
H19 0.00453 0.00987 -0.00007
H20 0.00015 0.00131 0.00075
H21 -0.00050 0.00037 0.00035
H22 -0.00171 -0.00051 0.00221
H23 0.00190 -0.00214 0.00265
H24 0.00056 -0.00063 -0.00018
Al1 -0.00011 -0.00715 0.00039
Al2 0.00208 0.00255 0.00142
Al3 0.00112 -0.00499 -0.00254
Al4 -0.00438 0.01048 -0.00211
Al5 -0.00047 -0.00165 -0.00073
Al6 0.01796 0.02139 -0.01635
Cs1 0.00009 -0.00056 -0.00129
Cs2 -0.00037 0.00078 -0.00154
Hg1 -0.00002 -0.00081 0.00002
Hg2 -0.00027 -0.00020 0.00022

H15 moved by -0.00003 -0.01500 -0.00004
H1 0.00131 -0.00255 -0.00060
H2 -0.00344 0.01044 0.00125
H3 -0.00005 -0.00149 -0.00072
H4 0.00103 -0.00035 0.00130
H5 0.00082 -0.00141 0.00012
H6 -0.00093 -0.00144 -0.00004
H7 -0.00571 -0.00559 -0.00054
H8 0.00225 -0.00277 0.00435
H9 -0.00041 0.00055 0.00091
H10 0.00035 -0.00163 0.00037
H11 -0.00029 -0.00217 0.00072
H12 0.00266 -0.00937 -0.00097
H13 0.00392 -0.00203 0.00223
H14 -0.00010 0.00098 -0.00002
H15 0.02095 0.04562 -0.02332
H16 0.00023 -0.00065 0.00115
H17 -0.00165 0.00178 0.00104
H18 -0.00204 0.00208 -0.00089
H19 -0.00439 -0.01003 0.00001
H20 -0.00017 -0.00110 -0.00062
H21 -0.00008 -0.00062 0.00012
H22 0.00159 0.00033 -0.00166
H23 -0.00209 0.00244 -0.00229
H24 0.00058 -0.00075 -0.00013
Al1 -0.00056 0.00772 -0.00074
Al2 -0.00224 -0.00278 -0.00129
Al3 -0.00017 0.00493 0.00226
Al4 0.00516 -0.00996 0.00186
Al5 0.00032 0.00149 0.00025
Al6 -0.01724 -0.02095 0.01613
Cs1 0.00003 0.00010 -0.00035
Cs2 0.00055 -0.00045 0.00037
Hg1 -0.00008 -0.00040 -0.00002
Hg2 -0.00010 0.00003 -0.00026

H15 moved by 0.00004 0.00228 0.01483
H1 0.00011 0.00016 -0.00088
H2 -0.00350 0.01051 0.00132
H3 0.00002 -0.00002 -0.00025
H4 0.00140 -0.00135 0.00228
H5 0.00003 0.00004 -0.00044
H6 0.00025 0.00035 -0.00044
H7 -0.00025 -0.00076 -0.00104
H8 0.00228 -0.00382 0.00396
H9 -0.00027 -0.00095 -0.00034
H10 0.00014 -0.00018 -0.00007
H11 -0.00011 0.00011 -0.00051
H12 0.00275 -0.00946 -0.00087
H13 -0.00124 0.00099 -0.00268
H14 -0.00015 0.00106 0.00001
H15 0.02470 0.01599 -0.05918
H16 0.00018 0.00085 0.00211
H17 -0.00939 -0.00045 0.00471
H18 -0.00123 0.00011 -0.00334
H19 0.00137 0.00219 -0.00198
H20 -0.00068 0.00105 -0.00025
H21 -0.00005 0.00011 -0.00019
H22 -0.00502 0.00446 0.00633
H23 0.00419 -0.00191 0.00240
H24 0.00064 -0.00077 -0.00015
Al1 0.00000 -0.00121 0.00067
Al2 -0.00220 0.00212 0.00294
Al3 0.00067 0.00020 0.00200
Al4 0.00340 0.00041 0.01331
Al5 -0.00073 -0.00518 0.00120
Al6 -0.01905 -0.01257 0.02912
Cs1 0.00026 -0.00113 -0.00155
Cs2 0.00158 -0.00052 0.00206
Hg1 -0.00003 -0.00047 -0.00010
Hg2 -0.00007 0.00005 -0.00018

H15 moved by -0.00004 -0.00228 -0.01483
H1 0.00017 -0.00066 0.00078
H2 -0.00336 0.01024 0.00116
H3 -0.00004 -0.00006 -0.00016
H4 -0.00070 0.00061 -0.00075
H5 0.00005 -0.00013 0.00035
H6 -0.00017 -0.00013 0.00031
H7 0.00002 0.00049 0.00115
H8 -0.00218 0.00400 -0.00367
H9 0.00046 0.00103 0.00049
H10 -0.00039 0.00051 0.00022
H11 0.00008 -0.00026 0.00073
H12 0.00255 -0.00905 -0.00095
H13 0.00121 -0.00144 0.00236
H14 -0.00006 0.00078 -0.00004
H15 -0.02609 -0.01659 0.05892
H16 0.00020 -0.00133 0.00009
H17 0.00930 0.00029 -0.00500
H18 0.00127 -0.00019 0.00250
H19 -0.00133 -0.00254 0.00189
H20 0.00069 -0.00085 0.00041
H21 -0.00054 -0.00037 0.00066
H22 0.00502 -0.00477 -0.00593
H23 -0.00447 0.00222 -0.00211
H24 0.00049 -0.00061 -0.00016
Al1 -0.00069 0.00184 -0.00102
Al2 0.00204 -0.00238 -0.00284
Al3 0.00030 -0.00028 -0.00235
Al4 -0.00265 0.00018 -0.01351
Al5 0.00059 0.00510 -0.00172
Al6 0.02005 0.01389 -0.02889
Cs1 -0.00014 0.00065 -0.00007
Cs2 -0.00130 0.00076 -0.00305
Hg1 -0.00007 -0.00074 0.00009
Hg2 -0.00030 -0.00022 0.00014

H16 moved by 0.01500 0.00000 -0.00001
H1 -0.00096 -0.00025 0.00000
H2 -0.00362 0.01071 0.00069
H3 -0.00049 -0.00005 -0.00019
H4 0.00049 -0.00049 0.00067
H5 0.00017 0.00067 -0.00124
H6 0.00020 -0.00061 0.00114
H7 0.00071 -0.00016 0.00005
H8 0.00001 -0.00004 0.00026
H9 0.00007 0.00017 -0.00006
H10 0.00032 0.00006 0.00003
H11 -0.00102 -0.00014 0.00023
H12 0.00339 -0.01058 -0.00015
H13 0.00010 -0.00022 -0.00018
H14 -0.00037 0.00143 0.00006
H15 0.00015 -0.00003 -0.00019
H16 -0.02260 -0.00033 0.00114
H17 0.00016 -0.00006 -0.00015
H18 0.00014 0.00001 -0.00037
H19 0.00009 -0.00018 -0.00003
H20 0.00974 -0.00173 0.00924
H21 0.00934 0.00165 -0.00887
H22 -0.00104 0.00007 0.00044
H23 -0.00004 0.00015 0.00011
H24 0.00135 0.00007 -0.00075
Al1 0.00144 0.00033 -0.00027
Al2 0.00001 -0.00009 0.00020
Al3 -0.00859 0.00002 -0.00019
Al4 0.00001 0.00028 -0.00011
Al5 0.01076 -0.00011 -0.00014
Al6 0.00004 0.00016 0.00018
Cs1 0.00002 -0.00019 -0.00091
Cs2 0.00031 0.00015 -0.00060
Hg1 -0.00044 -0.00061 -0.00003
Hg2 0.00016 -0.00006 -0.00002

H16 moved by -0.01500 0.00000 0.00001
H1 0.00125 -0.00026 -0.00011
H2 -0.00323 0.01003 0.00179
H3 0.00047 -0.00003 -0.00022
H4 0.00022 -0.00025 0.00088
H5 -0.00007 -0.00077 0.00115
H6 -0.00013 0.00082 -0.00128
H7 -0.00097 -0.00017 0.00006
H8 0.00013 0.00014 0.00008
H9 0.00010 -0.00009 0.00020
H10 -0.00057 0.00027 0.00010
H11 0.00099 0.00006 -0.00012
H12 0.00190 -0.00789 -0.00169
H13 -0.00018 -0.00018 -0.00017
H14 0.00016 0.00041 -0.00009
H15 0.00006 0.00006 -0.00018
H16 0.02299 -0.00009 0.00189
H17 -0.00014 -0.00007 -0.00019
H18 -0.00005 -0.00009 -0.00048
H19 -0.00002 -0.00012 -0.00005
H20 -0.00972 0.00193 -0.00901
H21 -0.00995 -0.00191 0.00941
H22 0.00095 -0.00040 -0.00001
H23 -0.00020 0.00016 0.00019
H24 -0.00021 -0.00143 0.00043
Al1 -0.00212 0.00029 -0.00001
Al2 -0.00018 -0.00020 -0.00006
Al3 0.00956 -0.00006 -0.00009
Al4 0.00028 0.00030 -0.00016
Al5 -0.01093 -0.00011 -0.00121
Al6 -0.00011 0.00044 0.00027
Cs1 0.00010 -0.00028 -0.00072
Cs2 -0.00015 0.00019 -0.00058
Hg1 0.00034 -0.00060 0.00000
Hg2 -0.00053 -0.00010 -0.00003

H16 moved by 0.00003 0.01500 0.00004
H1 0.00014 -0.00247 0.00000
H2 -0.00239 0.01061 0.00178
H3 -0.00001 -0.00014 0.00047
H4 0.00029 0.00008 0.00021
H5 0.00104 -0.00038 -0.00049
H6 -0.00096 -0.00023 -0.00050
H7 -0.00013 -0.00050 0.00027
H8 -0.00060 0.00134 -0.00005
H9 0.00073 0.00132 -0.00017
H10 -0.00015 0.00001 0.00031
H11 -0.00005 0.00266 -0.00843
H12 0.00121 -0.00779 -0.00178
H13 -0.00005 0.00029 0.00007
H14 -0.00026 0.00232 -0.00021
H15 -0.00067 0.00043 0.00087
H16 0.00001 -0.02575 -0.00925
H17 0.00001 0.00009 0.00015
H18 0.00082 0.00039 0.00064
H19 0.00004 0.00145 -0.00004
H20 0.00072 -0.00166 0.00095
H21 -0.00101 -0.00192 0.00106
H22 -0.00006 0.00892 0.00868
H23 -0.00012 0.00028 0.00013
H24 0.00150 -0.00039 -0.00069
Al1 -0.00034 0.00042 0.00381
Al2 -0.00004 -0.00068 0.00071
Al3 0.00047 0.00172 -0.00217
Al4 0.00013 0.00077 -0.00022
Al5 -0.00003 0.01388 0.00678
Al6 -0.00007 -0.00684 -0.00383
Cs1 0.00008 -0.00069 -0.00076
Cs2 0.00008 0.00104 -0.00045
Hg1 -0.00006 -0.00016 0.00060
Hg2 -0.00026 0.00155 0.00155

H16 moved by -0.00003 -0.01500 -0.00004
H1 0.00015 0.00197 -0.00012
H2 -0.00447 0.01013 0.00070
H3 -0.00001 0.00007 -0.00089
H4 0.00042 -0.00082 0.00134
H5 -0.00097 0.00030 0.00039
H6 0.00105 0.00046 0.00035
H7 -0.00013 0.00015 -0.00020
H8 0.00071 -0.00122 0.00039
H9 -0.00054 -0.00123 0.00031
H10 -0.00010 0.00037 -0.00017
H11 0.00002 -0.00279 0.00870
H12 0.00405 -0.01066 -0.00006
H13 -0.00002 -0.00068 -0.00042
H14 0.00007 -0.00047 0.00017
H15 0.00086 -0.00041 -0.00122
H16 0.00036 0.02547 0.01223
H17 0.00001 -0.00023 -0.00049
H18 -0.00071 -0.00047 -0.00146
H19 0.00002 -0.00176 -0.00004
H20 -0.00082 0.00188 -0.00090
H21 0.00052 0.00167 -0.00068
H22 -0.00003 -0.00907 -0.00809
H23 -0.00011 0.00002 0.00018
H24 -0.00036 -0.00095 0.00036
Al1 -0.00035 0.00017 -0.00414
Al2 -0.00012 0.00037 -0.00056
Al3 0.00050 -0.00186 0.00195
Al4 0.00015 -0.00016 -0.00006
Al5 -0.00013 -0.01428 -0.00798
Al6 0.00001 0.00737 0.00422
Cs1 0.00004 0.00021 -0.00086
Cs2 0.00009 -0.00070 -0.00072
Hg1 -0.00004 -0.00105 -0.00061
Hg2 -0.00010 -0.00179 -0.00164

H16 moved by 0.00004 0.00228 0.01483
H1 0.00015 -0.00029 0.00234
H2 -0.00424 0.01137 0.00133
H3 -0.00001 -0.00014 0.00200
H4 0.00045 -0.00042 -0.00147
H5 -0.00016 -0.00067 0.00159
H6 0.00024 -0.00049 0.00152
H7 -0.00014 0.00108 0.00142
H8 -0.00074 0.00087 -0.00039
H9 0.00090 0.00087 -0.00051
H10 -0.00013 -0.00204 -0.00088
H11 0.00000 -0.00451 0.00628
H12 0.00335 -0.01064 -0.00054
H13 -0.00004 -0.00037 0.00054
H14 -0.00003 0.00085 0.00011
H15 -0.00053 0.00002 0.00100
H16 -0.00038 -0.01484 -0.15230
H17 0.00001 0.00032 0.00146
H18 0.00069 -0.00002 0.00076
H19 0.00003 -0.00083 0.00049
H20 0.00670 -0.00144 0.00530
H21 -0.00728 -0.00175 0.00571
H22 0.00001 0.00916 0.00612
H23 -0.00011 0.00081 -0.00051
H24 0.00017 -0.00181 0.00037
Al1 -0.00037 0.00108 -0.00586
Al2 -0.00010 0.00073 0.00291
Al3 0.00058 0.00467 -0.00462
Al4 0.00013 -0.00078 -0.00161
Al5 0.00096 0.01410 0.12780
Al6 -0.00001 -0.00446 -0.00269
Cs1 0.00006 0.00022 -0.00297
Cs2 0.00006 0.00008 0.00019
Hg1 -0.00001 -0.00110 0.00259
Hg2 -0.00022 0.00037 0.00250

H16 moved by -0.00004 -0.00228 -0.01483
H1 0.00014 -0.00022 -0.00250
H2 -0.00261 0.00935 0.00114
H3 -0.00002 0.00007 -0.00242
H4 0.00026 -0.00033 0.00302
H5 0.00024 0.00057 -0.00169
H6 -0.00017 0.00071 -0.00166
H7 -0.00013 -0.00143 -0.00134
H8 0.00086 -0.00076 0.00073
H9 -0.00072 -0.00079 0.00065
H10 -0.00012 0.00240 0.00103
H11 -0.00002 0.00436 -0.00613
H12 0.00195 -0.00787 -0.00127
H13 -0.00004 -0.00003 -0.00090
H14 -0.00018 0.00098 -0.00014
H15 0.00073 0.00000 -0.00137
H16 0.00066 0.01341 0.14541
H17 0.00001 -0.00046 -0.00181
H18 -0.00059 -0.00005 -0.00160
H19 0.00004 0.00053 -0.00058
H20 -0.00670 0.00164 -0.00520
H21 0.00668 0.00149 -0.00528
H22 -0.00010 -0.00936 -0.00562
H23 -0.00013 -0.00050 0.00081
H24 0.00097 0.00044 -0.00068
Al1 -0.00031 -0.00050 0.00556
Al2 -0.00006 -0.00103 -0.00276
Al3 0.00039 -0.00476 0.00433
Al4 0.00015 0.00139 0.00135
Al5 -0.00103 -0.01325 -0.11870
Al6 -0.00006 0.00501 0.00310
Cs1 0.00005 -0.00070 0.00135
Cs2 0.00010 0.00028 -0.00166
Hg1 -0.00008 -0.00011 -0.00261
Hg2 -0.00015 -0.00052 -0.00255

H17 moved by 0.01500 0.00000 -0.00001
H1 0.00028 -0.00026 -0.00005
H2 -0.00347 0.01046 0.00118
H3 -0.00006 -0.00005 -0.00021
H4 -0.00014 -0.00037 0.00077
H5 0.00002 -0.00006 -0.00007
H6 0.00003 0.00013 -0.00005
H7 -0.00169 -0.00011 0.00010
H8 0.00005 0.00077 -0.00115
H9 0.00009 -0.00066 0.00139
H10 -0.00005 0.00017 0.00007
H11 0.00012 -0.00007 0.00011
H12 0.00270 -0.00932 -0.00087
H13 -0.00136 -0.00023 -0.00011
H14 -0.00002 0.00085 0.00009
H15 0.01054 0.00170 -0.00996
H16 0.00033 -0.00024 0.00111
H17 -0.02719 -0.00003 -0.00055
H18 0.01042 -0.00173 0.00931
H19 0.00051 -0.00016 -0.00004
H20 0.00008 0.00008 0.00009
H21 -0.00022 -0.00012 0.00023
H22 0.00087 -0.00010 0.00026
H23 -0.00130 0.00016 0.00017
H24 0.00054 -0.00065 -0.00025
Al1 -0.00030 0.00031 -0.00017
Al2 0.00187 -0.00014 0.00004
Al3 0.00056 -0.00007 -0.00018
Al4 0.01512 0.00031 0.00017
Al5 -0.00020 -0.00005 -0.00023
Al6 -0.00988 0.00027 0.00022
Cs1 0.00037 -0.00016 -0.00081
Cs2 0.00141 0.00005 -0.00058
Hg1 0.00020 -0.00060 0.00000
Hg2 -0.00023 -0.00009 -0.00002

H17 moved by -0.01500 0.00000 0.00001
H1 0.00001 -0.00025 -0.00005
H2 -0.00339 0.01030 0.00130
H3 0.00004 -0.00003 -0.00021
H4 0.00085 -0.00037 0.00077
H5 0.00005 -0.00003 -0.00003
H6 0.00006 0.00009 -0.00008
H7 0.00142 -0.00011 0.00009
H8 0.00005 -0.00066 0.00149
H9 0.00010 0.00075 -0.00125
H10 -0.00020 0.00016 0.00008
H11 -0.00015 -0.00007 0.00011
H12 0.00260 -0.00919 -0.00095
H13 0.00128 -0.00024 -0.00012
H14 -0.00019 0.00100 -0.00012
H15 -0.01030 -0.00168 0.00953
H16 0.00004 -0.00024 0.00111
H17 0.02720 -0.00004 -0.00055
H18 -0.01036 0.00166 -0.01021
H19 -0.00045 -0.00016 -0.00003
H20 -0.00008 0.00012 0.00007
H21 -0.00038 -0.00015 0.00025
H22 -0.00097 -0.00012 0.00024
H23 0.00106 0.00016 0.00015
H24 0.00059 -0.00073 -0.00006
Al1 -0.00038 0.00030 -0.00017
Al2 -0.00203 -0.00016 0.00003
Al3 0.00042 -0.00005 -0.00019
Al4 -0.01484 0.00031 0.00028
Al5 0.00004 -0.00003 -0.00026
Al6 0.00982 0.00024 0.00016
Cs1 -0.00026 -0.00032 -0.00080
Cs2 -0.00124 0.00020 -0.00056
Hg1 -0.00029 -0.00061 -0.00001
Hg2 -0.00014 -0.00008 -0.00002

H17 moved by 0.00003 0.01500 0.00004
H1 0.00014 -0.00016 -0.00002
H2 -0.00345 0.01057 0.00128
H3 0.00000 0.00041 -0.00071
H4 0.00036 -0.00013 0.00080
H5 -0.00085 0.00139 -0.00033
H6 0.00093 0.00155 -0.00035
H7 -0.00010 0.00987 0.01123
H8 0.00096 -0.00020 -0.00060
H9 -0.00079 -0.00022 -0.00070
H10 -0.00012 0.00208 -0.00027
H11 -0.00001 0.00046 0.00028
H12 0.00266 -0.00935 -0.00092
H13 -0.00003 0.00311 -0.00982
H14 -0.00013 0.00112 -0.00004
H15 0.00013 -0.00184 -0.00023
H16 0.00019 -0.00007 0.00147
H17 -0.00005 -0.03158 -0.01014
H18 0.00005 -0.00189 -0.00042
H19 0.00004 -0.00004 -0.00008
H20 0.00102 0.00053 0.00134
H21 -0.00133 0.00031 0.00151
H22 -0.00005 -0.00068 0.00024
H23 -0.00013 -0.00227 0.00003
H24 0.00057 -0.00079 -0.00011
Al1 -0.00034 -0.00081 0.00068
Al2 -0.00009 -0.00041 0.00552
Al3 0.00047 -0.00812 -0.00484
Al4 0.00019 0.01904 0.00661
Al5 -0.00007 0.00079 -0.00030
Al6 -0.00006 0.00159 -0.00080
Cs1 0.00008 0.00483 -0.00009
Cs2 0.00004 0.00176 -0.00020
Hg1 -0.00005 -0.00061 -0.00005
Hg2 -0.00019 -0.00023 0.00002

H17 moved by -0.00003 -0.01500 -0.00004
H1 0.00014 -0.00034 -0.00008
H2 -0.00341 0.01018 0.00121
H3 -0.00002 -0.00049 0.00030
H4 0.00035 -0.00062 0.00075
H5 0.00094 -0.00149 0.00024
H6 -0.00087 -0.00134 0.00022
H7 -0.00017 -0.01029 -0.01126
H8 -0.00083 0.00030 0.00095
H9 0.00097 0.00029 0.00086
H10 -0.00013 -0.00174 0.00041
H11 -0.00002 -0.00061 -0.00006
H12 0.00264 -0.00916 -0.00090
H13 -0.00004 -0.00350 0.00943
H14 -0.00008 0.00072 0.00001
H15 -0.00002 0.00184 -0.00004
H16 0.00018 -0.00039 0.00073
H17 0.00007 0.03099 0.00902
H18 0.00014 0.00179 -0.00033
H19 0.00003 -0.00031 0.00000
H20 -0.00105 -0.00033 -0.00121
H21 0.00077 -0.00056 -0.00105
H22 -0.00005 0.00049 0.00031
H23 -0.00011 0.00257 0.00028
H24 0.00056 -0.00059 -0.00021
Al1 -0.00034 0.00144 -0.00102
Al2 -0.00008 0.00014 -0.00539
Al3 0.00051 0.00808 0.00452
Al4 0.00010 -0.01828 -0.00623
Al5 -0.00009 -0.00092 -0.00019
Al6 -0.00001 -0.00097 0.00111
Cs1 0.00004 -0.00495 -0.00143
Cs2 0.00012 -0.00143 -0.00096
Hg1 -0.00005 -0.00060 0.00004
Hg2 -0.00018 0.00006 -0.00007

H17 moved by 0.00004 0.00228 0.01483
H1 0.00014 0.00017 -0.00053
H2 -0.00366 0.01081 0.00124
H3 -0.00001 -0.00042 -0.00177
H4 0.00031 -0.00091 0.00302
H5 -0.00075 0.00083 -0.00028
H6 0.00084 0.00099 -0.00030
H7 -0.00011 0.00983 0.00620
H8 0.00000 -0.00055 0.00180
H9 0.00013 -0.00056 0.00171
H10 -0.00012 -0.00055 0.00135
H11 -0.00001 -0.00037 0.00104
H12 0.00289 -0.00976 -0.00084
H13 -0.00005 -0.00458 0.00575
H14 -0.00005 0.00127 -0.00036
H15 -0.00645 -0.00148 0.00486
H16 0.00021 0.00011 0.00275
H17 -0.00013 -0.01375 -0.12623
H18 0.00663 -0.00153 0.00467
H19 0.00003 -0.00208 -0.00060
H20 0.00070 0.00030 0.00130
H21 -0.00101 0.00007 0.00144
H22 -0.00004 0.00106 0.00158
H23 -0.00012 -0.00023 0.00220
H24 0.00050 -0.00099 0.00012
Al1 -0.00035 0.00109 0.00171
Al2 -0.00007 0.00139 -0.00607
Al3 0.00047 -0.00516 -0.00450
Al4 0.00015 0.00820 0.10223
Al5 -0.00007 -0.00093 -0.00207
Al6 -0.00004 0.00453 -0.00464
Cs1 0.00003 0.00312 0.00200
Cs2 0.00022 0.00015 0.00272
Hg1 -0.00003 -0.00020 -0.00076
Hg2 -0.00020 0.00010 -0.00074

H17 moved by -0.00004 -0.00228 -0.01483
H1 0.00014 -0.00068 0.00043
H2 -0.00320 0.00995 0.00125
H3 -0.00002 0.00035 0.00136
H4 0.00040 0.00015 -0.00146
H5 0.00084 -0.00093 0.00019
H6 -0.00077 -0.00078 0.00016
H7 -0.00016 -0.01022 -0.00607
H8 0.00012 0.00066 -0.00145
H9 0.00004 0.00064 -0.00156
H10 -0.00013 0.00088 -0.00120
H11 -0.00002 0.00023 -0.00081
H12 0.00241 -0.00876 -0.00098
H13 -0.00003 0.00419 -0.00603
H14 -0.00016 0.00057 0.00032
H15 0.00667 0.00151 -0.00518
H16 0.00016 -0.00057 -0.00054
H17 0.00014 0.01402 0.13416
H18 -0.00656 0.00145 -0.00547
H19 0.00004 0.00175 0.00051
H20 -0.00071 -0.00010 -0.00115
H21 0.00043 -0.00033 -0.00097
H22 -0.00005 -0.00127 -0.00105
H23 -0.00011 0.00054 -0.00185
H24 0.00062 -0.00040 -0.00043
Al1 -0.00034 -0.00047 -0.00206
Al2 -0.00009 -0.00164 0.00617
Al3 0.00050 0.00508 0.00417
Al4 0.00014 -0.00808 -0.11102
Al5 -0.00009 0.00082 0.00157
Al6 -0.00002 -0.00397 0.00501
Cs1 0.00009 -0.00350 -0.00360
Cs2 -0.00006 0.00018 -0.00388
Hg1 -0.00007 -0.00100 0.00075
Hg2 -0.00017 -0.00026 0.00070

H18 moved by 0.01500 0.00000 -0.00001
H1 0.00019 0.00003 -0.00022
H2 -0.00348 0.01048 0.00123
H3 -0.00004 -0.00095 -0.00088
H4 0.00047 0.00042 0.00054
H5 0.00124 -0.00101 -0.00016
H6 -0.00107 -0.00066 0.00002
H7 0.00482 -0.00599 -0.00036
H8 0.00383 -0.00038 0.00068
H9 -0.00207 -0.00207 0.00243
H10 0.00000 0.00057 -0.00013
H11 0.00037 -0.00104 0.00090
H12 0.00263 -0.00925 -0.00083
H13 0.00532 0.00416 -0.00364
H14 -0.00009 0.00098 0.00000
H15 0.02082 0.00201 -0.00179
H16 0.00028 0.00053 0.00163
H17 0.01041 -0.00014 0.00655
H18 -0.13687 0.02107 -0.02934
H19 0.00266 -0.00900 -0.00014
H20 -0.00061 0.00031 -0.00023
H21 0.00143 0.00004 -0.00041
H22 0.00295 0.00374 0.00565
H23 0.00640 0.00362 -0.00589
H24 0.00060 -0.00072 -0.00020
Al1 -0.00019 0.00458 -0.00027
Al2 0.00313 -0.00383 0.00307
Al3 0.00103 0.00296 0.00255
Al4 0.04574 -0.00193 0.00344
Al5 0.00018 -0.00342 0.00000
Al6 0.02851 -0.01473 0.01855
Cs1 -0.00014 -0.00046 -0.00087
Cs2 0.00172 0.00071 -0.00163
Hg1 0.00002 -0.00055 -0.00005
Hg2 -0.00017 -0.00007 -0.00020

H18 moved by -0.01500 0.00000 0.00001
H1 0.00010 -0.00054 0.00012
H2 -0.00338 0.01027 0.00125
H3 0.00002 0.00087 0.00048
H4 0.00022 -0.00116 0.00101
H5 -0.00114 0.00091 0.00006
H6 0.00114 0.00087 -0.00015
H7 -0.00507 0.00555 0.00045
H8 -0.00365 0.00049 -0.00034
H9 0.00222 0.00208 -0.00219
H10 -0.00025 -0.00024 0.00027
H11 -0.00039 0.00088 -0.00068
H12 0.00266 -0.00926 -0.00099
H13 -0.00538 -0.00447 0.00325
H14 -0.00012 0.00086 -0.00003
H15 -0.02091 -0.00204 0.00148
H16 0.00009 -0.00099 0.00058
H17 -0.01037 0.00002 -0.00676
H18 0.13265 -0.02227 0.03007
H19 -0.00255 0.00867 0.00007
H20 0.00059 -0.00011 0.00037
H21 -0.00200 -0.00031 0.00087
H22 -0.00300 -0.00396 -0.00513
H23 -0.00662 -0.00328 0.00607
H24 0.00054 -0.00067 -0.00012
Al1 -0.00049 -0.00395 -0.00007
Al2 -0.00323 0.00351 -0.00287
Al3 -0.00005 -0.00299 -0.00282
Al4 -0.03947 0.00222 -0.00348
Al5 -0.00034 0.00330 -0.00049
Al6 -0.03019 0.01683 -0.02015
Cs1 0.00026 -0.00001 -0.00077
Cs2 -0.00155 -0.00037 0.00043
Hg1 -0.00012 -0.00066 0.00005
Hg2 -0.00020 -0.00009 0.00016

H18 moved by 0.00003 0.01500 0.00004
H1 0.00128 0.00198 0.00049
H2 -0.00340 0.01030 0.00123
H3 -0.00004 0.00142 0.00033
H4 0.00103 -0.00041 0.00025
H5 -0.00095 0.00152 -0.00008
H6 0.00082 0.00146 -0.00023
H7 -0.00564 0.00521 0.00062
H8 -0.00041 -0.00047 -0.00065
H9 0.00231 0.00286 -0.00412
H10 0.00036 0.00196 -0.00024
H11 -0.00028 0.00204 -0.00052
H12 0.00262 -0.00913 -0.00089
H13 0.00397 0.00168 -0.00259
H14 -0.00011 0.00087 0.00000
H15 -0.00185 -0.00210 0.00030
H16 0.00023 0.00020 0.00105
H17 -0.00166 -0.00190 -0.00139
H18 0.02199 -0.04576 0.02333
H19 -0.00442 0.00992 -0.00004
H20 0.00021 0.00060 0.00019
H21 -0.00044 0.00108 0.00091
H22 0.00161 -0.00049 0.00225
H23 -0.00209 -0.00211 0.00261
H24 0.00057 -0.00062 -0.00014
Al1 -0.00060 -0.00713 0.00039
Al2 -0.00222 0.00251 0.00146
Al3 -0.00016 -0.00500 -0.00254
Al4 0.00482 0.01043 -0.00214
Al5 0.00031 -0.00166 -0.00071
Al6 -0.01823 0.02153 -0.01661
Cs1 0.00005 -0.00054 -0.00128
Cs2 0.00054 0.00075 -0.00147
Hg1 -0.00008 -0.00080 0.00002
Hg2 -0.00010 -0.00019 0.00022

H18 moved by -0.00003 -0.01500 -0.00004
H1 -0.00102 -0.00251 -0.00060
H2 -0.00346 0.01045 0.00125
H3 0.00002 -0.00148 -0.00072
H4 -0.00032 -0.00034 0.00129
H5 0.00102 -0.00161 -0.00002
H6 -0.00074 -0.00125 0.00010
H7 0.00546 -0.00562 -0.00053
H8 0.00053 0.00057 0.00099
H9 -0.00210 -0.00275 0.00420
H10 -0.00061 -0.00162 0.00038
H11 0.00025 -0.00217 0.00072
H12 0.00268 -0.00938 -0.00094
H13 -0.00400 -0.00205 0.00223
H14 -0.00010 0.00097 -0.00002
H15 0.00211 0.00212 -0.00065
H16 0.00014 -0.00066 0.00115
H17 0.00164 0.00178 0.00100
H18 -0.02064 0.04573 -0.02355
H19 0.00441 -0.01008 -0.00002
H20 -0.00023 -0.00039 -0.00005
H21 -0.00013 -0.00133 -0.00045
H22 -0.00168 0.00031 -0.00170
H23 0.00181 0.00241 -0.00225
H24 0.00057 -0.00076 -0.00017
Al1 -0.00011 0.00771 -0.00074
Al2 0.00205 -0.00275 -0.00132
Al3 0.00116 0.00494 0.00226
Al4 -0.00503 -0.00992 0.00189
Al5 -0.00047 0.00150 0.00023
Al6 0.01738 -0.02110 0.01639
Cs1 0.00007 0.00008 -0.00036
Cs2 -0.00039 -0.00041 0.00030
Hg1 -0.00001 -0.00041 -0.00002
Hg2 -0.00026 0.00003 -0.00025

H18 moved by 0.00004 0.00228 0.01483
H1 0.00016 0.00014 -0.00088
H2 -0.00351 0.01056 0.00128
H3 -0.00004 -0.00003 -0.00024
H4 -0.00075 -0.00137 0.00224
H5 -0.00017 0.00019 -0.00042
H6 0.00005 0.00019 -0.00045
H7 0.00000 -0.00079 -0.00106
H8 0.00042 -0.00092 -0.00024
H9 -0.00214 -0.00379 0.00385
H10 -0.00039 -0.00017 -0.00007
H11 0.00008 0.00011 -0.00051
H12 0.00276 -0.00945 -0.00089
H13 0.00117 0.00100 -0.00267
H14 -0.00015 0.00103 0.00005
H15 0.00144 0.00017 -0.00311
H16 0.00024 0.00086 0.00211
H17 0.00949 -0.00044 0.00475
H18 -0.02558 0.01612 -0.05948
H19 -0.00128 0.00218 -0.00199
H20 -0.00027 0.00034 -0.00036
H21 0.00038 0.00079 -0.00009
H22 0.00497 0.00453 0.00640
H23 -0.00437 -0.00188 0.00237
H24 0.00063 -0.00080 -0.00016
Al1 -0.00069 -0.00119 0.00066
Al2 0.00204 0.00210 0.00296
Al3 0.00032 0.00021 0.00201
Al4 -0.00280 0.00035 0.01328
Al5 0.00054 -0.00522 0.00124
Al6 0.01935 -0.01290 0.02935
Cs1 -0.00015 -0.00110 -0.00154
Cs2 -0.00139 -0.00044 0.00188
Hg1 -0.00006 -0.00047 -0.00009
Hg2 -0.00029 0.00005 -0.00016

H18 moved by -0.00004 -0.00228 -0.01483
H1 0.00013 -0.00064 0.00079
H2 -0.00335 0.01019 0.00120
H3 0.00002 -0.00005 -0.00017
H4 0.00146 0.00063 -0.00071
H5 0.00025 -0.00028 0.00033
H6 0.00004 0.00003 0.00032
H7 -0.00030 0.00052 0.00117
H8 -0.00031 0.00102 0.00059
H9 0.00235 0.00394 -0.00375
H10 0.00014 0.00050 0.00022
H11 -0.00011 -0.00025 0.00073
H12 0.00254 -0.00906 -0.00093
H13 -0.00129 -0.00145 0.00235
H14 -0.00005 0.00081 -0.00008
H15 -0.00118 -0.00014 0.00274
H16 0.00012 -0.00134 0.00009
H17 -0.00935 0.00028 -0.00503
H18 0.02729 -0.01684 0.05876
H19 0.00137 -0.00253 0.00189
H20 0.00026 -0.00014 0.00050
H21 -0.00098 -0.00106 0.00058
H22 -0.00516 -0.00484 -0.00600
H23 0.00418 0.00219 -0.00208
H24 0.00050 -0.00058 -0.00015
Al1 0.00000 0.00182 -0.00101
Al2 -0.00221 -0.00236 -0.00286
Al3 0.00066 -0.00029 -0.00236
Al4 0.00262 0.00023 -0.01348
Al5 -0.00072 0.00514 -0.00176
Al6 -0.02050 0.01424 -0.02912
Cs1 0.00027 0.00061 -0.00009
Cs2 0.00145 0.00068 -0.00288
Hg1 -0.00004 -0.00074 0.00009
Hg2 -0.00007 -0.00022 0.00012

H19 moved by 0.01500 0.00000 -0.00001
H1 -0.00103 -0.00024 -0.00006
H2 -0.00341 0.01036 0.00122
H3 -0.00155 0.00002 -0.00018
H4 0.00116 -0.00038 0.00078
H5 0.00475 -0.00544 0.00083
H6 0.00477 0.00551 -0.00095
H7 0.00081 -0.00016 0.00005
H8 0.00294 0.00170 0.00476
H9 0.00291 -0.00159 -0.00451
H10 0.00097 0.00017 0.00006
H11 -0.00082 -0.00004 0.00007
H12 0.00264 -0.00928 -0.00095
H13 0.00076 -0.00022 -0.00020
H14 -0.00010 0.00094 0.00000
H15 0.00278 0.00445 0.00049
H16 0.00024 -0.00023 0.00110
H17 0.00049 -0.00006 -0.00018
H18 0.00265 -0.00447 -0.00109
H19 -0.02787 -0.00023 -0.00024
H20 0.00011 0.00061 -0.00025
H21 -0.00018 -0.00064 0.00055
H22 -0.00093 -0.00009 0.00027
H23 0.00297 0.00014 0.00015
H24 0.00058 -0.00068 -0.00012
Al1 0.00926 0.00015 -0.00012
Al2 -0.00547 -0.00013 0.00009
Al3 -0.00437 -0.00004 -0.00014
Al4 -0.00470 0.00030 -0.00014
Al5 0.00039 -0.00009 -0.00023
Al6 0.01024 0.00042 0.00034
Cs1 -0.00145 -0.00024 -0.00080
Cs2 0.00054 0.00016 -0.00059
Hg1 -0.00002 -0.00061 0.00000
Hg2 -0.00006 -0.00008 -0.00003

H19 moved by -0.01500 0.00000 0.00001
H1 0.00132 -0.00027 -0.00005
H2 -0.00344 0.01039 0.00127
H3 0.00152 -0.00011 -0.00025
H4 -0.00045 -0.00037 0.00076
H5 -0.00471 0.00541 -0.00094
H6 -0.00465 -0.00523 0.00080
H7 -0.00108 -0.00016 0.00005
H8 -0.00279 -0.00159 -0.00444
H9 -0.00275 0.00167 0.00464
H10 -0.00121 0.00017 0.00007
H11 0.00079 -0.00016 0.00018
H12 0.00265 -0.00923 -0.00087
H13 -0.00083 -0.00019 -0.00017
H14 -0.00011 0.00090 -0.00003
H15 -0.00256 -0.00445 -0.00085
H16 0.00013 -0.00024 0.00111
H17 -0.00047 -0.00007 -0.00017
H18 -0.00257 0.00437 0.00025
H19 0.02793 0.00016 -0.00011
H20 -0.00013 -0.00041 0.00038
H21 -0.00040 0.00038 -0.00009
H22 0.00084 -0.00012 0.00025
H23 -0.00321 0.00016 0.00014
H24 0.00055 -0.00071 -0.00019
Al1 -0.00995 -0.00004 -0.00013
Al2 0.00530 -0.00017 0.00006
Al3 0.00534 -0.00002 -0.00013
Al4 0.00498 0.00027 -0.00014
Al5 -0.00055 0.00002 -0.00025
Al6 -0.01031 0.00036 0.00034
Cs1 0.00157 -0.00023 -0.00085
Cs2 -0.00037 0.00019 -0.00061
Hg1 -0.00008 -0.00060 0.00000
Hg2 -0.00031 -0.00009 -0.00001

H19 moved by 0.00003 0.01500 0.00004
H1 0.00015 0.00448 -0.00165
H2 -0.00342 0.01030 0.00142
H3 0.00001 0.01021 0.00810
H4 0.00034 -0.00110 0.00204
H5 -0.00553 0.00529 -0.00141
H6 0.00551 0.00536 -0.00140
H7 -0.00014 0.00448 0.00045
H8 0.00379 -0.00040 0.00476
H9 -0.00362 -0.00045 0.00465
H10 -0.00014 -0.00229 -0.00127
H11 -0.00001 0.00925 -0.00887
H12 0.00269 -0.00925 -0.00107
H13 -0.00003 -0.00154 -0.00016
H14 -0.00011 0.00086 0.00010
H15 0.00883 0.00988 0.00066
H16 0.00016 0.00138 0.00016
H17 0.00001 0.00008 -0.00212
H18 -0.00870 0.00990 0.00045
H19 -0.00025 -0.13149 -0.02715
H20 0.00037 0.00182 -0.00038
H21 -0.00066 0.00160 -0.00021
H22 -0.00004 0.00477 0.00217
H23 -0.00012 0.00026 0.00185
H24 0.00056 -0.00062 -0.00026
Al1 -0.00014 0.05421 0.00154
Al2 -0.00011 0.00553 -0.00079
Al3 0.00053 -0.00537 0.00478
Al4 0.00017 -0.00060 0.00196
Al5 -0.00010 -0.01032 0.00260
Al6 0.00007 0.02526 0.00990
Cs1 0.00009 0.00131 -0.00210
Cs2 0.00008 -0.00276 0.00107
Hg1 -0.00005 -0.00055 0.00008
Hg2 -0.00017 0.00049 0.00006

H19 moved by -0.00003 -0.01500 -0.00004
H1 0.00014 -0.00502 0.00156
H2 -0.00344 0.01045 0.00106
H3 -0.00004 -0.01023 -0.00835
H4 0.00037 0.00035 -0.00049
H5 0.00555 -0.00536 0.00130
H6 -0.00538 -0.00512 0.00126
H7 -0.00012 -0.00484 -0.00036
H8 -0.00361 0.00057 -0.00435
H9 0.00374 0.00059 -0.00443
H10 -0.00011 0.00260 0.00140
H11 -0.00002 -0.00936 0.00900
H12 0.00261 -0.00926 -0.00075
H13 -0.00004 0.00116 -0.00019
H14 -0.00010 0.00098 -0.00013
H15 -0.00879 -0.00999 -0.00101
H16 0.00022 -0.00184 0.00204
H17 0.00001 -0.00020 0.00180
H18 0.00896 -0.01012 -0.00128
H19 0.00030 0.12761 0.02933
H20 -0.00038 -0.00161 0.00051
H21 0.00008 -0.00185 0.00067
H22 -0.00005 -0.00495 -0.00165
H23 -0.00012 0.00009 -0.00159
H24 0.00058 -0.00076 -0.00006
Al1 -0.00052 -0.04776 -0.00210
Al2 -0.00006 -0.00582 0.00096
Al3 0.00045 0.00533 -0.00504
Al4 0.00011 0.00111 -0.00223
Al5 -0.00006 0.01018 -0.00310
Al6 -0.00014 -0.02694 -0.01178
Cs1 0.00003 -0.00177 0.00048
Cs2 0.00009 0.00310 -0.00229
Hg1 -0.00004 -0.00066 -0.00008
Hg2 -0.00020 -0.00066 -0.00010

H19 moved by 0.00004 0.00228 0.01483
H1 0.00014 0.00097 -0.00364
H2 -0.00350 0.01054 0.00137
H3 0.00001 0.01312 0.00548
H4 0.00033 -0.00070 0.00228
H5 -0.00117 0.00134 -0.00135
H6 0.00124 0.00150 -0.00135
H7 -0.00014 0.00098 -0.00041
H8 0.00606 0.00196 0.00691
H9 -0.00588 0.00191 0.00684
H10 -0.00013 -0.00153 -0.00057
H11 -0.00003 -0.00391 0.00152
H12 0.00272 -0.00950 -0.00102
H13 -0.00003 -0.00064 -0.00153
H14 -0.00014 0.00105 0.00011
H15 0.00154 0.00151 -0.00197
H16 0.00019 0.00000 0.00150
H17 0.00000 -0.00009 -0.00102
H18 -0.00140 0.00149 -0.00222
H19 -0.00016 -0.04629 -0.05944
H20 -0.00029 0.00009 -0.00035
H21 -0.00002 -0.00014 -0.00018
H22 -0.00004 0.00256 0.00010
H23 -0.00012 0.00111 -0.00096
H24 0.00062 -0.00084 -0.00022
Al1 -0.00032 0.00142 0.01559
Al2 -0.00009 0.00178 0.00198
Al3 0.00049 -0.00106 0.00345
Al4 0.00015 -0.00042 0.00227
Al5 -0.00008 0.00030 0.00130
Al6 0.00007 0.02161 0.03080
Cs1 0.00011 -0.00001 -0.00304
Cs2 0.00008 0.00028 -0.00161
Hg1 -0.00005 -0.00053 0.00004
Hg2 -0.00017 0.00010 -0.00065

H19 moved by -0.00004 -0.00228 -0.01483
H1 0.00015 -0.00149 0.00353
H2 -0.00336 0.01021 0.00112
H3 -0.00003 -0.01304 -0.00583
H4 0.00038 -0.00004 -0.00076
H5 0.00132 -0.00150 0.00127
H6 -0.00123 -0.00135 0.00124
H7 -0.00013 -0.00134 0.00050
H8 -0.00606 -0.00186 -0.00669
H9 0.00619 -0.00184 -0.00682
H10 -0.00012 0.00190 0.00073
H11 0.00000 0.00371 -0.00126
H12 0.00258 -0.00901 -0.00080
H13 -0.00005 0.00025 0.00119
H14 -0.00007 0.00079 -0.00014
H15 -0.00132 -0.00146 0.00163
H16 0.00018 -0.00048 0.00072
H17 0.00002 -0.00006 0.00067
H18 0.00148 -0.00154 0.00140
H19 0.00023 0.04862 0.06087
H20 0.00027 0.00009 0.00050
H21 -0.00056 -0.00014 0.00066
H22 -0.00005 -0.00279 0.00042
H23 -0.00012 -0.00082 0.00127
H24 0.00051 -0.00054 -0.00009
Al1 -0.00037 -0.00103 -0.01590
Al2 -0.00007 -0.00210 -0.00187
Al3 0.00048 0.00104 -0.00382
Al4 0.00013 0.00104 -0.00255
Al5 -0.00008 -0.00034 -0.00181
Al6 -0.00014 -0.02352 -0.03177
Cs1 0.00001 -0.00047 0.00142
Cs2 0.00008 0.00007 0.00042
Hg1 -0.00005 -0.00068 -0.00005
Hg2 -0.00020 -0.00028 0.00061

H20 moved by 0.01500 0.00000 -0.00001
H1 0.00672 0.00265 -0.00633
H2 -0.00355 0.01037 0.00115
H3 0.00004 0.00089 -0.00037
H4 0.00035 -0.00157 0.00003
H5 0.00368 -0.00058 0.00046
H6 -0.00206 -0.00205 0.00239
H7 0.00270 0.00352 0.00538
H8 0.00114 -0.00081 0.00005
H9 -0.00091 -0.00067 0.00009
H10 0.00256 -0.00814 -0.00021
H11 0.00515 0.00421 -0.00337
H12 0.00282 -0.00930 -0.00053
H13 0.00033 -0.00104 0.00053
H14 -0.00008 0.00101 -0.00010
H15 0.00182 0.00017 -0.00089
H16 0.00990 0.00049 0.00767
H17 0.00009 0.00097 0.00039
H18 -0.00054 0.00018 -0.00071
H19 0.00016 0.00022 -0.00038
H20 -0.13975 0.02820 -0.03860
H21 0.02071 0.00115 -0.00070
H22 0.00488 -0.00610 -0.00064
H23 -0.00003 0.00058 -0.00001
H24 0.00065 -0.00072 -0.00022
Al1 0.00260 -0.00310 0.00254
Al2 0.00008 0.00407 0.00019
Al3 0.03890 -0.02188 0.02601
Al4 0.00036 -0.00298 0.00028
Al5 0.04055 -0.00194 0.00471
Al6 0.00053 0.00338 0.00319
Cs1 0.00009 -0.00002 -0.00133
Cs2 0.00016 0.00031 -0.00107
Hg1 0.00023 -0.00089 0.00064
Hg2 -0.00026 -0.00056 -0.00022

H20 moved by -0.01500 0.00000 0.00001
H1 -0.00645 -0.00318 0.00636
H2 -0.00331 0.01038 0.00133
H3 -0.00004 -0.00096 -0.00005
H4 0.00036 0.00084 0.00151
H5 -0.00365 0.00049 -0.00055
H6 0.00216 0.00235 -0.00262
H7 -0.00301 -0.00386 -0.00528
H8 -0.00103 0.00093 0.00029
H9 0.00111 0.00076 0.00006
H10 -0.00285 0.00849 0.00034
H11 -0.00520 -0.00444 0.00363
H12 0.00247 -0.00921 -0.00130
H13 -0.00041 0.00065 -0.00088
H14 -0.00013 0.00083 0.00007
H15 -0.00163 -0.00014 0.00055
H16 -0.00955 -0.00098 -0.00561
H17 -0.00007 -0.00111 -0.00073
H18 0.00065 -0.00026 -0.00012
H19 -0.00009 -0.00053 0.00031
H20 0.14376 -0.02659 0.03709
H21 -0.02099 -0.00137 0.00114
H22 -0.00499 0.00600 0.00118
H23 -0.00021 -0.00027 0.00031
H24 0.00049 -0.00066 -0.00010
Al1 -0.00335 0.00374 -0.00293
Al2 -0.00024 -0.00438 -0.00004
Al3 -0.03600 0.01998 -0.02405
Al4 -0.00007 0.00360 -0.00056
Al5 -0.04671 0.00213 -0.00566
Al6 -0.00060 -0.00288 -0.00284
Cs1 0.00003 -0.00046 -0.00029
Cs2 0.00000 0.00003 -0.00012
Hg1 -0.00033 -0.00032 -0.00063
Hg2 -0.00012 0.00040 0.00019

H20 moved by 0.00003 0.01500 0.00004
H1 -0.00174 -0.00246 0.00262
H2 -0.00351 0.01057 0.00126
H3 0.00069 -0.00030 -0.00055
H4 0.00040 0.00087 0.00139
H5 -0.00038 -0.00063 -0.00084
H6 0.00199 0.00275 -0.00417
H7 0.00163 -0.00050 0.00223
H8 -0.00078 0.00152 0.00017
H9 0.00076 0.00136 0.00000
H10 -0.00453 0.00950 0.00022
H11 0.00393 0.00181 -0.00214
H12 0.00259 -0.00940 -0.00112
H13 -0.00030 0.00177 -0.00062
H14 -0.00008 0.00087 0.00019
H15 -0.00010 0.00122 0.00060
H16 -0.00158 -0.00200 -0.00013
H17 -0.00001 0.00036 -0.00003
H18 0.00026 0.00045 -0.00025
H19 0.00054 0.00155 -0.00031
H20 0.02633 -0.04668 0.02300
H21 -0.00152 -0.00214 0.00078
H22 -0.00543 0.00556 0.00123
H23 0.00100 0.00245 0.00069
H24 0.00043 -0.00077 -0.00011
Al1 -0.00242 0.00300 0.00104
Al2 -0.00036 -0.00741 0.00050
Al3 -0.02192 0.02402 -0.01939
Al4 0.00042 -0.00144 -0.00079
Al5 0.00478 0.00921 -0.00162
Al6 -0.00068 -0.00481 -0.00231
Cs1 0.00020 -0.00045 -0.00025
Cs2 -0.00003 0.00026 -0.00077
Hg1 -0.00031 0.00007 -0.00009
Hg2 -0.00027 -0.00022 -0.00044

H20 moved by -0.00003 -0.01500 -0.00004
H1 0.00207 0.00196 -0.00277
H2 -0.00335 0.01018 0.00122
H3 -0.00072 0.00024 0.00014
H4 0.00031 -0.00163 0.00013
H5 0.00047 0.00054 0.00075
H6 -0.00193 -0.00255 0.00410
H7 -0.00192 0.00013 -0.00215
H8 0.00091 -0.00141 0.00017
H9 -0.00058 -0.00128 0.00014
H10 0.00436 -0.00932 -0.00009
H11 -0.00400 -0.00197 0.00237
H12 0.00270 -0.00911 -0.00071
H13 0.00022 -0.00218 0.00029
H14 -0.00013 0.00097 -0.00022
H15 0.00029 -0.00120 -0.00094
H16 0.00198 0.00152 0.00238
H17 0.00003 -0.00051 -0.00031
H18 -0.00016 -0.00054 -0.00059
H19 -0.00048 -0.00188 0.00023
H20 -0.02768 0.04675 -0.02354
H21 0.00088 0.00188 -0.00031
H22 0.00526 -0.00570 -0.00070
H23 -0.00121 -0.00211 -0.00038
H24 0.00070 -0.00061 -0.00021
Al1 0.00174 -0.00244 -0.00137
Al2 0.00022 0.00717 -0.00033
Al3 0.02376 -0.02392 0.01972
Al4 -0.00013 0.00208 0.00050
Al5 -0.00442 -0.00925 0.00111
Al6 0.00059 0.00536 0.00268
Cs1 -0.00009 -0.00002 -0.00138
Cs2 0.00020 0.00008 -0.00043
Hg1 0.00021 -0.00128 0.00009
Hg2 -0.00010 0.00004 0.00040

H20 moved by 0.00004 0.00228 0.01483
H1 -0.00415 -0.00198 0.00234
H2 -0.00355 0.01062 0.00112
H3 -0.00130 -0.00088 0.00143
H4 0.00052 -0.00001 0.00038
H5 0.00050 -0.00096 -0.00050
H6 -0.00198 -0.00368 0.00376
H7 0.00472 0.00422 0.00638
H8 -0.00012 0.00019 -0.00024
H9 0.00009 0.00008 -0.00041
H10 -0.00135 0.00190 -0.00167
H11 0.00112 0.00132 -0.00221
H12 0.00286 -0.00950 -0.00065
H13 0.00004 -0.00004 -0.00090
H14 -0.00015 0.00129 -0.00019
H15 0.00072 0.00087 -0.00050
H16 0.00889 0.00038 0.00599
H17 0.00002 0.00127 0.00088
H18 -0.00022 0.00016 -0.00084
H19 -0.00020 -0.00033 -0.00044
H20 -0.03437 0.01665 -0.05444
H21 0.00054 0.00011 -0.00288
H22 0.00033 -0.00099 -0.00087
H23 -0.00014 0.00063 -0.00083
H24 0.00069 -0.00075 -0.00015
Al1 0.00186 0.00238 0.00271
Al2 -0.00034 -0.00145 0.00151
Al3 0.02489 -0.01613 0.02968
Al4 0.00065 -0.00465 0.00148
Al5 0.00000 0.00037 0.01131
Al6 -0.00015 0.00058 0.00265
Cs1 -0.00011 -0.00004 -0.00234
Cs2 0.00018 -0.00008 -0.00245
Hg1 -0.00016 -0.00082 0.00094
Hg2 -0.00031 -0.00075 -0.00006

H20 moved by -0.00004 -0.00228 -0.01483
H1 0.00440 0.00147 -0.00243
H2 -0.00330 0.01012 0.00137
H3 0.00127 0.00081 -0.00183
H4 0.00019 -0.00073 0.00116
H5 -0.00041 0.00087 0.00040
H6 0.00203 0.00383 -0.00384
H7 -0.00489 -0.00448 -0.00616
H8 0.00025 -0.00009 0.00058
H9 0.00009 0.00000 0.00055
H10 0.00108 -0.00153 0.00183
H11 -0.00110 -0.00141 0.00239
H12 0.00244 -0.00901 -0.00118
H13 -0.00012 -0.00036 0.00054
H14 -0.00006 0.00055 0.00016
H15 -0.00050 -0.00084 0.00014
H16 -0.00864 -0.00085 -0.00384
H17 0.00000 -0.00139 -0.00122
H18 0.00031 -0.00024 0.00000
H19 0.00026 0.00002 0.00036
H20 0.03287 -0.01570 0.05432
H21 -0.00117 -0.00038 0.00337
H22 -0.00039 0.00071 0.00138
H23 -0.00010 -0.00032 0.00112
H24 0.00044 -0.00064 -0.00016
Al1 -0.00253 -0.00179 -0.00300
Al2 0.00017 0.00113 -0.00136
Al3 -0.02281 0.01527 -0.02992
Al4 -0.00034 0.00522 -0.00172
Al5 0.00025 -0.00045 -0.01181
Al6 0.00009 -0.00002 -0.00222
Cs1 0.00022 -0.00043 0.00072
Cs2 -0.00002 0.00042 0.00125
Hg1 0.00008 -0.00039 -0.00096
Hg2 -0.00006 0.00058 0.00001

H21 moved by 0.01500 0.00000 -0.00001
H1 0.00680 -0.00326 0.00645
H2 -0.00319 0.01010 0.00149
H3 0.00003 -0.00099 -0.00003
H4 0.00024 0.00078 0.00150
H5 -0.00209 0.00218 -0.00261
H6 0.00372 0.00063 -0.00057
H7 0.00272 -0.00390 -0.00538
H8 -0.00095 0.00076 0.00015
H9 0.00116 0.00089 0.00019
H10 0.00266 0.00841 0.00033
H11 0.00512 -0.00436 0.00352
H12 0.00267 -0.00929 -0.00091
H13 0.00034 0.00064 -0.00088
H14 -0.00013 0.00110 -0.00014
H15 -0.00049 -0.00020 0.00011
H16 0.00984 -0.00101 -0.00594
H17 0.00009 -0.00112 -0.00074
H18 0.00177 -0.00020 0.00030
H19 0.00014 -0.00052 0.00029
H20 0.02070 -0.00112 0.00106
H21 -0.14439 -0.02679 0.03797
H22 0.00488 0.00579 0.00105
H23 -0.00004 -0.00029 0.00032
H24 0.00074 -0.00062 -0.00034
Al1 0.00267 0.00384 -0.00285
Al2 0.00003 -0.00438 -0.00001
Al3 0.03728 0.02034 -0.02427
Al4 0.00037 0.00361 -0.00060
Al5 0.04654 0.00215 -0.00576
Al6 0.00053 -0.00283 -0.00277
Cs1 0.00009 -0.00045 -0.00030
Cs2 0.00019 0.00002 -0.00011
Hg1 0.00018 -0.00033 -0.00070
Hg2 -0.00023 0.00041 0.00018

H21 moved by -0.01500 0.00000 0.00001
H1 -0.00650 0.00272 -0.00642
H2 -0.00367 0.01065 0.00099
H3 -0.00008 0.00091 -0.00038
H4 0.00046 -0.00152 0.00004
H5 0.00214 -0.00219 0.00241
H6 -0.00359 -0.00042 0.00044
H7 -0.00295 0.00356 0.00548
H8 0.00106 -0.00065 0.00019
H9 -0.00097 -0.00080 -0.00004
H10 -0.00287 -0.00805 -0.00020
H11 -0.00513 0.00412 -0.00326
H12 0.00263 -0.00922 -0.00091
H13 -0.00041 -0.00103 0.00053
H14 -0.00008 0.00074 0.00011
H15 0.00068 0.00022 -0.00046
H16 -0.00945 0.00052 0.00800
H17 -0.00007 0.00098 0.00040
H18 -0.00166 0.00012 -0.00112
H19 -0.00008 0.00021 -0.00036
H20 -0.02101 0.00136 -0.00095
H21 0.13980 0.02796 -0.03915
H22 -0.00495 -0.00590 -0.00052
H23 -0.00019 0.00059 -0.00002
H24 0.00040 -0.00076 0.00002
Al1 -0.00329 -0.00320 0.00246
Al2 -0.00020 0.00406 0.00016
Al3 -0.03824 -0.02225 0.02624
Al4 -0.00009 -0.00299 0.00032
Al5 -0.04069 -0.00196 0.00479
Al6 -0.00059 0.00333 0.00312
Cs1 0.00002 -0.00003 -0.00131
Cs2 -0.00002 0.00032 -0.00109
Hg1 -0.00028 -0.00088 0.00070
Hg2 -0.00014 -0.00057 -0.00021

H21 moved by 0.00003 0.01500 0.00004
H1 0.00210 -0.00252 0.00269
H2 -0.00335 0.01038 0.00143
H3 -0.00072 -0.00031 -0.00055
H4 0.00024 0.00087 0.00139
H5 -0.00195 0.00265 -0.00426
H6 0.00049 -0.00047 -0.00086
H7 -0.00190 -0.00051 0.00224
H8 -0.00060 0.00137 0.00010
H9 0.00092 0.00149 0.00007
H10 0.00431 0.00944 0.00023
H11 -0.00391 0.00176 -0.00208
H12 0.00279 -0.00943 -0.00096
H13 0.00023 0.00177 -0.00061
H14 -0.00003 0.00110 -0.00008
H15 -0.00010 0.00050 -0.00001
H16 0.00194 -0.00203 -0.00024
H17 0.00002 0.00036 -0.00003
H18 0.00023 0.00116 0.00034
H19 -0.00047 0.00157 -0.00030
H20 0.00132 -0.00191 0.00062
H21 -0.02714 -0.04704 0.02361
H22 0.00525 0.00542 0.00109
H23 -0.00125 0.00250 0.00070
H24 0.00064 -0.00076 -0.00023
Al1 0.00182 0.00305 0.00101
Al2 0.00016 -0.00742 0.00052
Al3 0.02325 0.02430 -0.01962
Al4 -0.00012 -0.00141 -0.00079
Al5 -0.00493 0.00924 -0.00157
Al6 0.00058 -0.00476 -0.00227
Cs1 -0.00009 -0.00046 -0.00024
Cs2 0.00020 0.00027 -0.00076
Hg1 0.00019 0.00007 -0.00013
Hg2 -0.00010 -0.00022 -0.00044

H21 moved by -0.00003 -0.01500 -0.00004
H1 -0.00186 0.00202 -0.00285
H2 -0.00351 0.01037 0.00105
H3 0.00070 0.00025 0.00014
H4 0.00048 -0.00163 0.00013
H5 0.00205 -0.00277 0.00423
H6 -0.00042 0.00069 0.00072
H7 0.00165 0.00014 -0.00216
H8 0.00073 -0.00126 0.00024
H9 -0.00075 -0.00141 0.00008
H10 -0.00464 -0.00926 -0.00010
H11 0.00393 -0.00192 0.00231
H12 0.00251 -0.00908 -0.00086
H13 -0.00031 -0.00219 0.00028
H14 -0.00018 0.00074 0.00005
H15 0.00030 -0.00049 -0.00034
H16 -0.00160 0.00155 0.00249
H17 0.00000 -0.00051 -0.00031
H18 -0.00013 -0.00125 -0.00117
H19 0.00054 -0.00189 0.00022
H20 -0.00128 0.00211 -0.00048
H21 0.02792 0.04666 -0.02385
H22 -0.00526 -0.00556 -0.00057
H23 0.00100 -0.00216 -0.00039
H24 0.00050 -0.00062 -0.00008
Al1 -0.00250 -0.00249 -0.00134
Al2 -0.00035 0.00718 -0.00036
Al3 -0.02317 -0.02420 0.01997
Al4 0.00041 0.00206 0.00051
Al5 0.00426 -0.00927 0.00107
Al6 -0.00062 0.00530 0.00264
Cs1 0.00021 -0.00001 -0.00139
Cs2 -0.00004 0.00007 -0.00044
Hg1 -0.00029 -0.00128 0.00013
Hg2 -0.00027 0.00005 0.00041

H21 moved by 0.00004 0.00228 0.01483
H1 0.00444 -0.00197 0.00233
H2 -0.00366 0.01084 0.00108
H3 0.00127 -0.00087 0.00141
H4 0.00024 -0.00001 0.00043
H5 0.00204 -0.00380 0.00375
H6 -0.00040 -0.00080 -0.00052
H7 -0.00496 0.00422 0.00642
H8 0.00007 0.00009 -0.00030
H9 0.00028 0.00020 -0.00034
H10 0.00114 0.00201 -0.00164
H11 -0.00110 0.00128 -0.00215
H12 0.00263 -0.00927 -0.00087
H13 -0.00011 -0.00002 -0.00091
H14 -0.00014 0.00096 0.00001
H15 0.00036 0.00020 -0.00060
H16 -0.00849 0.00036 0.00623
H17 0.00000 0.00127 0.00087
H18 -0.00056 0.00082 -0.00074
H19 0.00027 -0.00033 -0.00044
H20 -0.00065 0.00034 -0.00304
H21 0.03397 0.01656 -0.05463
H22 -0.00035 -0.00092 -0.00077
H23 -0.00009 0.00063 -0.00081
H24 0.00045 -0.00088 0.00005
Al1 -0.00250 0.00233 0.00269
Al2 0.00017 -0.00152 0.00145
Al3 -0.02407 -0.01632 0.02976
Al4 -0.00038 -0.00462 0.00152
Al5 -0.00013 0.00042 0.01114
Al6 0.00010 0.00054 0.00261
Cs1 0.00023 -0.00003 -0.00230
Cs2 -0.00004 -0.00008 -0.00243
Hg1 0.00005 -0.00087 0.00080
Hg2 -0.00006 -0.00078 -0.00007

H21 moved by -0.00004 -0.00228 -0.01483
H1 -0.00412 0.00146 -0.00242
H2 -0.00320 0.00991 0.00140
H3 -0.00128 0.00079 -0.00180
H4 0.00047 -0.00074 0.00111
H5 -0.00194 0.00364 -0.00379
H6 0.00046 0.00101 0.00038
H7 0.00461 -0.00448 -0.00620
H8 0.00006 0.00001 0.00064
H9 -0.00011 -0.00012 0.00048
H10 -0.00137 -0.00164 0.00180
H11 0.00102 -0.00137 0.00233
H12 0.00267 -0.00924 -0.00095
H13 0.00003 -0.00037 0.00055
H14 -0.00007 0.00088 -0.00003
H15 -0.00016 -0.00018 0.00023
H16 0.00898 -0.00082 -0.00409
H17 0.00002 -0.00138 -0.00120
H18 0.00064 -0.00089 -0.00010
H19 -0.00020 0.00002 0.00035
H20 0.00068 -0.00014 0.00320
H21 -0.03308 -0.01610 0.05486
H22 0.00023 0.00064 0.00128
H23 -0.00013 -0.00032 0.00110
H24 0.00068 -0.00050 -0.00037
Al1 0.00180 -0.00175 -0.00298
Al2 -0.00033 0.00120 -0.00129
Al3 0.02396 0.01548 -0.03003
Al4 0.00064 0.00519 -0.00176
Al5 -0.00044 -0.00050 -0.01164
Al6 -0.00017 0.00002 -0.00218
Cs1 -0.00011 -0.00044 0.00067
Cs2 0.00021 0.00042 0.00123
Hg1 -0.00015 -0.00034 -0.00082
Hg2 -0.00030 0.00062 0.00002

H22 moved by 0.01500 0.00000 -0.00001
H1 -0.00057 -0.00016 -0.00012
H2 -0.00316 0.01032 0.00169
H3 0.00004 -0.00003 -0.00021
H4 0.00099 -0.00042 0.00074
H5 0.00018 0.00046 -0.00044
H6 0.00016 -0.00038 0.00034
H7 0.00104 -0.00017 0.00006
H8 0.00253 -0.00415 -0.00037
H9 0.00263 0.00431 0.00060
H10 0.00080 0.00015 0.00008
H11 -0.00106 -0.00007 0.00014
H12 0.00268 -0.00895 -0.00060
H13 0.00285 -0.00018 -0.00014
H14 -0.00012 0.00093 -0.00030
H15 0.00308 -0.00163 -0.00500
H16 -0.00081 -0.00024 0.00117
H17 0.00093 -0.00007 -0.00017
H18 0.00302 0.00159 0.00446
H19 -0.00085 -0.00016 -0.00003
H20 0.00495 -0.00529 0.00126
H21 0.00460 0.00508 -0.00087
H22 -0.02788 -0.00038 0.00013
H23 0.00054 0.00016 0.00017
H24 0.00073 -0.00087 -0.00028
Al1 0.00020 0.00024 -0.00019
Al2 -0.00474 -0.00012 0.00012
Al3 -0.00436 -0.00004 -0.00020
Al4 -0.00556 0.00031 -0.00014
Al5 0.00786 0.00041 -0.00041
Al6 0.00927 0.00008 -0.00007
Cs1 0.00000 -0.00023 -0.00083
Cs2 0.00027 0.00017 -0.00060
Hg1 -0.00024 -0.00060 0.00003
Hg2 0.00001 -0.00009 -0.00001

H22 moved by -0.01500 0.00000 0.00001
H1 0.00085 -0.00030 -0.00002
H2 -0.00370 0.01044 0.00078
H3 -0.00006 -0.00004 -0.00020
H4 -0.00029 -0.00033 0.00079
H5 -0.00009 -0.00055 0.00035
H6 -0.00009 0.00060 -0.00047
H7 -0.00131 -0.00016 0.00005
H8 -0.00240 0.00428 0.00071
H9 -0.00246 -0.00420 -0.00045
H10 -0.00104 0.00017 0.00006
H11 0.00103 -0.00007 0.00009
H12 0.00261 -0.00956 -0.00124
H13 -0.00293 -0.00020 -0.00019
H14 -0.00009 0.00091 0.00026
H15 -0.00286 0.00166 0.00467
H16 0.00118 -0.00021 0.00105
H17 -0.00091 -0.00007 -0.00018
H18 -0.00293 -0.00167 -0.00526
H19 0.00091 -0.00017 -0.00005
H20 -0.00492 0.00543 -0.00110
H21 -0.00523 -0.00540 0.00135
H22 0.02778 0.00001 0.00076
H23 -0.00077 0.00016 0.00014
H24 0.00040 -0.00051 -0.00004
Al1 -0.00088 0.00035 -0.00016
Al2 0.00458 -0.00014 0.00004
Al3 0.00534 -0.00003 -0.00014
Al4 0.00584 0.00028 -0.00012
Al5 -0.00801 0.00006 -0.00014
Al6 -0.00934 0.00004 0.00009
Cs1 0.00012 -0.00024 -0.00080
Cs2 -0.00010 0.00017 -0.00060
Hg1 0.00015 -0.00061 -0.00002
Hg2 -0.00037 -0.00008 -0.00002

H22 moved by 0.00003 0.01500 0.00004
H1 0.00013 0.00839 -0.00888
H2 -0.00393 0.01091 0.00057
H3 -0.00001 0.00173 -0.00089
H4 0.00037 0.00049 -0.00157
H5 0.00040 0.00172 -0.00063
H6 -0.00033 0.00190 -0.00066
H7 -0.00014 -0.00271 -0.00131
H8 -0.00846 0.00981 0.00072
H9 0.00866 0.00985 0.00056
H10 -0.00011 0.00454 0.00050
H11 -0.00002 0.00417 -0.00137
H12 0.00265 -0.00948 -0.00076
H13 -0.00002 0.00019 0.00162
H14 0.00008 0.00116 -0.00051
H15 -0.00369 -0.00044 0.00453
H16 0.00042 0.00873 0.00903
H17 0.00002 -0.00065 0.00110
H18 0.00389 -0.00048 0.00437
H19 0.00005 0.00468 0.00192
H20 -0.00602 0.00573 -0.00164
H21 0.00553 0.00535 -0.00141
H22 -0.00031 -0.14596 -0.03727
H23 -0.00011 -0.00084 0.00011
H24 0.00062 -0.00088 0.00005
Al1 -0.00037 -0.00973 0.00214
Al2 -0.00011 -0.00113 0.00285
Al3 0.00055 -0.00503 0.00485
Al4 0.00009 0.00592 -0.00052
Al5 0.00024 0.05496 0.00242
Al6 0.00000 0.03985 0.02167
Cs1 0.00005 -0.00084 -0.00107
Cs2 0.00008 0.00117 -0.00166
Hg1 -0.00002 -0.00135 0.00001
Hg2 -0.00020 -0.00176 0.00112

H22 moved by -0.00003 -0.01500 -0.00004
H1 0.00015 -0.00892 0.00886
H2 -0.00292 0.00983 0.00192
H3 -0.00001 -0.00180 0.00049
H4 0.00034 -0.00124 0.00309
H5 -0.00032 -0.00183 0.00055
H6 0.00040 -0.00170 0.00054
H7 -0.00013 0.00240 0.00141
H8 0.00844 -0.00958 -0.00038
H9 -0.00834 -0.00964 -0.00042
H10 -0.00014 -0.00418 -0.00035
H11 -0.00001 -0.00428 0.00159
H12 0.00265 -0.00903 -0.00105
H13 -0.00006 -0.00062 -0.00193
H14 -0.00029 0.00068 0.00049
H15 0.00395 0.00040 -0.00497
H16 -0.00005 -0.00926 -0.00697
H17 0.00000 0.00052 -0.00145
H18 -0.00385 0.00034 -0.00528
H19 0.00002 -0.00504 -0.00200
H20 0.00607 -0.00555 0.00180
H21 -0.00618 -0.00563 0.00190
H22 0.00024 0.14902 0.03515
H23 -0.00012 0.00113 0.00019
H24 0.00051 -0.00050 -0.00037
Al1 -0.00032 0.01037 -0.00248
Al2 -0.00005 0.00091 -0.00271
Al3 0.00043 0.00495 -0.00522
Al4 0.00019 -0.00534 0.00021
Al5 -0.00043 -0.06138 -0.00292
Al6 -0.00007 -0.03630 -0.01843
Cs1 0.00006 0.00037 -0.00056
Cs2 0.00009 -0.00083 0.00047
Hg1 -0.00008 0.00014 0.00000
Hg2 -0.00017 0.00160 -0.00115

H22 moved by 0.00004 0.00228 0.01483
H1 0.00013 -0.00368 0.00103
H2 -0.00329 0.01074 0.00171
H3 -0.00001 0.00008 0.00036
H4 0.00042 -0.00008 -0.00037
H5 -0.00021 0.00002 -0.00041
H6 0.00029 0.00019 -0.00044
H7 -0.00014 -0.00191 -0.00070
H8 -0.00127 0.00144 -0.00150
H9 0.00141 0.00143 -0.00162
H10 -0.00014 0.00122 -0.00028
H11 -0.00001 0.00084 -0.00274
H12 0.00273 -0.00891 -0.00031
H13 -0.00004 0.00083 -0.00116
H14 -0.00021 0.00124 0.00043
H15 -0.00582 0.00187 0.00644
H16 0.00044 0.00935 0.00688
H17 0.00002 -0.00020 0.00135
H18 0.00604 0.00184 0.00628
H19 0.00004 0.00247 -0.00019
H20 -0.00184 0.00193 -0.00146
H21 0.00141 0.00156 -0.00118
H22 -0.00049 -0.05968 -0.06642
H23 -0.00012 0.00011 -0.00117
H24 0.00071 -0.00053 -0.00010
Al1 -0.00036 0.00033 0.00082
Al2 -0.00006 -0.00098 0.00304
Al3 0.00056 -0.00098 0.00380
Al4 0.00010 0.00221 0.00216
Al5 -0.00012 0.00251 0.01169
Al6 -0.00008 0.03592 0.03761
Cs1 0.00006 -0.00040 -0.00197
Cs2 0.00007 0.00059 -0.00216
Hg1 -0.00003 -0.00091 0.00024
Hg2 -0.00019 -0.00049 0.00031

H22 moved by -0.00004 -0.00228 -0.01483
H1 0.00016 0.00320 -0.00117
H2 -0.00359 0.01001 0.00075
H3 -0.00001 -0.00015 -0.00078
H4 0.00029 -0.00067 0.00191
H5 0.00030 -0.00010 0.00031
H6 -0.00022 0.00004 0.00029
H7 -0.00012 0.00155 0.00079
H8 0.00141 -0.00136 0.00182
H9 -0.00125 -0.00137 0.00175
H10 -0.00011 -0.00086 0.00042
H11 -0.00002 -0.00097 0.00296
H12 0.00256 -0.00961 -0.00153
H13 -0.00003 -0.00120 0.00079
H14 0.00001 0.00060 -0.00048
H15 0.00588 -0.00182 -0.00668
H16 -0.00007 -0.00993 -0.00475
H17 0.00000 0.00006 -0.00168
H18 -0.00581 -0.00189 -0.00699
H19 0.00002 -0.00278 0.00011
H20 0.00177 -0.00168 0.00159
H21 -0.00194 -0.00177 0.00163
H22 0.00041 0.05640 0.06556
H23 -0.00011 0.00019 0.00146
H24 0.00042 -0.00085 -0.00023
Al1 -0.00033 0.00023 -0.00115
Al2 -0.00010 0.00067 -0.00287
Al3 0.00041 0.00089 -0.00406
Al4 0.00018 -0.00159 -0.00239
Al5 -0.00003 -0.00231 -0.01213
Al6 0.00001 -0.03263 -0.03596
Cs1 0.00006 -0.00008 0.00034
Cs2 0.00009 -0.00025 0.00096
Hg1 -0.00006 -0.00030 -0.00024
Hg2 -0.00018 0.00033 -0.00035

H23 moved by 0.01500 0.00000 -0.00001
H1 0.00033 -0.00025 -0.00006
H2 -0.00343 0.01047 0.00113
H3 0.00011 -0.00003 -0.00020
H4 -0.00030 -0.00040 0.00076
H5 0.00040 -0.00033 0.00007
H6 0.00040 0.00039 -0.00018
H7 -0.00086 -0.00014 0.00002
H8 0.00555 0.00422 0.00083
H9 0.00551 -0.00410 -0.00061
H10 -0.00118 0.00015 0.00007
H11 -0.00005 -0.00007 0.00011
H12 0.00271 -0.00925 -0.00094
H13 -0.00075 -0.00028 -0.00022
H14 -0.00008 0.00087 0.00001
H15 0.00665 0.00199 0.00392
H16 0.00027 -0.00024 0.00112
H17 -0.00117 -0.00007 -0.00017
H18 0.00652 -0.00198 -0.00442
H19 0.00312 -0.00014 -0.00004
H20 0.00009 0.00120 -0.00012
H21 -0.00022 -0.00126 0.00043
H22 0.00061 -0.00010 0.00026
H23 -0.03536 0.00043 0.00054
H24 0.00053 -0.00072 -0.00018
Al1 -0.00016 0.00029 -0.00017
Al2 0.00991 -0.00035 0.00007
Al3 0.00100 -0.00005 -0.00016
Al4 0.00936 0.00026 -0.00041
Al5 -0.00121 -0.00006 -0.00026
Al6 -0.00791 0.00028 0.00025
Cs1 0.00006 -0.00024 -0.00081
Cs2 -0.00017 0.00018 -0.00060
Hg1 0.00001 -0.00061 -0.00001
Hg2 -0.00029 -0.00009 -0.00002

H23 moved by -0.01500 0.00000 0.00001
H1 -0.00004 -0.00026 -0.00004
H2 -0.00343 0.01028 0.00134
H3 -0.00013 -0.00004 -0.00020
H4 0.00101 -0.00036 0.00081
H5 -0.00033 0.00023 -0.00017
H6 -0.00032 -0.00017 0.00005
H7 0.00060 -0.00016 0.00006
H8 -0.00536 -0.00403 -0.00049
H9 -0.00540 0.00427 0.00076
H10 0.00093 0.00017 0.00008
H11 0.00003 -0.00007 0.00011
H12 0.00259 -0.00926 -0.00089
H13 0.00068 -0.00026 -0.00026
H14 -0.00013 0.00097 -0.00004
H15 -0.00638 -0.00195 -0.00420
H16 0.00011 -0.00022 0.00109
H17 0.00119 -0.00006 -0.00017
H18 -0.00650 0.00192 0.00367
H19 -0.00306 -0.00013 -0.00002
H20 -0.00010 -0.00101 0.00027
H21 -0.00037 0.00099 0.00004
H22 -0.00070 -0.00010 0.00027
H23 0.03512 0.00029 0.00014
H24 0.00060 -0.00067 -0.00014
Al1 -0.00053 0.00030 -0.00018
Al2 -0.01007 -0.00032 0.00002
Al3 -0.00003 -0.00001 -0.00017
Al4 -0.00907 0.00017 -0.00029
Al5 0.00105 -0.00006 -0.00023
Al6 0.00784 0.00028 0.00018
Cs1 0.00005 -0.00023 -0.00081
Cs2 0.00033 0.00017 -0.00061
Hg1 -0.00011 -0.00060 0.00001
Hg2 -0.00008 -0.00008 -0.00001

H23 moved by 0.00003 0.01500 0.00004
H1 0.00014 0.00050 -0.00010
H2 -0.00341 0.01014 0.00128
H3 -0.00001 0.00046 -0.00082
H4 0.00043 0.00289 -0.00322
H5 -0.00094 0.00207 -0.00024
H6 0.00102 0.00221 -0.00025
H7 -0.00012 0.00881 -0.00503
H8 0.00456 0.00200 0.00137
H9 -0.00441 0.00199 0.00126
H10 -0.00012 0.00443 0.00042
H11 -0.00002 0.00032 0.00042
H12 0.00243 -0.00889 -0.00064
H13 -0.00005 0.00961 0.01394
H14 -0.00014 0.00079 -0.00009
H15 -0.00337 -0.00227 -0.00192
H16 0.00018 -0.00011 0.00174
H17 0.00001 -0.00249 -0.00018
H18 0.00354 -0.00231 -0.00216
H19 0.00003 -0.00009 0.00093
H20 0.00041 0.00237 0.00020
H21 -0.00072 0.00218 0.00036
H22 -0.00004 -0.00109 0.00037
H23 -0.00012 -0.10538 0.00357
H24 0.00063 -0.00059 -0.00002
Al1 -0.00032 -0.00150 0.00014
Al2 -0.00002 0.05534 -0.00528
Al3 0.00045 -0.00723 -0.00428
Al4 0.00018 0.02010 0.00602
Al5 -0.00006 -0.00045 -0.00137
Al6 -0.00005 0.00857 -0.00603
Cs1 0.00005 -0.00082 -0.00079
Cs2 0.00009 0.00005 0.00057
Hg1 -0.00004 -0.00123 -0.00017
Hg2 -0.00018 -0.00039 -0.00001

H23 moved by -0.00003 -0.01500 -0.00004
H1 0.00014 -0.00101 0.00000
H2 -0.00345 0.01061 0.00120
H3 -0.00001 -0.00053 0.00041
H4 0.00028 -0.00361 0.00469
H5 0.00104 -0.00218 0.00015
H6 -0.00096 -0.00201 0.00012
H7 -0.00015 -0.00922 0.00520
H8 -0.00437 -0.00188 -0.00101
H9 0.00452 -0.00189 -0.00110
H10 -0.00013 -0.00412 -0.00028
H11 -0.00001 -0.00046 -0.00020
H12 0.00286 -0.00962 -0.00118
H13 -0.00003 -0.00995 -0.01404
H14 -0.00007 0.00105 0.00006
H15 0.00348 0.00227 0.00152
H16 0.00019 -0.00036 0.00046
H17 0.00001 0.00235 -0.00017
H18 -0.00335 0.00221 0.00128
H19 0.00004 -0.00027 -0.00100
H20 -0.00044 -0.00220 -0.00005
H21 0.00015 -0.00248 0.00011
H22 -0.00005 0.00088 0.00015
H23 -0.00011 0.10084 -0.00172
H24 0.00050 -0.00079 -0.00029
Al1 -0.00037 0.00212 -0.00049
Al2 -0.00014 -0.05056 0.00412
Al3 0.00052 0.00715 0.00400
Al4 0.00011 -0.01960 -0.00671
Al5 -0.00009 0.00033 0.00088
Al6 -0.00001 -0.00795 0.00632
Cs1 0.00007 0.00036 -0.00084
Cs2 0.00008 0.00028 -0.00176
Hg1 -0.00005 0.00001 0.00017
Hg2 -0.00018 0.00022 -0.00002

H23 moved by 0.00004 0.00228 0.01483
H1 0.00014 -0.00023 -0.00079
H2 -0.00350 0.01035 0.00159
H3 -0.00001 0.00020 0.00057
H4 0.00013 -0.00849 0.00657
H5 0.00064 -0.00031 -0.00066
H6 -0.00057 -0.00014 -0.00068
H7 -0.00016 -0.00724 0.00181
H8 -0.00308 -0.00225 -0.00180
H9 0.00335 -0.00235 -0.00197
H10 -0.00013 -0.00066 -0.00251
H11 -0.00001 0.00025 -0.00115
H12 0.00294 -0.00975 -0.00100
H13 -0.00001 0.01458 0.00590
H14 -0.00027 0.00094 -0.00009
H15 0.00555 0.00211 0.00144
H16 0.00014 -0.00024 0.00054
H17 0.00002 -0.00056 0.00186
H18 -0.00535 0.00203 0.00119
H19 0.00004 0.00156 -0.00128
H20 -0.00011 0.00098 -0.00096
H21 -0.00019 0.00076 -0.00078
H22 -0.00003 -0.00029 -0.00103
H23 -0.00006 -0.01248 -0.10707
H24 0.00050 -0.00096 -0.00010
Al1 -0.00033 -0.00092 0.00024
Al2 -0.00002 0.00777 0.02184
Al3 0.00050 0.00237 0.00594
Al4 0.00014 0.00800 0.06541
Al5 -0.00009 -0.00104 0.00149
Al6 -0.00008 -0.00378 0.01138
Cs1 0.00005 -0.00087 -0.00356
Cs2 0.00008 0.00063 -0.00257
Hg1 -0.00006 -0.00027 0.00012
Hg2 -0.00018 0.00028 0.00010

H23 moved by -0.00004 -0.00228 -0.01483
H1 0.00014 -0.00028 0.00069
H2 -0.00336 0.01041 0.00088
H3 -0.00001 -0.00028 -0.00097
H4 0.00058 0.00782 -0.00509
H5 -0.00055 0.00020 0.00057
H6 0.00063 0.00035 0.00055
H7 -0.00011 0.00684 -0.00171
H8 0.00312 0.00232 0.00213
H9 -0.00309 0.00239 0.00211
H10 -0.00012 0.00098 0.00265
H11 -0.00002 -0.00039 0.00136
H12 0.00236 -0.00876 -0.00084
H13 -0.00006 -0.01479 -0.00628
H14 0.00006 0.00090 0.00006
H15 -0.00528 -0.00206 -0.00178
H16 0.00023 -0.00023 0.00166
H17 0.00000 0.00044 -0.00222
H18 0.00538 -0.00209 -0.00201
H19 0.00002 -0.00188 0.00118
H20 0.00009 -0.00078 0.00111
H21 -0.00039 -0.00102 0.00125
H22 -0.00006 0.00008 0.00155
H23 -0.00018 0.01314 0.10155
H24 0.00063 -0.00042 -0.00022
Al1 -0.00036 0.00156 -0.00060
Al2 -0.00014 -0.00835 -0.02172
Al3 0.00048 -0.00240 -0.00624
Al4 0.00014 -0.00757 -0.05981
Al5 -0.00007 0.00093 -0.00197
Al6 0.00001 0.00422 -0.01090
Cs1 0.00007 0.00041 0.00193
Cs2 0.00008 -0.00029 0.00137
Hg1 -0.00004 -0.00094 -0.00012
Hg2 -0.00019 -0.00044 -0.00014

H24 moved by 0.01500 0.00000 -0.00001
H1 0.00013 -0.00026 0.00006
H2 -0.00319 0.01113 0.00120
H3 -0.00005 0.00001 -0.00023
H4 0.00005 -0.00045 0.00062
H5 0.00006 -0.00004 -0.00007
H6 0.00004 0.00010 -0.00005
H7 -0.00011 -0.00016 0.00006
H8 -0.00005 0.00009 0.00018
H9 0.00019 0.00004 0.00009
H10 -0.00014 -0.00007 0.00004
H11 0.00000 -0.00003 0.00010
H12 0.00341 -0.00974 -0.00108
H13 -0.00003 -0.00021 -0.00014
H14 0.13134 -0.22738 -0.02758
H15 0.00006 0.00000 -0.00010
H16 0.00096 0.00070 0.00055
H17 -0.00002 -0.00006 -0.00023
H18 0.00008 -0.00004 -0.00036
H19 0.00005 -0.00017 0.00001
H20 0.00007 -0.00004 0.00021
H21 -0.00012 -0.00006 0.00011
H22 0.00011 -0.00005 0.00040
H23 -0.00015 0.00022 0.00007
H24 -0.13433 0.22564 0.02916
Al1 -0.00030 0.00036 -0.00024
Al2 0.00017 0.00013 0.00077
Al3 0.00032 0.00002 -0.00028
Al4 0.00015 0.00031 -0.00012
Al5 0.00006 0.00042 -0.00028
Al6 -0.00010 0.00006 -0.00017
Cs1 0.00097 0.00043 -0.00183
Cs2 0.00030 0.00040 -0.00035
Hg1 0.00039 -0.00149 -0.00029
Hg2 -0.00030 0.00019 -0.00026

H24 moved by -0.01500 0.00000 0.00001
H1 0.00015 -0.00025 -0.00017
H2 -0.00368 0.00960 0.00128
H3 0.00002 -0.00009 -0.00018
H4 0.00065 -0.00031 0.00089
H5 0.00002 -0.00006 -0.00003
H6 0.00004 0.00012 -0.00009
H7 -0.00015 -0.00018 0.00004
H8 0.00017 0.00002 0.00015
H9 -0.00001 0.00004 0.00006
H10 -0.00011 0.00040 0.00010
H11 -0.00003 -0.00011 0.00011
H12 0.00189 -0.00877 -0.00074
H13 -0.00004 -0.00019 -0.00022
H14 -0.13654 0.21999 0.02644
H15 0.00014 0.00002 -0.00026
H16 -0.00060 -0.00117 0.00165
H17 0.00004 -0.00007 -0.00011
H18 0.00002 -0.00004 -0.00048
H19 0.00002 -0.00015 -0.00010
H20 -0.00009 0.00024 -0.00007
H21 -0.00046 -0.00020 0.00036
H22 -0.00021 -0.00016 0.00012
H23 -0.00008 0.00009 0.00023
H24 0.14051 -0.21774 -0.02832
Al1 -0.00039 0.00025 -0.00010
Al2 -0.00034 -0.00042 -0.00059
Al3 0.00066 -0.00008 -0.00003
Al4 0.00014 0.00028 -0.00015
Al5 -0.00022 -0.00052 -0.00020
Al6 0.00004 0.00047 0.00057
Cs1 -0.00086 -0.00088 0.00017
Cs2 -0.00014 -0.00007 -0.00087
Hg1 -0.00050 0.00031 0.00029
Hg2 -0.00006 -0.00039 0.00022

H24 moved by 0.00003 0.01500 0.00004
H1 0.00013 -0.00040 -0.00013
H2 -0.00333 0.01084 0.00133
H3 0.00003 -0.00003 -0.00011
H4 0.00090 0.00092 0.00101
H5 0.00010 -0.00003 -0.00020
H6 0.00001 0.00011 -0.00019
H7 -0.00015 -0.00029 -0.00008
H8 0.00011 0.00021 0.00004
H9 0.00022 0.00017 -0.00032
H10 -0.00009 0.00022 0.00001
H11 0.00001 -0.00001 -0.00024
H12 0.00241 -0.00949 -0.00087
H13 -0.00004 -0.00010 -0.00040
H14 -0.21181 0.35899 0.04270
H15 0.00012 0.00007 -0.00027
H16 0.00093 0.00005 -0.00009
H17 0.00005 -0.00017 -0.00045
H18 0.00002 0.00003 -0.00054
H19 0.00005 -0.00009 -0.00020
H20 -0.00004 0.00002 0.00003
H21 -0.00022 -0.00020 0.00005
H22 -0.00023 -0.00030 0.00045
H23 -0.00014 0.00025 -0.00014
H24 0.21003 -0.36371 -0.04173
Al1 -0.00037 0.00027 0.00020
Al2 0.00024 -0.00024 0.00079
Al3 0.00046 0.00004 0.00021
Al4 0.00015 0.00034 0.00029
Al5 0.00017 0.00099 0.00056
Al6 -0.00016 -0.00029 0.00044
Cs1 0.00115 -0.00001 -0.00200
Cs2 -0.00004 0.00110 -0.00078
Hg1 -0.00073 0.00104 0.00029
Hg2 0.00005 -0.00032 0.00033

H24 moved by -0.00003 -0.01500 -0.00004
H1 0.00015 -0.00012 0.00003
H2 -0.00353 0.00992 0.00116
H3 -0.00005 -0.00004 -0.00029
H4 -0.00018 -0.00165 0.00051
H5 -0.00002 -0.00007 0.00010
H6 0.00007 0.00011 0.00005
H7 -0.00012 -0.00005 0.00017
H8 0.00001 -0.00010 0.00029
H9 -0.00003 -0.00008 0.00046
H10 -0.00016 0.00012 0.00013
H11 -0.00004 -0.00013 0.00044
H12 0.00289 -0.00903 -0.00096
H13 -0.00004 -0.00029 0.00005
H14 0.23641 -0.38108 -0.04769
H15 0.00008 -0.00004 -0.00009
H16 -0.00056 -0.00052 0.00227
H17 -0.00003 0.00003 0.00011
H18 0.00008 -0.00011 -0.00030
H19 0.00002 -0.00023 0.00012
H20 0.00002 0.00018 0.00011
H21 -0.00036 -0.00006 0.00041
H22 0.00013 0.00007 0.00007
H23 -0.00009 0.00006 0.00044
H24 -0.23379 0.38630 0.04641
Al1 -0.00032 0.00033 -0.00054
Al2 -0.00041 -0.00007 -0.00059
Al3 0.00051 -0.00010 -0.00051
Al4 0.00013 0.00025 -0.00057
Al5 -0.00032 -0.00107 -0.00101
Al6 0.00010 0.00081 -0.00005
Cs1 -0.00100 -0.00046 0.00032
Cs2 0.00021 -0.00075 -0.00044
Hg1 0.00063 -0.00223 -0.00029
Hg2 -0.00038 0.00007 -0.00036

H24 moved by 0.00004 0.00228 0.01483
H1 0.00012 -0.00017 -0.00006
H2 -0.00345 0.01050 0.00132
H3 -0.00004 0.00006 -0.00020
H4 0.00048 0.00013 0.00120
H5 -0.00001 -0.00008 0.00002
H6 0.00004 0.00011 -0.00007
H7 -0.00014 -0.00003 0.00015
H8 0.00021 0.00002 0.00021
H9 0.00010 -0.00010 -0.00018
H10 -0.00013 0.00000 0.00007
H11 -0.00005 -0.00012 0.00031
H12 0.00258 -0.00931 -0.00088
H13 -0.00005 -0.00020 -0.00015
H14 -0.06131 0.10318 0.01666
H15 0.00010 0.00000 -0.00019
H16 -0.00028 -0.00071 0.00153
H17 -0.00008 -0.00004 0.00005
H18 0.00001 -0.00001 -0.00045
H19 0.00007 -0.00025 -0.00012
H20 -0.00007 0.00014 0.00006
H21 -0.00046 -0.00022 0.00043
H22 -0.00019 0.00008 0.00032
H23 -0.00014 0.00031 0.00014
H24 0.06381 -0.10351 -0.02027
Al1 -0.00038 0.00035 -0.00024
Al2 0.00061 0.00018 0.00053
Al3 0.00053 0.00008 -0.00034
Al4 0.00014 0.00021 -0.00045
Al5 0.00002 -0.00065 -0.00077
Al6 -0.00036 0.00040 0.00076
Cs1 -0.00124 -0.00125 0.00072
Cs2 0.00014 0.00082 -0.00010
Hg1 -0.00024 -0.00012 -0.00012
Hg2 -0.00033 0.00019 0.00009

H24 moved by -0.00004 -0.00228 -0.01483
H1 0.00016 -0.00034 -0.00004
H2 -0.00341 0.01025 0.00116
H3 0.00002 -0.00013 -0.00021
H4 0.00023 -0.00088 0.00035
H5 0.00010 -0.00002 -0.00011
H6 0.00004 0.00011 -0.00007
H7 -0.00013 -0.00030 -0.00006
H8 -0.00008 0.00009 0.00013
H9 0.00008 0.00018 0.00032
H10 -0.00012 0.00033 0.00007
H11 0.00002 -0.00002 -0.00009
H12 0.00272 -0.00920 -0.00095
H13 -0.00002 -0.00020 -0.00020
H14 0.05802 -0.09551 -0.01141
H15 0.00010 0.00003 -0.00018
H16 0.00065 0.00025 0.00068
H17 0.00010 -0.00010 -0.00040
H18 0.00009 -0.00006 -0.00039
H19 0.00000 -0.00007 0.00004
H20 0.00006 0.00006 0.00008
H21 -0.00013 -0.00005 0.00004
H22 0.00010 -0.00028 0.00020
H23 -0.00009 0.00001 0.00016
H24 -0.05961 0.09628 0.01468
Al1 -0.00031 0.00026 -0.00011
Al2 -0.00075 -0.00045 -0.00036
Al3 0.00045 -0.00015 0.00003
Al4 0.00014 0.00038 0.00018
Al5 -0.00018 0.00051 0.00028
Al6 0.00028 0.00015 -0.00033
Cs1 0.00139 0.00081 -0.00236
Cs2 0.00001 -0.00052 -0.00111
Hg1 0.00013 -0.00107 0.00011
Hg2 -0.00004 -0.00036 -0.00013

Al1 moved by 0.01500 0.00000 -0.00001
H1 0.01061 -0.00055 0.00007
H2 -0.00341 0.01030 0.00127
H3 0.01453 -0.00007 -0.00072
H4 0.00023 -0.00038 0.00076
H5 0.03835 0.00489 -0.00385
H6 0.04475 -0.00439 0.00334
H7 -0.00497 -0.00014 0.00005
H8 0.00034 0.00039 0.00067
H9 0.00042 -0.00028 -0.00046
H10 -0.00573 0.00015 0.00008
H11 0.00890 -0.00013 0.00046
H12 0.00266 -0.00925 -0.00085
H13 -0.00125 -0.00013 -0.00015
H14 -0.00013 0.00098 -0.00005
H15 0.00019 0.00023 0.00013
H16 0.00197 -0.00024 0.00107
H17 0.00005 -0.00006 -0.00017
H18 0.00021 -0.00029 -0.00073
H19 0.00964 0.00032 -0.00009
H20 0.00298 -0.00201 0.00262
H21 0.00268 0.00202 -0.00227
H22 0.00050 -0.00013 0.00024
H23 0.00007 0.00019 0.00015
H24 0.00061 -0.00071 -0.00019
Al1 -0.17027 -0.00020 0.00018
Al2 0.00151 -0.00020 0.00000
Al3 0.04895 -0.00006 -0.00015
Al4 -0.00107 0.00021 -0.00014
Al5 -0.00976 -0.00014 -0.00010
Al6 0.00072 0.00036 0.00030
Cs1 0.00666 -0.00020 -0.00086
Cs2 -0.00080 0.00017 -0.00062
Hg1 0.00011 -0.00060 0.00000
Hg2 -0.00027 -0.00009 -0.00001

Al1 moved by -0.01500 0.00000 0.00001
H1 -0.01032 -0.00052 0.00004
H2 -0.00345 0.01045 0.00121
H3 -0.01455 -0.00007 -0.00087
H4 0.00048 -0.00037 0.00077
H5 -0.04450 -0.00452 0.00342
H6 -0.03844 0.00508 -0.00381
H7 0.00470 -0.00012 0.00006
H8 -0.00024 -0.00027 -0.00035
H9 -0.00023 0.00038 0.00060
H10 0.00548 0.00015 0.00002
H11 -0.00893 -0.00014 0.00051
H12 0.00264 -0.00926 -0.00097
H13 0.00117 -0.00021 -0.00018
H14 -0.00008 0.00086 0.00002
H15 -0.00002 -0.00022 -0.00049
H16 -0.00160 -0.00023 0.00114
H17 -0.00003 -0.00006 -0.00016
H18 -0.00009 0.00020 -0.00011
H19 -0.00957 -0.00001 -0.00002
H20 -0.00297 0.00218 -0.00245
H21 -0.00328 -0.00230 0.00276
H22 -0.00059 -0.00008 0.00027
H23 -0.00030 0.00014 0.00013
H24 0.00052 -0.00067 -0.00013
Al1 0.16954 0.00023 -0.00011
Al2 -0.00168 -0.00012 0.00008
Al3 -0.04797 -0.00003 -0.00003
Al4 0.00135 0.00031 -0.00012
Al5 0.00961 -0.00013 -0.00012
Al6 -0.00078 0.00020 0.00016
Cs1 -0.00655 -0.00033 -0.00063
Cs2 0.00096 0.00017 -0.00061
Hg1 -0.00020 -0.00061 0.00000
Hg2 -0.00009 -0.00008 -0.00002

Al1 moved by 0.00003 0.01500 0.00004
H1 0.00016 0.05402 0.00010
H2 -0.00345 0.01048 0.00120
H3 0.00001 0.01894 0.00540
H4 0.00038 0.00067 -0.00020
H5 -0.00194 0.01028 -0.00158
H6 0.00219 0.01044 -0.00161
H7 -0.00014 -0.00117 -0.00067
H8 -0.00313 -0.00146 -0.00449
H9 0.00324 -0.00143 -0.00460
H10 -0.00011 0.00568 0.00114
H11 0.00001 0.01960 0.00554
H12 0.00261 -0.00918 -0.00072
H13 -0.00002 -0.00068 -0.00126
H14 -0.00013 0.00101 0.00001
H15 -0.00418 -0.00743 -0.00056
H16 0.00021 -0.00010 0.00186
H17 0.00002 -0.00119 0.00081
H18 0.00432 -0.00748 -0.00080
H19 0.00013 0.04779 -0.00657
H20 -0.00341 0.00282 0.00178
H21 0.00323 0.00264 0.00187
H22 -0.00010 -0.01014 0.00185
H23 -0.00013 -0.00164 -0.00083
H24 0.00062 -0.00072 -0.00011
Al1 -0.00088 -0.18833 0.02398
Al2 -0.00009 -0.00476 0.00349
Al3 0.00060 -0.00265 0.00340
Al4 0.00012 0.00586 -0.00178
Al5 -0.00016 0.01049 -0.04919
Al6 0.00002 0.03420 0.02410
Cs1 0.00015 -0.00211 -0.00446
Cs2 0.00009 0.00708 0.00347
Hg1 -0.00004 -0.00090 -0.00066
Hg2 -0.00020 -0.00065 0.00009

Al1 moved by -0.00003 -0.01500 -0.00004
H1 0.00012 -0.04899 -0.00165
H2 -0.00340 0.01027 0.00128
H3 -0.00004 -0.01927 -0.00687
H4 0.00032 -0.00142 0.00173
H5 0.00273 -0.01044 0.00152
H6 -0.00282 -0.01028 0.00151
H7 -0.00013 0.00091 0.00078
H8 0.00327 0.00161 0.00485
H9 -0.00308 0.00156 0.00477
H10 -0.00014 -0.00537 -0.00103
H11 -0.00004 -0.01964 -0.00439
H12 0.00269 -0.00934 -0.00111
H13 -0.00005 0.00031 0.00092
H14 -0.00008 0.00083 -0.00004
H15 0.00436 0.00742 0.00021
H16 0.00016 -0.00037 0.00033
H17 0.00001 0.00106 -0.00113
H18 -0.00421 0.00737 -0.00003
H19 -0.00009 -0.05423 0.00656
H20 0.00340 -0.00262 -0.00164
H21 -0.00381 -0.00289 -0.00140
H22 0.00001 0.00997 -0.00136
H23 -0.00011 0.00197 0.00111
H24 0.00051 -0.00066 -0.00021
Al1 0.00022 0.18933 -0.02242
Al2 -0.00007 0.00447 -0.00336
Al3 0.00038 0.00254 -0.00366
Al4 0.00017 -0.00534 0.00151
Al5 0.00001 -0.01006 0.04802
Al6 -0.00009 -0.03397 -0.02359
Cs1 -0.00004 0.00167 0.00283
Cs2 0.00007 -0.00662 -0.00458
Hg1 -0.00005 -0.00031 0.00067
Hg2 -0.00017 0.00049 -0.00012

Al1 moved by 0.00004 0.00228 0.01483
H1 0.00018 0.00374 0.02531
H2 -0.00314 0.00988 0.00130
H3 0.00006 0.00952 0.11419
H4 0.00037 -0.00003 -0.00055
H5 0.00348 -0.00066 0.01320
H6 -0.00313 -0.00058 0.01322
H7 -0.00014 0.00151 0.00176
H8 0.00010 -0.00036 0.00095
H9 0.00003 -0.00041 0.00084
H10 -0.00013 0.00094 0.00234
H11 0.00004 0.00756 0.06072
H12 0.00243 -0.00876 -0.00108
H13 -0.00004 -0.00065 0.00121
H14 -0.00004 0.00068 -0.00014
H15 -0.00046 -0.00057 0.00052
H16 0.00007 0.00376 -0.00510
H17 0.00002 0.00059 0.00173
H18 0.00061 -0.00062 0.00027
H19 0.00008 0.00973 0.01451
H20 0.00219 0.00168 0.00300
H21 -0.00237 0.00145 0.00314
H22 -0.00007 0.00065 0.00114
H23 -0.00011 0.00019 0.00037
H24 0.00051 -0.00033 -0.00027
Al1 -0.00082 -0.00546 -0.27166
Al2 -0.00013 0.00127 0.00189
Al3 0.00060 0.00447 -0.00608
Al4 0.00014 -0.00051 -0.00245
Al5 -0.00012 -0.04409 0.01635
Al6 -0.00001 0.00249 -0.00212
Cs1 -0.00003 -0.00385 0.00400
Cs2 0.00010 0.00558 0.00211
Hg1 -0.00007 -0.00043 0.00086
Hg2 -0.00017 0.00161 0.00450

Al1 moved by -0.00004 -0.00228 -0.01483
H1 0.00010 -0.00510 -0.02524
H2 -0.00372 0.01087 0.00118
H3 -0.00007 -0.00905 -0.10553
H4 0.00034 -0.00071 0.00210
H5 -0.00255 0.00049 -0.01316
H6 0.00236 0.00072 -0.01322
H7 -0.00013 -0.00184 -0.00167
H8 0.00003 0.00050 -0.00060
H9 0.00015 0.00052 -0.00069
H10 -0.00012 -0.00062 -0.00224
H11 -0.00007 -0.00728 -0.06701
H12 0.00286 -0.00974 -0.00074
H13 -0.00004 0.00026 -0.00157
H14 -0.00017 0.00116 0.00011
H15 0.00065 0.00059 -0.00088
H16 0.00030 -0.00417 0.00729
H17 0.00001 -0.00073 -0.00208
H18 -0.00050 0.00054 -0.00111
H19 -0.00001 -0.00930 -0.01443
H20 -0.00220 -0.00149 -0.00286
H21 0.00178 -0.00172 -0.00267
H22 -0.00003 -0.00086 -0.00062
H23 -0.00012 0.00012 -0.00007
H24 0.00063 -0.00105 -0.00005
Al1 0.00013 0.00470 0.26894
Al2 -0.00003 -0.00156 -0.00175
Al3 0.00038 -0.00447 0.00575
Al4 0.00015 0.00111 0.00217
Al5 -0.00003 0.04458 -0.01773
Al6 -0.00006 -0.00211 0.00251
Cs1 0.00015 0.00332 -0.00553
Cs2 0.00007 -0.00514 -0.00321
Hg1 -0.00003 -0.00079 -0.00087
Hg2 -0.00019 -0.00175 -0.00456

Al2 moved by 0.01500 0.00000 -0.00001
H1 0.00026 -0.00026 -0.00003
H2 -0.00307 0.00990 0.00144
H3 -0.00001 -0.00004 -0.00021
H4 0.01040 -0.00047 0.00072
H5 0.00033 0.00038 0.00057
H6 0.00034 -0.00034 -0.00070
H7 0.00037 -0.00019 0.00005
H8 0.04725 0.00382 0.00049
H9 0.04139 -0.00415 0.00046
H10 0.00758 -0.00004 0.00004
H11 -0.00124 -0.00005 0.00010
H12 0.00249 -0.00952 -0.00190
H13 0.00904 -0.00012 -0.00047
H14 -0.00002 0.00115 -0.00013
H15 0.00333 0.00219 -0.00268
H16 0.00028 -0.00020 0.00106
H17 0.00196 -0.00008 -0.00016
H18 0.00322 -0.00218 0.00205
H19 -0.00535 -0.00015 -0.00001
H20 0.00014 -0.00018 -0.00014
H21 -0.00016 0.00013 0.00045
H22 -0.00470 -0.00016 0.00029
H23 0.00988 0.00049 0.00005
H24 0.00082 -0.00037 0.00048
Al1 0.00125 0.00030 -0.00020
Al2 -0.16686 0.00010 0.00043
Al3 0.00142 0.00003 -0.00012
Al4 -0.00989 0.00045 -0.00032
Al5 -0.00092 -0.00003 -0.00020
Al6 0.04608 0.00025 0.00008
Cs1 0.00045 -0.00023 -0.00084
Cs2 0.00060 0.00016 -0.00060
Hg1 -0.00057 -0.00061 0.00001
Hg2 0.00396 -0.00002 -0.00008

Al2 moved by -0.01500 0.00000 0.00001
H1 0.00003 -0.00026 -0.00005
H2 -0.00378 0.01083 0.00104
H3 -0.00001 -0.00002 -0.00018
H4 -0.00971 -0.00027 0.00218
H5 -0.00022 -0.00049 -0.00065
H6 -0.00028 0.00054 0.00058
H7 -0.00064 -0.00016 0.00005
H8 -0.04078 -0.00410 0.00047
H9 -0.04759 0.00384 0.00031
H10 -0.00784 -0.00029 0.00009
H11 0.00122 -0.00013 0.00010
H12 0.00279 -0.00898 0.00008
H13 -0.00911 -0.00016 -0.00046
H14 -0.00019 0.00068 0.00010
H15 -0.00310 -0.00214 0.00230
H16 0.00009 -0.00028 0.00112
H17 -0.00194 -0.00006 -0.00018
H18 -0.00314 0.00212 -0.00290
H19 0.00542 -0.00013 -0.00002
H20 -0.00018 0.00040 0.00029
H21 -0.00039 -0.00038 0.00002
H22 0.00461 -0.00011 0.00022
H23 -0.01011 0.00041 0.00002
H24 0.00031 -0.00102 -0.00080
Al1 -0.00194 0.00033 -0.00009
Al2 0.16677 0.00013 -0.00182
Al3 -0.00045 -0.00012 -0.00024
Al4 0.01018 0.00031 -0.00020
Al5 0.00077 -0.00002 -0.00028
Al6 -0.04614 0.00035 0.00024
Cs1 -0.00033 -0.00024 -0.00081
Cs2 -0.00044 0.00018 -0.00060
Hg1 0.00047 -0.00062 0.00001
Hg2 -0.00433 -0.00014 0.00006

Al2 moved by 0.00003 0.01500 0.00004
H1 0.00013 -0.00223 -0.00100
H2 -0.00371 0.01140 0.00093
H3 0.00000 0.00085 -0.00068
H4 0.00034 0.01352 0.00229
H5 -0.00304 -0.00148 -0.00438
H6 0.00308 -0.00129 -0.00442
H7 -0.00015 -0.01018 0.00224
H8 -0.00131 0.00920 -0.00097
H9 0.00173 0.00924 -0.00110
H10 -0.00001 0.05538 -0.00103
H11 -0.00001 -0.00030 -0.00060
H12 0.00227 -0.00941 0.00019
H13 0.00002 0.01926 0.00636
H14 0.00007 0.00168 0.00016
H15 0.00378 0.00267 0.00168
H16 0.00024 -0.00076 0.00208
H17 0.00003 -0.00034 0.00139
H18 -0.00361 0.00259 0.00146
H19 0.00004 0.00552 0.00107
H20 0.00422 -0.00718 -0.00012
H21 -0.00451 -0.00741 0.00000
H22 -0.00005 -0.00116 -0.00042
H23 -0.00011 0.05035 0.00103
H24 0.00084 -0.00077 0.00018
Al1 -0.00038 -0.00431 0.00199
Al2 -0.00043 -0.18612 0.02848
Al3 0.00055 0.03282 0.02143
Al4 0.00015 0.01287 -0.04979
Al5 -0.00011 0.00560 -0.00190
Al6 0.00005 -0.00265 0.00320
Cs1 0.00005 -0.00119 -0.00112
Cs2 0.00007 0.00154 -0.00203
Hg1 -0.00008 0.00299 -0.00553
Hg2 -0.00017 -0.00074 -0.00108

Al2 moved by -0.00003 -0.01500 -0.00004
H1 0.00015 0.00170 0.00092
H2 -0.00314 0.00932 0.00155
H3 -0.00003 -0.00092 0.00027
H4 0.00036 -0.01417 0.00055
H5 0.00312 0.00135 0.00427
H6 -0.00300 0.00147 0.00427
H7 -0.00011 0.00980 -0.00211
H8 0.00067 -0.00906 0.00125
H9 -0.00079 -0.00912 0.00119
H10 -0.00022 -0.04877 0.00148
H11 -0.00002 0.00015 0.00081
H12 0.00303 -0.00908 -0.00202
H13 -0.00009 -0.01975 -0.00750
H14 -0.00028 0.00015 -0.00019
H15 -0.00358 -0.00266 -0.00203
H16 0.00013 0.00029 0.00012
H17 0.00000 0.00020 -0.00172
H18 0.00370 -0.00268 -0.00229
H19 0.00002 -0.00582 -0.00112
H20 -0.00424 0.00741 0.00026
H21 0.00394 0.00717 0.00047
H22 -0.00005 0.00087 0.00092
H23 -0.00013 -0.05554 0.00093
H24 0.00028 -0.00060 -0.00049
Al1 -0.00031 0.00492 -0.00231
Al2 0.00025 0.18536 -0.03133
Al3 0.00042 -0.03262 -0.02184
Al4 0.00014 -0.01284 0.05020
Al5 -0.00005 -0.00566 0.00142
Al6 -0.00012 0.00323 -0.00281
Cs1 0.00007 0.00072 -0.00052
Cs2 0.00009 -0.00120 0.00082
Hg1 -0.00001 -0.00418 0.00553
Hg2 -0.00020 0.00055 0.00106

Al2 moved by 0.00004 0.00228 0.01483
H1 0.00014 -0.00031 0.00036
H2 -0.00250 0.00826 -0.00017
H3 -0.00001 0.00004 -0.00204
H4 0.00032 0.00703 0.12281
H5 -0.00017 -0.00068 0.00077
H6 0.00023 -0.00056 0.00079
H7 -0.00013 0.00107 0.00154
H8 0.00492 -0.00035 0.01117
H9 -0.00448 -0.00042 0.01113
H10 -0.00006 0.01295 0.01164
H11 -0.00001 -0.00112 0.00191
H12 0.00016 -0.00581 0.00131
H13 -0.00003 0.00795 0.04650
H14 -0.00032 0.00005 -0.00066
H15 -0.00226 0.00176 0.00279
H16 0.00032 0.00030 0.00399
H17 0.00002 0.00528 -0.00688
H18 0.00244 0.00172 0.00257
H19 0.00004 -0.00015 0.00221
H20 0.00074 -0.00060 0.00141
H21 -0.00101 -0.00081 0.00150
H22 -0.00002 0.00247 0.00269
H23 -0.00006 0.00393 0.02255
H24 0.00128 -0.00002 0.00023
Al1 -0.00038 0.00298 0.00146
Al2 0.00042 0.00216 -0.25603
Al3 0.00048 0.00335 -0.00303
Al4 0.00009 -0.04724 0.01794
Al5 -0.00010 -0.00065 -0.00431
Al6 0.00011 0.00321 -0.00580
Cs1 0.00007 0.00167 0.00777
Cs2 0.00007 -0.00019 0.00282
Hg1 -0.00002 -0.00479 -0.00059
Hg2 -0.00028 -0.00250 -0.00037

Al2 moved by -0.00004 -0.00228 -0.01483
H1 0.00014 -0.00020 -0.00045
H2 -0.00435 0.01245 0.00266
H3 -0.00001 -0.00011 0.00163
H4 0.00047 -0.00761 -0.13119
H5 0.00025 0.00056 -0.00085
H6 -0.00016 0.00075 -0.00090
H7 -0.00014 -0.00141 -0.00145
H8 -0.00565 0.00053 -0.01102
H9 0.00551 0.00057 -0.01117
H10 -0.00019 -0.01324 -0.01172
H11 -0.00002 0.00097 -0.00169
H12 0.00514 -0.01267 -0.00317
H13 -0.00005 -0.00869 -0.04156
H14 0.00012 0.00176 0.00063
H15 0.00247 -0.00174 -0.00314
H16 0.00005 -0.00077 -0.00179
H17 0.00000 -0.00545 0.00655
H18 -0.00234 -0.00180 -0.00340
H19 0.00003 -0.00014 -0.00224
H20 -0.00077 0.00081 -0.00127
H21 0.00044 0.00055 -0.00103
H22 -0.00008 -0.00270 -0.00217
H23 -0.00017 -0.00280 -0.02245
H24 -0.00016 -0.00135 -0.00055
Al1 -0.00030 -0.00237 -0.00180
Al2 -0.00066 -0.00184 0.26062
Al3 0.00049 -0.00329 0.00270
Al4 0.00019 0.04715 -0.01736
Al5 -0.00005 0.00053 0.00384
Al6 -0.00017 -0.00273 0.00622
Cs1 0.00004 -0.00216 -0.00940
Cs2 0.00009 0.00053 -0.00402
Hg1 -0.00008 0.00354 0.00060
Hg2 -0.00009 0.00233 0.00036

Al3 moved by 0.01500 0.00000 -0.00001
H1 -0.00727 -0.00025 -0.00006
H2 -0.00345 0.01056 0.00102
H3 -0.01011 0.00000 -0.00020
H4 0.00023 -0.00040 0.00077
H5 0.03036 -0.01852 0.02341
H6 0.02866 0.01712 -0.02188
H7 0.00980 -0.00044 -0.00014
H8 0.00059 -0.00062 0.00012
H9 0.00057 0.00071 0.00014
H10 0.00911 0.00068 0.00040
H11 -0.00771 -0.00008 0.00011
H12 0.00245 -0.00916 -0.00097
H13 0.00053 -0.00023 -0.00018
H14 -0.00011 0.00068 0.00026
H15 0.00063 0.00066 -0.00009
H16 -0.00889 -0.00025 0.00121
H17 0.00008 -0.00008 -0.00018
H18 0.00058 -0.00070 -0.00049
H19 -0.00482 -0.00010 -0.00004
H20 0.03648 -0.02208 0.02662
H21 0.03844 0.02393 -0.02879
H22 -0.00489 -0.00004 0.00035
H23 0.00040 0.00012 0.00016
H24 0.00040 -0.00072 -0.00011
Al1 0.04812 0.00005 0.00015
Al2 0.00085 -0.00011 0.00006
Al3 -0.20369 -0.00080 0.00037
Al4 0.00076 0.00039 -0.00014
Al5 0.04647 0.00022 -0.00070
Al6 -0.00091 0.00021 0.00013
Cs1 -0.00202 -0.00024 -0.00079
Cs2 0.00018 0.00017 -0.00058
Hg1 -0.00184 -0.00059 0.00010
Hg2 0.00003 -0.00010 -0.00004

Al3 moved by -0.01500 0.00000 0.00001
H1 0.00755 -0.00027 -0.00002
H2 -0.00341 0.01019 0.00147
H3 0.01009 -0.00003 -0.00019
H4 0.00048 -0.00035 0.00076
H5 -0.02861 0.01703 -0.02178
H6 -0.03024 -0.01829 0.02347
H7 -0.01007 -0.00050 -0.00021
H8 -0.00044 0.00073 0.00022
H9 -0.00041 -0.00062 0.00001
H10 -0.00936 0.00037 0.00023
H11 0.00769 -0.00005 0.00009
H12 0.00284 -0.00935 -0.00085
H13 -0.00061 -0.00016 -0.00016
H14 -0.00010 0.00116 -0.00028
H15 -0.00041 -0.00064 -0.00026
H16 0.00926 -0.00026 0.00097
H17 -0.00006 -0.00005 -0.00016
H18 -0.00050 0.00062 -0.00035
H19 0.00489 -0.00020 -0.00006
H20 -0.03843 0.02392 -0.02851
H21 -0.03707 -0.02253 0.02722
H22 0.00480 -0.00018 0.00019
H23 -0.00063 0.00019 0.00014
H24 0.00073 -0.00066 -0.00020
Al1 -0.04880 0.00003 0.00019
Al2 -0.00102 -0.00021 0.00010
Al3 0.20465 0.00009 -0.00014
Al4 -0.00048 0.00023 -0.00015
Al5 -0.04663 0.00021 -0.00048
Al6 0.00084 0.00033 0.00026
Cs1 0.00214 -0.00023 -0.00084
Cs2 -0.00001 0.00018 -0.00059
Hg1 0.00174 -0.00061 -0.00006
Hg2 -0.00040 -0.00008 -0.00002

Al3 moved by 0.00003 0.01500 0.00004
H1 0.00012 0.00776 -0.00523
H2 -0.00335 0.01011 0.00081
H3 -0.00005 0.00114 0.00352
H4 0.00050 -0.00696 -0.00322
H5 -0.01586 0.02164 -0.01728
H6 0.01606 0.02178 -0.01743
H7 -0.00009 0.03159 0.02346
H8 0.00276 -0.00472 0.00108
H9 -0.00262 -0.00473 0.00099
H10 -0.00006 0.03930 0.02585
H11 0.00000 0.00789 -0.00475
H12 0.00243 -0.00878 -0.00054
H13 -0.00006 -0.00703 0.00282
H14 -0.00023 0.00068 -0.00027
H15 -0.00290 -0.00495 0.00084
H16 0.00021 0.00154 0.00556
H17 0.00000 -0.00814 -0.00411
H18 0.00305 -0.00503 0.00060
H19 0.00001 -0.00554 -0.00028
H20 -0.02114 0.02401 -0.01959
H21 0.02135 0.02407 -0.01989
H22 -0.00006 -0.00504 0.00009
H23 -0.00013 -0.00712 0.00371
H24 0.00062 -0.00062 -0.00005
Al1 -0.00026 -0.00229 0.00477
Al2 0.00000 0.03268 -0.00180
Al3 -0.00036 -0.19364 0.02255
Al4 0.00017 0.03477 -0.00146
Al5 0.00000 -0.00245 0.00283
Al6 -0.00005 0.01272 -0.00374
Cs1 0.00007 0.00094 -0.00449
Cs2 0.00010 -0.00039 0.00171
Hg1 -0.00002 -0.00445 0.00226
Hg2 -0.00020 -0.00077 0.00066

Al3 moved by -0.00003 -0.01500 -0.00004
H1 0.00016 -0.00826 0.00513
H2 -0.00350 0.01063 0.00167
H3 0.00002 -0.00123 -0.00387
H4 0.00021 0.00615 0.00476
H5 0.01655 -0.02169 0.01769
H6 -0.01661 -0.02153 0.01782
H7 -0.00017 -0.02941 -0.02111
H8 -0.00267 0.00483 -0.00073
H9 0.00283 0.00482 -0.00083
H10 -0.00020 -0.04211 -0.02839
H11 -0.00003 -0.00805 0.00498
H12 0.00287 -0.00973 -0.00128
H13 -0.00001 0.00673 -0.00321
H14 0.00002 0.00116 0.00024
H15 0.00307 0.00497 -0.00121
H16 0.00016 -0.00201 -0.00341
H17 0.00002 0.00806 0.00377
H18 -0.00292 0.00494 -0.00144
H19 0.00005 0.00514 0.00019
H20 0.02043 -0.02393 0.01919
H21 -0.02121 -0.02444 0.01980
H22 -0.00003 0.00491 0.00044
H23 -0.00010 0.00730 -0.00337
H24 0.00051 -0.00076 -0.00026
Al1 -0.00043 0.00291 -0.00504
Al2 -0.00016 -0.03289 0.00159
Al3 0.00133 0.19430 -0.02250
Al4 0.00011 -0.03413 0.00158
Al5 -0.00016 0.00233 -0.00340
Al6 -0.00002 -0.01218 0.00414
Cs1 0.00004 -0.00140 0.00289
Cs2 0.00007 0.00072 -0.00290
Hg1 -0.00007 0.00323 -0.00220
Hg2 -0.00017 0.00061 -0.00071

Al3 moved by 0.00004 0.00228 0.01483
H1 0.00018 -0.00467 0.01163
H2 -0.00329 0.00962 0.00119
H3 -0.00002 -0.00097 -0.00463
H4 0.00044 -0.00576 -0.00253
H5 0.01651 -0.01334 0.02884
H6 -0.01629 -0.01310 0.02883
H7 -0.00009 0.02036 0.03618
H8 0.00302 -0.00271 0.00281
H9 -0.00288 -0.00273 0.00272
H10 -0.00008 0.02632 0.03411
H11 -0.00004 -0.00483 0.01103
H12 0.00241 -0.00864 -0.00103
H13 -0.00006 -0.00478 0.00709
H14 0.00006 0.00031 -0.00008
H15 -0.00301 -0.00313 0.00253
H16 0.00011 -0.00200 -0.00242
H17 0.00001 -0.00590 -0.00436
H18 0.00317 -0.00320 0.00228
H19 0.00001 0.00386 0.00282
H20 0.02117 -0.01541 0.02984
H21 -0.02142 -0.01563 0.03006
H22 -0.00009 0.00412 0.00340
H23 -0.00011 -0.00506 0.00741
H24 0.00045 -0.00033 -0.00038
Al1 -0.00028 0.00339 -0.00586
Al2 -0.00001 0.02624 -0.00635
Al3 0.00003 -0.00662 -0.20881
Al4 0.00018 0.02834 -0.00625
Al5 0.00003 0.00270 -0.00572
Al6 -0.00007 -0.00227 -0.01445
Cs1 0.00006 -0.00395 0.00848
Cs2 0.00012 0.00055 0.00430
Hg1 -0.00002 -0.00114 0.00696
Hg2 -0.00020 0.00031 0.00035

Al3 moved by -0.00004 -0.00228 -0.01483
H1 0.00011 0.00414 -0.01168
H2 -0.00356 0.01112 0.00129
H3 0.00000 0.00090 0.00432
H4 0.00027 0.00498 0.00401
H5 -0.01556 0.01258 -0.02865
H6 0.01550 0.01265 -0.02868
H7 -0.00017 -0.01816 -0.03443
H8 -0.00290 0.00283 -0.00248
H9 0.00306 0.00283 -0.00258
H10 -0.00018 -0.02874 -0.03537
H11 0.00001 0.00469 -0.01084
H12 0.00287 -0.00987 -0.00079
H13 -0.00002 0.00439 -0.00743
H14 -0.00028 0.00154 0.00005
H15 0.00320 0.00313 -0.00288
H16 0.00026 0.00152 0.00453
H17 0.00001 0.00580 0.00408
H18 -0.00306 0.00310 -0.00311
H19 0.00005 -0.00421 -0.00289
H20 -0.02214 0.01632 -0.02982
H21 0.02177 0.01607 -0.02970
H22 -0.00001 -0.00430 -0.00288
H23 -0.00012 0.00535 -0.00711
H24 0.00068 -0.00106 0.00006
Al1 -0.00041 -0.00283 0.00555
Al2 -0.00016 -0.02652 0.00648
Al3 0.00096 0.00674 0.20784
Al4 0.00011 -0.02769 0.00599
Al5 -0.00018 -0.00273 0.00521
Al6 0.00001 0.00281 0.01484
Cs1 0.00006 0.00338 -0.01003
Cs2 0.00005 -0.00019 -0.00552
Hg1 -0.00008 -0.00008 -0.00702
Hg2 -0.00016 -0.00048 -0.00038

Al4 moved by 0.01500 0.00000 -0.00001
H1 -0.00115 -0.00021 -0.00004
H2 -0.00342 0.01034 0.00123
H3 0.00003 -0.00002 -0.00020
H4 0.00217 -0.00037 0.00079
H5 0.00019 -0.00031 -0.00035
H6 0.00016 0.00036 0.00022
H7 0.00900 0.00023 0.00005
H8 0.00322 -0.00215 0.00273
H9 0.00324 0.00219 -0.00246
H10 0.00034 0.00017 0.00006
H11 0.00015 -0.00005 0.00010
H12 0.00264 -0.00926 -0.00091
H13 0.01026 -0.00047 -0.00008
H14 -0.00009 0.00095 0.00000
H15 0.04537 -0.00463 0.00333
H16 0.00005 -0.00025 0.00109
H17 0.01499 -0.00009 -0.00083
H18 0.03950 0.00502 -0.00420
H19 -0.00481 -0.00008 -0.00002
H20 0.00020 0.00038 0.00052
H21 -0.00005 -0.00039 -0.00025
H22 -0.00575 -0.00017 0.00022
H23 0.00910 0.00010 0.00045
H24 0.00057 -0.00068 -0.00016
Al1 -0.00155 0.00025 -0.00016
Al2 -0.01012 -0.00019 0.00017
Al3 0.00111 0.00001 -0.00010
Al4 -0.17196 -0.00005 0.00011
Al5 0.00172 -0.00006 -0.00032
Al6 0.04856 0.00019 0.00022
Cs1 -0.00092 -0.00017 -0.00079
Cs2 0.00728 0.00010 -0.00044
Hg1 -0.00004 -0.00060 0.00000
Hg2 0.00000 -0.00008 -0.00003

Al4 moved by -0.01500 0.00000 0.00001
H1 0.00144 -0.00024 -0.00004
H2 -0.00344 0.01041 0.00125
H3 -0.00005 -0.00003 -0.00019
H4 -0.00146 -0.00038 0.00075
H5 -0.00008 0.00020 0.00025
H6 -0.00011 -0.00016 -0.00036
H7 -0.00926 0.00012 0.00001
H8 -0.00308 0.00224 -0.00237
H9 -0.00308 -0.00213 0.00263
H10 -0.00059 0.00019 0.00007
H11 -0.00018 -0.00006 0.00010
H12 0.00266 -0.00925 -0.00092
H13 -0.01034 -0.00052 -0.00005
H14 -0.00011 0.00089 -0.00003
H15 -0.03891 0.00508 -0.00404
H16 0.00032 -0.00022 0.00110
H17 -0.01497 -0.00011 -0.00064
H18 -0.04571 -0.00467 0.00301
H19 0.00487 -0.00016 -0.00005
H20 -0.00024 -0.00017 -0.00039
H21 -0.00051 0.00014 0.00071
H22 0.00565 -0.00009 0.00026
H23 -0.00933 0.00008 0.00057
H24 0.00056 -0.00070 -0.00016
Al1 0.00087 0.00029 -0.00017
Al2 0.00995 -0.00029 0.00025
Al3 -0.00013 -0.00005 -0.00016
Al4 0.17225 0.00014 0.00005
Al5 -0.00187 -0.00007 -0.00024
Al6 -0.04863 0.00031 0.00030
Cs1 0.00104 -0.00030 -0.00087
Cs2 -0.00711 0.00017 -0.00062
Hg1 -0.00005 -0.00061 0.00000
Hg2 -0.00037 -0.00009 -0.00001

Al4 moved by 0.00003 0.01500 0.00004
H1 0.00015 -0.00075 -0.00102
H2 -0.00339 0.01024 0.00141
H3 -0.00001 -0.00117 0.00098
H4 0.00032 -0.00063 0.00150
H5 0.00439 -0.00755 -0.00033
H6 -0.00433 -0.00743 -0.00033
H7 -0.00013 0.05226 -0.00674
H8 -0.00336 0.00272 0.00182
H9 0.00352 0.00272 0.00176
H10 -0.00017 -0.01017 0.00177
H11 -0.00002 -0.00204 -0.00099
H12 0.00266 -0.00925 -0.00104
H13 -0.00002 0.05729 -0.00072
H14 -0.00012 0.00086 0.00008
H15 0.00196 0.01019 -0.00158
H16 0.00017 0.00023 -0.00007
H17 0.00004 0.01847 0.00495
H18 -0.00157 0.01012 -0.00188
H19 0.00004 -0.00098 -0.00063
H20 -0.00329 -0.00162 -0.00463
H21 0.00300 -0.00183 -0.00446
H22 -0.00004 0.00551 0.00131
H23 -0.00005 0.02005 0.00560
H24 0.00058 -0.00065 -0.00025
Al1 -0.00039 0.00587 -0.00186
Al2 -0.00006 0.01299 -0.04996
Al3 0.00058 0.03419 0.02294
Al4 -0.00029 -0.19879 0.02640
Al5 -0.00012 -0.00451 0.00298
Al6 0.00003 -0.00254 0.00350
Cs1 0.00012 0.00730 0.00384
Cs2 0.00003 -0.00177 -0.00420
Hg1 -0.00005 0.00015 0.00001
Hg2 -0.00017 0.00049 -0.00018

Al4 moved by -0.00003 -0.01500 -0.00004
H1 0.00013 0.00025 0.00093
H2 -0.00347 0.01050 0.00107
H3 -0.00001 0.00111 -0.00137
H4 0.00039 -0.00012 0.00003
H5 -0.00429 0.00742 0.00023
H6 0.00439 0.00761 0.00020
H7 -0.00015 -0.05897 0.00698
H8 0.00349 -0.00260 -0.00148
H9 -0.00334 -0.00262 -0.00161
H10 -0.00008 0.01056 -0.00167
H11 -0.00001 0.00192 0.00119
H12 0.00264 -0.00926 -0.00078
H13 -0.00006 -0.05192 -0.00110
H14 -0.00009 0.00098 -0.00011
H15 -0.00248 -0.01022 0.00126
H16 0.00020 -0.00070 0.00228
H17 -0.00002 -0.01885 -0.00634
H18 0.00239 -0.01026 0.00107
H19 0.00003 0.00073 0.00057
H20 0.00329 0.00187 0.00480
H21 -0.00359 0.00162 0.00495
H22 -0.00005 -0.00574 -0.00081
H23 -0.00018 -0.01965 -0.00438
H24 0.00055 -0.00074 -0.00006
Al1 -0.00029 -0.00533 0.00152
Al2 -0.00011 -0.01272 0.04940
Al3 0.00039 -0.03458 -0.02313
Al4 0.00057 0.19978 -0.02483
Al5 -0.00003 0.00441 -0.00350
Al6 -0.00009 0.00303 -0.00306
Cs1 0.00000 -0.00764 -0.00537
Cs2 0.00013 0.00214 0.00300
Hg1 -0.00004 -0.00137 -0.00001
Hg2 -0.00020 -0.00066 0.00014

Al4 moved by 0.00004 0.00228 0.01483
H1 0.00014 -0.00090 0.00159
H2 -0.00314 0.00996 0.00088
H3 -0.00001 0.00053 0.00156
H4 0.00051 0.00501 -0.00504
H5 0.00052 -0.00074 0.00074
H6 -0.00044 -0.00056 0.00069
H7 -0.00006 0.00941 0.01420
H8 0.00247 0.00211 0.00312
H9 -0.00235 0.00216 0.00303
H10 -0.00013 0.00111 0.00041
H11 -0.00002 -0.00020 0.00025
H12 0.00214 -0.00855 -0.00081
H13 -0.00002 0.00443 0.02598
H14 0.00003 0.00058 0.00029
H15 -0.00339 -0.00047 0.01340
H16 0.00021 -0.00024 -0.00054
H17 0.00005 0.00910 0.11075
H18 0.00370 -0.00055 0.01309
H19 0.00002 0.00178 0.00196
H20 -0.00009 -0.00079 0.00105
H21 -0.00024 -0.00102 0.00125
H22 -0.00007 0.00036 0.00273
H23 -0.00011 0.00954 0.05940
H24 0.00058 -0.00026 -0.00055
Al1 -0.00036 -0.00046 -0.00249
Al2 -0.00015 -0.04734 0.01734
Al3 0.00050 0.00363 -0.00253
Al4 -0.00043 -0.00473 -0.26507
Al5 -0.00010 0.00225 0.00160
Al6 0.00016 0.00431 -0.00637
Cs1 0.00016 0.00602 0.00224
Cs2 0.00016 -0.00380 0.00416
Hg1 -0.00006 -0.00130 0.00089
Hg2 -0.00018 -0.00039 0.00077

Al4 moved by -0.00004 -0.00228 -0.01483
H1 0.00014 0.00041 -0.00170
H2 -0.00372 0.01079 0.00160
H3 -0.00001 -0.00061 -0.00198
H4 0.00020 -0.00571 0.00656
H5 -0.00043 0.00064 -0.00083
H6 0.00050 0.00077 -0.00083
H7 -0.00020 -0.00896 -0.01394
H8 -0.00234 -0.00200 -0.00278
H9 0.00252 -0.00208 -0.00289
H10 -0.00012 -0.00077 -0.00026
H11 -0.00001 0.00006 -0.00004
H12 0.00315 -0.00996 -0.00101
H13 -0.00006 -0.00570 -0.02616
H14 -0.00023 0.00126 -0.00033
H15 0.00274 0.00043 -0.01363
H16 0.00016 -0.00023 0.00276
H17 -0.00003 -0.00871 -0.10228
H18 -0.00275 0.00040 -0.01380
H19 0.00004 -0.00209 -0.00204
H20 0.00009 0.00102 -0.00091
H21 -0.00035 0.00080 -0.00079
H22 -0.00002 -0.00061 -0.00225
H23 -0.00012 -0.00874 -0.06541
H24 0.00055 -0.00112 0.00024
Al1 -0.00032 0.00107 0.00214
Al2 -0.00001 0.04767 -0.01806
Al3 0.00047 -0.00386 0.00224
Al4 0.00071 0.00388 0.26247
Al5 -0.00006 -0.00236 -0.00210
Al6 -0.00023 -0.00372 0.00676
Cs1 -0.00004 -0.00638 -0.00377
Cs2 0.00000 0.00408 -0.00527
Hg1 -0.00004 0.00009 -0.00092
Hg2 -0.00019 0.00022 -0.00081

Al5 moved by 0.01500 0.00000 -0.00001
H1 0.00941 -0.00017 -0.00035
H2 -0.00336 0.01012 0.00217
H3 0.00200 -0.00003 -0.00021
H4 0.00060 -0.00033 0.00078
H5 0.00313 -0.00220 0.00246
H6 0.00313 0.00228 -0.00254
H7 -0.00561 -0.00011 0.00013
H8 0.00016 -0.00014 -0.00009
H9 0.00018 0.00022 0.00033
H10 -0.00525 0.00018 0.00007
H11 0.01008 0.00013 0.00005
H12 0.00304 -0.00965 -0.00114
H13 0.00006 -0.00020 -0.00016
H14 0.00015 0.00125 -0.00062
H15 0.00039 -0.00039 -0.00078
H16 0.01104 -0.00015 0.00268
H17 -0.00011 -0.00005 -0.00015
H18 0.00032 0.00035 0.00016
H19 0.00050 -0.00019 -0.00004
H20 0.04678 0.00440 -0.00056
H21 0.04018 -0.00502 0.00129
H22 0.00789 -0.00016 0.00014
H23 -0.00125 0.00015 0.00013
H24 0.00071 -0.00044 -0.00009
Al1 -0.01003 0.00034 -0.00031
Al2 -0.00093 -0.00014 0.00006
Al3 0.04704 -0.00003 -0.00021
Al4 0.00194 0.00026 -0.00012
Al5 -0.16625 0.00008 -0.00181
Al6 0.00076 0.00038 0.00026
Cs1 0.00056 -0.00026 -0.00082
Cs2 0.00038 0.00018 -0.00059
Hg1 0.00314 -0.00064 -0.00011
Hg2 -0.00075 -0.00005 0.00000

Al5 moved by -0.01500 0.00000 0.00001
H1 -0.00913 -0.00023 -0.00034
H2 -0.00349 0.01062 0.00031
H3 -0.00202 -0.00004 -0.00020
H4 0.00011 -0.00044 0.00074
H5 -0.00307 0.00213 -0.00257
H6 -0.00303 -0.00204 0.00239
H7 0.00534 -0.00019 0.00000
H8 -0.00006 0.00027 0.00043
H9 0.00003 -0.00012 -0.00019
H10 0.00501 0.00009 0.00007
H11 -0.01011 0.00026 -0.00005
H12 0.00225 -0.00885 -0.00068
H13 -0.00014 -0.00022 -0.00017
H14 -0.00036 0.00059 0.00058
H15 -0.00021 0.00040 0.00043
H16 -0.01065 -0.00019 0.00085
H17 0.00013 -0.00008 -0.00017
H18 -0.00020 -0.00044 -0.00099
H19 -0.00044 -0.00015 -0.00004
H20 -0.04047 -0.00463 0.00131
H21 -0.04707 0.00433 -0.00020
H22 -0.00799 -0.00079 0.00039
H23 0.00102 0.00011 0.00015
H24 0.00042 -0.00093 -0.00022
Al1 0.00934 0.00043 -0.00027
Al2 0.00076 -0.00009 0.00009
Al3 -0.04607 0.00000 -0.00019
Al4 -0.00165 0.00036 -0.00009
Al5 0.16608 0.00043 -0.00015
Al6 -0.00083 0.00014 0.00010
Cs1 -0.00044 -0.00022 -0.00081
Cs2 -0.00021 0.00016 -0.00063
Hg1 -0.00324 -0.00057 0.00013
Hg2 0.00038 -0.00011 -0.00003

Al5 moved by 0.00003 0.01500 0.00004
H1 0.00018 0.01962 0.00413
H2 -0.00333 0.00980 0.00113
H3 -0.00002 0.00006 -0.00004
H4 0.00037 -0.00150 0.00179
H5 -0.00352 0.00266 0.00144
H6 0.00364 0.00284 0.00141
H7 -0.00014 0.00538 0.00089
H8 0.00416 -0.00732 -0.00009
H9 -0.00406 -0.00739 -0.00016
H10 -0.00015 -0.00078 -0.00077
H11 0.00000 0.04312 0.00008
H12 0.00221 -0.00798 -0.00090
H13 -0.00005 -0.00222 -0.00135
H14 -0.00013 0.00080 0.00036
H15 0.00343 -0.00157 -0.00516
H16 0.00022 0.01402 0.01365
H17 0.00000 0.00079 -0.00119
H18 -0.00331 -0.00162 -0.00541
H19 -0.00002 -0.01043 0.00188
H20 -0.00231 0.00938 -0.00093
H21 0.00221 0.00914 -0.00073
H22 0.00016 0.06138 -0.00612
H23 -0.00012 -0.00025 -0.00079
H24 0.00104 0.00035 -0.00091
Al1 -0.00039 0.01032 -0.04623
Al2 -0.00009 0.00552 -0.00139
Al3 0.00058 -0.00240 0.00293
Al4 0.00015 -0.00416 0.00290
Al5 -0.00061 -0.18772 0.01392
Al6 0.00000 0.03579 0.02342
Cs1 0.00007 0.00119 -0.00174
Cs2 0.00009 -0.00070 -0.00088
Hg1 -0.00011 -0.00046 0.00115
Hg2 -0.00015 0.00434 0.00370

Al5 moved by -0.00003 -0.01500 -0.00004
H1 0.00010 -0.02022 -0.00501
H2 -0.00353 0.01093 0.00135
H3 0.00000 -0.00013 -0.00034
H4 0.00034 0.00074 -0.00027
H5 0.00360 -0.00277 -0.00152
H6 -0.00356 -0.00264 -0.00154
H7 -0.00013 -0.00569 -0.00077
H8 -0.00406 0.00746 0.00043
H9 0.00426 0.00751 0.00030
H10 -0.00010 0.00104 0.00089
H11 -0.00002 -0.04837 0.00170
H12 0.00308 -0.01050 -0.00092
H13 -0.00003 0.00181 0.00102
H14 -0.00008 0.00103 -0.00039
H15 -0.00322 0.00156 0.00478
H16 0.00016 -0.01411 -0.01034
H17 0.00002 -0.00092 0.00085
H18 0.00341 0.00150 0.00456
H19 0.00008 0.01007 -0.00193
H20 0.00155 -0.00911 0.00102
H21 -0.00204 -0.00934 0.00114
H22 -0.00022 -0.05501 0.00683
H23 -0.00011 0.00054 0.00107
H24 0.00010 -0.00172 0.00059
Al1 -0.00029 -0.01023 0.04655
Al2 -0.00008 -0.00574 0.00156
Al3 0.00039 0.00238 -0.00327
Al4 0.00014 0.00475 -0.00315
Al5 0.00041 0.18605 -0.01697
Al6 -0.00006 -0.03498 -0.02313
Cs1 0.00005 -0.00166 0.00010
Cs2 0.00008 0.00104 -0.00033
Hg1 0.00002 -0.00073 -0.00114
Hg2 -0.00022 -0.00454 -0.00373

Al5 moved by 0.00004 0.00228 0.01483
H1 0.00020 0.00874 0.04661
H2 -0.00144 0.00803 0.00322
H3 -0.00003 0.00546 -0.00668
H4 0.00021 0.00002 0.00365
H5 0.00232 0.00176 0.00277
H6 -0.00221 0.00196 0.00272
H7 -0.00015 -0.00012 0.00227
H8 0.00097 -0.00085 0.00147
H9 -0.00086 -0.00089 0.00139
H10 -0.00013 0.00238 0.00243
H11 0.00003 0.00388 0.02265
H12 0.00206 -0.00777 -0.00196
H13 -0.00005 -0.00042 0.00012
H14 -0.00063 0.00030 0.00068
H15 0.00037 -0.00073 0.00060
H16 0.00076 0.00838 0.12012
H17 0.00002 0.00001 -0.00214
H18 -0.00022 -0.00076 0.00040
H19 0.00004 0.00109 0.00137
H20 0.00450 0.00016 0.01159
H21 -0.00464 -0.00002 0.01160
H22 -0.00013 0.01098 0.01068
H23 -0.00013 -0.00102 0.00191
H24 0.00059 0.00026 -0.00091
Al1 -0.00035 -0.04655 0.01762
Al2 -0.00005 -0.00092 -0.00396
Al3 0.00050 0.00266 -0.00560
Al4 0.00011 0.00282 0.00168
Al5 -0.00145 -0.01166 -0.25326
Al6 -0.00005 0.00487 -0.00239
Cs1 0.00005 -0.00090 0.00264
Cs2 0.00015 0.00197 0.00789
Hg1 -0.00021 0.00151 -0.00077
Hg2 -0.00015 0.00539 -0.00039

Al5 moved by -0.00004 -0.00228 -0.01483
H1 0.00009 -0.00957 -0.04139
H2 -0.00542 0.01269 -0.00076
H3 0.00001 -0.00555 0.00629
H4 0.00050 -0.00076 -0.00211
H5 -0.00225 -0.00185 -0.00286
H6 0.00230 -0.00174 -0.00285
H7 -0.00012 -0.00018 -0.00213
H8 -0.00086 0.00096 -0.00113
H9 0.00105 0.00098 -0.00125
H10 -0.00011 -0.00204 -0.00229
H11 -0.00005 -0.00324 -0.02262
H12 0.00324 -0.01071 0.00015
H13 -0.00003 0.00002 -0.00046
H14 0.00043 0.00152 -0.00071
H15 -0.00017 0.00073 -0.00095
H16 -0.00049 -0.00985 -0.12779
H17 0.00000 -0.00015 0.00180
H18 0.00032 0.00065 -0.00123
H19 0.00003 -0.00141 -0.00146
H20 -0.00536 0.00011 -0.01163
H21 0.00491 -0.00017 -0.01132
H22 0.00003 -0.01191 -0.01035
H23 -0.00010 0.00132 -0.00160
H24 0.00053 -0.00162 0.00060
Al1 -0.00033 0.04649 -0.01713
Al2 -0.00012 0.00063 0.00413
Al3 0.00048 -0.00279 0.00532
Al4 0.00017 -0.00222 -0.00196
Al5 0.00138 0.01334 0.25712
Al6 -0.00001 -0.00420 0.00275
Cs1 0.00007 0.00043 -0.00427
Cs2 0.00001 -0.00165 -0.00909
Hg1 0.00011 -0.00271 0.00079
Hg2 -0.00022 -0.00555 0.00035

Al6 moved by 0.01500 0.00000 -0.00001
H1 0.00078 -0.00026 -0.00005
H2 -0.00360 0.01061 0.00118
H3 0.00000 -0.00003 -0.00020
H4 -0.00837 -0.00037 0.00069
H5 0.00053 -0.00070 -0.00016
H6 0.00052 0.00073 0.00005
H7 -0.00512 -0.00015 0.00003
H8 0.03771 -0.02308 0.02696
H9 0.03906 0.02444 -0.02828
H10 -0.00469 0.00017 0.00007
H11 0.00060 -0.00010 0.00011
H12 0.00284 -0.00922 -0.00057
H13 -0.00723 -0.00022 -0.00018
H14 -0.00013 0.00079 0.00004
H15 0.02827 0.01695 -0.02190
H16 0.00026 -0.00027 0.00113
H17 -0.00984 -0.00006 -0.00014
H18 0.03023 -0.01866 0.02329
H19 0.01030 -0.00036 -0.00020
H20 0.00057 -0.00054 0.00005
H21 0.00026 0.00047 0.00028
H22 0.00926 0.00024 0.00042
H23 -0.00800 0.00015 0.00010
H24 0.00050 -0.00082 -0.00046
Al1 0.00041 0.00036 -0.00016
Al2 0.04603 0.00014 -0.00023
Al3 -0.00039 -0.00005 -0.00019
Al4 0.04874 0.00000 0.00029
Al5 0.00072 -0.00006 -0.00026
Al6 -0.20626 0.00068 -0.00033
Cs1 0.00013 -0.00026 -0.00081
Cs2 -0.00218 0.00017 -0.00061
Hg1 0.00005 -0.00061 0.00000
Hg2 -0.00194 -0.00013 0.00005

Al6 moved by -0.01500 0.00000 0.00001
H1 -0.00049 -0.00025 -0.00003
H2 -0.00326 0.01014 0.00130
H3 -0.00002 -0.00003 -0.00021
H4 0.00908 -0.00041 0.00082
H5 -0.00047 0.00060 0.00006
H6 -0.00042 -0.00051 -0.00019
H7 0.00486 -0.00017 0.00005
H8 -0.03958 0.02494 -0.02864
H9 -0.03691 -0.02263 0.02642
H10 0.00444 0.00017 0.00008
H11 -0.00063 -0.00004 0.00010
H12 0.00246 -0.00929 -0.00125
H13 0.00715 -0.00019 -0.00016
H14 -0.00008 0.00104 -0.00007
H15 -0.02973 -0.01830 0.02328
H16 0.00011 -0.00020 0.00107
H17 0.00986 -0.00004 -0.00019
H18 -0.02847 0.01720 -0.02239
H19 -0.01024 -0.00052 -0.00030
H20 -0.00056 0.00074 0.00010
H21 -0.00086 -0.00073 0.00019
H22 -0.00935 0.00024 0.00059
H23 0.00776 0.00015 0.00016
H24 0.00063 -0.00056 0.00015
Al1 -0.00109 0.00028 -0.00020
Al2 -0.04619 0.00016 -0.00028
Al3 0.00136 -0.00002 -0.00013
Al4 -0.04845 0.00007 0.00014
Al5 -0.00087 -0.00008 -0.00021
Al6 0.20622 -0.00107 0.00115
Cs1 -0.00001 -0.00019 -0.00079
Cs2 0.00235 0.00016 -0.00059
Hg1 -0.00015 -0.00061 0.00000
Hg2 0.00157 -0.00006 -0.00005

Al6 moved by 0.00003 0.01500 0.00004
H1 0.00014 -0.00784 0.00377
H2 -0.00353 0.01066 0.00129
H3 -0.00002 -0.00842 -0.00283
H4 0.00024 -0.00013 0.00513
H5 0.00304 -0.00511 0.00119
H6 -0.00294 -0.00493 0.00116
H7 -0.00013 -0.00550 0.00006
H8 -0.02312 0.02499 -0.02023
H9 0.02295 0.02475 -0.02013
H10 -0.00013 -0.00496 0.00021
H11 -0.00003 -0.00716 0.00360
H12 0.00288 -0.01020 -0.00146
H13 -0.00005 0.00787 -0.00513
H14 0.00002 0.00109 -0.00035
H15 0.01524 0.02121 -0.01658
H16 0.00004 -0.00737 -0.00260
H17 0.00001 0.00119 0.00395
H18 -0.01532 0.02130 -0.01702
H19 0.00010 0.02708 0.01990
H20 0.00312 -0.00500 0.00116
H21 -0.00337 -0.00516 0.00129
H22 0.00001 0.03639 0.02787
H23 -0.00013 0.00840 -0.00513
H24 0.00036 -0.00124 0.00006
Al1 -0.00026 0.03447 -0.00293
Al2 -0.00004 -0.00309 0.00348
Al3 0.00042 0.01242 -0.00468
Al4 0.00018 -0.00248 0.00437
Al5 0.00004 0.03542 -0.00130
Al6 0.00043 -0.19123 0.02832
Cs1 0.00001 -0.00114 0.00111
Cs2 0.00008 0.00169 -0.00445
Hg1 -0.00005 0.00061 -0.00006
Hg2 -0.00018 0.00143 -0.00304

Al6 moved by -0.00003 -0.01500 -0.00004
H1 0.00015 0.00745 -0.00391
H2 -0.00333 0.01008 0.00119
H3 0.00000 0.00841 0.00242
H4 0.00047 -0.00059 -0.00364
H5 -0.00292 0.00500 -0.00129
H6 0.00299 0.00514 -0.00130
H7 -0.00014 0.00508 0.00004
H8 0.02243 -0.02494 0.01995
H9 -0.02195 -0.02471 0.01965
H10 -0.00012 0.00538 -0.00006
H11 0.00000 0.00689 -0.00333
H12 0.00242 -0.00830 -0.00036
H13 -0.00002 -0.00825 0.00477
H14 -0.00023 0.00075 0.00032
H15 -0.01564 -0.02114 0.01672
H16 0.00033 0.00685 0.00481
H17 0.00001 -0.00134 -0.00424
H18 0.01601 -0.02133 0.01668
H19 -0.00003 -0.02509 -0.01791
H20 -0.00315 0.00520 -0.00101
H21 0.00281 0.00490 -0.00082
H22 -0.00010 -0.03972 -0.02999
H23 -0.00010 -0.00811 0.00544
H24 0.00077 -0.00014 -0.00037
Al1 -0.00043 -0.03384 0.00294
Al2 -0.00013 0.00279 -0.00341
Al3 0.00055 -0.01248 0.00436
Al4 0.00010 0.00310 -0.00457
Al5 -0.00020 -0.03548 0.00044
Al6 -0.00051 0.19258 -0.02712
Cs1 0.00011 0.00066 -0.00273
Cs2 0.00009 -0.00134 0.00328
Hg1 -0.00005 -0.00183 0.00005
Hg2 -0.00019 -0.00160 0.00299

Al6 moved by 0.00004 0.00228 0.01483
H1 0.00015 -0.00526 0.00769
H2 -0.00337 0.01005 0.00083
H3 -0.00003 -0.00645 -0.00424
H4 0.00035 -0.00040 -0.00273
H5 0.00301 -0.00332 0.00270
H6 -0.00288 -0.00315 0.00267
H7 -0.00015 0.00411 0.00306
H8 0.02117 -0.01513 0.02841
H9 -0.02044 -0.01478 0.02805
H10 -0.00011 0.00423 0.00266
H11 -0.00002 -0.00527 0.00750
H12 0.00274 -0.00901 -0.00074
H13 -0.00006 -0.00452 0.01134
H14 0.00008 0.00061 -0.00064
H15 -0.01666 -0.01315 0.02890
H16 0.00012 -0.00530 -0.00177
H17 0.00001 -0.00080 -0.00418
H18 0.01730 -0.01360 0.02892
H19 0.00009 0.01562 0.03329
H20 0.00345 -0.00315 0.00304
H21 -0.00367 -0.00332 0.00317
H22 -0.00008 0.02400 0.03765
H23 -0.00010 -0.00472 0.01141
H24 0.00017 -0.00053 0.00038
Al1 -0.00026 0.02911 -0.00654
Al2 -0.00005 0.00244 -0.00587
Al3 0.00041 -0.00199 -0.01489
Al4 0.00022 0.00310 -0.00649
Al5 0.00002 0.02835 -0.00650
Al6 -0.00128 -0.00071 -0.20342
Cs1 0.00002 0.00065 0.00396
Cs2 0.00009 -0.00433 0.00932
Hg1 -0.00005 -0.00117 0.00020
Hg2 -0.00019 -0.00224 0.00288

Al6 moved by -0.00004 -0.00228 -0.01483
H1 0.00014 0.00476 -0.00779
H2 -0.00348 0.01069 0.00166
H3 0.00001 0.00641 0.00387
H4 0.00036 -0.00034 0.00419
H5 -0.00291 0.00321 -0.00279
H6 0.00295 0.00334 -0.00280
H7 -0.00012 -0.00448 -0.00296
H8 -0.02189 0.01588 -0.02811
H9 0.02144 0.01549 -0.02794
H10 -0.00014 -0.00386 -0.00253
H11 -0.00001 0.00511 -0.00728
H12 0.00254 -0.00949 -0.00109
H13 -0.00002 0.00411 -0.01165
H14 -0.00029 0.00122 0.00061
H15 0.01599 0.01251 -0.02897
H16 0.00025 0.00480 0.00392
H17 0.00001 0.00066 0.00393
H18 -0.01631 0.01284 -0.02946
H19 -0.00002 -0.01358 -0.03174
H20 -0.00347 0.00336 -0.00290
H21 0.00309 0.00307 -0.00271
H22 -0.00001 -0.02699 -0.03862
H23 -0.00013 0.00503 -0.01114
H24 0.00096 -0.00084 -0.00071
Al1 -0.00042 -0.02843 0.00624
Al2 -0.00011 -0.00265 0.00601
Al3 0.00057 0.00193 0.01458
Al4 0.00006 -0.00257 0.00627
Al5 -0.00018 -0.02848 0.00600
Al6 0.00121 0.00178 0.20304
Cs1 0.00010 -0.00110 -0.00559
Cs2 0.00007 0.00458 -0.01043
Hg1 -0.00004 -0.00004 -0.00019
Hg2 -0.00018 0.00209 -0.00292

Cs1 moved by 0.01500 0.00000 -0.00001
H1 0.00018 -0.00026 -0.00005
H2 -0.00321 0.01042 0.00118
H3 0.00083 0.00009 -0.00040
H4 0.00051 -0.00039 0.00076
H5 0.00153 0.00035 -0.00135
H6 0.00147 -0.00029 0.00126
H7 0.00027 -0.00020 0.00003
H8 0.00018 -0.00015 0.00038
H9 0.00016 0.00025 -0.00012
H10 0.00000 0.00018 0.00008
H11 -0.00022 -0.00008 0.00012
H12 0.00289 -0.00996 0.00051
H13 0.00017 -0.00017 -0.00018
H14 0.00008 0.00102 -0.00033
H15 -0.00006 0.00005 0.00002
H16 0.00015 -0.00021 0.00110
H17 0.00032 -0.00004 -0.00020
H18 -0.00016 -0.00005 -0.00063
H19 -0.00148 -0.00011 0.00004
H20 0.00003 0.00025 -0.00012
H21 -0.00025 -0.00028 0.00043
H22 -0.00011 -0.00011 0.00026
H23 -0.00011 0.00014 0.00014
H24 0.00148 0.00036 -0.00164
Al1 0.00626 0.00044 -0.00037
Al2 0.00031 -0.00016 0.00010
Al3 -0.00159 -0.00001 -0.00015
Al4 -0.00083 0.00038 -0.00003
Al5 0.00042 -0.00003 -0.00025
Al6 0.00004 0.00020 0.00015
Cs1 -0.01316 -0.00119 -0.00021
Cs2 0.00166 0.00015 -0.00058
Hg1 -0.00070 -0.00067 -0.00006
Hg2 0.00297 0.00007 0.00010

Cs1 moved by -0.01500 0.00000 0.00001
H1 0.00010 -0.00025 -0.00005
H2 -0.00365 0.01033 0.00132
H3 -0.00084 -0.00006 -0.00015
H4 0.00020 -0.00035 0.00075
H5 -0.00142 -0.00044 0.00125
H6 -0.00142 0.00051 -0.00140
H7 -0.00054 -0.00015 0.00006
H8 -0.00004 0.00026 -0.00003
H9 0.00001 -0.00016 0.00027
H10 -0.00025 0.00016 0.00006
H11 0.00020 -0.00007 0.00010
H12 0.00240 -0.00857 -0.00232
H13 -0.00024 -0.00021 -0.00017
H14 -0.00031 0.00083 0.00032
H15 0.00027 -0.00002 -0.00038
H16 0.00023 -0.00026 0.00110
H17 -0.00030 -0.00008 -0.00013
H18 0.00024 -0.00003 -0.00021
H19 0.00154 -0.00018 -0.00007
H20 -0.00004 -0.00005 0.00026
H21 -0.00032 0.00002 0.00004
H22 0.00002 -0.00011 0.00026
H23 -0.00012 0.00016 0.00015
H24 -0.00034 -0.00179 0.00136
Al1 -0.00694 0.00027 -0.00012
Al2 -0.00047 -0.00014 0.00008
Al3 0.00257 -0.00005 -0.00014
Al4 0.00112 0.00025 -0.00021
Al5 -0.00058 -0.00006 -0.00023
Al6 -0.00010 0.00030 0.00022
Cs1 0.01327 0.00048 -0.00135
Cs2 -0.00149 0.00019 -0.00062
Hg1 0.00061 -0.00057 0.00003
Hg2 -0.00334 -0.00018 -0.00002

Cs1 moved by 0.00003 0.01500 0.00004
H1 0.00014 -0.00070 0.00040
H2 -0.00337 0.01107 0.00122
H3 0.00004 0.00146 -0.00050
H4 0.00034 0.00061 0.00105
H5 0.00065 0.00074 -0.00095
H6 -0.00052 0.00089 -0.00090
H7 -0.00013 -0.00303 0.00031
H8 0.00033 0.00023 -0.00038
H9 -0.00019 0.00022 -0.00049
H10 -0.00012 0.00124 0.00046
H11 -0.00001 -0.00010 0.00035
H12 0.00194 -0.00926 -0.00240
H13 -0.00003 0.00131 -0.00132
H14 0.00045 0.00219 -0.00094
H15 0.00036 -0.00032 -0.00102
H16 0.00023 -0.00068 0.00163
H17 0.00009 0.00462 0.00233
H18 -0.00018 -0.00035 -0.00123
H19 0.00003 0.00136 -0.00006
H20 0.00021 -0.00012 0.00030
H21 -0.00050 -0.00035 0.00047
H22 -0.00004 -0.00071 0.00019
H23 -0.00012 -0.00043 -0.00041
H24 0.00122 -0.00048 -0.00122
Al1 -0.00027 -0.00160 -0.00349
Al2 -0.00008 -0.00110 0.00218
Al3 0.00047 0.00113 -0.00403
Al4 0.00021 0.00771 0.00494
Al5 -0.00010 0.00136 -0.00113
Al6 -0.00007 -0.00061 0.00123
Cs1 -0.00079 -0.02681 -0.00326
Cs2 0.00009 0.00456 -0.00053
Hg1 -0.00007 0.00548 0.00548
Hg2 -0.00020 0.00047 0.00172

Cs1 moved by -0.00003 -0.01500 -0.00004
H1 0.00014 0.00020 -0.00050
H2 -0.00348 0.00968 0.00129
H3 -0.00006 -0.00152 0.00008
H4 0.00037 -0.00136 0.00046
H5 -0.00056 -0.00084 0.00083
H6 0.00059 -0.00067 0.00074
H7 -0.00013 0.00268 -0.00021
H8 -0.00021 -0.00013 0.00073
H9 0.00037 -0.00014 0.00064
H10 -0.00013 -0.00090 -0.00032
H11 -0.00001 -0.00004 -0.00014
H12 0.00338 -0.00926 0.00060
H13 -0.00004 -0.00173 0.00099
H14 -0.00069 -0.00037 0.00096
H15 -0.00016 0.00034 0.00069
H16 0.00014 0.00022 0.00057
H17 -0.00008 -0.00515 -0.00288
H18 0.00028 0.00027 0.00041
H19 0.00004 -0.00170 -0.00004
H20 -0.00023 0.00032 -0.00016
H21 -0.00008 0.00009 -0.00001
H22 -0.00005 0.00050 0.00033
H23 -0.00011 0.00074 0.00072
H24 -0.00009 -0.00093 0.00093
Al1 -0.00042 0.00218 0.00316
Al2 -0.00009 0.00082 -0.00204
Al3 0.00050 -0.00121 0.00370
Al4 0.00008 -0.00722 -0.00531
Al5 -0.00006 -0.00148 0.00064
Al6 0.00000 0.00118 -0.00084
Cs1 0.00093 0.02675 0.00167
Cs2 0.00008 -0.00423 -0.00066
Hg1 -0.00003 -0.00647 -0.00527
Hg2 -0.00016 -0.00065 -0.00175

Cs1 moved by 0.00004 0.00228 0.01483
H1 0.00014 0.00007 -0.00086
H2 -0.00360 0.01069 0.00115
H3 0.00000 0.00066 0.00263
H4 0.00040 -0.00052 0.00249
H5 -0.00072 -0.00070 0.00187
H6 0.00070 -0.00046 0.00167
H7 -0.00014 0.00076 -0.00107
H8 -0.00038 0.00014 -0.00173
H9 0.00053 0.00013 -0.00185
H10 -0.00013 -0.00077 -0.00120
H11 -0.00002 0.00082 -0.00230
H12 0.00369 -0.01056 0.00127
H13 -0.00002 0.00091 0.00020
H14 -0.00041 0.00095 0.00046
H15 0.00021 -0.00049 -0.00098
H16 0.00010 -0.00024 -0.00099
H17 0.00002 0.00131 0.00290
H18 -0.00004 -0.00053 -0.00120
H19 0.00005 -0.00119 -0.00208
H20 -0.00049 0.00062 -0.00151
H21 0.00017 0.00040 -0.00131
H22 -0.00006 -0.00045 -0.00087
H23 -0.00012 0.00009 -0.00268
H24 -0.00033 -0.00183 0.00141
Al1 -0.00042 -0.00357 0.00462
Al2 -0.00009 -0.00061 0.00901
Al3 0.00051 -0.00349 0.00903
Al4 0.00019 0.00592 0.00292
Al5 -0.00008 -0.00075 0.00322
Al6 -0.00004 0.00201 0.00483
Cs1 0.00045 -0.00675 -0.03442
Cs2 0.00007 0.00069 -0.00368
Hg1 -0.00009 0.00537 0.00511
Hg2 -0.00005 0.00136 0.00392

Cs1 moved by -0.00004 -0.00228 -0.01483
H1 0.00015 -0.00057 0.00074
H2 -0.00327 0.01008 0.00135
H3 -0.00002 -0.00074 -0.00306
H4 0.00031 -0.00022 -0.00063
H5 0.00086 0.00070 -0.00214
H6 -0.00069 0.00077 -0.00197
H7 -0.00013 -0.00111 0.00116
H8 0.00050 -0.00003 0.00208
H9 -0.00035 -0.00004 0.00200
H10 -0.00012 0.00111 0.00133
H11 -0.00001 -0.00096 0.00252
H12 0.00164 -0.00802 -0.00305
H13 -0.00006 -0.00144 -0.00077
H14 0.00018 0.00090 -0.00047
H15 -0.00001 0.00053 0.00062
H16 0.00027 -0.00022 0.00319
H17 0.00000 -0.00148 -0.00328
H18 0.00014 0.00047 0.00036
H19 0.00001 0.00088 0.00199
H20 0.00048 -0.00043 0.00165
H21 -0.00076 -0.00067 0.00177
H22 -0.00003 0.00023 0.00139
H23 -0.00012 0.00022 0.00298
H24 0.00144 0.00040 -0.00170
Al1 -0.00026 0.00423 -0.00500
Al2 -0.00008 0.00032 -0.00888
Al3 0.00046 0.00349 -0.00943
Al4 0.00009 -0.00544 -0.00325
Al5 -0.00007 0.00065 -0.00370
Al6 -0.00002 -0.00149 -0.00444
Cs1 -0.00033 0.00609 0.03302
Cs2 0.00010 -0.00034 0.00248
Hg1 -0.00001 -0.00639 -0.00501
Hg2 -0.00031 -0.00148 -0.00387

Cs2 moved by 0.01500 0.00000 -0.00001
H1 0.00039 -0.00027 -0.00008
H2 -0.00308 0.00969 -0.00016
H3 0.00047 -0.00008 -0.00022
H4 0.00029 -0.00032 0.00078
H5 -0.00011 -0.00006 -0.00026
H6 -0.00010 0.00012 0.00013
H7 -0.00174 -0.00017 0.00005
H8 0.00010 0.00021 -0.00004
H9 0.00012 -0.00011 0.00027
H10 -0.00011 0.00018 0.00007
H11 0.00001 -0.00008 0.00009
H12 0.00288 -0.00918 -0.00072
H13 -0.00001 -0.00020 -0.00017
H14 0.00089 0.00212 0.00159
H15 0.00175 -0.00046 0.00134
H16 0.00041 -0.00024 0.00107
H17 0.00133 -0.00006 -0.00011
H18 0.00170 0.00043 -0.00194
H19 0.00049 -0.00017 -0.00005
H20 0.00008 -0.00001 0.00020
H21 -0.00019 -0.00001 0.00009
H22 0.00014 -0.00011 0.00025
H23 -0.00037 0.00016 0.00015
H24 0.00079 -0.00082 -0.00007
Al1 -0.00122 0.00033 -0.00014
Al2 0.00044 -0.00016 0.00007
Al3 0.00058 -0.00004 -0.00014
Al4 0.00734 0.00028 -0.00015
Al5 0.00022 -0.00005 -0.00017
Al6 -0.00230 0.00027 0.00022
Cs1 0.00163 -0.00023 -0.00084
Cs2 -0.01865 -0.00026 -0.00123
Hg1 0.00635 -0.00059 0.00011
Hg2 -0.00051 -0.00011 0.00000

Cs2 moved by -0.01500 0.00000 0.00001
H1 -0.00010 -0.00023 -0.00002
H2 -0.00377 0.01108 0.00266
H3 -0.00050 0.00001 -0.00018
H4 0.00042 -0.00043 0.00075
H5 0.00018 -0.00003 0.00016
H6 0.00019 0.00010 -0.00026
H7 0.00147 -0.00014 0.00010
H8 0.00002 -0.00010 0.00038
H9 0.00006 0.00019 -0.00013
H10 -0.00014 0.00016 0.00007
H11 -0.00004 -0.00007 0.00013
H12 0.00241 -0.00933 -0.00110
H13 -0.00007 -0.00020 -0.00018
H14 -0.00110 -0.00024 -0.00159
H15 -0.00158 0.00048 -0.00171
H16 -0.00004 -0.00023 0.00111
H17 -0.00132 0.00002 -0.00040
H18 -0.00157 -0.00050 0.00109
H19 -0.00042 -0.00015 -0.00004
H20 -0.00008 0.00021 -0.00005
H21 -0.00041 -0.00025 0.00038
H22 -0.00023 -0.00010 0.00027
H23 0.00013 0.00015 0.00015
H24 0.00036 -0.00057 -0.00024
Al1 0.00054 0.00031 -0.00017
Al2 -0.00060 -0.00013 0.00009
Al3 0.00039 -0.00006 -0.00020
Al4 -0.00705 0.00041 -0.00029
Al5 -0.00037 -0.00006 -0.00030
Al6 0.00223 0.00027 0.00020
Cs1 -0.00152 -0.00024 -0.00080
Cs2 0.01882 0.00038 0.00003
Hg1 -0.00645 -0.00072 0.00011
Hg2 0.00014 -0.00003 -0.00006

Cs2 moved by 0.00003 0.01500 0.00004
H1 0.00014 0.00122 -0.00066
H2 -0.00422 0.01028 0.00268
H3 -0.00002 0.00286 0.00142
H4 0.00039 -0.00092 0.00069
H5 -0.00016 -0.00041 -0.00066
H6 0.00023 -0.00025 -0.00068
H7 -0.00013 0.00131 0.00024
H8 0.00000 -0.00025 0.00077
H9 0.00015 -0.00026 0.00069
H10 -0.00013 -0.00044 0.00000
H11 -0.00002 -0.00075 -0.00024
H12 0.00282 -0.00864 -0.00109
H13 -0.00004 -0.00066 0.00054
H14 0.00082 0.00115 0.00128
H15 -0.00049 0.00063 -0.00092
H16 0.00017 0.00063 0.00086
H17 -0.00006 0.00154 -0.00043
H18 0.00059 0.00054 -0.00108
H19 0.00002 -0.00309 0.00051
H20 0.00013 0.00019 -0.00020
H21 -0.00043 -0.00003 -0.00004
H22 -0.00004 0.00088 0.00052
H23 -0.00011 0.00004 0.00063
H24 0.00082 0.00023 0.00040
Al1 -0.00034 0.00711 0.00416
Al2 -0.00009 0.00122 -0.00049
Al3 0.00048 -0.00056 0.00031
Al4 0.00012 -0.00168 -0.00380
Al5 -0.00006 -0.00092 0.00174
Al6 -0.00003 0.00177 -0.00452
Cs1 0.00004 0.00415 -0.00098
Cs2 -0.00028 -0.02083 0.00510
Hg1 -0.00006 0.00002 -0.00241
Hg2 -0.00017 0.00393 -0.00436

Cs2 moved by -0.00003 -0.01500 -0.00004
H1 0.00014 -0.00176 0.00057
H2 -0.00266 0.01049 -0.00018
H3 0.00000 -0.00325 -0.00198
H4 0.00032 0.00018 0.00085
H5 0.00025 0.00032 0.00059
H6 -0.00016 0.00047 0.00057
H7 -0.00013 -0.00167 -0.00017
H8 0.00012 0.00036 -0.00044
H9 0.00003 0.00035 -0.00054
H10 -0.00012 0.00078 0.00014
H11 -0.00001 0.00060 0.00047
H12 0.00248 -0.00988 -0.00072
H13 -0.00004 0.00028 -0.00089
H14 -0.00102 0.00072 -0.00128
H15 0.00069 -0.00060 0.00054
H16 0.00021 -0.00111 0.00132
H17 0.00009 -0.00166 0.00007
H18 -0.00049 -0.00062 0.00022
H19 0.00005 0.00277 -0.00059
H20 -0.00014 0.00001 0.00034
H21 -0.00014 -0.00023 0.00051
H22 -0.00005 -0.00111 -0.00001
H23 -0.00012 0.00027 -0.00033
H24 0.00035 -0.00161 -0.00068
Al1 -0.00034 -0.00659 -0.00459
Al2 -0.00008 -0.00152 0.00064
Al3 0.00050 0.00053 -0.00063
Al4 0.00017 0.00223 0.00355
Al5 -0.00009 0.00083 -0.00224
Al6 -0.00003 -0.00127 0.00490
Cs1 0.00007 -0.00464 -0.00065
Cs2 0.00043 0.02177 -0.00627
Hg1 -0.00003 -0.00120 0.00242
Hg2 -0.00019 -0.00426 0.00447

Cs2 moved by 0.00004 0.00228 0.01483
H1 0.00014 0.00063 0.00031
H2 -0.00474 0.01153 0.00339
H3 0.00000 0.00071 0.00247
H4 0.00048 -0.00034 -0.00130
H5 -0.00007 -0.00056 -0.00076
H6 0.00014 -0.00041 -0.00078
H7 -0.00016 -0.00131 -0.00187
H8 -0.00044 0.00079 -0.00138
H9 0.00062 0.00078 -0.00150
H10 -0.00012 -0.00001 -0.00135
H11 -0.00002 -0.00020 -0.00267
H12 0.00279 -0.00926 -0.00097
H13 -0.00003 0.00031 -0.00090
H14 0.00118 0.00235 0.00175
H15 0.00109 -0.00080 0.00231
H16 0.00017 0.00003 0.00212
H17 -0.00001 0.00053 0.00302
H18 -0.00084 -0.00078 0.00190
H19 0.00004 0.00106 -0.00123
H20 -0.00046 -0.00004 -0.00179
H21 0.00017 -0.00027 -0.00161
H22 -0.00005 -0.00101 -0.00111
H23 -0.00011 0.00129 -0.00193
H24 0.00088 -0.00072 0.00047
Al1 -0.00035 0.00527 0.00252
Al2 -0.00008 -0.00136 0.00364
Al3 0.00049 0.00214 0.00447
Al4 0.00024 -0.00354 0.00455
Al5 -0.00005 -0.00049 0.00858
Al6 -0.00004 -0.00331 0.00989
Cs1 0.00008 0.00051 -0.00393
Cs2 -0.00066 0.00261 -0.03480
Hg1 -0.00010 -0.00267 0.00490
Hg2 -0.00017 -0.00344 0.00361

Cs2 moved by -0.00004 -0.00228 -0.01483
H1 0.00014 -0.00125 -0.00061
H2 -0.00218 0.00930 -0.00085
H3 -0.00002 -0.00080 -0.00291
H4 0.00023 -0.00041 0.00283
H5 0.00015 0.00047 0.00067
H6 -0.00007 0.00064 0.00065
H7 -0.00011 0.00098 0.00196
H8 0.00057 -0.00068 0.00172
H9 -0.00044 -0.00070 0.00165
H10 -0.00013 0.00035 0.00149
H11 -0.00001 0.00006 0.00290
H12 0.00251 -0.00927 -0.00083
H13 -0.00004 -0.00070 0.00053
H14 -0.00135 -0.00043 -0.00172
H15 -0.00097 0.00092 -0.00288
H16 0.00020 -0.00050 0.00037
H17 0.00003 -0.00068 -0.00339
H18 0.00102 0.00080 -0.00293
H19 0.00002 -0.00138 0.00115
H20 0.00044 0.00025 0.00194
H21 -0.00075 0.00001 0.00209
H22 -0.00004 0.00079 0.00161
H23 -0.00012 -0.00099 0.00223
H24 0.00029 -0.00066 -0.00075
Al1 -0.00033 -0.00476 -0.00291
Al2 -0.00009 0.00107 -0.00347
Al3 0.00048 -0.00223 -0.00479
Al4 0.00004 0.00420 -0.00487
Al5 -0.00010 0.00037 -0.00909
Al6 -0.00002 0.00392 -0.00960
Cs1 0.00004 -0.00098 0.00230
Cs2 0.00081 -0.00233 0.03397
Hg1 0.00001 0.00141 -0.00485
Hg2 -0.00020 0.00320 -0.00361

Hg1 moved by 0.01500 0.00000 -0.00001
H1 -0.00002 -0.00025 -0.00005
H2 -0.00320 0.01063 0.00107
H3 -0.00026 -0.00003 -0.00020
H4 0.00062 -0.00043 0.00078
H5 -0.00005 0.00001 -0.00023
H6 -0.00005 0.00005 0.00011
H7 -0.00001 -0.00016 0.00005
H8 -0.00002 0.00011 0.00017
H9 0.00001 -0.00002 0.00008
H10 0.00001 0.00014 0.00008
H11 -0.00043 -0.00008 0.00012
H12 0.00274 -0.00860 -0.00075
H13 0.00000 -0.00020 -0.00017
H14 -0.00022 0.00096 0.00021
H15 0.00016 0.00004 -0.00017
H16 -0.00020 -0.00023 0.00113
H17 0.00025 -0.00007 -0.00015
H18 0.00012 -0.00007 -0.00042
H19 0.00006 -0.00016 -0.00004
H20 0.00026 -0.00015 -0.00001
H21 -0.00005 0.00011 0.00030
H22 -0.00024 -0.00009 0.00027
H23 -0.00006 0.00016 0.00014
H24 0.00100 -0.00137 -0.00024
Al1 -0.00019 0.00031 -0.00019
Al2 -0.00060 -0.00016 0.00009
Al3 -0.00130 -0.00002 -0.00014
Al4 0.00015 0.00029 -0.00015
Al5 0.00312 -0.00010 -0.00033
Al6 0.00006 0.00027 0.00020
Cs1 -0.00060 -0.00024 -0.00084
Cs2 0.00648 0.00020 -0.00078
Hg1 -0.01240 -0.00088 0.00008
Hg2 0.00487 0.00002 -0.00004

Hg1 moved by -0.01500 0.00000 0.00001
H1 0.00030 -0.00026 -0.00006
H2 -0.00367 0.01013 0.00141
H3 0.00024 -0.00003 -0.00020
H4 0.00009 -0.00032 0.00077
H5 0.00015 -0.00010 0.00013
H6 0.00012 0.00016 -0.00025
H7 -0.00026 -0.00018 0.00005
H8 0.00015 -0.00001 0.00018
H9 0.00016 0.00010 0.00007
H10 -0.00026 0.00020 0.00006
H11 0.00040 -0.00006 0.00008
H12 0.00256 -0.00990 -0.00107
H13 -0.00007 -0.00020 -0.00017
H14 0.00002 0.00087 -0.00024
H15 0.00004 -0.00002 -0.00019
H16 0.00058 -0.00022 0.00106
H17 -0.00023 -0.00007 -0.00019
H18 -0.00002 -0.00001 -0.00042
H19 0.00000 -0.00015 -0.00004
H20 -0.00030 0.00036 0.00015
H21 -0.00051 -0.00036 0.00017
H22 0.00015 -0.00015 0.00024
H23 -0.00018 0.00015 0.00016
H24 0.00012 -0.00001 -0.00007
Al1 -0.00050 0.00030 -0.00015
Al2 0.00044 -0.00010 0.00003
Al3 0.00228 -0.00008 -0.00020
Al4 0.00014 0.00030 -0.00013
Al5 -0.00327 0.00004 -0.00001
Al6 -0.00013 0.00028 0.00020
Cs1 0.00071 -0.00020 -0.00076
Cs2 -0.00632 0.00025 -0.00064
Hg1 0.01232 -0.00031 0.00002
Hg2 -0.00525 -0.00044 0.00002

Hg1 moved by 0.00003 0.01500 0.00004
H1 0.00015 0.00002 -0.00022
H2 -0.00279 0.01085 0.00099
H3 -0.00002 0.00010 -0.00057
H4 0.00043 -0.00016 0.00100
H5 0.00023 0.00020 0.00013
H6 -0.00015 0.00036 0.00012
H7 -0.00013 -0.00025 -0.00002
H8 0.00053 -0.00044 0.00074
H9 -0.00037 -0.00044 0.00063
H10 -0.00012 0.00156 0.00029
H11 -0.00001 0.00044 -0.00017
H12 0.00283 -0.00771 -0.00051
H13 -0.00004 -0.00061 0.00033
H14 0.00004 0.00069 -0.00043
H15 0.00004 -0.00019 -0.00001
H16 0.00018 0.00022 0.00054
H17 0.00001 -0.00007 0.00023
H18 0.00011 -0.00024 -0.00025
H19 0.00003 -0.00011 0.00003
H20 -0.00030 0.00078 -0.00024
H21 -0.00001 0.00054 -0.00013
H22 -0.00004 -0.00084 0.00007
H23 -0.00012 -0.00046 0.00057
H24 -0.00036 0.00097 0.00007
Al1 -0.00034 0.00001 0.00005
Al2 -0.00008 0.00342 -0.00462
Al3 0.00049 -0.00386 -0.00010
Al4 0.00014 0.00105 -0.00095
Al5 -0.00011 0.00007 0.00186
Al6 -0.00003 0.00148 -0.00055
Cs1 0.00001 0.00564 0.00413
Cs2 0.00016 0.00077 -0.00274
Hg1 -0.00036 -0.01407 -0.00048
Hg2 0.00000 0.00026 0.00019

Hg1 moved by -0.00003 -0.01500 -0.00004
H1 0.00014 -0.00053 0.00012
H2 -0.00404 0.00993 0.00149
H3 -0.00001 -0.00018 0.00017
H4 0.00027 -0.00064 0.00054
H5 -0.00015 -0.00030 -0.00023
H6 0.00023 -0.00014 -0.00025
H7 -0.00013 -0.00008 0.00012
H8 -0.00042 0.00055 -0.00041
H9 0.00056 0.00053 -0.00050
H10 -0.00012 -0.00125 -0.00016
H11 -0.00002 -0.00059 0.00039
H12 0.00249 -0.01076 -0.00131
H13 -0.00004 0.00021 -0.00068
H14 -0.00025 0.00115 0.00039
H15 0.00016 0.00022 -0.00035
H16 0.00019 -0.00068 0.00167
H17 0.00001 -0.00006 -0.00058
H18 -0.00001 0.00016 -0.00059
H19 0.00003 -0.00021 -0.00011
H20 0.00028 -0.00057 0.00040
H21 -0.00056 -0.00081 0.00061
H22 -0.00005 0.00064 0.00046
H23 -0.00012 0.00078 -0.00029
H24 0.00145 -0.00229 -0.00039
Al1 -0.00035 0.00060 -0.00041
Al2 -0.00008 -0.00374 0.00491
Al3 0.00048 0.00381 -0.00024
Al4 0.00014 -0.00046 0.00068
Al5 -0.00005 -0.00019 -0.00236
Al6 -0.00003 -0.00096 0.00096
Cs1 0.00011 -0.00631 -0.00596
Cs2 0.00001 -0.00045 0.00155
Hg1 0.00026 0.01305 0.00057
Hg2 -0.00037 -0.00043 -0.00023

Hg1 moved by 0.00004 0.00228 0.01483
H1 0.00014 -0.00013 -0.00062
H2 -0.00365 0.01060 0.00119
H3 -0.00001 -0.00003 -0.00105
H4 0.00032 -0.00071 0.00303
H5 -0.00019 0.00001 -0.00061
H6 0.00026 0.00017 -0.00062
H7 -0.00014 -0.00065 -0.00039
H8 -0.00004 0.00038 0.00038
H9 0.00020 0.00038 0.00028
H10 -0.00011 0.00028 0.00248
H11 0.00000 0.00003 -0.00005
H12 0.00315 -0.00894 -0.00095
H13 -0.00004 0.00024 -0.00072
H14 0.00023 0.00047 0.00000
H15 0.00014 0.00000 -0.00025
H16 0.00017 0.00043 0.00354
H17 0.00001 -0.00011 -0.00086
H18 0.00001 -0.00005 -0.00048
H19 0.00003 -0.00007 0.00000
H20 0.00057 0.00012 0.00102
H21 -0.00094 -0.00015 0.00104
H22 -0.00002 -0.00022 0.00047
H23 -0.00012 -0.00011 0.00036
H24 0.00014 -0.00016 -0.00029
Al1 -0.00034 -0.00040 0.00083
Al2 -0.00008 -0.00511 -0.00041
Al3 0.00056 0.00159 0.00660
Al4 0.00014 0.00042 0.00064
Al5 -0.00019 0.00111 -0.00089
Al6 -0.00003 0.00040 0.00028
Cs1 0.00001 0.00587 0.00415
Cs2 0.00011 -0.00211 0.00430
Hg1 -0.00011 -0.00305 -0.02162
Hg2 -0.00018 -0.00053 -0.00081

Hg1 moved by -0.00004 -0.00228 -0.01483
H1 0.00014 -0.00038 0.00052
H2 -0.00321 0.01014 0.00129
H3 -0.00001 -0.00004 0.00064
H4 0.00039 -0.00004 -0.00147
H5 0.00027 -0.00010 0.00051
H6 -0.00018 0.00005 0.00049
H7 -0.00013 0.00031 0.00049
H8 0.00017 -0.00027 -0.00003
H9 -0.00002 -0.00029 -0.00013
H10 -0.00014 0.00001 -0.00220
H11 -0.00003 -0.00017 0.00026
H12 0.00215 -0.00957 -0.00088
H13 -0.00004 -0.00064 0.00037
H14 -0.00044 0.00137 -0.00002
H15 0.00006 0.00002 -0.00011
H16 0.00020 -0.00089 -0.00130
H17 0.00001 -0.00003 0.00052
H18 0.00010 -0.00003 -0.00035
H19 0.00004 -0.00025 -0.00008
H20 -0.00060 0.00010 -0.00081
H21 0.00037 -0.00010 -0.00051
H22 -0.00007 0.00000 0.00005
H23 -0.00011 0.00042 -0.00006
H24 0.00099 -0.00123 -0.00004
Al1 -0.00034 0.00100 -0.00117
Al2 -0.00008 0.00473 0.00055
Al3 0.00041 -0.00162 -0.00672
Al4 0.00014 0.00018 -0.00093
Al5 0.00003 -0.00120 0.00038
Al6 -0.00003 0.00014 0.00011
Cs1 0.00011 -0.00654 -0.00586
Cs2 0.00005 0.00250 -0.00554
Hg1 0.00001 0.00200 0.02126
Hg2 -0.00018 0.00038 0.00075

Hg2 moved by 0.01500 0.00000 -0.00001
H1 0.00016 -0.00027 -0.00005
H2 -0.00329 0.01072 0.00114
H3 0.00001 -0.00003 -0.00018
H4 0.00058 -0.00036 0.00074
H5 0.00004 -0.00006 -0.00002
H6 0.00002 0.00012 -0.00009
H7 -0.00014 -0.00017 0.00005
H8 0.00065 0.00007 -0.00023
H9 0.00066 0.00001 0.00052
H10 -0.00076 0.00018 0.00008
H11 0.00004 -0.00008 0.00011
H12 0.00283 -0.00908 -0.00076
H13 -0.00019 -0.00019 -0.00017
H14 0.00037 0.00028 -0.00001
H15 0.00012 -0.00007 -0.00005
H16 0.00053 -0.00031 0.00108
H17 -0.00004 -0.00007 -0.00018
H18 0.00007 0.00004 -0.00054
H19 0.00016 -0.00015 -0.00003
H20 -0.00007 0.00002 -0.00004
H21 -0.00034 -0.00005 0.00035
H22 0.00014 -0.00012 0.00026
H23 -0.00022 0.00016 0.00015
H24 0.00044 -0.00047 -0.00034
Al1 -0.00043 0.00029 -0.00018
Al2 0.00407 -0.00016 0.00005
Al3 0.00071 -0.00003 -0.00017
Al4 0.00032 0.00030 -0.00014
Al5 -0.00065 -0.00003 -0.00023
Al6 -0.00179 0.00027 0.00020
Cs1 0.00321 -0.00030 -0.00075
Cs2 -0.00024 0.00017 -0.00057
Hg1 0.00502 -0.00030 -0.00006
Hg2 -0.01197 -0.00034 0.00006

Hg2 moved by -0.01500 0.00000 0.00001
H1 0.00012 -0.00024 -0.00004
H2 -0.00357 0.01003 0.00134
H3 -0.00003 -0.00005 -0.00022
H4 0.00013 -0.00041 0.00080
H5 0.00004 -0.00004 -0.00007
H6 0.00006 0.00010 -0.00005
H7 -0.00012 -0.00016 0.00005
H8 -0.00055 0.00003 0.00057
H9 -0.00047 0.00007 -0.00037
H10 0.00051 0.00013 0.00004
H11 -0.00007 -0.00006 0.00011
H12 0.00248 -0.00944 -0.00107
H13 0.00012 -0.00020 -0.00018
H14 -0.00058 0.00155 -0.00002
H15 0.00007 0.00010 -0.00031
H16 -0.00016 -0.00015 0.00114
H17 0.00006 -0.00006 -0.00016
H18 0.00003 -0.00012 -0.00029
H19 -0.00009 -0.00017 -0.00006
H20 0.00007 0.00018 0.00019
H21 -0.00025 -0.00022 0.00013
H22 -0.00024 -0.00009 0.00027
H23 -0.00001 0.00016 0.00014
H24 0.00068 -0.00090 0.00002
Al1 -0.00025 0.00032 -0.00020
Al2 -0.00423 -0.00018 0.00027
Al3 0.00027 0.00000 -0.00013
Al4 -0.00004 0.00028 -0.00013
Al5 0.00049 -0.00011 -0.00030
Al6 0.00173 0.00026 0.00020
Cs1 -0.00310 -0.00024 -0.00101
Cs2 0.00041 0.00014 -0.00060
Hg1 -0.00510 -0.00065 0.00002
Hg2 0.01159 0.00012 -0.00009

Hg2 moved by 0.00003 0.01500 0.00004
H1 0.00014 -0.00059 -0.00040
H2 -0.00328 0.01130 0.00098
H3 0.00000 0.00011 -0.00029
H4 0.00036 0.00022 0.00102
H5 0.00025 0.00001 -0.00030
H6 -0.00017 0.00016 -0.00032
H7 -0.00013 -0.00046 -0.00001
H8 0.00030 0.00011 0.00004
H9 -0.00017 0.00010 -0.00011
H10 -0.00013 0.00130 0.00026
H11 -0.00002 0.00038 -0.00074
H12 0.00304 -0.00869 -0.00067
H13 -0.00004 -0.00025 0.00012
H14 -0.00110 0.00255 -0.00007
H15 0.00009 -0.00010 -0.00002
H16 0.00021 0.00150 0.00131
H17 0.00000 -0.00021 0.00004
H18 0.00006 -0.00015 -0.00027
H19 0.00004 0.00042 0.00006
H20 -0.00049 -0.00003 -0.00059
H21 0.00021 -0.00026 -0.00046
H22 -0.00005 -0.00179 0.00010
H23 -0.00012 -0.00016 0.00056
H24 0.00085 -0.00089 0.00015
Al1 -0.00034 -0.00027 0.00165
Al2 -0.00002 -0.00079 -0.00227
Al3 0.00048 -0.00073 0.00036
Al4 0.00015 0.00088 -0.00054
Al5 -0.00004 0.00442 0.00468
Al6 -0.00007 0.00180 -0.00221
Cs1 0.00019 0.00033 0.00055
Cs2 0.00004 0.00434 -0.00466
Hg1 0.00019 -0.00026 -0.00052
Hg2 -0.00044 -0.01430 0.00255

Hg2 moved by -0.00003 -0.01500 -0.00004
H1 0.00014 0.00009 0.00029
H2 -0.00360 0.00941 0.00151
H3 -0.00002 -0.00017 -0.00013
H4 0.00035 -0.00097 0.00052
H5 -0.00016 -0.00010 0.00020
H6 0.00024 0.00006 0.00017
H7 -0.00013 0.00012 0.00010
H8 -0.00019 0.00000 0.00031
H9 0.00035 -0.00002 0.00027
H10 -0.00012 -0.00095 -0.00012
H11 -0.00001 -0.00051 0.00094
H12 0.00224 -0.00984 -0.00115
H13 -0.00004 -0.00015 -0.00047
H14 0.00093 -0.00077 0.00004
H15 0.00011 0.00013 -0.00034
H16 0.00016 -0.00185 0.00092
H17 0.00002 0.00007 -0.00037
H18 0.00004 0.00007 -0.00057
H19 0.00002 -0.00073 -0.00015
H20 0.00047 0.00023 0.00071
H21 -0.00078 0.00000 0.00091
H22 -0.00004 0.00156 0.00041
H23 -0.00012 0.00046 -0.00026
H24 0.00028 -0.00050 -0.00047
Al1 -0.00034 0.00088 -0.00195
Al2 -0.00015 0.00050 0.00242
Al3 0.00049 0.00064 -0.00065
Al4 0.00014 -0.00028 0.00025
Al5 -0.00011 -0.00446 -0.00501
Al6 0.00001 -0.00123 0.00262
Cs1 -0.00008 -0.00079 -0.00218
Cs2 0.00013 -0.00385 0.00330
Hg1 -0.00028 -0.00095 0.00051
Hg2 0.00006 0.01389 -0.00259

Hg2 moved by 0.00004 0.00228 0.01483
H1 0.00014 -0.00066 -0.00075
H2 -0.00365 0.01055 0.00121
H3 0.00000 -0.00026 -0.00029
H4 0.00032 -0.00079 0.00316
H5 0.00029 -0.00022 -0.00053
H6 -0.00021 -0.00007 -0.00054
H7 -0.00013 -0.00045 -0.00015
H8 0.00004 -0.00026 0.00150
H9 0.00014 -0.00030 0.00147
H10 -0.00012 -0.00017 0.00015
H11 -0.00002 -0.00047 0.00026
H12 0.00296 -0.00920 -0.00095
H13 -0.00003 0.00007 -0.00059
H14 -0.00014 0.00107 -0.00012
H15 0.00028 0.00023 -0.00035
H16 0.00020 0.00162 0.00343
H17 0.00001 -0.00004 -0.00087
H18 -0.00013 0.00018 -0.00057
H19 0.00003 0.00002 -0.00066
H20 -0.00028 -0.00034 0.00001
H21 -0.00002 -0.00058 0.00015
H22 -0.00004 0.00076 0.00040
H23 -0.00012 0.00011 0.00034
H24 0.00037 -0.00038 -0.00005
Al1 -0.00034 0.00031 0.00462
Al2 -0.00013 -0.00131 -0.00049
Al3 0.00048 0.00055 0.00017
Al4 0.00013 0.00023 0.00061
Al5 -0.00006 0.00435 -0.00046
Al6 0.00001 -0.00253 0.00321
Cs1 0.00015 0.00153 0.00300
Cs2 0.00010 -0.00354 0.00307
Hg1 -0.00003 -0.00035 -0.00089
Hg2 -0.00019 0.00034 -0.01849

Hg2 moved by -0.00004 -0.00228 -0.01483
H1 0.00014 0.00015 0.00066
H2 -0.00320 0.01020 0.00127
H3 -0.00002 0.00019 -0.00014
H4 0.00039 0.00004 -0.00161
H5 -0.00020 0.00012 0.00044
H6 0.00027 0.00028 0.00041
H7 -0.00013 0.00011 0.00024
H8 0.00006 0.00033 -0.00109
H9 0.00007 0.00036 -0.00125
H10 -0.00013 0.00051 0.00000
H11 -0.00001 0.00034 0.00003
H12 0.00234 -0.00931 -0.00088
H13 -0.00004 -0.00047 0.00025
H14 -0.00007 0.00077 0.00009
H15 -0.00008 -0.00021 0.00000
H16 0.00017 -0.00203 -0.00119
H17 0.00001 -0.00009 0.00053
H18 0.00023 -0.00026 -0.00026
H19 0.00004 -0.00032 0.00059
H20 0.00027 0.00053 0.00014
H21 -0.00056 0.00030 0.00032
H22 -0.00005 -0.00097 0.00013
H23 -0.00011 0.00020 -0.00003
H24 0.00076 -0.00100 -0.00026
Al1 -0.00035 0.00030 -0.00496
Al2 -0.00003 0.00100 0.00062
Al3 0.00050 -0.00059 -0.00050
Al4 0.00015 0.00037 -0.00090
Al5 -0.00010 -0.00435 -0.00006
Al6 -0.00007 0.00299 -0.00278
Cs1 -0.00003 -0.00205 -0.00468
Cs2 0.00006 0.00396 -0.00428
Hg1 -0.00007 -0.00089 0.00089
Hg2 -0.00018 -0.00055 0.01823
```

### The modes' shifts

Each relaxed mode's eigenvector was applied to the two cells' dynamical matrices, which gives its frequency in each to first order and keeps the modes paired. The bulk modulus from the two cells is 0.5476/0.02400 = 22.8 GPa. For the highest mode the slope is (4287.40 − 4292.61)/0.5476 = -9.51 cm⁻¹ per GPa, and its Grüneisen parameter, the modulus times the slope over the frequency, is 22.8 × -9.51/4290.4 = -0.05. An error bar is half the difference between the slopes from squeezing and from stretching, so it holds both the noise and the curvature.

| cm⁻¹ | Symmetry | Squeezed | Stretched | Slope (cm⁻¹ per GPa) | Grüneisen parameter | Kinetic energy and motion |
| --- | --- | --- | --- | --- | --- | --- |
| 30.43 | A | 31.27 | 29.88 | 2.55 ± 0.48 | 1.91 | Hg 49%, Cs 39% |
| 33.16 | A | 33.88 | 32.47 | 2.56 ± 0.02 | 1.76 | Hg 88% |
| 35.75 | A | 36.59 | 35.04 | 2.84 ± 0.15 | 1.81 | Hg 71%, Cs 20% |
| 35.99 | A | 36.83 | 35.24 | 2.91 ± 0.11 | 1.85 | Hg 61%, Cs 32% |
| 43.53 | A | 44.53 | 42.59 | 3.55 ± 0.01 | 1.86 | Hg 85% |
| 46.87 | A | 47.57 | 46.23 | 2.45 ± 0.07 | 1.19 | Cs 63%, Hg 29% |
| 48.30 | A | 49.67 | 47.37 | 4.19 ± 0.71 | 1.98 | Cs 57%, Hg 30% |
| 59.82 | A | 61.56 | 58.26 | 6.04 ± 0.20 | 2.30 | Cs 50%, Al 41% |
| 62.79 | A | 64.16 | 61.56 | 4.75 ± 0.16 | 1.72 | Cs 54%, Al 28%, Hg 15% |
| 68.10 | A | 70.05 | 66.51 | 6.47 ± 0.50 | 2.17 | Cs 78%, Hg 15% |
| 71.15 | A | 72.67 | 69.78 | 5.27 ± 0.16 | 1.69 | Cs 53%, Al 33% |
| 105.77 | A | 109.77 | 102.51 | 13.26 ± 1.05 | 2.86 | Al 58%, Cs 33% |
| 132.11 | A | 136.79 | 128.99 | 14.24 ± 2.54 | 2.46 | H 88%; shifts H₂ groups |
| 137.26 | A | 138.85 | 136.14 | 4.95 ± 0.76 | 0.82 | Al 81%, H 18% |
| 151.93 | A | 160.54 | 163.58 | -5.55 ± 37.15 | -0.83 | Al 70%, H 29% |
| 162.49 | A | 186.16 | 196.56 | -18.97 ± 105.92 | -2.66 | H 78%, Al 21% |
| 182.28 | A | 191.65 | 176.11 | 28.37 ± 5.23 | 3.55 | H 94% |
| 194.74 | A | 196.38 | 193.67 | 4.96 ± 0.93 | 0.58 | Al 84%, H 16% |
| 220.19 | A | 222.47 | 218.88 | 6.56 ± 1.64 | 0.68 | Al 61%, H 39% |
| 224.57 | A | 225.80 | 223.73 | 3.79 ± 0.63 | 0.39 | Al 83%, H 16% |
| 232.96 | A | 235.88 | 230.84 | 9.20 ± 1.25 | 0.90 | H 55%, Al 44% |
| 234.18 | A | 231.13 | 238.57 | -13.60 ± 2.73 | -1.32 | H 88% |
| 247.93 | A | 249.09 | 247.19 | 3.48 ± 0.68 | 0.32 | Al 89% |
| 261.38 | A | 263.77 | 259.88 | 7.09 ± 1.49 | 0.62 | Al 81%, H 19% |
| 267.45 | A | 269.33 | 266.11 | 5.87 ± 0.86 | 0.50 | Al 75%, H 25% |
| 269.43 | A | 270.45 | 268.59 | 3.39 ± 0.25 | 0.29 | Al 90% |
| 274.42 | A | 275.90 | 273.05 | 5.21 ± 0.08 | 0.43 | Al 93% |
| 282.62 | A | 290.76 | 279.87 | 19.87 ± 9.40 | 1.60 | H 74%, Al 26% |
| 308.37 | A | 314.58 | 304.74 | 17.96 ± 4.31 | 1.33 | H 96% |
| 320.42 | A | 329.07 | 319.39 | 17.67 ± 13.52 | 1.26 | H 62%, Al 37% |
| 327.15 | A | 328.62 | 325.81 | 5.13 ± 0.16 | 0.36 | Al 86% |
| 332.27 | A | 337.23 | 329.07 | 14.91 ± 2.89 | 1.02 | Al 57%, H 43% |
| 334.36 | A | 337.86 | 333.81 | 7.40 ± 5.23 | 0.50 | Al 57%, H 42% |
| 345.66 | A | 352.07 | 342.37 | 17.72 ± 5.30 | 1.17 | H 61%, Al 39% |
| 376.90 | A | 378.56 | 375.44 | 5.69 ± 0.24 | 0.34 | Al 88% |
| 384.00 | A | 385.55 | 382.61 | 5.37 ± 0.16 | 0.32 | Al 91% |
| 398.68 | A | 404.62 | 393.46 | 20.39 ± 0.87 | 1.17 | H 95% |
| 440.35 | A | 449.55 | 441.32 | 15.03 ± 18.26 | 0.78 | H 98%; turns H₂ groups |
| 490.24 | A | 490.42 | 490.24 | 0.32 ± 0.30 | 0.02 | H 95% |
| 551.17 | A | 551.99 | 550.44 | 2.82 ± 0.10 | 0.12 | H 98% |
| 561.12 | A | 564.66 | 557.72 | 12.67 ± 0.01 | 0.52 | H 97% |
| 579.55 | A | 579.12 | 580.17 | -1.92 ± 0.39 | -0.08 | H 99% |
| 590.89 | A | 594.14 | 587.99 | 11.23 ± 0.42 | 0.43 | H 98% |
| 611.87 | A | 614.95 | 609.17 | 10.55 ± 0.45 | 0.39 | H 97% |
| 614.01 | A | 614.59 | 613.49 | 2.01 ± 0.09 | 0.07 | H 96% |
| 632.16 | A | 635.24 | 629.13 | 11.16 ± 0.17 | 0.40 | H 97% |
| 637.00 | A | 640.23 | 634.00 | 11.37 ± 0.18 | 0.41 | H 97% |
| 642.31 | A | 644.55 | 640.11 | 8.11 ± 0.11 | 0.29 | H 100% |
| 672.46 | A | 673.13 | 671.81 | 2.42 ± 0.01 | 0.08 | H 96% |
| 676.72 | A | 677.88 | 675.59 | 4.19 ± 0.02 | 0.14 | H 99% |
| 678.12 | A | 679.43 | 676.84 | 4.74 ± 0.05 | 0.16 | H 94% |
| 699.29 | A | 702.29 | 696.41 | 10.74 ± 0.01 | 0.35 | H 97% |
| 725.47 | A | 726.34 | 724.63 | 3.13 ± 0.02 | 0.10 | H 96% |
| 727.19 | A | 728.35 | 726.06 | 4.17 ± 0.04 | 0.13 | H 94% |
| 742.36 | A | 744.24 | 740.48 | 6.87 ± 0.17 | 0.21 | H 97% |
| 781.23 | A | 782.30 | 780.16 | 3.91 ± 0.10 | 0.11 | H 99% |
| 790.36 | A | 791.93 | 788.79 | 5.73 ± 0.13 | 0.17 | H 99% |
| 833.62 | A | 834.05 | 833.20 | 1.56 ± 0.01 | 0.04 | H 97% |
| 838.77 | A | 840.38 | 837.21 | 5.78 ± 0.05 | 0.16 | H 92% |
| 858.66 | A | 860.10 | 857.21 | 5.29 ± 0.13 | 0.14 | H 100% |
| 920.86 | A | 927.80 | 914.04 | 25.12 ± 0.31 | 0.62 | H 95% |
| 923.81 | A | 925.47 | 922.18 | 6.00 ± 0.10 | 0.15 | H 100% |
| 953.19 | A | 958.54 | 947.92 | 19.38 ± 0.28 | 0.46 | H 97% |
| 954.46 | A | 961.04 | 948.02 | 23.77 ± 0.27 | 0.57 | H 95% |
| 962.70 | A | 968.76 | 956.76 | 21.91 ± 0.27 | 0.52 | H 97% |
| 973.70 | A | 979.06 | 968.43 | 19.40 ± 0.28 | 0.45 | H 98% |
| 987.91 | A | 993.18 | 982.73 | 19.08 ± 0.24 | 0.44 | H 97% |
| 1018.80 | A | 1022.97 | 1014.70 | 15.10 ± 0.23 | 0.34 | H 95% |
| 1026.01 | A | 1030.76 | 1021.34 | 17.20 ± 0.23 | 0.38 | H 95% |
| 1068.44 | A | 1074.02 | 1062.94 | 20.24 ± 0.29 | 0.43 | H 99% |
| 1079.36 | A | 1085.66 | 1073.15 | 22.85 ± 0.32 | 0.48 | H 99% |
| 1109.26 | A | 1114.11 | 1104.50 | 17.55 ± 0.23 | 0.36 | H 99% |
| 1118.89 | A | 1124.12 | 1113.74 | 18.95 ± 0.26 | 0.39 | H 99% |
| 1213.22 | A | 1218.42 | 1208.06 | 18.90 ± 0.34 | 0.36 | H 96%; stretches Al–H |
| 1238.03 | A | 1242.70 | 1233.43 | 16.93 ± 0.25 | 0.31 | H 96%; stretches Al–H |
| 1331.62 | A | 1336.81 | 1326.43 | 18.96 ± 0.44 | 0.32 | H 100%; stretches Al–H |
| 1351.87 | A | 1357.74 | 1345.97 | 21.49 ± 0.52 | 0.36 | H 100%; stretches Al–H |
| 1403.21 | A | 1409.19 | 1397.23 | 21.85 ± 0.50 | 0.36 | H 99%; stretches Al–H |
| 1419.58 | A | 1425.44 | 1413.71 | 21.42 ± 0.50 | 0.34 | H 99%; stretches Al–H |
| 1479.03 | A | 1482.96 | 1475.13 | 14.31 ± 0.27 | 0.22 | H 100%; stretches Al–H |
| 1487.67 | A | 1491.39 | 1483.99 | 13.53 ± 0.24 | 0.21 | H 100%; stretches Al–H |
| 1525.35 | A | 1531.25 | 1519.41 | 21.62 ± 0.56 | 0.32 | H 97%; stretches Al–H |
| 1543.62 | A | 1552.58 | 1534.54 | 32.94 ± 0.95 | 0.49 | H 99%; stretches Al–H |
| 1566.24 | A | 1574.29 | 1558.17 | 29.43 ± 0.69 | 0.43 | H 98%; stretches Al–H |
| 1588.67 | A | 1601.13 | 1576.14 | 45.63 ± 1.15 | 0.66 | H 99%; stretches Al–H |
| 1598.40 | A | 1610.93 | 1585.79 | 45.92 ± 1.16 | 0.66 | H 99%; stretches Al–H |
| 1623.58 | A | 1635.01 | 1612.42 | 41.26 ± 0.43 | 0.58 | H 97%; stretches Al–H |
| 1650.94 | A | 1661.36 | 1640.34 | 38.37 ± 1.16 | 0.53 | H 99%; stretches Al–H |
| 1669.59 | A | 1682.25 | 1656.80 | 46.48 ± 1.25 | 0.64 | H 99%; stretches Al–H |
| 1685.20 | A | 1694.70 | 1675.62 | 34.85 ± 0.90 | 0.47 | H 98%; stretches Al–H |
| 1691.95 | A | 1702.24 | 1681.94 | 37.07 ± 0.30 | 0.50 | H 97%; stretches Al–H |
| 1693.48 | A | 1704.34 | 1682.55 | 39.79 ± 1.01 | 0.54 | H 98%; stretches Al–H |
| 1769.93 | A | 1779.62 | 1760.19 | 35.48 ± 0.90 | 0.46 | H 99%; stretches Al–H |
| 1847.87 | A | 1857.77 | 1837.90 | 36.29 ± 0.94 | 0.45 | H 99%; stretches Al–H |
| 1853.18 | A | 1863.27 | 1843.03 | 36.96 ± 0.90 | 0.46 | H 99%; stretches Al–H |
| 1919.43 | A | 1928.56 | 1910.23 | 33.48 ± 0.87 | 0.40 | H 100%; stretches Al–H |
| 1948.86 | A | 1958.35 | 1939.28 | 34.81 ± 0.92 | 0.41 | H 100%; stretches Al–H |
| 4270.11 | A | 4263.76 | 4265.62 | -3.41 ± 19.74 | -0.02 | H 100%; stretches H–H |
| 4290.38 | A | 4287.40 | 4292.61 | -9.51 ± 1.14 | -0.05 | H 100%; stretches H–H |

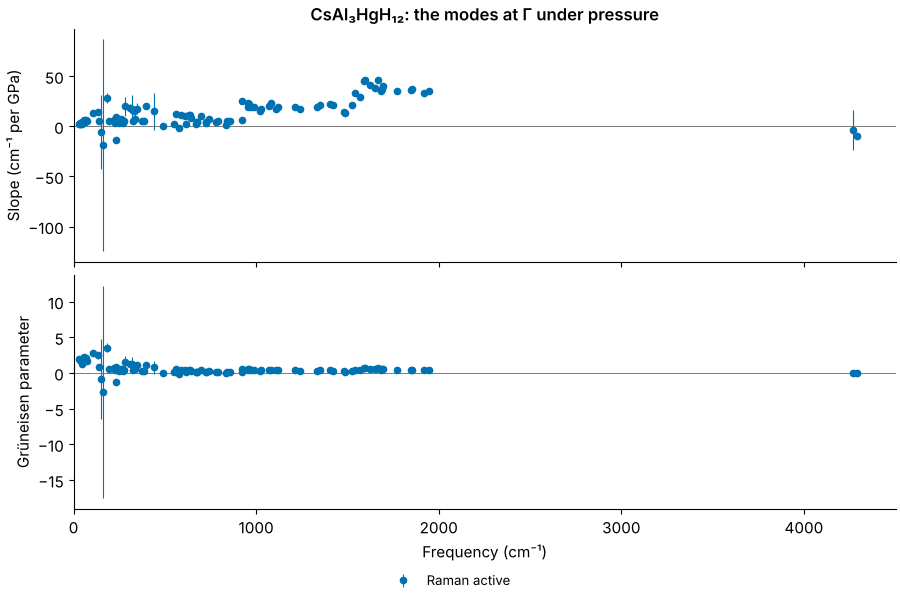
The slope with pressure (top) and the Grüneisen parameter (bottom) of each mode at Γ of polymorph F1 of CsAl3HgH12. An error bar is half the difference between the slopes from squeezing and from stretching.

The error bars are numerical, and rounded up. They leave out the functional's own error, which is usually the larger, and all effects of temperature.


```
Our DFT code, r²SCAN+rVV10, the forces in the squeezed cell: 34 atoms (P1 at rest), 4×3×3 k-points, 500 eV, 3 s (median of 205 runs) on one NVIDIA H100 GPU
Our DFT code, r²SCAN+rVV10, the forces in the stretched cell: 34 atoms (P1 at rest), 4×3×3 k-points, 500 eV, 3 s (median of 205 runs) on one NVIDIA H100 GPU
```

## Thermal expansion and heat capacity of polymorph F1

The phonons here are calculated in the learned interatomic potential that was used for the structure search.

A harmonic crystal doesn't expand. A real one does because its frequencies change with strain, so that straining it can lower the phonons' free energy at the cost of some elastic energy. Two routes are taken. The first expands to first order about the static structure, which gives every direction. The second finds the least of the free energy over several volumes, which also gives the bulk modulus against temperature, but it keeps the static shape of the cell at each volume. Neither includes the change of frequency that the phonons' own amplitudes bring.

Polymorph F1 is an ensemble of orderings, and the values are those of ordering F1-1 (P1, 34 atoms) alone. It stands for 96% of the weight at 300 K, which is its own and that of any other orderings that weren't calculated and are assigned to it. It is periodic, so disorder among the sites isn't included.

### Polymorph F1

The ordering (P1, 34 atoms) was taken from DFT and relaxed again in the learned potential, since phonons need a structure at rest in the forces that are used. Its volume went from 12.376 to 12.264 Å³ per atom, a change of −0.9%, and the furthest that an atom moved within the cell was 0.075 Å. The conventional cell is then a = 5.783, b = 7.853 and c = 9.290 Å, with α = 81.3°, β = 89.9° and γ = 90.0°.

The force constants come from moving each of the 34 atoms of the primitive cell by ±0.02 Å along three axes, in a supercell of 3366 atoms. On a mesh of 10×8×6 wave vectors, which avoids Γ, the frequencies reach 129.26 THz and average 24.73 THz. The lowest is 0.26 THz, so none is imaginary.

The mesh's modes are spread as follows, per atom of the crystal. Each mode is divided among the elements by their shares of its kinetic energy.

| Frequency (THz) | All | H | Al | Cs | Hg |
| --- | --- | --- | --- | --- | --- |
| 0.00 to 4.31 | 0.4450 | 0.0125 | 0.0820 | 0.1745 | 0.1760 |
| 4.31 to 8.62 | 0.4162 | 0.1771 | 0.2371 | 0.0016 | 0.0004 |
| 8.62 to 12.93 | 0.3211 | 0.1535 | 0.1672 | 0.0003 | 0.0001 |
| 12.93 to 17.24 | 0.1045 | 0.0972 | 0.0073 | 0.0000 | 0.0000 |
| 17.24 to 21.55 | 0.3137 | 0.3051 | 0.0086 | 0.0000 | 0.0000 |
| 21.55 to 25.85 | 0.1885 | 0.1831 | 0.0054 | 0.0000 | 0.0000 |
| 25.85 to 30.16 | 0.2699 | 0.2630 | 0.0068 | 0.0000 | 0.0000 |
| 30.16 to 34.47 | 0.1765 | 0.1716 | 0.0048 | 0.0000 | 0.0000 |
| 34.47 to 38.78 | 0.0588 | 0.0565 | 0.0023 | 0.0000 | 0.0000 |
| 38.78 to 43.09 | 0.1059 | 0.1053 | 0.0006 | 0.0000 | 0.0000 |
| 43.09 to 47.40 | 0.1501 | 0.1480 | 0.0021 | 0.0000 | 0.0000 |
| 47.40 to 51.71 | 0.1795 | 0.1766 | 0.0029 | 0.0000 | 0.0000 |
| 51.71 to 56.02 | 0.0939 | 0.0927 | 0.0012 | 0.0000 | 0.0000 |
| 56.02 to 60.33 | 0.1176 | 0.1166 | 0.0010 | 0.0000 | 0.0000 |
| 124.96 to 129.27 | 0.0588 | 0.0588 | 0.0000 | 0.0000 | 0.0000 |

#### Heat capacity and entropy

With x = hν/kT, a mode adds k·x²eˣ/(eˣ − 1)² to the heat capacity, k[x/(eˣ − 1) − ln(1 − e⁻ˣ)] to the entropy, and hν/2 + kT ln(1 − e⁻ˣ) to the free energy. These are averaged over the mesh, and given per atom. The mean square frequency is 1126.04 THz², which corresponds to a Debye temperature of (h/k)·√(5⟨ν²⟩/3) = 2079 K.

| T (K) | Free energy (meV) | Energy (meV) | Entropy (k) | Cv (k) | Cv (J/(g K)) |
| --- | --- | --- | --- | --- | --- |
| 0 | 153.44 | 153.44 | 0.0000 | 0.0000 | 0.0000 |
| 30 | 153.28 | 153.75 | 0.1815 | 0.2663 | 0.0882 |
| 40 | 153.09 | 154.01 | 0.2674 | 0.3318 | 0.1100 |
| 50 | 152.82 | 154.32 | 0.3479 | 0.3920 | 0.1299 |
| 75 | 151.87 | 155.32 | 0.5350 | 0.5401 | 0.1790 |
| 100 | 150.52 | 156.64 | 0.7098 | 0.6796 | 0.2252 |
| 125 | 148.81 | 158.24 | 0.8751 | 0.8048 | 0.2667 |
| 150 | 146.76 | 160.10 | 1.0320 | 0.9177 | 0.3041 |
| 200 | 141.67 | 164.50 | 1.3243 | 1.1200 | 0.3711 |
| 250 | 135.38 | 169.72 | 1.5940 | 1.3015 | 0.4313 |
| 300 | 127.96 | 175.69 | 1.8461 | 1.4663 | 0.4859 |
| 350 | 119.49 | 182.33 | 2.0836 | 1.6156 | 0.5354 |
| 400 | 110.03 | 189.59 | 2.3083 | 1.7503 | 0.5800 |
| 450 | 99.62 | 197.40 | 2.5215 | 1.8713 | 0.6201 |
| 500 | 88.31 | 205.70 | 2.7244 | 1.9792 | 0.6559 |
| 600 | 63.18 | 223.56 | 3.1019 | 2.1603 | 0.7159 |
| 700 | 34.95 | 242.82 | 3.4460 | 2.3022 | 0.7629 |
| 800 | 3.88 | 263.15 | 3.7610 | 2.4134 | 0.7998 |
| 900 | −29.80 | 284.34 | 4.0505 | 2.5013 | 0.8289 |
| 1000 | −65.87 | 306.21 | 4.3178 | 2.5714 | 0.8521 |

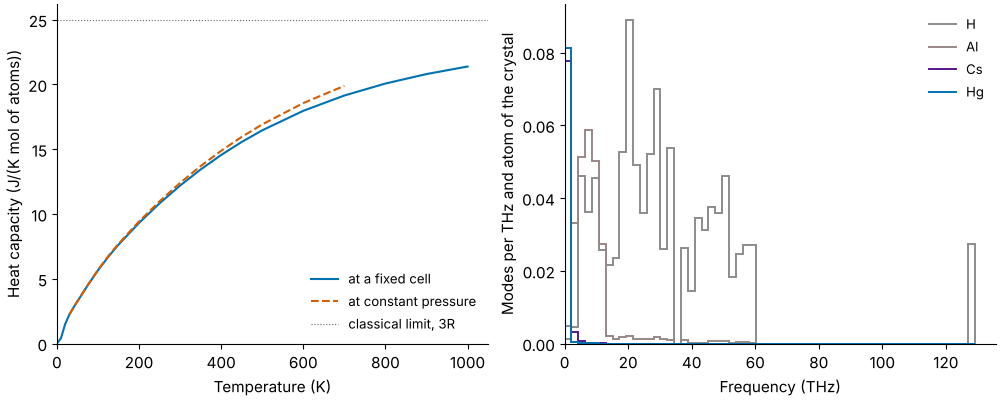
The lattice's heat capacity in F1 (left), and the density of the phonons from which it comes, divided among the elements by their shares of each mode's kinetic energy (right). The curve at constant pressure ends before the strain from warming passes 1.7% in the mean or 3% in one direction.

#### Stiffness

The cell was strained by ±0.6% in each of the six Voigt directions, with shears as engineering strains, and its atoms were relaxed each time. x, y and z are the Cartesian axes in which the conventional cell's unit vectors are a = (1.000, 0.000, 0.000), b = (0.001, 1.000, 0.000), c = (0.002, 0.152, 0.988). Stresses are in GPa, and positive in tension.

| Strain | xx | yy | zz | yz | xz | xy | Energy (meV/atom) | Largest shift (Å) |
| --- | --- | --- | --- | --- | --- | --- | --- | --- |
| +xx | 0.470 | 0.031 | 0.049 | −0.010 | −0.001 | 0.000 | 0.109 | 0.006 |
| −xx | −0.482 | −0.032 | −0.052 | 0.011 | 0.001 | 0.001 | 0.111 | 0.006 |
| +yy | 0.031 | 0.329 | 0.061 | 0.028 | 0.002 | 0.000 | 0.076 | 0.013 |
| −yy | −0.033 | −0.339 | −0.063 | −0.030 | −0.003 | 0.001 | 0.078 | 0.014 |
| +zz | 0.049 | 0.060 | 0.206 | −0.009 | −0.001 | 0.001 | 0.048 | 0.014 |
| −zz | −0.052 | −0.063 | −0.223 | 0.010 | 0.000 | 0.000 | 0.051 | 0.014 |
| +yz | −0.010 | 0.030 | −0.010 | 0.072 | 0.005 | −0.001 | 0.017 | 0.013 |
| −yz | 0.010 | −0.028 | 0.009 | −0.073 | −0.006 | 0.002 | 0.017 | 0.014 |
| +xz | −0.001 | 0.002 | −0.001 | 0.006 | 0.046 | −0.012 | 0.010 | 0.014 |
| −xz | 0.000 | −0.002 | 0.000 | −0.005 | −0.046 | 0.013 | 0.011 | 0.014 |
| +xy | 0.001 | 0.001 | 0.000 | −0.001 | −0.012 | 0.075 | 0.018 | 0.018 |
| −xy | 0.001 | 0.002 | 0.000 | 0.002 | 0.012 | −0.075 | 0.017 | 0.018 |

Each column of the stiffness is the difference between two such stresses over 0.012. So C₁₁ = (0.470 − (−0.482))/0.012 = 79.3 GPa. Making the matrix symmetric and giving it the relaxed structure's symmetry changes no entry by more than 0.1 GPa.

| C (GPa) | xx | yy | zz | yz | xz | xy |
| --- | --- | --- | --- | --- | --- | --- |
| xx | 79.3 | 5.3 | 8.4 | −1.7 | −0.2 | 0.0 |
| yy | 5.3 | 55.7 | 10.3 | 4.8 | 0.3 | −0.1 |
| zz | 8.4 | 10.3 | 35.8 | −1.6 | −0.1 | 0.0 |
| yz | −1.7 | 4.8 | −1.6 | 12.1 | 0.9 | −0.2 |
| xz | −0.2 | 0.3 | −0.1 | 0.9 | 7.6 | −2.1 |
| xy | 0.0 | −0.1 | 0.0 | −0.2 | −2.1 | 12.5 |

Its least eigenvalue is 6.7 GPa, so it resists every strain. Its inverse is the compliance S, and one over the sum of S's upper left nine entries is the static bulk modulus under even pressure, 22.5 GPa.

#### Grüneisen parameters

The force constants were calculated again in each of the twelve strained cells. A mode with eigenvector e and angular frequency ω then has γᵢ = −⟨e|∂D/∂εᵢ|e⟩/(2ω²) = −∂ln ω/∂εᵢ, where D is the dynamical matrix, and its volume parameter is the mean of γ along x, y and z. The optical modes at Γ are these. Modes within 0.005 THz share their mean. No separate long-range electric term is added to the phonons, so the splitting of longitudinal from transverse optical modes is missing at Γ and rough near it.

| Mode | THz | Mostly | γ xx | γ yy | γ zz | γ volume |
| --- | --- | --- | --- | --- | --- | --- |
| 4 | 0.93 | Hg 45% | 4.47 | 1.33 | 1.42 | 2.41 |
| 5 | 1.05 | Hg 82% | 1.73 | 0.15 | 1.02 | 0.97 |
| 6 | 1.09 | Hg 59% | 2.76 | −0.06 | 1.52 | 1.40 |
| 7 | 1.11 | Hg 68% | 2.10 | 0.31 | 0.84 | 1.08 |
| 8 | 1.32 | Hg 90% | 1.17 | 0.81 | 4.33 | 2.10 |
| 9 | 1.44 | Cs 53% | 3.97 | 1.08 | 2.01 | 2.36 |
| 10 | 1.45 | Cs 60% | 1.24 | 0.07 | 1.55 | 0.95 |
| 11 | 1.76 | Cs 52% | 3.98 | 1.31 | 1.72 | 2.34 |
| 12 | 1.90 | Cs 65% | 0.49 | 1.60 | 2.55 | 1.55 |
| 13 | 2.03 | Cs 72% | 1.40 | 0.44 | 3.80 | 1.88 |
| 14 | 2.16 | Cs 49% | 0.38 | 1.02 | 2.01 | 1.14 |
| 15 | 3.18 | Al 59% | 0.67 | 1.19 | 4.84 | 2.23 |
| 16 | 4.15 | Al 91% | 1.30 | 0.45 | 0.26 | 0.67 |
| 17 | 4.65 | H 96% | −1.48 | 6.80 | 2.11 | 2.48 |
| 18 | 4.73 | Al 86% | −0.16 | 0.59 | 1.06 | 0.49 |
| 19 | 5.23 | H 96% | 0.57 | 4.49 | 0.76 | 1.94 |
| 20 | 5.89 | Al 81% | 0.04 | 0.40 | 0.03 | 0.16 |
| 21 | 6.17 | H 88% | 1.14 | 1.41 | −1.29 | 0.42 |
| 22 | 6.65 | Al 54% | −1.26 | 0.03 | −0.35 | −0.53 |
| 23 | 6.84 | H 62% | −2.15 | −0.60 | 0.06 | −0.90 |
| 24 | 6.91 | Al 74% | 0.28 | 0.46 | 0.08 | 0.27 |
| 25 | 7.24 | H 68% | 2.82 | 1.32 | 0.19 | 1.44 |
| 26 | 7.53 | Al 87% | 2.11 | −0.14 | −0.15 | 0.61 |
| 27 | 8.01 | Al 75% | 0.40 | 1.17 | 0.40 | 0.66 |
| 28 | 8.11 | Al 81% | 1.31 | 0.05 | 0.01 | 0.46 |
| 29 | 8.20 | Al 88% | 0.58 | 0.46 | 0.29 | 0.44 |
| 30 | 8.35 | Al 92% | 0.47 | 0.63 | 0.58 | 0.56 |
| 31 | 8.49 | H 74% | 1.07 | 1.42 | 1.15 | 1.21 |
| 32 | 9.00 | H 88% | 0.10 | 1.15 | 0.31 | 0.52 |
| 33 | 9.40 | H 91% | 0.73 | 1.13 | 0.77 | 0.88 |
| 34 | 9.94 | Al 87% | 0.30 | 0.29 | 0.24 | 0.28 |
| 35 | 10.04 | Al 86% | −0.16 | 0.83 | 0.23 | 0.30 |
| 36 | 10.18 | H 67% | 0.57 | 1.62 | 0.90 | 1.03 |
| 37 | 10.42 | Al 59% | 0.18 | 0.71 | 0.57 | 0.49 |
| 38 | 11.32 | H 70% | 0.88 | 1.63 | 0.86 | 1.12 |
| 39 | 11.58 | Al 70% | 0.17 | 1.09 | 0.56 | 0.61 |
| 40 | 11.73 | Al 87% | −0.26 | 0.49 | 0.43 | 0.22 |
| 41 | 12.97 | H 98% | 1.05 | 1.41 | 0.49 | 0.98 |
| 42 | 14.75 | H 94% | 0.01 | 0.08 | −0.03 | 0.02 |
| 43 | 16.75 | H 98% | −0.01 | 0.58 | −0.13 | 0.15 |
| 44 | 17.05 | H 97% | −0.10 | 1.29 | 0.27 | 0.49 |
| 45 | 17.89 | H 99% | −0.17 | 0.14 | 0.14 | 0.04 |
| 46 | 18.19 | H 98% | 0.03 | 0.85 | 0.09 | 0.33 |
| 47 | 18.58 | H 95% | 0.89 | −0.54 | −0.07 | 0.09 |
| 48 | 18.72 | H 97% | −0.06 | 1.30 | 0.38 | 0.54 |
| 49 | 19.03 | H 97% | 1.69 | 0.08 | −0.03 | 0.58 |
| 50 | 19.45 | H 96% | 0.01 | 1.08 | 0.16 | 0.41 |
| 51 | 19.63 | H 100% | 1.24 | 0.28 | −0.07 | 0.48 |
| 52 | 20.59 | H 95% | −0.38 | 0.65 | −0.04 | 0.08 |
| 53 | 20.67 | H 99% | 0.45 | 0.28 | 0.00 | 0.24 |
| 54 | 20.72 | H 96% | −0.35 | 0.67 | 0.05 | 0.13 |
| 55 | 21.58 | H 98% | 0.04 | 0.79 | 0.13 | 0.32 |
| 56 | 22.03 | H 96% | 0.27 | 0.14 | 0.02 | 0.14 |
| 57 | 22.07 | H 94% | 0.48 | 0.02 | 0.06 | 0.18 |
| 58 | 22.68 | H 97% | 0.54 | 0.41 | −0.19 | 0.25 |
| 59 | 23.78 | H 99% | 0.38 | 0.14 | 0.00 | 0.17 |
| 60 | 24.14 | H 99% | 0.38 | 0.39 | −0.13 | 0.21 |
| 61 | 25.37 | H 92% | 0.61 | 0.05 | 0.02 | 0.23 |
| 62 | 25.57 | H 97% | −0.12 | 0.10 | 0.09 | 0.03 |
| 63 | 26.29 | H 100% | 0.61 | 0.15 | −0.06 | 0.23 |
| 64 | 27.97 | H 95% | 0.38 | 1.33 | 0.21 | 0.64 |
| 65 | 28.17 | H 100% | 0.27 | 0.16 | 0.01 | 0.14 |
| 66 | 28.87 | H 97% | 1.47 | 0.30 | 0.12 | 0.63 |
| 67 | 28.96 | H 95% | 0.29 | 1.24 | 0.14 | 0.56 |
| 68 | 29.20 | H 98% | 1.50 | 0.32 | 0.20 | 0.67 |
| 69 | 29.68 | H 98% | 0.18 | 1.05 | 0.14 | 0.45 |
| 70 | 30.07 | H 97% | 0.25 | 0.77 | 0.22 | 0.42 |
| 71 | 30.92 | H 95% | 1.32 | 0.03 | 0.04 | 0.47 |
| 72 | 31.15 | H 95% | 1.15 | 0.13 | 0.13 | 0.47 |
| 73 | 32.39 | H 99% | 1.01 | 0.25 | 0.20 | 0.49 |
| 74 | 32.73 | H 99% | 1.09 | 0.30 | 0.34 | 0.58 |
| 75 | 33.71 | H 99% | 0.81 | 0.17 | 0.25 | 0.41 |
| 76 | 34.07 | H 99% | 0.93 | 0.16 | 0.24 | 0.44 |
| 77 | 36.76 | H 96% | −0.10 | 0.74 | 0.28 | 0.31 |
| 78 | 37.40 | H 96% | −0.13 | 0.45 | 0.42 | 0.24 |
| 79 | 40.75 | H 100% | −0.02 | 0.61 | 0.28 | 0.29 |
| 80 | 41.37 | H 100% | 0.00 | 0.76 | 0.28 | 0.35 |
| 81 | 42.96 | H 99% | 0.01 | 0.71 | 0.21 | 0.31 |
| 82 | 43.47 | H 99% | 0.00 | 0.78 | 0.18 | 0.32 |
| 83 | 45.02 | H 100% | −0.15 | 0.66 | 0.11 | 0.21 |
| 84 | 45.25 | H 99% | −0.12 | 0.40 | 0.14 | 0.14 |
| 85 | 46.46 | H 97% | −0.02 | 0.23 | 0.53 | 0.24 |
| 86 | 47.02 | H 99% | 0.45 | 1.11 | 0.20 | 0.59 |
| 87 | 47.71 | H 98% | 0.26 | 0.29 | 0.57 | 0.37 |
| 88 | 48.35 | H 99% | 2.43 | 0.10 | 0.24 | 0.92 |
| 89 | 48.66 | H 99% | 2.36 | 0.12 | 0.23 | 0.90 |
| 90 | 49.27 | H 97% | 0.05 | 0.48 | 0.74 | 0.42 |
| 91 | 50.42 | H 99% | 0.48 | 1.15 | 0.16 | 0.60 |
| 92 | 50.85 | H 99% | 0.45 | 1.26 | 0.30 | 0.67 |
| 93 | 51.43 | H 97% | 0.28 | 0.23 | 0.67 | 0.39 |
| 94 | 51.49 | H 98% | 1.92 | 0.06 | 0.05 | 0.68 |
| 95 | 51.78 | H 98% | 1.96 | 0.12 | 0.14 | 0.74 |
| 96 | 54.09 | H 99% | 0.51 | 0.77 | 0.22 | 0.50 |
| 97 | 56.49 | H 99% | 1.21 | 0.36 | 0.15 | 0.57 |
| 98 | 56.63 | H 99% | 0.90 | 0.50 | 0.20 | 0.53 |
| 99 | 58.88 | H 100% | 1.38 | 0.12 | 0.08 | 0.53 |
| 100 | 59.62 | H 100% | 1.08 | 0.37 | 0.09 | 0.52 |
| 101 | 128.59 | H 100% | −0.03 | −0.05 | 0.02 | −0.02 |
| 102 | 129.25 | H 100% | 0.00 | −0.09 | 0.00 | −0.03 |

Over the whole mesh, with the branches numbered by frequency at each wave vector:

| Branch | Range (THz) | Mean γ | Its standard deviation | Heat capacity at 300 K (k) | Mostly |
| --- | --- | --- | --- | --- | --- |
| 1 | 0.26 to 0.84 | 1.12 | 0.96 | 0.999 | Hg 81% |
| 2 | 0.32 to 0.89 | 0.93 | 0.55 | 0.999 | Hg 83% |
| 3 | 0.43 to 1.00 | 1.18 | 0.42 | 0.998 | Hg 75% |
| 4 | 0.94 to 1.05 | 1.20 | 0.28 | 0.998 | Hg 72% |
| 5 | 0.99 to 1.13 | 1.52 | 0.34 | 0.998 | Hg 75% |
| 6 | 1.08 to 1.23 | 1.25 | 0.40 | 0.997 | Hg 67% |
| 7 | 1.11 to 1.34 | 1.83 | 0.37 | 0.997 | Cs 55% |
| 8 | 1.32 to 1.50 | 1.30 | 0.47 | 0.996 | Cs 66% |
| 9 | 1.42 to 1.58 | 1.75 | 0.28 | 0.995 | Cs 79% |
| 10 | 1.48 to 1.77 | 2.29 | 0.18 | 0.994 | Cs 74% |
| 11 | 1.75 to 2.01 | 2.04 | 0.15 | 0.992 | Cs 77% |
| 12 | 1.83 to 2.09 | 2.09 | 0.13 | 0.991 | Cs 79% |
| 13 | 1.94 to 3.95 | 1.01 | 0.43 | 0.980 | Al 72% |
| 14 | 2.18 to 4.15 | 0.95 | 0.39 | 0.974 | Al 80% |
| 15 | 3.19 to 4.76 | 0.95 | 0.48 | 0.967 | Al 81% |
| 16 | 3.63 to 5.14 | 0.79 | 0.35 | 0.957 | Al 74% |
| 17 | 4.05 to 5.33 | 1.21 | 0.58 | 0.951 | Al 53% |
| 18 | 4.64 to 5.47 | 1.68 | 0.64 | 0.947 | H 69% |
| 19 | 5.00 to 5.67 | 1.38 | 0.62 | 0.942 | H 61% |
| 20 | 5.31 to 5.93 | 0.67 | 0.53 | 0.935 | Al 69% |
| 21 | 5.81 to 6.32 | 0.30 | 0.30 | 0.924 | H 61% |
| 22 | 5.89 to 6.69 | 0.46 | 0.21 | 0.919 | Al 66% |
| 23 | 6.20 to 6.91 | 0.37 | 0.19 | 0.914 | Al 71% |
| 24 | 6.38 to 7.15 | 0.61 | 0.51 | 0.908 | Al 56% |
| 25 | 6.49 to 7.62 | 0.60 | 0.32 | 0.902 | Al 72% |
| 26 | 6.79 to 7.88 | 0.77 | 0.48 | 0.897 | Al 59% |
| 27 | 7.34 to 8.40 | 0.30 | 0.30 | 0.876 | Al 67% |
| 28 | 7.73 to 8.54 | 0.48 | 0.19 | 0.870 | Al 77% |
| 29 | 8.30 to 8.61 | 0.83 | 0.21 | 0.860 | H 71% |
| 30 | 8.45 to 8.97 | 0.74 | 0.26 | 0.850 | H 59% |
| 31 | 8.54 to 9.28 | 0.66 | 0.27 | 0.844 | Al 57% |
| 32 | 8.90 to 9.44 | 0.64 | 0.24 | 0.838 | Al 51% |
| 33 | 9.22 to 9.58 | 0.85 | 0.40 | 0.830 | H 55% |
| 34 | 9.55 to 9.95 | 0.48 | 0.16 | 0.819 | Al 83% |
| 35 | 9.74 to 10.20 | 0.56 | 0.23 | 0.813 | Al 75% |
| 36 | 10.18 to 10.37 | 1.38 | 0.33 | 0.802 | H 81% |
| 37 | 10.44 to 11.36 | 0.82 | 0.47 | 0.777 | H 69% |
| 38 | 11.31 to 11.65 | 0.64 | 0.37 | 0.761 | Al 54% |
| 39 | 11.56 to 11.78 | 0.35 | 0.09 | 0.754 | Al 78% |
| 40 | 11.73 to 12.88 | 0.37 | 0.30 | 0.735 | Al 51% |
| 41 | 12.21 to 14.10 | 0.58 | 0.47 | 0.701 | H 90% |
| 42 | 13.10 to 15.21 | 0.19 | 0.25 | 0.660 | H 91% |
| 43 | 15.14 to 17.46 | 0.17 | 0.10 | 0.585 | H 95% |
| 44 | 15.43 to 17.67 | 0.17 | 0.09 | 0.569 | H 95% |
| 45 | 16.97 to 18.29 | 0.20 | 0.11 | 0.531 | H 96% |
| 46 | 17.46 to 18.68 | 0.25 | 0.10 | 0.512 | H 96% |
| 47 | 18.58 to 19.38 | 0.31 | 0.07 | 0.489 | H 97% |
| 48 | 18.78 to 19.72 | 0.38 | 0.07 | 0.477 | H 97% |
| 49 | 19.08 to 19.90 | 0.40 | 0.07 | 0.469 | H 97% |
| 50 | 19.40 to 20.07 | 0.42 | 0.05 | 0.462 | H 98% |
| 51 | 19.49 to 20.51 | 0.30 | 0.08 | 0.451 | H 97% |
| 52 | 19.82 to 20.71 | 0.23 | 0.10 | 0.442 | H 97% |
| 53 | 20.31 to 21.31 | 0.18 | 0.05 | 0.429 | H 98% |
| 54 | 20.77 to 21.44 | 0.25 | 0.14 | 0.415 | H 98% |
| 55 | 21.24 to 22.20 | 0.18 | 0.07 | 0.398 | H 98% |
| 56 | 21.47 to 22.50 | 0.19 | 0.07 | 0.391 | H 97% |
| 57 | 22.14 to 23.36 | 0.24 | 0.05 | 0.366 | H 97% |
| 58 | 22.44 to 23.56 | 0.24 | 0.05 | 0.358 | H 98% |
| 59 | 23.58 to 24.59 | 0.19 | 0.04 | 0.330 | H 98% |
| 60 | 23.72 to 25.28 | 0.18 | 0.05 | 0.321 | H 96% |
| 61 | 24.52 to 26.60 | 0.19 | 0.07 | 0.284 | H 95% |
| 62 | 25.10 to 26.84 | 0.16 | 0.08 | 0.275 | H 96% |
| 63 | 26.37 to 27.48 | 0.29 | 0.05 | 0.257 | H 98% |
| 64 | 27.01 to 28.10 | 0.36 | 0.13 | 0.241 | H 99% |
| 65 | 27.56 to 28.47 | 0.46 | 0.11 | 0.234 | H 98% |
| 66 | 27.76 to 28.85 | 0.54 | 0.10 | 0.226 | H 98% |
| 67 | 28.60 to 29.13 | 0.58 | 0.04 | 0.217 | H 98% |
| 68 | 29.04 to 29.32 | 0.61 | 0.02 | 0.208 | H 96% |
| 69 | 29.65 to 29.87 | 0.43 | 0.03 | 0.197 | H 98% |
| 70 | 29.92 to 30.11 | 0.46 | 0.02 | 0.192 | H 98% |
| 71 | 30.99 to 31.90 | 0.46 | 0.02 | 0.166 | H 95% |
| 72 | 31.18 to 32.15 | 0.45 | 0.02 | 0.163 | H 95% |
| 73 | 32.40 to 32.82 | 0.48 | 0.02 | 0.150 | H 99% |
| 74 | 32.70 to 33.10 | 0.52 | 0.02 | 0.145 | H 99% |
| 75 | 33.73 to 34.09 | 0.43 | 0.01 | 0.130 | H 98% |
| 76 | 34.08 to 34.38 | 0.46 | 0.01 | 0.127 | H 98% |
| 77 | 36.70 to 37.05 | 0.30 | 0.01 | 0.096 | H 96% |
| 78 | 37.30 to 37.96 | 0.24 | 0.03 | 0.090 | H 96% |
| 79 | 40.70 to 41.08 | 0.31 | 0.02 | 0.062 | H 100% |
| 80 | 40.86 to 41.39 | 0.33 | 0.02 | 0.061 | H 100% |
| 81 | 42.29 to 43.03 | 0.36 | 0.02 | 0.051 | H 99% |
| 82 | 42.41 to 43.69 | 0.41 | 0.03 | 0.049 | H 99% |
| 83 | 44.92 to 45.03 | 0.19 | 0.01 | 0.039 | H 100% |
| 84 | 45.16 to 45.28 | 0.20 | 0.02 | 0.038 | H 100% |
| 85 | 46.13 to 46.53 | 0.26 | 0.01 | 0.033 | H 97% |
| 86 | 46.55 to 47.46 | 0.60 | 0.13 | 0.031 | H 99% |
| 87 | 46.89 to 48.34 | 0.46 | 0.18 | 0.029 | H 98% |
| 88 | 47.23 to 48.53 | 0.82 | 0.05 | 0.028 | H 99% |
| 89 | 48.85 to 49.49 | 0.48 | 0.13 | 0.024 | H 98% |
| 90 | 49.28 to 49.86 | 0.57 | 0.08 | 0.023 | H 98% |
| 91 | 49.72 to 50.72 | 0.58 | 0.06 | 0.021 | H 98% |
| 92 | 49.78 to 51.01 | 0.65 | 0.07 | 0.020 | H 98% |
| 93 | 51.06 to 53.49 | 0.68 | 0.04 | 0.017 | H 99% |
| 94 | 51.42 to 53.81 | 0.72 | 0.03 | 0.016 | H 99% |
| 95 | 52.26 to 54.99 | 0.53 | 0.03 | 0.013 | H 99% |
| 96 | 54.15 to 55.52 | 0.56 | 0.04 | 0.012 | H 99% |
| 97 | 56.16 to 56.69 | 0.53 | 0.05 | 0.010 | H 99% |
| 98 | 56.25 to 56.88 | 0.52 | 0.03 | 0.010 | H 99% |
| 99 | 58.79 to 59.24 | 0.53 | 0.01 | 0.007 | H 99% |
| 100 | 59.09 to 59.64 | 0.52 | 0.01 | 0.007 | H 99% |
| 101 | 128.59 to 128.60 | −0.02 | 0.00 | 0.000 | H 100% |
| 102 | 129.24 to 129.26 | −0.03 | 0.00 | 0.000 | H 100% |

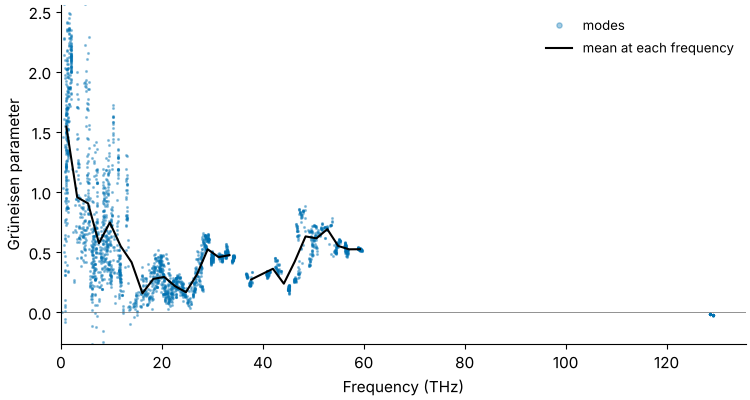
The volume Grüneisen parameters of 2,500 modes of F1 picked at random from the mesh, of which 17 lie outside the plot. A positive one softens as the crystal swells. Modes with a negative one hold 1.7% of the heat capacity at 300 K.

#### Expansion to first order

Warming at a fixed cell builds up a thermal pressure, positive in compression, whose slope with temperature is Σ c·γᵢ/V over the modes, where c is a mode's heat capacity. Letting the cell yield turns that into α = S·Σ c·γ/V. At 300 K, Cv = 1.4663 k per atom and V = 12.264 Å³ per atom, so Cv/V = 1.6508 MPa/K.

| Direction | γ, weighted by heat capacity | Thermal pressure's slope (MPa/K) | α (10⁻⁶/K) |
| --- | --- | --- | --- |
| xx | 0.837 | 1.382 | 13.90 |
| yy | 0.850 | 1.404 | 15.56 |
| zz | 0.787 | 1.299 | 29.96 |
| yz | 0.236 | 0.390 | 32.70 |
| xz | −0.027 | −0.045 | −7.13 |
| xy | 0.078 | 0.129 | 9.86 |

The first three add up to a volume coefficient of 59.4×10⁻⁶/K, and the shears are engineering strains. The tensor's principal values are 1.8, 17.0, 40.6×10⁻⁶/K. Zero-point motion alone swells the static cell by 3.23% in volume. The heat capacity at constant pressure adds T·V·α·C·α, which is 0.0251 k per atom at 300 K.

| T (K) | γ = αBV/Cv | α along a (10⁻⁶/K) | along b | along c | α volume | Volume over the static one (%) | Cp (J/(K mol of atoms)) |
| --- | --- | --- | --- | --- | --- | --- | --- |
| 30 | 1.490 | 5.31 | −0.11 | 15.64 | 19.83 | 3.252 | 2.217 |
| 40 | 1.489 | 6.18 | 0.28 | 19.50 | 24.70 | 3.274 | 2.764 |
| 50 | 1.450 | 6.84 | 0.92 | 22.20 | 28.41 | 3.301 | 3.268 |
| 75 | 1.309 | 8.28 | 3.02 | 26.45 | 35.35 | 3.381 | 4.510 |
| 100 | 1.193 | 9.46 | 5.19 | 28.99 | 40.53 | 3.476 | 5.684 |
| 125 | 1.109 | 10.35 | 7.13 | 30.68 | 44.59 | 3.583 | 6.742 |
| 150 | 1.043 | 11.04 | 8.82 | 31.86 | 47.81 | 3.698 | 7.699 |
| 200 | 0.941 | 12.10 | 11.57 | 33.29 | 52.68 | 3.950 | 9.424 |
| 250 | 0.867 | 13.03 | 13.76 | 34.05 | 56.37 | 4.223 | 10.979 |
| 300 | 0.811 | 13.90 | 15.57 | 34.53 | 59.43 | 4.513 | 12.400 |
| 350 | 0.769 | 14.75 | 17.12 | 34.89 | 62.12 | 4.817 | 13.697 |
| 400 | 0.738 | 15.55 | 18.46 | 35.19 | 64.53 | 5.134 | 14.877 |
| 450 | 0.713 | 16.32 | 19.62 | 35.47 | 66.71 | 5.462 | 15.946 |
| 500 | 0.694 | 17.03 | 20.64 | 35.73 | 68.68 | 5.800 | 16.911 |
| 600 | 0.667 | 18.29 | 22.30 | 36.20 | 72.04 | 6.505 | 18.558 |
| 700 | 0.649 | 19.34 | 23.57 | 36.58 | 74.71 | 7.239 | 19.888 |

Under 30 K the mesh is too coarse for the few modes that count. By 800 K the strain from warming has passed 1.7% in the mean or 3% in one direction, and a theory of first order gives no value.

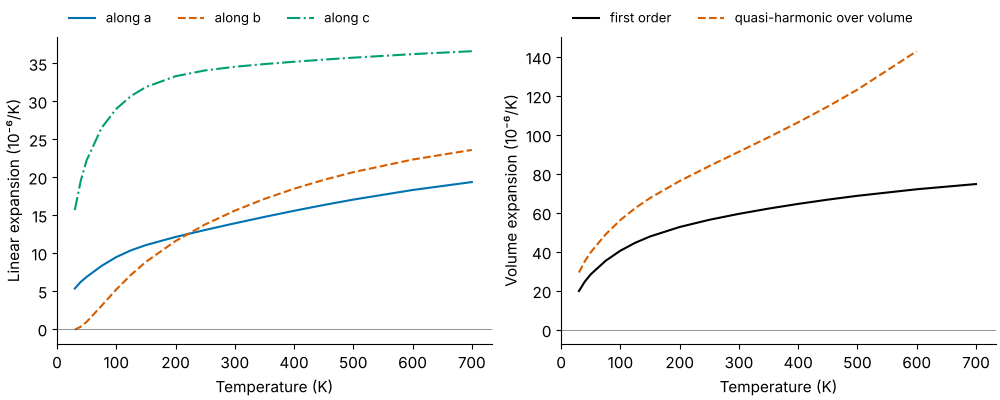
The coefficients of thermal expansion of F1, along the conventional cell's axes to first order (left) and of its volume (right). The first-order curves end before the strain from warming passes 1.7% in the mean or 3% in one direction. The quasi-harmonic curve ends where its least free energy leaves the volumes in the fit, or at 1,000 K.

#### The quasi-harmonic approximation over volume

At each of these volumes the cell's shape and the atoms were relaxed in the static potential, and the phonons were calculated again. Energies are in meV per atom, the static one being measured from the static minimum.

| Change (%) | Volume (Å³/atom) | Static energy | Static pressure (GPa) | Lowest mode (THz) | Mean (THz) | Phonons' free energy at 0 K | 300 K | 600 K | 900 K | In the fit |
| --- | --- | --- | --- | --- | --- | --- | --- | --- | --- | --- |
| −3.5 | 11.834 | 1.14 | 0.888 | 0.29 | 25.079 | 155.58 | 131.03 | 67.66 | −23.73 | yes |
| −2.0 | 12.018 | 0.36 | 0.483 | 0.27 | 24.927 | 154.63 | 129.64 | 65.62 | −26.50 | yes |
| −1.0 | 12.141 | 0.09 | 0.233 | 0.26 | 24.825 | 154.00 | 128.74 | 64.29 | −28.31 | yes |
| 0.0 | 12.264 | 0.00 | 0.000 | 0.27 | 24.735 | 153.44 | 127.96 | 63.18 | −29.80 | yes |
| 1.0 | 12.386 | 0.08 | −0.218 | 0.25 | 24.645 | 152.89 | 127.18 | 62.04 | −31.34 | yes |
| 2.0 | 12.509 | 0.33 | −0.422 | 0.23 | 24.558 | 152.35 | 126.39 | 60.87 | −32.94 | yes |
| 3.5 | 12.693 | 0.98 | −0.700 | 0.23 | 24.434 | 151.58 | 125.22 | 59.12 | −35.34 | yes |
| 5.0 | 12.877 | 1.93 | −0.946 | 0.22 | 24.318 | 150.85 | 124.08 | 57.36 | −37.77 | yes |
| 7.0 | 13.122 | 3.59 | −1.223 | 0.19 | 24.176 | 149.98 | 122.55 | 54.94 | −41.17 | yes |
| 9.5 | 13.429 | 6.18 | −1.460 | 0.16 | 24.043 | 149.15 | 120.96 | 52.32 | −44.90 | yes |

The static energy is fitted by a third-order Birch–Murnaghan curve, which gives the calculated pressures within 0.04 GPa, and the phonons' free energy by a parabola, which misses it at 300 K by at most 0.075 meV per atom. Their sum F is least at the equilibrium volume. There B = V·∂²F/∂V², α = (∂s/∂V)/B with s the entropy, and Cp = Cv + T·V·B·α².

| T (K) | Volume (Å³/atom) | B (GPa) | α volume (10⁻⁶/K) | The same to first order | Cp (J/(K mol of atoms)) |
| --- | --- | --- | --- | --- | --- |
| 0 | 12.6550 | 21.5 | 0.0 | 0.0 | 0.000 |
| 50 | 12.6690 | 21.2 | 39.7 | 28.4 | 3.373 |
| 75 | 12.6833 | 21.0 | 48.9 | 35.3 | 4.635 |
| 100 | 12.7001 | 20.7 | 56.3 | 40.5 | 5.825 |
| 125 | 12.7188 | 20.5 | 62.4 | 44.6 | 6.893 |
| 150 | 12.7395 | 20.2 | 67.6 | 47.8 | 7.860 |
| 200 | 12.7853 | 19.5 | 76.3 | 52.7 | 9.611 |
| 250 | 12.8368 | 18.9 | 83.9 | 56.4 | 11.209 |
| 300 | 12.8930 | 18.2 | 91.3 | 59.4 | 12.687 |
| 350 | 12.9543 | 17.5 | 98.7 | 62.1 | 14.055 |
| 400 | 13.0209 | 16.7 | 106.4 | 64.5 | 15.320 |
| 450 | 13.0930 | 16.0 | 114.5 | 66.7 | 16.489 |
| 500 | 13.1712 | 15.2 | 123.2 | 68.7 | 17.570 |
| 600 | 13.3473 | 13.6 | 142.9 | 72.0 | 19.517 |

By 700 K the least free energy has left the volumes in the fit, and no value is given.

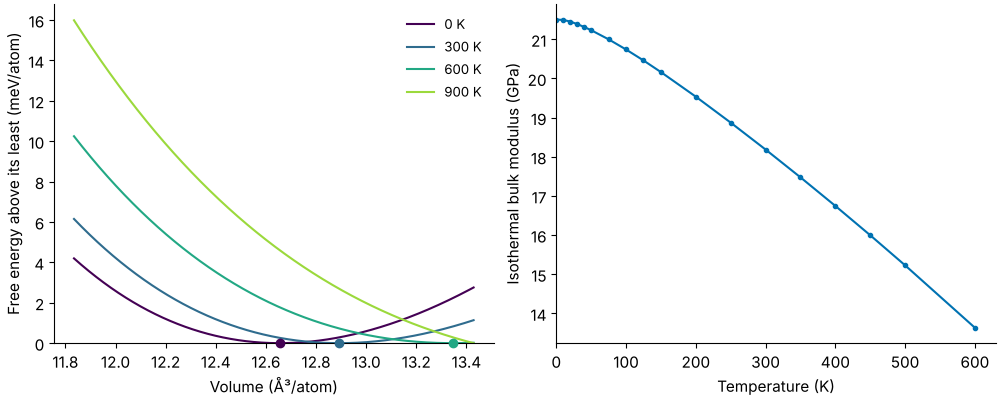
The fitted quasi-harmonic free energy of F1 against volume, each curve measured from its own lowest value, with a dot on each minimum that lies inside the range (left). The bulk modulus is the curvature at the minimum (right).

#### Error bars

The first-order calculation was repeated with a supercell of 1462 atoms, a mesh of 8×6×4 and strains of ±1.0%. Its lowest mode is 0.22 THz. At 300 K the two runs give the following.

| Run | α along a (10⁻⁶/K) | along b | along c | α volume | γ = αBV/Cv | Static B (GPa) | Cp (J/(K mol of atoms)) | Entropy (J/(K mol of atoms)) |
| --- | --- | --- | --- | --- | --- | --- | --- | --- |
| Main | 13.90 | 15.57 | 34.53 | 59.43 | 0.81 | 22.53 | 12.40 | 15.35 |
| Repeated | 13.74 | 18.93 | 33.21 | 64.75 | 0.89 | 22.57 | 12.42 | 15.35 |

The fit over volume was repeated without an outer volume.

| Fit | B (GPa) | α volume (10⁻⁶/K) |
| --- | --- | --- |
| All volumes | 18.18 | 91.30 |
| Without the smallest | 17.79 | 93.81 |
| Without the largest | 18.32 | 90.13 |

The potential was tested against r²SCAN+rVV10 in a cell of 34 atoms of F1, at rest and with every atom moved at random by about 0.06 Å along each axis, one way and then the opposite way. The part of the forces that changes sign is harmonic, and the part that keeps its sign is anharmonic.

| Part | DFT's rms force (eV/Å) | The potential's over DFT's, by least squares | Rms miss |
| --- | --- | --- | --- |
| Harmonic | 1.1482 | 1.00 | 1% |
| Anharmonic | 0.4907 | 1.00 | 1% |

Scaling each set of constants to match DFT gives a further row. The expansion goes as the cubic constants over the square of the harmonic ones, γ as their plain ratio, B as the harmonic ones, and the entropy as −1.5R times their logarithm.

| Value | Source | Arithmetic | Change |
| --- | --- | --- | --- |
| Volume expansion, first order (10⁻⁶/K) | supercell, mesh and strain | 64.75 − 59.43 | 5.32 |
| Volume expansion, first order (10⁻⁶/K) | the two theories | 91.30 − 59.43 | 31.87 |
| Volume expansion, first order (10⁻⁶/K) | the potential against DFT | 59.43 × (1.00²/1.00 − 1) | 0.00 |
| Volume expansion, quasi-harmonic over volume (10⁻⁶/K) | the two theories | 59.43 − 91.30 | −31.87 |
| Volume expansion, quasi-harmonic over volume (10⁻⁶/K) | the fit's range | 93.81 − 91.30 | 2.51 |
| Volume expansion, quasi-harmonic over volume (10⁻⁶/K) | the potential against DFT | 91.30 × (1.00²/1.00 − 1) | 0.00 |
| Grüneisen parameter, αBV/Cv | supercell, mesh and strain | 0.89 − 0.81 | 0.08 |
| Grüneisen parameter, αBV/Cv | the two theories | 31.87 × 0.0136, which is BV/Cv in 10⁶ K | 0.43 |
| Grüneisen parameter, αBV/Cv | the potential against DFT | 0.81 × (1.00/1.00 − 1) | 0.00 |
| Cp (J/(K mol of atoms)) | supercell, mesh and strain | 12.42 − 12.40 | 0.02 |
| Cp (J/(K mol of atoms)) | the expansion's bar | 2 × 32.31/59.43 × 0.21, which is Cp − Cv | 0.23 |
| Vibrational entropy (J/(K mol of atoms)) | supercell, mesh and strain | 15.35 − 15.35 | 0.00 |
| Vibrational entropy (J/(K mol of atoms)) | the potential against DFT | 1.5R × ln 1.00 | 0.00 |
| Static bulk modulus (GPa) | supercell, mesh and strain | 22.57 − 22.53 | 0.04 |
| Static bulk modulus (GPa) | the potential against DFT | 22.53 × (1/1.00 − 1) | 0.00 |
| Bulk modulus, quasi-harmonic over volume (GPa) | the fit's range | 17.79 − 18.18 | −0.39 |
| Bulk modulus, quasi-harmonic over volume (GPa) | the potential against DFT | 18.18 × (1/1.00 − 1) | 0.00 |

A value's bar is the root of the sum of the squares of its changes, and at least one in the last place that is printed.

### The polymorph's values

| At 300 K | Value | Error bar | The bar covers |
| --- | --- | --- | --- |
| Volume expansion, first order (10⁻⁶/K) | 59.4 | ±32.3 | supercell, mesh and strain; the two theories; the potential against DFT |
| Volume expansion, quasi-harmonic over volume (10⁻⁶/K) | 91.3 | ±32.0 | the two theories; the fit's range; the potential against DFT |
| Grüneisen parameter, αBV/Cv | 0.81 | ±0.44 | supercell, mesh and strain; the two theories; the potential against DFT |
| Cp (J/(K mol of atoms)) | 12.40 | ±0.23 | supercell, mesh and strain; the expansion's bar |
| Vibrational entropy (J/(K mol of atoms)) | 15.35 | ±0.01 | supercell, mesh and strain; the potential against DFT |
| Static bulk modulus (GPa) | 22.5 | ±0.1 | supercell, mesh and strain; the potential against DFT |
| Bulk modulus, quasi-harmonic over volume (GPa) | 18.2 | ±0.4 | the fit's range; the potential against DFT |
| Cp (J/(g K)) | 0.494 | ±0.009 | supercell, mesh and strain; the expansion's bar |
| Debye temperature of the hot limit, from the mean square frequency (K) | 2079 | not calculated | nothing |

The linear expansion of F1 at 300 K, to first order and in 10⁻⁶/K, is:

| Run | Along a | Along b | Along c | Least principal value | Middle | Greatest |
| --- | --- | --- | --- | --- | --- | --- |
| Main | 13.9 | 15.6 | 34.5 | 1.8 | 17.0 | 40.6 |
| Repeated with other settings | 13.7 | 18.9 | 33.2 | 3.8 | 18.0 | 42.9 |

As a test, six supercells were drawn from the harmonic phonons' own distribution of displacements, with zero-point motion. This is the rms force that the harmonic constants miss in them, as a share of the whole, at the first of 100, 300 and 600 K where it passes 40%. The test's supercell is smaller than the phonons', and has harmonic constants of its own. A large share need not shift an element's mean frequency much.

| T (K) | All atoms of F1 | H | Al | Cs | Hg |
| --- | --- | --- | --- | --- | --- |
| 100 | 72% | 78% | 42% | 46% | 33% |

No bar covers anharmonicity beyond the quasi-harmonic level or the functional's error. The test against DFT enters only as overall ratios of the forces in a fixed cell, and strains nothing, so the potential's error can be far over these bars, most of all in the bulk modulus. In F1 72% of the rms force at 100 K isn't harmonic, so its values at that temperature and above are rough. No separate long-range electric term is added to the phonons, so the splitting of longitudinal from transverse optical modes is missing at Γ and rough near it. Values above room temperature assume that the phase survives.

## Optical properties of CsAl3HgH12 in polymorph F1

Values are for ordering F1-1 (P1) alone. It stands for 96% of this polymorph's weight at 300 K, which includes any orderings that have no DFT of their own.

#### Set-up

The cell has 34 atoms, and these vectors in Å, which fix the axes x, y and z and all fractional coordinates: a₁ = (5.8222, 0.0028, 0.0021); a₂ = (0.0124, 7.8691, -0.0092); a₃ = (0.0254, 1.4050, 9.1827). The ground state is that of r²SCAN+rVV10 in VASP, at 600 eV on a 3×2×2 mesh, with 100 valence electrons.

```
       N       E                     dE             d eps       ncg     rms          rms(c)
DAV:   1    -0.275883895775E+03   -0.27588E+03   -0.34493E+00  1584   0.996E+00    0.396E+00
DAV:   2    -0.275867606086E+03    0.16290E-01   -0.26586E-01  2104   0.292E+00    0.317E+00
DAV:   3    -0.275858465240E+03    0.91408E-02   -0.10794E-01  2032   0.224E+00    0.576E-01
DAV:   4    -0.275857153286E+03    0.13120E-02   -0.33332E-02  1912   0.126E+00    0.622E-01
DAV:   5    -0.275857383961E+03   -0.23068E-03   -0.24168E-03  2072   0.244E-01    0.277E-01
DAV:   6    -0.275857452663E+03   -0.68702E-04   -0.66700E-04  2136   0.205E-01    0.195E-01
DAV:   7    -0.275857578100E+03   -0.12544E-03   -0.12994E-04  1640   0.617E-02    0.407E-02
DAV:   8    -0.275857556189E+03    0.21911E-04   -0.40050E-05  1544   0.415E-02    0.240E-02
DAV:   9    -0.275857553887E+03    0.23018E-05   -0.14406E-05  1024   0.186E-02
   1 F= -.27585755E+03 E0= -.27585755E+03  d E =-.779689E-35
```

Its density was then held while many empty bands were found on other meshes. ε₂ is the sum of the squared dipoles of all the vertical transitions at each energy, integrated by tetrahedra, and ε₁ follows from it by the Kramers–Kronig relation. This treats electrons and holes as independent, so it has no excitons, no local fields and no transitions that need a phonon. These are the optical run's main settings.

```
ENCUT = 600
NBANDS = 179
ISMEAR = -5
SIGMA = 0.03
METAGGA = R2SCAN
LUSE_VDW = True
BPARAM = 11.95
CPARAM = 0.0093
ICHARG = 11
LOPTICS = True
OMEGAMAX = 120
NEDOS = 12001
CSHIFT = 1e-06
```

#### Convergence

On the 4×3×2 mesh VASP's real part begins with the static tensor:

```
  frequency dependent      REAL DIELECTRIC FUNCTION (independent particle, no local field effects) density-density
     E(ev)        X           Y           Z          XY          YZ          ZX
    0.000000    4.222786    4.010252    3.874276   -0.039123   -0.022154   -0.005636
```

On the 5×4×3 mesh VASP's real part begins with the static tensor:

```
  frequency dependent      REAL DIELECTRIC FUNCTION (independent particle, no local field effects) density-density
     E(ev)        X           Y           Z          XY          YZ          ZX
    0.000000    4.231206    4.022819    3.876505   -0.039598   -0.023263   -0.006068
```

| Mesh | Distinct points | Bands | Complete to (eV) | Least direct gap (eV) | ε₁(0) along x | Along y | Along z | Mean |
| --- | --- | --- | --- | --- | --- | --- | --- | --- |
| 4×3×2 | 14 | 184 | 23.48 | 3.145 | 4.223 | 4.010 | 3.874 | 4.036 |
| 5×4×3 | 31 | 192 | 24.56 | 3.104 | 4.231 | 4.023 | 3.877 | 4.044 |

A run is complete up to its top band's lowest level, measured from the valence top. VASP rounds the number of bands up to suit its processors, so two meshes can have unlike numbers. The finer mesh is the one used from here on. As a check, the static limit was also summed directly from the dipoles at the mesh's points, as ε = 1 + (8π e²/V) Σ w r²/ΔE, where r² is the squared dipole as a mean over x, y and z, with e² = 14.400 eV Å, V = 420.79 Å³ and w each point's weight with its spins. That gives 4.051, against 4.044 from VASP. Up to 21 eV, where both runs are complete, this sum is 4.001 on the coarser mesh and 3.998 on the finer. The table shows how this sum and the oscillator strengths build up with the transitions' energy.

| Up to (eV) | ε₁(0) so far | Electrons' worth of strength |
| --- | --- | --- |
| 4 | 1.207 | 0.80 |
| 5 | 1.622 | 3.44 |
| 6 | 2.137 | 8.16 |
| 7 | 2.572 | 13.77 |
| 8 | 2.969 | 20.57 |
| 9 | 3.259 | 26.93 |
| 10 | 3.444 | 31.97 |
| 11 | 3.560 | 35.88 |
| 12 | 3.655 | 39.69 |
| 14 | 3.793 | 46.78 |
| 16 | 3.891 | 53.46 |
| 18 | 3.955 | 58.98 |
| 20 | 3.987 | 62.52 |
| 22 | 4.006 | 65.05 |
| 24 | 4.021 | 67.42 |
| 26 | 4.033 | 69.67 |
| 28 | 4.042 | 71.76 |
| 30 | 4.049 | 73.47 |
| all | 4.051 | 75.16 |

A complete set of bands would give about the cell's 100 electrons, so 25 are missing, all in transitions above 24.56 eV. One electron's strength at the energy ΔE adds (4π e² ħ²/mV)/ΔE² = 3.28 eV²/ΔE² to the static permittivity. So the permittivity here is too low, by at most 25 × 3.28/24.56² = 0.13, and by less as far as those transitions lie higher.

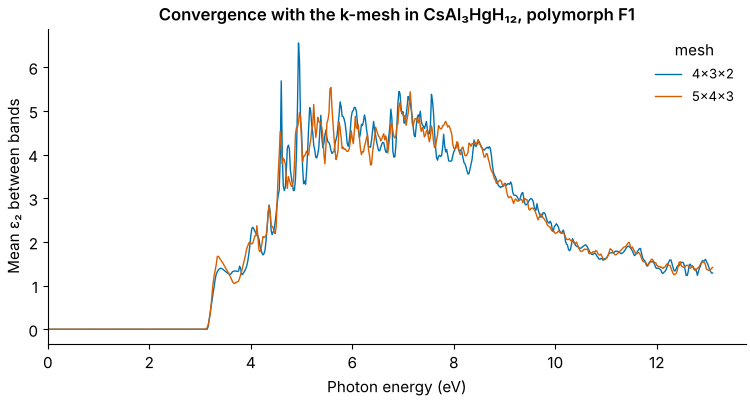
The mean ε₂ of transitions between bands on each k-mesh, as calculated, with no shift and no further smoothing.

#### The gap

The band edges were sought on the finer mesh and in a further run at the held density, at Γ and at the band edges' own points. These are VASP's levels in eV round the gap, where the edges and the least direct gap lie.

```
 k-point     2 :       0.0000    0.0000    0.0000
  band No.  band energies     occupation
     49       0.0294      2.00000
     50       0.8942      2.00000
     51       4.0391      0.00000
     52       4.1611      0.00000
 k-point     1 :       0.0000    0.5000    0.0000
  band No.  band energies     occupation
     49       0.1650      2.00000
     50       0.7789      2.00000
     51       3.8830      0.00000
     52       4.3774      0.00000
```

So r²SCAN+rVV10 has the valence top at Γ and the conduction bottom at (0, 0.5, 0), and its gap is 3.8830 − 0.8942 = 2.989 eV. The least direct gap is 3.104 eV, at (0, 0.5, 0).

A semilocal functional tends to make gaps too narrow, so the levels were calculated again in the hybrid HSE06. A gap needs fewer k-points than a spectrum does. It was run at 500 eV on a 3×2×2 mesh, with the band edges' own points added at no weight where the mesh lacks them. r²SCAN was run first with the same settings and no rVV10, to give the starting orbitals and a gap to compare with.

```
 k-point     1 :       0.0000    0.0000    0.0000
  band No.  band energies     occupation
     49       0.0434      2.00000
     50       0.9047      2.00000
     51       4.1048      0.00000
     52       4.2143      0.00000
 k-point     3 :       0.0000    0.5000    0.0000
  band No.  band energies     occupation
     49       0.1806      2.00000
     50       0.7918      2.00000
     51       3.9350      0.00000
     52       4.4576      0.00000
```

Its gap is 3.9350 − 0.9047 = 3.030 eV, and its least direct gap among these few points 3.143 eV. The hybrid then took these settings and cycles.

```
ENCUT = 500
NBANDS = 64
GGA = PE
LHFCALC = True
HFSCREEN = 0.20787
PRECFOCK = Fast
```

```
       N       E                     dE             d eps       ncg     rms          rms(c)
DAV:   1    -0.127025530399E+03   -0.12703E+03   -0.27507E+00  1424   0.752E+00    0.216E+01
DAV:   2    -0.127047288652E+03   -0.21758E-01   -0.12851E-01  1600   0.166E+00    0.190E+01
DAV:   3    -0.127042161984E+03    0.51267E-02   -0.77126E-03  1744   0.454E-01    0.151E+01
DAV:   4    -0.127039440294E+03    0.27217E-02   -0.27680E-03  1504   0.209E-01    0.116E+01
DAV:   5    -0.127038308030E+03    0.11323E-02   -0.13663E-03  1440   0.129E-01    0.879E+00
DAV:   6    -0.127037839937E+03    0.46809E-03   -0.57586E-04  1184   0.810E-02    0.661E+00
DAV:   7    -0.127037638912E+03    0.20103E-03   -0.25446E-04  1008   0.675E-02
   1 F= -.12703764E+03 E0= -.12703764E+03  d E =-.762772E-15
```

These are its levels at every point that was run.

```
 k-point     1 :       0.0000    0.0000    0.0000
  band No.  band energies     occupation
     49      -0.3123      2.00000
     50       0.6962      2.00000
     51       4.2117      0.00000
     52       4.3268      0.00000
 k-point     2 :       0.3333    0.0000    0.0000
  band No.  band energies     occupation
     49      -0.2701      2.00000
     50       0.1639      2.00000
     51       4.5147      0.00000
     52       4.8778      0.00000
 k-point     3 :       0.0000    0.5000    0.0000
  band No.  band energies     occupation
     49      -0.2089      2.00000
     50       0.6788      2.00000
     51       4.0401      0.00000
     52       4.6325      0.00000
 k-point     4 :       0.3333    0.5000    0.0000
  band No.  band energies     occupation
     49      -0.0581      2.00000
     50       0.0832      2.00000
     51       4.6483      0.00000
     52       4.7693      0.00000
 k-point     5 :       0.0000    0.0000    0.5000
  band No.  band energies     occupation
     49       0.0897      2.00000
     50       0.4024      2.00000
     51       4.1751      0.00000
     52       4.6601      0.00000
 k-point     6 :       0.3333    0.0000    0.5000
  band No.  band energies     occupation
     49      -0.0305      2.00000
     50       0.1065      2.00000
     51       4.5744      0.00000
     52       4.7389      0.00000
 k-point     7 :       0.0000    0.5000    0.5000
  band No.  band energies     occupation
     49      -0.0175      2.00000
     50       0.5951      2.00000
     51       4.1118      0.00000
     52       4.4526      0.00000
 k-point     8 :       0.3333    0.5000    0.5000
  band No.  band energies     occupation
     49      -0.0948      2.00000
     50       0.1613      2.00000
     51       4.5924      0.00000
     52       4.7012      0.00000
 k-point     9 :       0.0000    0.3333    0.0000
  band No.  band energies     occupation
     49      -0.1657      2.00000
     50       0.6575      2.00000
     51       4.0989      0.00000
     52       4.5696      0.00000
```

The valence top lies at Γ and the conduction bottom at (0, 0.5, 0), so the gap is 4.0401 − 0.6962 = 3.344 eV. Among these points the least direct gap is 3.361 eV, at (0, 0.5, 0). At the same settings the hybrid thus changes the gap by +0.314 eV. Those settings, with no rVV10, a lower cutoff and fewer points, take the gap from r²SCAN+rVV10's 2.989 to 3.030 eV, which no error bar here covers. Against the gap of the spectrum's own bands, HSE06's lies 3.3439 − 2.9888 = 0.3551 eV higher. Moving all their empty levels up by that puts their least direct gap at 3.104 + 0.355 = 3.46 eV.

For an error bar both were run again on a 2×2×1 mesh. First r²SCAN, then HSE06:

```
 k-point     1 :       0.0000    0.0000    0.0000
  band No.  band energies     occupation
     49       0.0354      2.00000
     50       0.9056      2.00000
     51       4.1052      0.00000
     52       4.2050      0.00000
 k-point     3 :       0.0000    0.5000    0.0000
  band No.  band energies     occupation
     49       0.1774      2.00000
     50       0.7858      2.00000
     51       3.9262      0.00000
     52       4.4543      0.00000
```

```
 k-point     1 :       0.0000    0.0000    0.0000
  band No.  band energies     occupation
     49      -0.3237      2.00000
     50       0.6767      2.00000
     51       4.2194      0.00000
     52       4.3318      0.00000
 k-point     3 :       0.0000    0.5000    0.0000
  band No.  band energies     occupation
     49      -0.2154      2.00000
     50       0.6504      2.00000
     51       4.0452      0.00000
     52       4.6278      0.00000
```

Here the gaps are 3.9262 − 0.9056 = 3.021 eV and 4.0452 − 0.6767 = 3.369 eV, so the hybrid's change is +0.348 eV. HSE06's gaps on the two meshes differ by |3.3439 − 3.3685| = 0.0246 eV.

Heavy atoms' orbitals make up part of the band edges, so r²SCAN was also run with spinors and spin–orbit coupling, self-consistently on a 2×2×2 mesh with the band edges' own points added. These are the edges without the coupling, and then with it, where each level holds one electron.

```
 k-point     1 :       0.0000    0.0000    0.0000
  band No.  band energies     occupation
     49       0.0447      2.00000
     50       0.9086      2.00000
     51       4.1057      0.00000
     52       4.2131      0.00000
 k-point     3 :       0.0000    0.5000    0.0000
  band No.  band energies     occupation
     49       0.1855      2.00000
     50       0.7917      2.00000
     51       3.9342      0.00000
     52       4.4584      0.00000
```

```
 k-point     1 :       0.0000    0.0000    0.0000
  band No.  band energies     occupation
     97       0.0424      1.00000
     98       0.0424      1.00000
     99       0.9048      1.00000
    100       0.9048      1.00000
    101       4.0558      0.00000
    102       4.0558      0.00000
    103       4.1215      0.00000
    104       4.1215      0.00000
 k-point     3 :       0.0000    0.5000    0.0000
  band No.  band energies     occupation
     97       0.1856      1.00000
     98       0.1856      1.00000
     99       0.7844      1.00000
    100       0.7844      1.00000
    101       3.7951      0.00000
    102       3.7951      0.00000
    103       4.4894      0.00000
    104       4.4894      0.00000
```

The gap goes from 3.9342 − 0.9086 = 3.026 eV to 3.7951 − 0.9048 = 2.890 eV, a change of -0.135 eV. Added to HSE06's gap, that gives 3.21 eV. The spectrum below leaves the coupling out.

#### Which transitions are allowed

A transition's oscillator strength along an axis is f = ΔE |r|² / (ħ²/2m), with r the dipole between its two states, read from VASP's file WAVEDER. It is added up over degenerate levels, for one spin. ħ²/2m is 3.810 eV Å². Here and below, physical constants are CODATA's. V1 is the highest filled band and C1 the lowest empty one. Here a transition counts as allowed if f reaches 0.05 along some axis, as forbidden if it stays under 0.001, and as weak in between. These are the lowest at the points of the further run, among those from at most the 11 highest filled bands to at most the 7 lowest empty ones, with r²SCAN+rVV10's own energies.

At (0, 0.5, 0):

| ΔE (eV) | From | To | r² along x, y, z (Å²) | f along x | f along y | f along z | Kind |
| --- | --- | --- | --- | --- | --- | --- | --- |
| 3.104 | V1 (Hg s 60% and H s 32%) | C1 (Hg p 72% and Cs d 13%) | 2.9050, 0.0086, 0.0001 | 2.3668 | 0.0070 | 0.0001 | allowed |
| 3.598 | V1 (Hg s 60% and H s 32%) | C2 (Hg p 54%, Cs d 16% and H s 12%) | 0.0083, 1.0676, 0.0018 | 0.0078 | 1.0084 | 0.0017 | allowed |
| 3.718 | V2 (H s 88%) | C1 (Hg p 72% and Cs d 13%) | 0.1360, 0.0017, 0.0003 | 0.1327 | 0.0017 | 0.0003 | allowed |
| 3.775 | V1 (Hg s 60% and H s 32%) | C3 (Hg p 38% and Al s 27%) | 0.0000, 0.1782, 0.1857 | 0.0000 | 0.1766 | 0.1840 | allowed |
| 3.885 | V3 (H s 65% and Hg s 21%) | C1 (Hg p 72% and Cs d 13%) | 0.2856, 0.0019, 0.0001 | 0.2912 | 0.0020 | 0.0001 | allowed |
| 4.212 | V2 (H s 88%) | C2 (Hg p 54%, Cs d 16% and H s 12%) | 0.0002, 0.0005, 0.0021 | 0.0003 | 0.0006 | 0.0023 | weak |
| 4.268 | V4 (H s 54% and Hg s 27%) | C1 (Hg p 72% and Cs d 13%) | 0.5733, 0.0023, 0.0001 | 0.6422 | 0.0026 | 0.0001 | allowed |
| 4.334 | V1 (Hg s 60% and H s 32%) | C4 (Al s 39% and Cs s 12%) | 0.0012, 0.0214, 0.2516 | 0.0014 | 0.0244 | 0.2862 | allowed |
| 4.380 | V3 (H s 65% and Hg s 21%) | C2 (Hg p 54%, Cs d 16% and H s 12%) | 0.0015, 0.8357, 0.0016 | 0.0017 | 0.9607 | 0.0018 | allowed |
| 4.389 | V2 (H s 88%) | C3 (Hg p 38% and Al s 27%) | 0.0000, 0.0297, 0.0001 | 0.0000 | 0.0343 | 0.0001 | weak |
| 4.509 | V5 (H s 75% and Al p 13%) | C1 (Hg p 72% and Cs d 13%) | 0.0886, 0.0010, 0.0006 | 0.1048 | 0.0011 | 0.0008 | allowed |
| 4.556 | V3 (H s 65% and Hg s 21%) | C3 (Hg p 38% and Al s 27%) | 0.0001, 0.0016, 0.0940 | 0.0001 | 0.0019 | 0.1124 | allowed |

At Γ:

| ΔE (eV) | From | To | r² along x, y, z (Å²) | f along x | f along y | f along z | Kind |
| --- | --- | --- | --- | --- | --- | --- | --- |
| 3.145 | V1 (H s 59% and Hg s 34%) | C1 (Al s 37%, Hg p 25% and Cs s 11%) | 0.0084, 0.0093, 0.0507 | 0.0069 | 0.0077 | 0.0419 | weak |
| 3.267 | V1 (H s 59% and Hg s 34%) | C2 (Hg p 72% and Cs d 14%) | 1.8022, 0.0002, 0.0004 | 1.5453 | 0.0002 | 0.0004 | allowed |
| 4.010 | V2 (H s 71% and Hg s 14%) | C1 (Al s 37%, Hg p 25% and Cs s 11%) | 0.0000, 0.0731, 0.5202 | 0.0000 | 0.0769 | 0.5474 | allowed |
| 4.123 | V1 (H s 59% and Hg s 34%) | C3 (Al s 38%, Al p 18% and H s 17%) | 0.0002, 0.0356, 0.0095 | 0.0002 | 0.0386 | 0.0102 | weak |
| 4.132 | V2 (H s 71% and Hg s 14%) | C2 (Hg p 72% and Cs d 14%) | 0.0076, 0.0000, 0.0015 | 0.0082 | 0.0001 | 0.0016 | weak |
| 4.299 | V3 (H s 44% and Hg s 43%) | C1 (Al s 37%, Hg p 25% and Cs s 11%) | 0.0033, 0.0784, 0.0627 | 0.0037 | 0.0884 | 0.0707 | allowed |
| 4.356 | V1 (H s 59% and Hg s 34%) | C4 (Hg p 26%, Cs d 24%, H s 13% and Hg s 11%) | 0.0000, 0.0096, 0.0781 | 0.0000 | 0.0109 | 0.0893 | allowed |
| 4.397 | V4 (H s 61% and Hg s 19%) | C1 (Al s 37%, Hg p 25% and Cs s 11%) | 0.0021, 0.0949, 0.2722 | 0.0024 | 0.1095 | 0.3142 | allowed |
| 4.421 | V3 (H s 44% and Hg s 43%) | C2 (Hg p 72% and Cs d 14%) | 0.8614, 0.0004, 0.0001 | 0.9994 | 0.0005 | 0.0002 | allowed |
| 4.429 | V5 (H s 79%) | C1 (Al s 37%, Hg p 25% and Cs s 11%) | 0.0007, 0.0920, 0.0725 | 0.0008 | 0.1070 | 0.0842 | allowed |
| 4.493 | V1 (H s 59% and Hg s 34%) | C5 (Cs d 30%, Hg p 21% and Hg s 11%) | 0.0019, 0.0017, 0.0781 | 0.0023 | 0.0020 | 0.0921 | allowed |
| 4.519 | V4 (H s 61% and Hg s 19%) | C2 (Hg p 72% and Cs d 14%) | 0.4229, 0.0000, 0.0013 | 0.5016 | 0.0001 | 0.0016 | allowed |

At (0, 0.333, 0):

| ΔE (eV) | From | To | r² along x, y, z (Å²) | f along x | f along y | f along z | Kind |
| --- | --- | --- | --- | --- | --- | --- | --- |
| 3.156 | V1 (Hg s 53% and H s 39%) | C1 (Hg p 72% and Cs d 13%) | 2.5392, 0.0038, 0.0003 | 2.1036 | 0.0031 | 0.0003 | allowed |
| 3.589 | V1 (Hg s 53% and H s 39%) | C2 (Hg p 33%, Al s 26% and Cs s 11%) | 0.0036, 0.0881, 0.1269 | 0.0034 | 0.0830 | 0.1196 | allowed |
| 3.746 | V2 (H s 86%) | C1 (Hg p 72% and Cs d 13%) | 0.0340, 0.0018, 0.0002 | 0.0334 | 0.0017 | 0.0002 | weak |
| 3.801 | V1 (Hg s 53% and H s 39%) | C3 (Hg p 48%, Al s 12%, Cs d 12% and H s 11%) | 0.0030, 0.5270, 0.0575 | 0.0030 | 0.5257 | 0.0573 | allowed |
| 3.959 | V3 (H s 63% and Hg s 23%) | C1 (Hg p 72% and Cs d 13%) | 0.3096, 0.0030, 0.0001 | 0.3217 | 0.0031 | 0.0001 | allowed |
| 4.178 | V2 (H s 86%) | C2 (Hg p 33%, Al s 26% and Cs s 11%) | 0.0001, 0.0041, 0.0128 | 0.0001 | 0.0045 | 0.0140 | weak |
| 4.281 | V4 (H s 57% and Hg s 25%) | C1 (Hg p 72% and Cs d 13%) | 0.7407, 0.0006, 0.0002 | 0.8322 | 0.0007 | 0.0002 | allowed |
| 4.390 | V2 (H s 86%) | C3 (Hg p 48%, Al s 12%, Cs d 12% and H s 11%) | 0.0002, 0.0016, 0.0185 | 0.0002 | 0.0019 | 0.0213 | weak |
| 4.392 | V3 (H s 63% and Hg s 23%) | C2 (Hg p 33%, Al s 26% and Cs s 11%) | 0.0008, 0.1758, 0.1424 | 0.0009 | 0.2027 | 0.1642 | allowed |
| 4.484 | V1 (Hg s 53% and H s 39%) | C4 (Al s 31%, Hg p 18% and Cs s 11%) | 0.0006, 0.0405, 0.1684 | 0.0006 | 0.0477 | 0.1982 | allowed |
| 4.582 | V5 (H s 65% and Al p 13%) | C1 (Hg p 72% and Cs d 13%) | 0.2109, 0.0021, 0.0011 | 0.2536 | 0.0025 | 0.0014 | allowed |
| 4.604 | V3 (H s 63% and Hg s 23%) | C3 (Hg p 48%, Al s 12%, Cs d 12% and H s 11%) | 0.0008, 0.7914, 0.0374 | 0.0009 | 0.9563 | 0.0452 | allowed |

The lowest transition, at (0, 0.5, 0), goes from Hg s 60% and H s 32% to Hg p 72% and Cs d 13%. It is allowed, with f = 2.367 along x.

#### The spectrum

These are rows of VASP's imaginary part, every 0.1 eV and then every 0.5, on the 5×4×3 mesh, from just under the gap, before any shift.

```
  frequency dependent IMAGINARY DIELECTRIC FUNCTION (independent particle, no local field effects) density-density
     E(ev)      X         Y         Z        XY        YZ        ZX
    2.900000    0.000000    0.000000    0.000000    0.000000    0.000000    0.000000
    3.000000    0.000000    0.000000    0.000000    0.000000    0.000000    0.000000
    3.100000    0.000000    0.000000    0.000000    0.000000    0.000000    0.000000
    3.200000    1.088228    0.009961    0.006602   -0.047404    0.001568   -0.004586
    3.300000    4.028487    0.037059    0.023326   -0.133286    0.003765   -0.019896
    3.400000    4.681433    0.070459    0.046002   -0.108796    0.004340   -0.011255
    3.500000    3.956270    0.175574    0.096145   -0.071598    0.015731   -0.011438
    3.600000    3.022185    0.411371    0.157198   -0.034087    0.012113   -0.016173
    3.700000    2.201360    0.761615    0.244621   -0.044547   -0.013034   -0.046921
    3.800000    2.275414    1.115013    0.355116   -0.085778   -0.025603   -0.046748
    3.900000    2.603783    1.892109    0.693571   -0.042967    0.004347   -0.058874
    4.000000    2.079034    2.665026    1.144149   -0.090904    0.032946    0.030715
    4.100000    1.627323    3.256965    1.495388   -0.148718    0.207291    0.076326
    4.200000    1.169289    2.735989    1.633415   -0.069298    0.208918    0.002581
    4.300000    1.734150    2.917312    1.795579   -0.016001    0.370959   -0.098252
    4.400000    2.383110    2.950221    1.739538   -0.135835    0.373084   -0.035341
    4.500000    2.246529    2.710574    1.949387   -0.107617    0.146543    0.037202
    4.600000    4.218685    3.667871    3.991323   -0.148090   -0.172068    0.089011
    4.700000    2.378558    3.403181    4.498413    0.045593   -0.038045   -0.062451
    4.800000    2.429746    3.113556    4.249484   -0.078800   -0.175845   -0.034278
    4.900000    3.209821    4.000750    6.481938   -0.077939    0.275899    0.144338
    5.000000    3.872800    4.626797    4.431819   -0.039580    0.478958   -0.099430
    5.100000    3.243244    4.723687    4.331776   -0.090271   -0.062850   -0.014898
    5.200000    3.570886    4.227593    6.509749   -0.013713   -0.666358   -0.074919
    5.300000    3.852025    4.930358    4.974886   -0.105285   -0.402546   -0.056924
    5.400000    4.846019    4.378786    4.425125    0.055701   -0.525910    0.167242
    5.500000    5.468632    4.133302    4.664605   -0.056853    0.034478    0.095699
    5.600000    6.333146    4.695291    4.164397   -0.194287   -0.311268    0.067118
    5.700000    4.132267    4.114332    3.477847   -0.044619   -0.481461    0.033873
    5.800000    4.561835    4.122406    3.681688    0.059703   -0.573435   -0.105877
    5.900000    5.095877    3.911524    3.187752    0.062240   -0.162088   -0.052474
    6.000000    4.783030    4.345085    3.747317   -0.003217   -0.205840   -0.123405
    6.100000    5.462949    4.623779    3.688477   -0.011300   -0.112592   -0.112862
    6.200000    4.119321    4.931147    3.226494   -0.025503    0.104823    0.029662
    6.300000    4.736860    5.155352    3.648008   -0.212403   -0.175472    0.128541
    6.400000    4.457631    3.986327    3.789987   -0.161917    0.009676    0.000136
    6.500000    5.222053    4.115633    4.126996   -0.047151    0.218794    0.125904
    6.600000    4.629353    4.462115    4.184136   -0.024655    0.236972    0.123033
    6.700000    4.134269    3.990048    3.863528    0.024155    0.318519   -0.179449
    6.800000    4.451477    4.837091    4.332714    0.007008    0.103423   -0.062481
    6.900000    4.623166    4.893850    4.616707   -0.189429    0.198141   -0.076213
    7.000000    5.778824    4.611488    4.438445   -0.011714    0.142856    0.152304
    7.100000    5.111603    5.087964    4.611361   -0.008730    0.328464    0.063848
    7.200000    4.667600    4.788900    4.438039   -0.029863    0.162081    0.141160
    7.300000    5.067292    4.683062    4.392296    0.018606    0.076355    0.000305
    7.400000    4.634292    4.690959    4.474214    0.047772    0.046522   -0.130487
    7.500000    4.183502    4.572490    4.443113   -0.019702   -0.286053   -0.030374
    7.600000    3.912877    4.648204    4.414078    0.138435   -0.349596   -0.082745
    7.700000    4.066183    4.929605    5.147509    0.171398   -0.653566   -0.063803
    7.800000    4.220826    4.641551    5.115245    0.077043   -0.503036   -0.050481
    7.900000    4.166538    4.948414    4.806544   -0.006001   -0.330903   -0.025281
    8.000000    3.473561    4.768957    4.170566    0.175402   -0.014850    0.020322
    8.100000    3.701395    4.516437    4.114542   -0.021068   -0.114762    0.092368
    8.200000    3.881608    4.262525    4.107828    0.020883   -0.132732   -0.001117
    8.300000    4.005122    4.605471    4.252854    0.065581   -0.222384    0.011808
    8.400000    3.797200    4.549695    4.338361   -0.117847    0.035968    0.000599
    8.500000    3.778167    4.536734    4.370129    0.010065   -0.096150    0.019836
    8.600000    3.663198    4.176867    3.957410    0.011257   -0.089601   -0.044968
    8.700000    3.382161    4.212017    3.952416   -0.048304   -0.055114   -0.016509
    8.800000    3.053328    3.604972    3.582891    0.003380   -0.147813    0.007625
    8.900000    3.105325    3.530676    3.655776   -0.006823    0.026912   -0.014386
    9.000000    3.041167    3.324874    3.676283   -0.051479    0.022162   -0.015056
    9.100000    2.653960    3.059013    3.326859   -0.069957   -0.146621    0.017088
    9.200000    2.460078    2.994390    3.496262   -0.106534   -0.336805    0.036903
    9.300000    2.653287    2.842945    3.427231   -0.071674   -0.229796    0.029333
    9.400000    2.688223    2.774595    3.538268   -0.076100   -0.320016   -0.000242
    9.500000    2.330309    2.654219    3.160743   -0.059749   -0.103915    0.003483
    9.600000    2.461300    2.555673    3.130569   -0.004235   -0.059443    0.017117
    9.700000    2.375931    2.468695    3.033513    0.016930   -0.159339    0.009787
    9.800000    2.219025    2.420470    2.808195   -0.024150   -0.243120   -0.050071
    9.900000    2.210663    2.249104    2.553994   -0.002772   -0.066064   -0.003248
   10.000000    2.194871    2.128848    2.253524   -0.060925   -0.008374   -0.037411
   10.100000    2.282197    2.058782    2.267453   -0.027713   -0.063751   -0.039213
   10.200000    2.080884    1.998927    2.251952   -0.042874   -0.072417    0.018079
   10.300000    1.842341    1.950672    2.264790   -0.022835   -0.080135    0.024726
   10.400000    1.845273    1.919011    2.131441   -0.008532    0.036516   -0.023959
   10.500000    1.749882    1.752268    1.831698   -0.068242    0.012426    0.009975
   10.600000    1.819784    1.750035    1.908167   -0.055351    0.082452    0.008352
   10.700000    1.765692    1.598488    1.927295   -0.052471    0.084235    0.008267
   10.800000    1.804129    1.708788    1.909462   -0.034874    0.176941    0.047510
   10.900000    1.699120    1.622559    1.899628   -0.019333    0.106179   -0.034879
   11.000000    1.663949    1.571231    1.623022   -0.013332    0.131338   -0.018123
   11.100000    1.876526    1.851896    1.731834   -0.018982    0.093003   -0.033049
   11.200000    1.821768    1.718016    1.575069   -0.049629    0.135981   -0.021135
   11.300000    1.925570    1.754054    1.761415   -0.055651    0.200730   -0.049502
   11.400000    1.998486    1.979006    1.781140   -0.117169    0.225574   -0.005114
   11.500000    1.888108    2.013495    1.611721   -0.092882    0.133076    0.023172
   11.600000    1.730020    1.829832    1.618936   -0.015744    0.109964    0.023335
   11.700000    1.592735    1.723975    1.558182   -0.013630    0.079734    0.055805
   11.800000    1.433195    1.513369    1.497761   -0.090891    0.045471    0.017063
   11.900000    1.577676    1.560710    1.669705   -0.058594    0.065673   -0.010570
   12.000000    1.394199    1.533634    1.450853   -0.033495   -0.015245   -0.040958
   12.100000    1.285384    1.505343    1.496051   -0.021863    0.037789   -0.035732
   12.200000    1.529223    1.634982    1.331218    0.010840    0.077184   -0.008974
   12.300000    1.273783    1.454980    1.314246   -0.049093    0.101414    0.018951
   12.400000    1.221211    1.404630    1.330490   -0.057229    0.107158   -0.004206
   12.500000    1.340465    1.626286    1.326432   -0.004374    0.158329    0.000293
   12.600000    1.429984    1.499810    1.455206   -0.028315    0.088932   -0.021463
   12.700000    1.567458    1.506342    1.307776    0.010113    0.036930    0.016991
   12.800000    1.450726    1.401943    1.353701    0.026385    0.057623    0.030961
   12.900000    1.426838    1.720304    1.455581   -0.009678    0.077308   -0.005295
   13.000000    1.284543    1.479456    1.338920   -0.028817    0.110107   -0.001852
   13.100000    1.441277    1.454214    1.355906    0.001101    0.061271    0.034919
   13.500000    1.337034    1.314656    1.313791   -0.058796    0.055254   -0.020628
   14.000000    1.491334    1.573409    1.386141    0.033350    0.059973    0.005874
   14.500000    1.306825    1.186836    1.487751    0.042033    0.110987   -0.015030
   15.000000    0.983817    1.014143    1.208280    0.022475   -0.026745   -0.002771
   15.500000    0.971609    0.961724    1.091732   -0.019549   -0.010285    0.007178
   16.000000    1.002869    0.970597    0.915794    0.026021    0.013274    0.003489
   16.500000    1.038034    1.047893    0.887318    0.005926   -0.010074    0.035361
   17.000000    0.900648    0.915920    0.742899    0.009080   -0.000856   -0.019739
   17.500000    0.760230    0.716576    0.619658   -0.004723   -0.032918    0.004795
   18.000000    0.608668    0.548226    0.617350    0.011501    0.017648   -0.010252
   18.500000    0.489903    0.481906    0.505940   -0.000770   -0.011240    0.009745
   19.000000    0.453234    0.477800    0.534390    0.001518    0.003919    0.006688
   19.500000    0.396661    0.393163    0.423161   -0.007394    0.007396   -0.011117
   20.000000    0.376825    0.362197    0.389622    0.002220    0.011849    0.006679
   20.500000    0.359423    0.339116    0.366038    0.007592   -0.007599    0.008335
   21.000000    0.287659    0.293249    0.310427    0.000173   -0.003070    0.006372
   21.500000    0.301091    0.274454    0.287619    0.004827   -0.009111    0.004612
   22.000000    0.288619    0.282977    0.280854   -0.000854   -0.003755   -0.000849
   22.500000    0.276073    0.269016    0.278338   -0.000196    0.003147    0.000032
   23.000000    0.273034    0.264467    0.292176    0.011231   -0.005716   -0.006482
   23.500000    0.284516    0.239276    0.272964    0.009224   -0.003175    0.003805
   24.000000    0.257095    0.233126    0.249131    0.002804    0.003493   -0.002366
   24.500000    0.263273    0.249780    0.270501    0.007208   -0.009028    0.008214
```

Every transition under 30 eV was moved up by the 0.355 eV that brings the gap to HSE06's, with its dipole kept, and ε₁ was found again. That takes the mean static permittivity from 4.04 to 3.89, with principal values from 3.73 to 4.06.

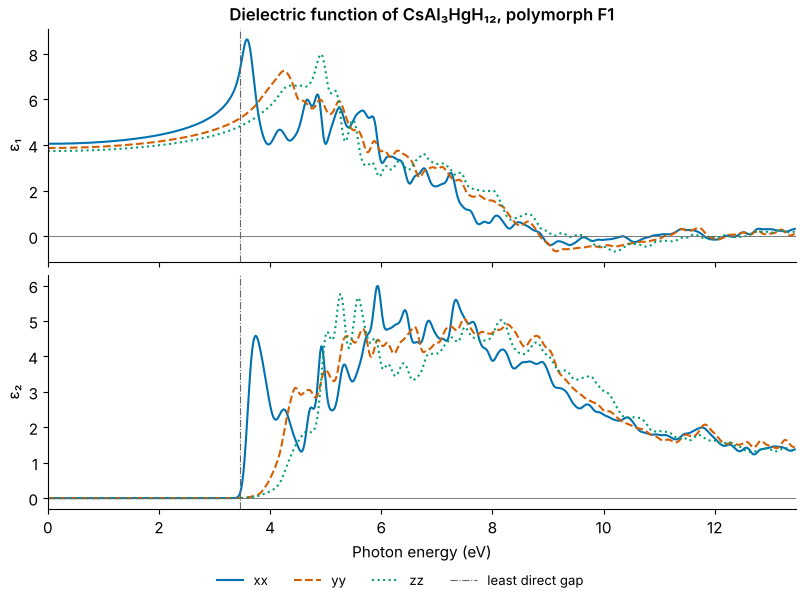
The real (top) and imaginary (bottom) diagonal parts of the dielectric tensor from independent transitions in r²SCAN+rVV10, moved up by 0.36 eV to HSE06's gap, smoothed by 0.05 eV.

The table gives the tensor that results, in the axes above, each value as a mean over 0.02 eV. The complex index is n + ik = √ε, the absorption coefficient is α = 4πk/λ, and the reflectance face on is |(√ε − 1)/(√ε + 1)|². In the table n, k and α are those of the mean of the tensor's diagonal, and R is the mean over its three principal polarisations.

| Energy (eV) | ε₁ xx | ε₁ yy | ε₁ zz | ε₁ xy | ε₁ xz | ε₁ yz | ε₂ xx | ε₂ yy | ε₂ zz | ε₂ xy | ε₂ xz | ε₂ yz | n | k | α (1/µm) | R (%) |
| --- | --- | --- | --- | --- | --- | --- | --- | --- | --- | --- | --- | --- | --- | --- | --- | --- |
| 0.0 | 4.06 | 3.87 | 3.74 | -0.04 | -0.01 | -0.02 | 0.00 | 0.00 | 0.00 | 0.00 | 0.00 | 0.00 | 1.972 | 0.000 | 0.00 | 10.7 |
| 0.5 | 4.08 | 3.89 | 3.75 | -0.04 | -0.01 | -0.02 | 0.00 | 0.00 | 0.00 | 0.00 | 0.00 | 0.00 | 1.976 | 0.000 | 0.00 | 10.8 |
| 1.0 | 4.14 | 3.94 | 3.80 | -0.04 | -0.01 | -0.02 | 0.00 | 0.00 | 0.00 | 0.00 | 0.00 | 0.00 | 1.989 | 0.000 | 0.00 | 10.9 |
| 1.5 | 4.26 | 4.02 | 3.87 | -0.04 | -0.01 | -0.02 | 0.00 | 0.00 | 0.00 | 0.00 | 0.00 | 0.00 | 2.012 | 0.000 | 0.00 | 11.3 |
| 2.0 | 4.44 | 4.16 | 3.99 | -0.04 | -0.01 | -0.02 | 0.00 | 0.00 | 0.00 | 0.00 | 0.00 | 0.00 | 2.048 | 0.000 | 0.00 | 11.8 |
| 2.5 | 4.75 | 4.36 | 4.16 | -0.05 | -0.01 | -0.02 | 0.00 | 0.00 | 0.00 | 0.00 | 0.00 | 0.00 | 2.103 | 0.000 | 0.00 | 12.6 |
| 2.6 | 4.84 | 4.41 | 4.21 | -0.05 | -0.01 | -0.02 | 0.00 | 0.00 | 0.00 | 0.00 | 0.00 | 0.00 | 2.118 | 0.000 | 0.00 | 12.8 |
| 2.7 | 4.93 | 4.47 | 4.26 | -0.05 | -0.01 | -0.02 | 0.00 | 0.00 | 0.00 | 0.00 | 0.00 | 0.00 | 2.133 | 0.000 | 0.00 | 13.1 |
| 2.8 | 5.04 | 4.53 | 4.31 | -0.06 | -0.01 | -0.02 | 0.00 | 0.00 | 0.00 | 0.00 | 0.00 | 0.00 | 2.151 | 0.000 | 0.00 | 13.3 |
| 2.9 | 5.18 | 4.60 | 4.36 | -0.06 | -0.01 | -0.02 | 0.00 | 0.00 | 0.00 | 0.00 | 0.00 | 0.00 | 2.171 | 0.000 | 0.00 | 13.6 |
| 3.0 | 5.33 | 4.67 | 4.43 | -0.06 | -0.01 | -0.02 | 0.00 | 0.00 | 0.00 | 0.00 | 0.00 | 0.00 | 2.193 | 0.000 | 0.00 | 13.9 |
| 3.1 | 5.52 | 4.76 | 4.50 | -0.07 | -0.01 | -0.02 | 0.00 | 0.00 | 0.00 | 0.00 | 0.00 | 0.00 | 2.219 | 0.000 | 0.00 | 14.3 |
| 3.2 | 5.77 | 4.85 | 4.57 | -0.07 | -0.01 | -0.02 | 0.00 | 0.00 | 0.00 | 0.00 | 0.00 | 0.00 | 2.251 | 0.000 | 0.00 | 14.7 |
| 3.3 | 6.11 | 4.96 | 4.66 | -0.08 | -0.01 | -0.02 | 0.00 | 0.00 | 0.00 | 0.00 | 0.00 | 0.00 | 2.290 | 0.000 | 0.00 | 15.3 |
| 3.4 | 6.64 | 5.09 | 4.75 | -0.10 | -0.02 | -0.02 | 0.00 | 0.00 | 0.00 | 0.00 | 0.00 | 0.00 | 2.344 | 0.000 | 0.00 | 16.0 |
| 3.5 | 7.84 | 5.24 | 4.87 | -0.14 | -0.02 | -0.02 | 0.16 | 0.00 | 0.00 | -0.01 | 0.00 | 0.00 | 2.446 | 0.011 | 0.38 | 17.3 |
| 3.6 | 9.08 | 5.42 | 5.00 | -0.16 | -0.03 | -0.01 | 2.69 | 0.02 | 0.01 | -0.10 | -0.01 | 0.00 | 2.556 | 0.178 | 6.49 | 19.0 |
| 3.7 | 7.09 | 5.63 | 5.15 | -0.06 | -0.01 | -0.01 | 4.91 | 0.06 | 0.03 | -0.12 | -0.01 | 0.00 | 2.464 | 0.338 | 12.67 | 19.3 |
| 3.8 | 5.06 | 5.92 | 5.32 | -0.03 | -0.02 | -0.01 | 4.41 | 0.09 | 0.06 | -0.10 | -0.01 | 0.01 | 2.353 | 0.323 | 12.45 | 18.6 |
| 3.9 | 4.15 | 6.26 | 5.51 | -0.02 | -0.02 | -0.01 | 3.55 | 0.29 | 0.13 | -0.05 | -0.01 | 0.02 | 2.321 | 0.285 | 11.25 | 17.9 |
| 4.0 | 3.95 | 6.58 | 5.72 | -0.05 | -0.03 | -0.02 | 2.54 | 0.52 | 0.18 | -0.02 | -0.02 | 0.00 | 2.338 | 0.231 | 9.39 | 17.3 |
| 4.1 | 4.51 | 6.85 | 5.97 | -0.08 | -0.01 | 0.00 | 2.09 | 0.90 | 0.28 | -0.06 | -0.05 | -0.03 | 2.413 | 0.226 | 9.38 | 17.8 |
| 4.2 | 4.74 | 7.23 | 6.34 | -0.05 | 0.01 | 0.05 | 2.50 | 1.38 | 0.47 | -0.08 | -0.06 | -0.01 | 2.487 | 0.292 | 12.43 | 19.1 |
| 4.3 | 4.23 | 7.24 | 6.60 | -0.09 | 0.07 | 0.09 | 2.52 | 2.33 | 0.93 | -0.08 | -0.03 | 0.02 | 2.484 | 0.388 | 16.89 | 19.4 |
| 4.4 | 4.23 | 6.84 | 6.65 | -0.06 | 0.04 | 0.17 | 1.81 | 2.93 | 1.25 | -0.13 | 0.06 | 0.07 | 2.464 | 0.405 | 18.08 | 18.9 |
| 4.5 | 4.48 | 5.56 | 6.44 | -0.06 | -0.09 | -0.04 | 1.46 | 3.04 | 1.63 | -0.05 | 0.07 | 0.19 | 2.383 | 0.429 | 19.55 | 18.1 |
| 4.6 | 5.48 | 6.00 | 6.65 | -0.02 | -0.09 | 0.06 | 1.24 | 3.11 | 2.00 | 0.03 | -0.09 | 0.48 | 2.495 | 0.424 | 19.79 | 19.6 |
| 4.7 | 6.18 | 5.84 | 6.73 | -0.08 | 0.02 | -0.22 | 3.08 | 3.20 | 1.85 | -0.16 | -0.09 | 0.25 | 2.556 | 0.530 | 25.27 | 21.1 |
| 4.8 | 5.63 | 5.49 | 7.09 | -0.02 | 0.06 | -0.39 | 2.24 | 2.78 | 1.89 | -0.10 | -0.02 | 0.29 | 2.506 | 0.459 | 22.35 | 20.0 |
| 4.9 | 6.77 | 6.14 | 8.26 | -0.04 | 0.02 | -0.50 | 4.99 | 3.16 | 2.86 | -0.27 | 0.03 | -0.13 | 2.740 | 0.669 | 33.25 | 24.2 |
| 5.0 | 3.83 | 5.50 | 7.28 | 0.12 | -0.07 | -0.21 | 2.73 | 3.78 | 5.21 | -0.02 | 0.11 | -0.04 | 2.481 | 0.787 | 39.87 | 21.6 |
| 5.1 | 4.80 | 5.36 | 6.27 | -0.05 | -0.01 | -0.26 | 2.57 | 3.51 | 4.34 | 0.07 | -0.10 | -0.26 | 2.445 | 0.710 | 36.70 | 20.8 |
| 5.2 | 5.61 | 5.96 | 6.87 | -0.06 | 0.07 | 0.14 | 2.49 | 3.19 | 4.81 | 0.00 | 0.01 | 0.01 | 2.571 | 0.680 | 35.84 | 22.1 |
| 5.3 | 5.57 | 5.89 | 4.48 | 0.00 | -0.09 | -0.10 | 3.95 | 4.51 | 5.91 | -0.20 | -0.03 | 0.42 | 2.497 | 0.959 | 51.52 | 24.3 |
| 5.4 | 4.69 | 5.07 | 4.57 | 0.00 | 0.00 | -0.66 | 3.57 | 4.59 | 3.74 | -0.03 | -0.03 | 0.16 | 2.344 | 0.846 | 46.31 | 21.2 |
| 5.5 | 5.18 | 4.53 | 5.34 | 0.02 | -0.01 | -0.65 | 3.09 | 4.29 | 4.74 | -0.04 | 0.01 | -0.30 | 2.394 | 0.844 | 47.04 | 21.8 |
| 5.6 | 5.34 | 4.68 | 3.59 | -0.03 | 0.06 | -0.31 | 3.93 | 4.91 | 6.29 | -0.15 | -0.16 | -0.10 | 2.379 | 1.059 | 60.12 | 24.5 |
| 5.7 | 5.61 | 3.80 | 3.09 | 0.03 | 0.19 | -0.32 | 4.49 | 4.88 | 4.87 | -0.10 | 0.03 | -0.64 | 2.289 | 1.037 | 59.92 | 23.3 |
| 5.8 | 4.77 | 3.64 | 3.17 | -0.02 | 0.03 | 0.03 | 4.18 | 3.58 | 4.12 | -0.05 | 0.16 | -0.39 | 2.167 | 0.914 | 53.73 | 20.3 |
| 5.9 | 5.40 | 4.40 | 3.07 | -0.01 | -0.03 | -0.17 | 5.94 | 4.48 | 4.80 | -0.05 | 0.01 | -0.34 | 2.338 | 1.085 | 64.87 | 24.1 |
| 6.0 | 2.72 | 3.53 | 2.52 | 0.10 | -0.08 | -0.19 | 5.29 | 4.20 | 3.44 | -0.20 | 0.13 | -0.36 | 2.017 | 1.068 | 64.98 | 21.2 |
| 6.1 | 3.68 | 3.84 | 3.23 | 0.13 | -0.11 | -0.02 | 5.26 | 4.83 | 4.03 | 0.08 | -0.08 | -0.63 | 2.179 | 1.080 | 66.77 | 22.6 |
| 6.2 | 3.54 | 3.46 | 2.91 | 0.04 | -0.01 | 0.35 | 4.78 | 4.07 | 3.51 | 0.09 | -0.09 | -0.49 | 2.072 | 0.995 | 62.50 | 20.5 |
| 6.3 | 3.27 | 4.00 | 3.48 | -0.06 | -0.03 | 0.17 | 4.82 | 4.27 | 3.41 | -0.03 | -0.09 | -0.22 | 2.131 | 0.978 | 62.46 | 20.8 |
| 6.4 | 3.56 | 3.75 | 3.19 | -0.02 | 0.02 | 0.26 | 5.48 | 4.38 | 3.96 | -0.01 | -0.10 | -0.29 | 2.155 | 1.069 | 69.35 | 22.3 |
| 6.5 | 1.84 | 3.39 | 2.72 | -0.03 | 0.16 | 0.36 | 4.86 | 4.59 | 3.52 | 0.03 | -0.11 | 0.02 | 1.965 | 1.100 | 72.48 | 21.6 |
| 6.6 | 2.83 | 3.13 | 3.37 | -0.11 | 0.11 | 0.13 | 4.35 | 4.97 | 3.32 | -0.05 | 0.05 | 0.05 | 2.043 | 1.031 | 68.94 | 20.8 |
| 6.7 | 2.63 | 2.26 | 3.43 | 0.02 | -0.01 | 0.22 | 4.24 | 4.15 | 3.38 | -0.14 | 0.02 | -0.03 | 1.947 | 1.007 | 68.41 | 20.0 |
| 6.8 | 3.20 | 3.00 | 3.65 | 0.10 | 0.06 | 0.28 | 4.94 | 4.31 | 4.10 | -0.09 | 0.01 | -0.01 | 2.099 | 1.060 | 73.08 | 21.8 |
| 6.9 | 2.15 | 3.06 | 3.24 | 0.06 | -0.04 | 0.19 | 4.91 | 4.25 | 3.97 | -0.01 | 0.12 | 0.13 | 2.002 | 1.093 | 76.41 | 21.7 |
| 7.0 | 2.23 | 2.91 | 3.06 | 0.04 | -0.21 | 0.17 | 4.63 | 4.43 | 4.00 | 0.04 | 0.04 | 0.26 | 1.984 | 1.097 | 77.87 | 21.6 |
| 7.1 | 2.53 | 3.27 | 3.38 | 0.03 | 0.00 | -0.10 | 4.60 | 4.56 | 4.29 | 0.06 | -0.21 | 0.34 | 2.060 | 1.089 | 78.34 | 22.0 |
| 7.2 | 2.51 | 2.77 | 3.15 | -0.09 | 0.05 | -0.04 | 4.10 | 4.81 | 4.26 | -0.13 | -0.04 | -0.02 | 2.002 | 1.096 | 79.99 | 21.6 |
| 7.3 | 2.64 | 2.34 | 2.54 | 0.08 | 0.16 | -0.02 | 5.99 | 4.93 | 4.50 | -0.12 | -0.02 | 0.01 | 2.029 | 1.268 | 93.79 | 24.6 |
| 7.4 | 1.39 | 2.54 | 2.67 | 0.08 | 0.01 | -0.09 | 5.45 | 4.77 | 4.31 | -0.05 | 0.09 | 0.38 | 1.939 | 1.249 | 93.71 | 24.1 |
| 7.5 | 1.17 | 2.03 | 2.38 | 0.06 | 0.01 | -0.28 | 5.25 | 5.40 | 5.46 | -0.11 | 0.20 | -0.07 | 1.942 | 1.383 | 105.11 | 26.7 |
| 7.6 | 1.24 | 1.81 | 2.16 | 0.12 | -0.17 | -0.27 | 4.90 | 4.82 | 4.74 | 0.05 | 0.07 | 0.11 | 1.853 | 1.301 | 100.22 | 24.8 |
| 7.7 | 0.43 | 1.68 | 2.10 | 0.04 | -0.15 | -0.30 | 4.82 | 4.48 | 4.55 | -0.02 | -0.09 | 0.01 | 1.764 | 1.308 | 102.07 | 25.0 |
| 7.8 | 0.66 | 1.79 | 2.10 | 0.05 | 0.00 | -0.53 | 4.12 | 4.79 | 4.48 | 0.02 | -0.04 | -0.03 | 1.764 | 1.265 | 100.00 | 24.1 |
| 7.9 | 0.74 | 1.74 | 2.14 | 0.10 | -0.03 | -0.40 | 4.35 | 4.69 | 4.40 | 0.04 | -0.09 | -0.39 | 1.771 | 1.264 | 101.22 | 24.0 |
| 8.0 | 0.79 | 1.69 | 2.12 | 0.03 | 0.05 | -0.24 | 3.63 | 4.55 | 4.47 | 0.10 | -0.02 | -0.51 | 1.735 | 1.216 | 98.57 | 22.7 |
| 8.1 | 0.95 | 1.32 | 1.72 | -0.03 | 0.00 | 0.01 | 4.10 | 4.75 | 4.92 | 0.14 | 0.05 | -0.49 | 1.747 | 1.312 | 107.75 | 24.6 |
| 8.2 | 0.62 | 1.31 | 1.12 | -0.06 | 0.02 | 0.19 | 4.25 | 4.89 | 5.10 | -0.09 | -0.10 | -0.60 | 1.713 | 1.385 | 115.12 | 26.1 |
| 8.3 | 0.27 | 0.84 | 0.69 | 0.10 | 0.07 | 0.32 | 3.99 | 4.97 | 4.62 | 0.06 | 0.01 | 0.01 | 1.606 | 1.408 | 118.48 | 26.9 |
| 8.4 | 0.72 | 0.66 | 0.88 | -0.13 | 0.08 | 0.08 | 3.61 | 4.74 | 4.17 | 0.06 | 0.04 | -0.06 | 1.580 | 1.321 | 112.45 | 24.7 |
| 8.5 | 0.77 | 0.51 | 0.91 | -0.07 | -0.04 | 0.07 | 3.71 | 4.40 | 4.01 | -0.05 | 0.10 | -0.04 | 1.555 | 1.299 | 111.89 | 24.3 |
| 8.6 | 0.50 | 0.64 | 0.97 | -0.05 | -0.01 | 0.04 | 3.78 | 4.13 | 4.02 | 0.03 | 0.01 | -0.18 | 1.540 | 1.291 | 112.52 | 24.1 |
| 8.7 | 0.29 | 0.54 | 1.00 | -0.11 | -0.04 | 0.18 | 3.84 | 4.51 | 4.26 | -0.04 | -0.05 | -0.06 | 1.558 | 1.349 | 118.93 | 25.6 |
| 8.8 | 0.21 | 0.27 | 0.67 | 0.03 | 0.00 | 0.02 | 3.70 | 4.59 | 4.42 | -0.07 | 0.01 | -0.10 | 1.523 | 1.391 | 124.06 | 26.6 |
| 8.9 | 0.04 | -0.21 | 0.21 | 0.01 | -0.04 | 0.06 | 3.96 | 4.43 | 4.13 | -0.07 | -0.03 | -0.04 | 1.446 | 1.442 | 130.10 | 28.2 |
| 9.0 | -0.32 | -0.21 | 0.24 | 0.00 | 0.02 | 0.02 | 3.63 | 4.29 | 4.13 | 0.02 | -0.06 | -0.18 | 1.401 | 1.434 | 130.83 | 28.4 |
| 9.1 | -0.34 | -0.64 | 0.04 | -0.02 | 0.02 | 0.01 | 3.07 | 4.00 | 3.80 | 0.01 | 0.01 | -0.16 | 1.289 | 1.405 | 129.62 | 28.6 |
| 9.2 | -0.20 | -0.57 | 0.12 | -0.03 | 0.01 | 0.16 | 3.11 | 3.43 | 3.50 | 0.01 | 0.02 | -0.12 | 1.252 | 1.336 | 124.57 | 27.0 |
| 9.3 | -0.28 | -0.63 | 0.10 | -0.07 | 0.00 | 0.03 | 3.05 | 3.40 | 3.63 | -0.02 | -0.01 | 0.02 | 1.244 | 1.349 | 127.18 | 27.6 |
| 9.4 | -0.48 | -0.62 | -0.11 | -0.07 | 0.02 | -0.12 | 2.76 | 3.18 | 3.48 | -0.05 | -0.01 | -0.03 | 1.175 | 1.335 | 127.21 | 28.1 |
| 9.5 | -0.30 | -0.57 | 0.04 | -0.04 | 0.02 | -0.06 | 2.61 | 3.06 | 3.31 | -0.05 | 0.02 | -0.21 | 1.169 | 1.280 | 123.29 | 26.5 |
| 9.6 | -0.05 | -0.53 | 0.05 | -0.01 | -0.01 | 0.05 | 2.50 | 2.94 | 3.40 | -0.09 | 0.02 | -0.23 | 1.178 | 1.250 | 121.65 | 25.4 |
| 9.7 | -0.10 | -0.47 | -0.04 | 0.00 | -0.02 | 0.05 | 2.70 | 2.77 | 3.39 | -0.11 | -0.01 | -0.25 | 1.173 | 1.258 | 123.71 | 25.7 |
| 9.8 | -0.27 | -0.45 | -0.34 | 0.03 | -0.02 | 0.24 | 2.55 | 2.74 | 3.55 | -0.04 | 0.01 | -0.26 | 1.143 | 1.290 | 128.11 | 26.8 |
| 9.9 | -0.07 | -0.46 | -0.41 | 0.05 | -0.01 | 0.20 | 2.44 | 2.69 | 3.19 | -0.07 | -0.02 | -0.11 | 1.113 | 1.245 | 124.94 | 25.9 |
| 10.0 | -0.20 | -0.46 | -0.49 | 0.01 | -0.03 | 0.06 | 2.29 | 2.41 | 2.96 | 0.01 | 0.06 | -0.09 | 1.049 | 1.218 | 123.47 | 26.1 |
| 10.1 | -0.19 | -0.39 | -0.57 | -0.03 | -0.06 | 0.14 | 2.29 | 2.48 | 2.99 | -0.02 | -0.03 | -0.19 | 1.057 | 1.224 | 125.35 | 26.1 |
| 10.2 | -0.09 | -0.48 | -0.67 | -0.01 | 0.01 | 0.30 | 2.19 | 2.34 | 2.63 | -0.03 | -0.03 | -0.17 | 1.002 | 1.191 | 123.08 | 26.0 |
| 10.3 | 0.00 | -0.40 | -0.61 | -0.03 | -0.02 | 0.24 | 2.15 | 2.21 | 2.38 | -0.04 | -0.03 | 0.01 | 0.984 | 1.143 | 119.29 | 25.0 |
| 10.4 | 0.02 | -0.32 | -0.40 | 0.01 | 0.00 | 0.15 | 2.31 | 2.11 | 2.25 | -0.04 | -0.07 | -0.03 | 1.000 | 1.111 | 117.11 | 23.7 |
| 10.5 | -0.21 | -0.30 | -0.30 | -0.01 | 0.05 | 0.17 | 2.22 | 2.06 | 2.32 | -0.06 | -0.03 | -0.07 | 0.987 | 1.115 | 118.63 | 23.9 |
| 10.6 | -0.24 | -0.24 | -0.29 | 0.01 | 0.02 | 0.20 | 1.96 | 1.95 | 2.25 | -0.02 | 0.03 | -0.10 | 0.952 | 1.079 | 115.92 | 23.4 |
| 10.7 | -0.10 | -0.24 | -0.45 | 0.01 | -0.02 | 0.29 | 1.86 | 1.97 | 2.26 | -0.03 | -0.01 | -0.03 | 0.945 | 1.074 | 116.50 | 23.4 |
| 10.8 | -0.07 | -0.28 | -0.51 | -0.02 | 0.02 | 0.23 | 1.84 | 1.84 | 2.06 | -0.04 | -0.04 | 0.00 | 0.907 | 1.054 | 115.35 | 23.6 |
| 10.9 | 0.07 | -0.13 | -0.25 | 0.00 | 0.01 | 0.28 | 1.79 | 1.79 | 1.82 | -0.06 | 0.02 | 0.08 | 0.922 | 0.977 | 107.89 | 21.0 |
| 11.0 | 0.04 | -0.16 | -0.26 | 0.01 | 0.01 | 0.25 | 1.80 | 1.69 | 1.93 | -0.06 | -0.01 | 0.07 | 0.917 | 0.984 | 109.75 | 21.2 |
| 11.1 | 0.12 | 0.05 | -0.18 | 0.02 | 0.02 | 0.24 | 1.81 | 1.62 | 1.89 | -0.05 | 0.05 | 0.18 | 0.942 | 0.942 | 106.00 | 19.4 |
| 11.2 | 0.07 | 0.04 | -0.23 | 0.03 | -0.05 | 0.14 | 1.69 | 1.65 | 1.83 | -0.03 | 0.02 | 0.15 | 0.917 | 0.940 | 106.71 | 19.6 |
| 11.3 | 0.17 | 0.16 | -0.25 | 0.01 | -0.02 | 0.14 | 1.62 | 1.53 | 1.67 | -0.02 | -0.02 | 0.14 | 0.904 | 0.888 | 101.71 | 18.3 |
| 11.4 | 0.37 | 0.39 | 0.00 | 0.00 | -0.02 | 0.11 | 1.74 | 1.68 | 1.69 | -0.01 | -0.03 | 0.11 | 0.994 | 0.857 | 99.05 | 15.8 |
| 11.5 | 0.23 | 0.20 | -0.11 | -0.04 | 0.00 | 0.15 | 1.80 | 1.81 | 1.63 | -0.04 | -0.02 | 0.12 | 0.963 | 0.907 | 105.73 | 18.0 |
| 11.6 | 0.28 | 0.28 | 0.11 | -0.02 | 0.00 | 0.15 | 1.90 | 1.72 | 1.65 | -0.05 | -0.04 | 0.18 | 0.999 | 0.879 | 103.37 | 16.5 |
| 11.7 | 0.20 | 0.38 | 0.05 | -0.03 | 0.05 | 0.09 | 1.97 | 1.83 | 1.82 | -0.07 | -0.03 | 0.21 | 1.023 | 0.915 | 108.53 | 17.1 |
| 11.8 | 0.03 | 0.28 | -0.11 | 0.02 | 0.05 | -0.02 | 2.06 | 2.18 | 1.72 | -0.14 | 0.01 | 0.22 | 1.013 | 0.980 | 117.17 | 19.4 |
| 11.9 | -0.13 | -0.09 | -0.05 | 0.09 | 0.03 | -0.03 | 1.84 | 2.00 | 1.62 | -0.02 | 0.02 | 0.09 | 0.931 | 0.978 | 117.96 | 20.5 |
| 12.0 | -0.13 | -0.11 | -0.01 | 0.02 | 0.02 | -0.02 | 1.70 | 1.88 | 1.68 | -0.01 | 0.03 | 0.12 | 0.914 | 0.959 | 116.67 | 20.2 |
| 12.1 | -0.10 | -0.11 | -0.01 | -0.02 | -0.02 | -0.02 | 1.50 | 1.62 | 1.50 | -0.06 | 0.04 | 0.03 | 0.858 | 0.900 | 110.37 | 19.5 |
| 12.2 | 0.06 | 0.05 | 0.08 | 0.05 | -0.04 | 0.02 | 1.44 | 1.49 | 1.56 | -0.06 | 0.00 | 0.08 | 0.883 | 0.846 | 104.62 | 17.1 |
| 12.3 | -0.03 | 0.08 | -0.08 | 0.06 | -0.03 | -0.02 | 1.53 | 1.56 | 1.53 | -0.04 | -0.02 | 0.01 | 0.875 | 0.881 | 109.80 | 18.5 |
| 12.4 | 0.01 | 0.09 | 0.01 | 0.06 | 0.01 | 0.09 | 1.33 | 1.50 | 1.46 | -0.03 | -0.03 | 0.04 | 0.857 | 0.836 | 105.01 | 17.4 |
| 12.5 | 0.24 | 0.22 | -0.07 | 0.06 | 0.02 | 0.08 | 1.32 | 1.53 | 1.41 | -0.01 | -0.02 | 0.10 | 0.882 | 0.804 | 101.86 | 16.0 |
| 12.6 | 0.07 | 0.09 | 0.06 | 0.00 | 0.02 | 0.05 | 1.46 | 1.63 | 1.30 | -0.02 | 0.01 | 0.08 | 0.876 | 0.835 | 106.58 | 17.0 |
| 12.7 | 0.17 | 0.16 | 0.16 | 0.03 | 0.00 | 0.05 | 1.15 | 1.34 | 1.27 | -0.03 | 0.01 | 0.12 | 0.845 | 0.740 | 95.31 | 14.6 |
| 12.8 | 0.37 | 0.30 | 0.19 | 0.06 | 0.01 | 0.03 | 1.46 | 1.73 | 1.41 | -0.05 | -0.01 | 0.14 | 0.961 | 0.798 | 103.55 | 14.3 |
| 12.9 | 0.35 | 0.05 | 0.26 | 0.03 | -0.01 | -0.04 | 1.39 | 1.50 | 1.39 | -0.01 | 0.00 | 0.12 | 0.912 | 0.781 | 102.07 | 14.5 |
| 13.0 | 0.33 | 0.11 | 0.11 | 0.06 | 0.02 | -0.04 | 1.38 | 1.46 | 1.38 | 0.00 | 0.00 | 0.06 | 0.895 | 0.786 | 103.54 | 15.0 |
| 13.1 | 0.23 | 0.11 | 0.23 | 0.03 | 0.01 | 0.00 | 1.43 | 1.36 | 1.29 | 0.00 | 0.01 | 0.06 | 0.883 | 0.771 | 102.31 | 14.7 |
| 13.2 | 0.23 | 0.40 | 0.28 | 0.00 | -0.02 | 0.00 | 1.47 | 1.50 | 1.38 | 0.01 | 0.01 | 0.06 | 0.946 | 0.767 | 102.63 | 13.6 |
| 13.3 | 0.18 | 0.03 | 0.15 | 0.00 | 0.00 | 0.00 | 1.41 | 1.71 | 1.43 | -0.05 | -0.02 | 0.06 | 0.906 | 0.837 | 112.86 | 16.3 |
| 13.4 | 0.33 | 0.08 | 0.21 | 0.03 | 0.01 | -0.04 | 1.36 | 1.38 | 1.32 | 0.00 | 0.02 | 0.11 | 0.888 | 0.763 | 103.57 | 14.4 |
| 13.5 | 0.25 | 0.07 | 0.18 | -0.04 | -0.04 | -0.06 | 1.43 | 1.48 | 1.30 | -0.02 | -0.01 | 0.04 | 0.890 | 0.789 | 108.02 | 15.2 |
| 14.0 | 0.41 | 0.30 | 0.41 | 0.04 | 0.02 | -0.02 | 1.39 | 1.28 | 1.34 | -0.03 | 0.00 | 0.04 | 0.938 | 0.713 | 101.15 | 12.0 |
| 14.5 | 0.14 | 0.00 | 0.29 | 0.07 | 0.01 | -0.03 | 1.52 | 1.41 | 1.52 | -0.03 | 0.01 | 0.00 | 0.903 | 0.821 | 120.61 | 16.0 |
| 15.0 | -0.17 | 0.01 | -0.06 | 0.04 | -0.01 | -0.10 | 1.34 | 1.20 | 1.50 | 0.02 | 0.04 | 0.04 | 0.800 | 0.843 | 128.22 | 19.0 |
| 15.5 | 0.11 | 0.12 | -0.03 | 0.01 | 0.01 | 0.03 | 1.05 | 1.06 | 1.15 | 0.03 | -0.01 | -0.03 | 0.760 | 0.715 | 112.35 | 15.8 |
| 16.0 | 0.11 | 0.15 | -0.01 | 0.02 | 0.01 | -0.04 | 0.96 | 0.94 | 0.97 | -0.01 | 0.01 | 0.02 | 0.722 | 0.663 | 107.48 | 15.2 |
| 16.5 | 0.28 | 0.27 | 0.16 | -0.01 | 0.03 | 0.00 | 0.95 | 1.08 | 0.92 | -0.02 | 0.00 | 0.03 | 0.789 | 0.623 | 104.23 | 12.2 |
| 17.0 | 0.04 | 0.00 | 0.04 | 0.03 | -0.04 | 0.01 | 0.97 | 0.93 | 0.84 | 0.00 | 0.01 | -0.01 | 0.684 | 0.665 | 114.66 | 16.6 |
| 17.5 | -0.03 | -0.08 | 0.00 | 0.01 | 0.00 | 0.01 | 0.88 | 0.90 | 0.74 | 0.01 | 0.00 | 0.01 | 0.633 | 0.662 | 117.44 | 18.5 |
| 18.0 | 0.05 | -0.05 | 0.10 | 0.02 | 0.00 | 0.03 | 0.78 | 0.69 | 0.65 | 0.01 | 0.00 | 0.02 | 0.610 | 0.580 | 105.79 | 16.8 |
| 18.5 | 0.06 | 0.04 | 0.12 | 0.00 | 0.00 | 0.01 | 0.58 | 0.52 | 0.57 | 0.03 | 0.01 | 0.00 | 0.562 | 0.492 | 92.19 | 16.3 |
| 19.0 | 0.14 | 0.14 | 0.21 | 0.00 | -0.01 | 0.01 | 0.51 | 0.48 | 0.52 | 0.01 | 0.01 | 0.02 | 0.589 | 0.428 | 82.46 | 13.1 |
| 19.5 | 0.17 | 0.15 | 0.16 | 0.00 | -0.01 | 0.00 | 0.48 | 0.46 | 0.49 | 0.01 | 0.00 | 0.00 | 0.576 | 0.412 | 81.43 | 13.2 |
| 20.0 | 0.19 | 0.17 | 0.21 | 0.02 | 0.01 | -0.01 | 0.39 | 0.39 | 0.42 | 0.00 | 0.00 | 0.00 | 0.563 | 0.357 | 72.38 | 12.4 |
| 20.5 | 0.26 | 0.24 | 0.24 | 0.00 | 0.00 | -0.02 | 0.35 | 0.34 | 0.36 | 0.00 | -0.01 | 0.01 | 0.581 | 0.302 | 62.82 | 10.3 |
| 21.0 | 0.30 | 0.30 | 0.30 | 0.01 | 0.00 | -0.02 | 0.34 | 0.32 | 0.35 | 0.00 | -0.01 | 0.01 | 0.615 | 0.276 | 58.73 | 8.4 |
| 21.5 | 0.35 | 0.32 | 0.34 | 0.01 | 0.00 | -0.02 | 0.29 | 0.28 | 0.30 | 0.01 | 0.00 | -0.01 | 0.624 | 0.232 | 50.57 | 7.3 |
| 22.0 | 0.37 | 0.38 | 0.38 | 0.01 | 0.00 | 0.01 | 0.27 | 0.26 | 0.27 | 0.01 | 0.00 | -0.01 | 0.648 | 0.207 | 46.19 | 6.1 |
| 22.5 | 0.42 | 0.41 | 0.43 | 0.01 | 0.00 | 0.00 | 0.26 | 0.26 | 0.27 | 0.00 | 0.00 | 0.01 | 0.676 | 0.195 | 44.41 | 5.0 |
| 23.0 | 0.46 | 0.45 | 0.44 | 0.00 | 0.00 | 0.00 | 0.25 | 0.27 | 0.26 | 0.00 | 0.00 | 0.00 | 0.696 | 0.186 | 43.40 | 4.4 |
| 23.5 | 0.48 | 0.46 | 0.48 | 0.01 | 0.01 | -0.01 | 0.27 | 0.25 | 0.28 | 0.00 | 0.00 | 0.00 | 0.714 | 0.186 | 44.37 | 3.9 |
| 24.0 | 0.48 | 0.50 | 0.50 | 0.00 | 0.00 | 0.00 | 0.27 | 0.26 | 0.26 | 0.01 | 0.00 | 0.00 | 0.724 | 0.182 | 44.25 | 3.6 |
| 24.5 | 0.48 | 0.49 | 0.50 | 0.01 | 0.00 | 0.00 | 0.27 | 0.24 | 0.25 | 0.00 | 0.00 | 0.01 | 0.723 | 0.175 | 43.36 | 3.6 |

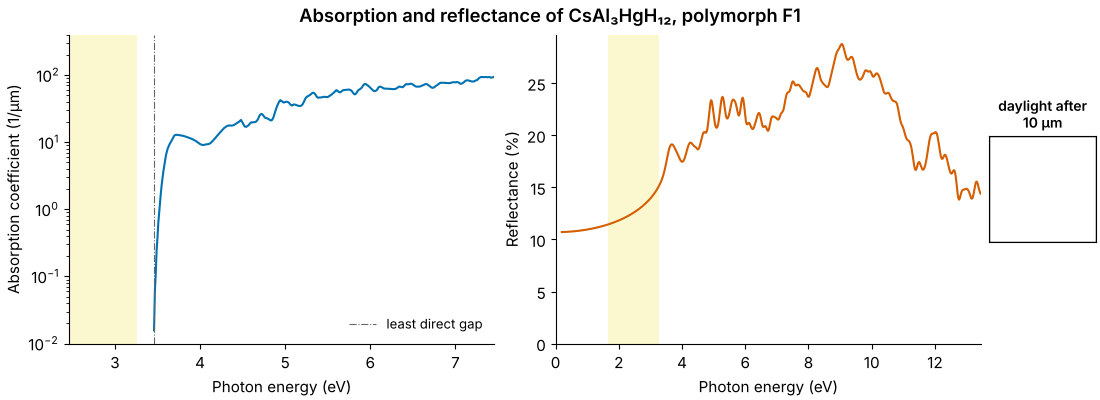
The absorption coefficient of the mean permittivity (left), and the reflectance face on as a mean over polarisations, smoothed by 0.05 eV (middle), moved up by 0.36 eV to HSE06's gap. Yellow marks the visible range. The square is the colour of daylight after 10 µm of the crystal, with no loss to reflection.

Daylight that has passed 10 µm of the crystal has the CIELAB coordinates L* 100, a* 0, b* 0, which is colourless. With no shift it has L* 100, a* 0, b* 0, which is colourless. Daylight and the eye are the CIE's standards, D65 and the observer of 1931. Excitons, which are left out, absorb below the gap, and so could colour it.

These are the most prominent peaks of the mean ε₂ between bands below 13 eV, after smoothing by 0.1 eV. The shares are those of the transitions within 0.25 eV of each, by the shells on which they start and end.

| Energy (eV) | ε₂ | Largest shares |
| --- | --- | --- |
| 3.78 | 1.43 | Hg s → Hg p 33% and H s → Hg p 29% |
| 5.90 | 4.65 | H s → Hg p 20%, H s → Al s 13% and H s → Cs d 9% |
| 7.44 | 4.92 | H s → Cs d 16%, H s → Hg p 11% and H s → Al p 11% |

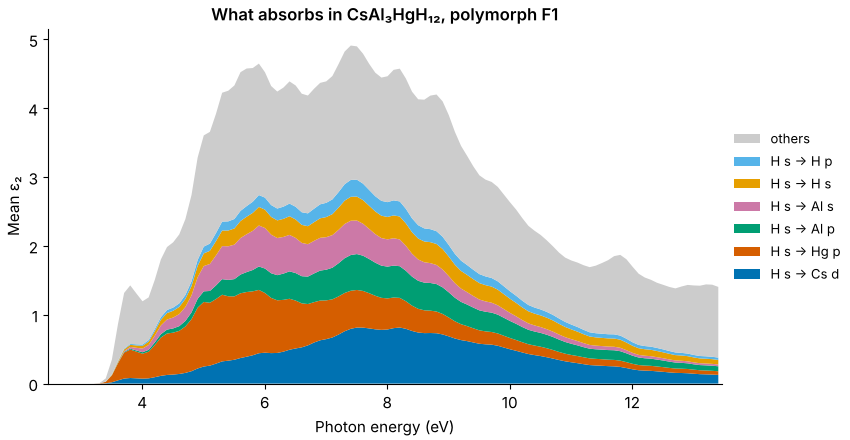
The mean ε₂, moved up by 0.36 eV to HSE06's gap, smoothed by 0.1 eV and split by the shells on which its transitions start and end. The shares are those at the coarser mesh's points, by the states' weights in the atoms' spheres.

#### Energy loss and films

A fast electron loses energy in proportion to −Im(1/ε), which peaks at a plasmon, where ε₁ passes through zero. A peak at which ε₁ stays far from zero comes from transitions between bands, and the main plasmon can lie above the range shown. Local fields, which are left out, move such peaks, and transitions above 30 eV count here only by their static part.

A free-standing film of thickness d passes the share |(1 − r²) e^(iδ) / (1 − r² e^(2iδ))|² of the light, with r = (√ε − 1)/(√ε + 1) and δ = 2π √ε d/λ. The table gives it in %, for the mean permittivity.

| Wavelength (nm) | 50 nm | 200 nm | 1000 nm |
| --- | --- | --- | --- |
| 193 | 1.9 | 0.0 | 0.0 |
| 248 | 9.6 | 0.0 | 0.0 |
| 355 | 57.8 | 62.1 | 48.2 |
| 405 | 57.0 | 81.7 | 94.1 |
| 486 | 60.9 | 73.4 | 68.1 |
| 589 | 67.1 | 64.3 | 99.9 |
| 656 | 70.8 | 77.7 | 80.8 |
| 1064 | 85.3 | 78.2 | 78.3 |
| 1550 | 92.3 | 64.7 | 65.4 |
| 2500 | 96.8 | 72.5 | 66.4 |

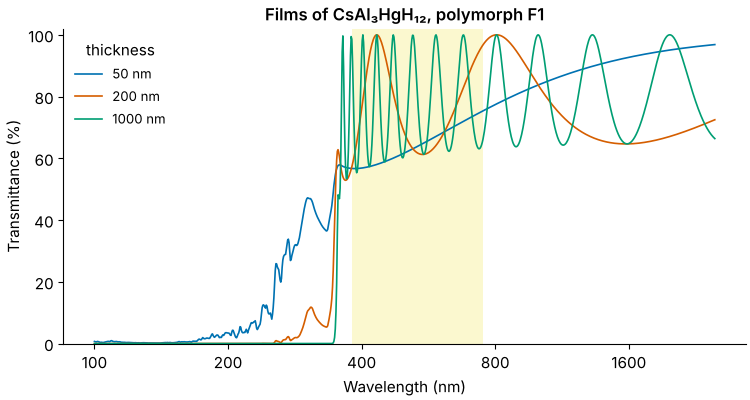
The transmittance of free-standing films of fine grains, with their interference fringes, moved up by 0.36 eV to HSE06's gap. Yellow marks the visible range.

#### Refractive index

Under the gap the principal indices are the roots of the tensor's eigenvalues, and the birefringence is the greatest less the least. The lattice's part, which lowers the index in the infrared, is left out.

| Wavelength (nm) | Least | Middle | Greatest | Mean | Birefringence |
| --- | --- | --- | --- | --- | --- |
| 405 | 2.113 | 2.172 | 2.335 | 2.207 | 0.221 |
| 486 | 2.045 | 2.093 | 2.191 | 2.110 | 0.145 |
| 589 | 2.004 | 2.047 | 2.122 | 2.058 | 0.117 |
| 656 | 1.989 | 2.030 | 2.098 | 2.039 | 0.109 |
| 1064 | 1.953 | 1.989 | 2.044 | 1.995 | 0.092 |
| 1550 | 1.942 | 1.978 | 2.029 | 1.983 | 0.087 |
| 2500 | 1.936 | 1.971 | 2.021 | 1.976 | 0.085 |
| 5000 | 1.933 | 1.968 | 2.017 | 1.973 | 0.084 |

The Abbe number is (n₅₈₉ − 1)/(n₄₈₆ − n₆₅₆) = 1.0575/0.07092 = 15. Infrared phonons and excitons, which are missing, would both lower it.

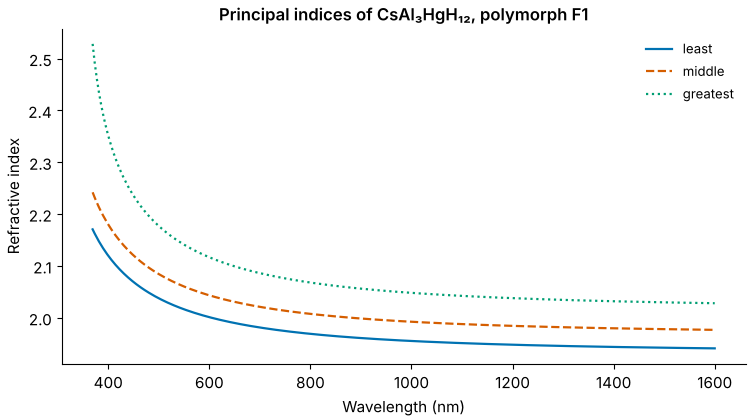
The three principal refractive indices where the crystal doesn't absorb by direct transitions, moved up by 0.36 eV to HSE06's gap. The lattice's part is left out.

Up to 2.59 eV the mean permittivity fits Sellmeier's form n² = 2.2272 + 1.6630 λ²/(λ² − 0.05976), with λ in µm, and misses by 4.0e-04 as a root mean square. From it come the group index, n − λ dn/dλ, and the dispersion of the group velocity, λ³/(2πc²) d²n/dλ². The lattice's part, which turns the dispersion negative in the infrared, is left out.

| Wavelength (nm) | Index | Group index | Dispersion (fs²/mm) |
| --- | --- | --- | --- |
| 486 | 2.110 | 2.468 | 1287 |
| 589 | 2.058 | 2.261 | 791 |
| 656 | 2.039 | 2.192 | 633 |
| 1064 | 1.996 | 2.045 | 295 |
| 1550 | 1.983 | 2.005 | 186 |
| 2500 | 1.976 | 1.985 | 110 |

#### Excitons

The gap is indirect, so this is the exciton between the two band edges, and not the one that light makes directly. The band structure's run gave the edges' curvatures along x, y and z, as inverse masses in units of the free electron's: 1.459, 0.714, 0.955 for holes and 1.013, 0.609, 0.157 for electrons. Their means are 1.043 and 0.593, so the reduced mass is μ = 1/(1.043 + 0.593) = 0.611. With the electronic permittivity ε = 3.89, the hydrogen model binds an exciton by 13.606 eV × μ/ε² = 550 meV, at a radius of 0.529 Å × ε/μ = 3.4 Å. That radius is under 8 Å, the least at which the model is trusted here, so the number only says that the exciton is tightly bound.

#### As a solar absorber

A film of thickness d with a mirror behind it absorbs the share 1 − exp(−2αd) of each energy in the standard spectrum AM1.5G (ASTM G173, 1000 W/m²), which gives its short-circuit current J. Its dark current is taken as the emission of a perfect absorber with its gap of 3.3439 eV, without spin–orbit coupling, at 300 K: J₀ = 2πq (kT)³ (x² + 2x + 2) exp(−x)/(h³c²) = 3.11e-50 mA/cm², with q the electron's charge and x the gap over kT. So a weak edge lowers the current, and isn't allowed to raise the open-circuit voltage, V = kT ln(J/J₀ + 1)/q. The efficiency is the greatest power on the diode's curve, J × V × the fill factor, over the sunlight's. All the sunlight above the gap would give 0.7 mA/cm² and 2.0%, which is Shockley and Queisser's limit. Defects, reflection and transport are left out.

| Thickness (nm) | J (mA/cm²) | Share of the light above the gap (%) | V (V) | Fill factor | Efficiency (%) |
| --- | --- | --- | --- | --- | --- |
| 50 | 0.23 | 31 | 2.909 | 0.950 | 0.6 |
| 100 | 0.32 | 43 | 2.917 | 0.950 | 0.9 |
| 200 | 0.37 | 52 | 2.922 | 0.950 | 1.0 |
| 500 | 0.42 | 57 | 2.924 | 0.950 | 1.2 |
| 1000 | 0.44 | 61 | 2.926 | 0.950 | 1.2 |
| 2000 | 0.46 | 63 | 2.927 | 0.950 | 1.3 |
| 5000 | 0.48 | 66 | 2.928 | 0.950 | 1.3 |

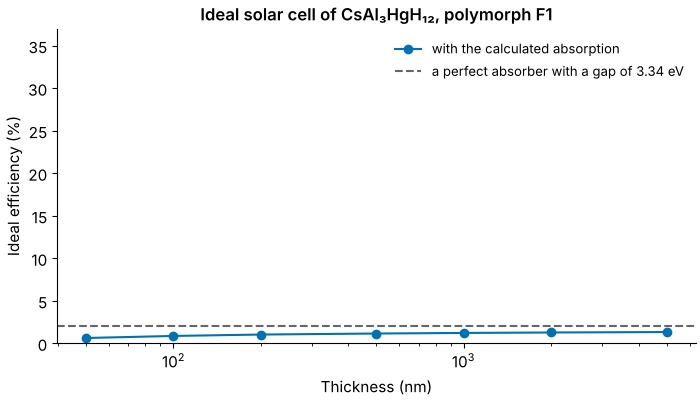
An ideal solar cell's efficiency against the film's thickness, with two passes of the light and a perfect absorber's dark current.

#### Error bars

Each value was found again from the coarser mesh's spectrum, and with the gap raised by its own error bar. Its error bar is the root of the sum of the two changes' squares. That covers the sampling of the Brillouin zone alone. The last column has each value with r²SCAN+rVV10's own gap, and so shows how much it hangs on the functional. Neither covers excitons, local fields or the lattice's motion.

|  | Finer mesh | Coarser mesh | Gap raised by its error bar | ± | With no shift |
| --- | --- | --- | --- | --- | --- |
| Mean electronic permittivity after the shift | 3.890 | 3.887 | 3.880 | 0.010 | 4.044 |
| Least principal permittivity | 3.734 | 3.736 | 3.725 | 0.009 | 3.872 |
| Greatest principal permittivity | 4.065 | 4.061 | 4.054 | 0.012 | 4.238 |
| Mean index at 589 nm | 2.0575 | 2.0560 | 2.0538 | 0.0040 | 2.1168 |
| Birefringence at 589 nm without local fields | 0.1172 | 0.1141 | 0.1160 | 0.0034 | 0.1398 |
| Abbe number | 14.9 | 15.1 | 15.1 | 0.3 | 11.7 |
| Energy at which absorption first reaches 1 per µm (eV) | 3.522 | 3.525 | 3.547 | 0.025 | 3.170 |
| Absorption 0.5 eV above the least direct gap (1/µm) | 10.25 | 10.66 | 10.32 | 0.42 | 9.28 |
| Absorption 1 eV above the least direct gap (1/µm) | 20.20 | 20.45 | 20.23 | 0.25 | 18.44 |
| Ideal solar efficiency of a 500 nm film (%) | 1.16 | 1.12 | 1.06 | 0.10 | 2.86 |
| Ideal solar efficiency of a 2 µm film (%) | 1.28 | 1.21 | 1.17 | 0.13 | 3.05 |
| Solar limit of a perfect absorber with the same gap (%) | 2.03 | 2.03 | 1.88 | 0.14 | 4.75 |
| Reflectance at 589 nm (%) | 11.96 | 11.94 | 11.91 | 0.06 | 12.84 |

The error bar of HSE06's gaps is the 0.0246 eV between its two meshes, and covers the mesh alone.

#### Limits

The least gap is 0.12 eV under the least direct one, and absorption between the two, which needs a phonon, is left out.

HSE06's own direct gap is as low as 3.36 eV at its few points, so the single shift's 3.46 eV is too high.

The shift rests on HSE06. Another hybrid can give another gap, which the error bars don't cover.

The exciton's radius is too small for the hydrogen model, so its binding is only a rough size.

Local fields differ between the axes, so they can change the birefringence by far more than its error bar here. A self-consistent response to a field includes them, and this spectrum doesn't.

Not in the ±: the shift is matched to the least gap, but HSE06 widens the least direct gap by less than it does that one. HSE06's own least direct gap at its few points is 3.36 eV, against 3.46 after the shift. So the spectrum probably starts about 3% too high, and the values with the shift matched to the direct gap are the likelier for the onset, colour and any solar efficiency.

VASP, HSE06's levels at its least direct gap (eV).

```
 k-point     3 :       0.0000    0.5000    0.0000
  band No.  band energies     occupation
     49      -0.2089      2.00000
     50       0.6788      2.00000
     51       4.0401      0.00000
     52       4.6325      0.00000
gap: 4.0401 − 0.6788 = 3.361
```

With the shift matched to that direct gap (the other values and the pictures keep the first shift).





Further known sources of error: the mesh of k-points or wave vectors; the limited number of empty bands; a numerical error that none of the above covers.

## Carrier masses, polarons and mobility of CsAl3HgH12 (F1)

The bands are VASP's, in r²SCAN, with a Hubbard U where the polymorph has one.

The values are those of one ordering, F1-1, which stands for 96% of the polymorph at 300 K. The other orderings are left out, and so is the scattering by disorder.

### The bands

The cell, in Å, is the one relaxed in r²SCAN+rVV10, with 34 atoms. Tensors below are in its Cartesian frame, directions in square brackets are the nearest short multiples of its vectors, within 8°, and k-points are fractions of its reciprocal vectors.

```
    5.8222     0.0028     0.0021
    0.0124     7.8691    -0.0092
    0.0254     1.4050     9.1827
```

The density was found in r²SCAN without spin–orbit coupling, in VASP, with plane waves to 500 eV on a 5×4×3 mesh. rVV10, which serves the forces, is left out.

VASP printed these iterations, with the energy, its change and the residuals:

```
       N       E                     dE             d eps       ncg     rms          rms(c)
DAV:   1    -0.279093531996E+03   -0.27909E+03   -0.34184E+00  5960   0.961E+00    0.397E+00
DAV:   2    -0.279074992064E+03    0.18540E-01   -0.28147E-01  7732   0.284E+00    0.323E+00
DAV:   3    -0.279062569418E+03    0.12423E-01   -0.11506E-01  7356   0.236E+00    0.554E-01
DAV:   4    -0.279061955400E+03    0.61402E-03   -0.36013E-02  6956   0.128E+00    0.634E-01
DAV:   5    -0.279062111797E+03   -0.15640E-03   -0.28274E-03  7820   0.270E-01    0.288E-01
DAV:   6    -0.279062188640E+03   -0.76843E-04   -0.68493E-04  8052   0.207E-01    0.198E-01
DAV:   7    -0.279062324675E+03   -0.13604E-03   -0.13800E-04  5876   0.598E-02    0.465E-02
DAV:   8    -0.279062304955E+03    0.19720E-04   -0.48183E-05  4180   0.460E-02    0.227E-02
DAV:   9    -0.279062300557E+03    0.43983E-05   -0.18993E-05  3356   0.268E-02
   1 F= -.27906230E+03 E0= -.27906230E+03  d E =-.110644E-38
```

Transport needs the bands' slopes within a few kT of each edge, which a uniform mesh smooths over where a valley is narrow. So the levels were found on an 8×6×6 mesh, and its spacing was then halved, up to three times, wherever a band bends sharply near an edge. That gave 302 distinct k-points, 148 of them on the uniform mesh. 5 valence and 4 conduction bands come within 1.2 eV of the edges, and BoltzTraP2 fitted each by a Fourier series that reaches 102 Å in real space.

These are the levels in eV that VASP returned at the 160 k-points that come nearest to either edge, with the nearest first. V1 is the highest valence level and C1 the lowest conduction level.

| k | V3 | V2 | V1 | C1 | C2 | C3 |
| --- | --- | --- | --- | --- | --- | --- |
| (0, 0.5, 0) | 0.0129 | 0.1799 | 0.7918 | 3.9352 | 4.4579 | 4.6077 |
| (0, 0, 0) | −0.2402 | 0.0430 | 0.9042 | 4.1046 | 4.2146 | 5.0488 |
| (0, 0.5, 0.083) | 0.0425 | 0.1858 | 0.7861 | 3.9396 | 4.4419 | 4.5833 |
| (0, 0, 0.083) | −0.1990 | 0.0484 | 0.8925 | 4.1301 | 4.2038 | 5.0529 |
| (0, 0.417, −0.083) | 0.0248 | 0.1991 | 0.7792 | 3.9479 | 4.4613 | 4.6610 |
| (0, 0.083, 0) | −0.1884 | 0.0843 | 0.8915 | 4.1348 | 4.1906 | 5.0215 |
| (0, 0.417, 0) | 0.0101 | 0.1910 | 0.7909 | 3.9500 | 4.4763 | 4.5946 |
| (0, 0.083, 0.083) | −0.1409 | 0.0737 | 0.8879 | 4.1153 | 4.1891 | 5.0307 |
| (0, 0.5, 0.167) | 0.1070 | 0.2041 | 0.7703 | 3.9517 | 4.3946 | 4.5509 |
| (0, 0.417, −0.167) | 0.0907 | 0.2164 | 0.7568 | 3.9538 | 4.4348 | 4.6502 |
| (0, 0.417, 0.083) | 0.0518 | 0.1942 | 0.7904 | 3.9597 | 4.4170 | 4.5612 |
| (0.062, 0, 0) | −0.2396 | 0.0411 | 0.8792 | 4.0914 | 4.2412 | 5.0296 |
| (0, 0.417, −0.25) | 0.1664 | 0.2433 | 0.7282 | 3.9663 | 4.4092 | 4.6043 |
| (0, 0.083, −0.083) | −0.1605 | 0.1038 | 0.8721 | 4.1721 | 4.2050 | 5.0217 |
| (0.062, −0.417, 0.083) | 0.0241 | 0.1962 | 0.7501 | 3.9685 | 4.4932 | 4.6683 |
| (0, 0.5, 0.25) | 0.1641 | 0.2407 | 0.7481 | 3.9688 | 4.3441 | 4.5319 |
| (0.062, −0.083, 0) | −0.1833 | 0.0814 | 0.8682 | 4.1045 | 4.2240 | 5.0141 |
| (0.062, −0.417, 0) | 0.0100 | 0.1872 | 0.7629 | 3.9716 | 4.5076 | 4.6066 |
| (0.062, 0, 0.083) | −0.2038 | 0.0470 | 0.8678 | 4.1124 | 4.2365 | 5.0364 |
| (0.062, 0, −0.083) | −0.2005 | 0.0484 | 0.8667 | 4.1069 | 4.2421 | 5.0301 |
| (0.062, −0.417, 0.167) | 0.0885 | 0.2139 | 0.7260 | 3.9741 | 4.4638 | 4.6531 |
| (0.062, 0.5, 0) | 0.0138 | 0.1765 | 0.7610 | 3.9746 | 4.4682 | 4.6304 |
| (0, 0.417, 0.167) | 0.1112 | 0.2135 | 0.7792 | 3.9747 | 4.3247 | 4.5729 |
| (0.062, 0.083, 0) | −0.1861 | 0.0821 | 0.8647 | 4.1161 | 4.2345 | 5.0296 |
| (0.062, −0.083, −0.083) | −0.1361 | 0.0714 | 0.8637 | 4.0877 | 4.2221 | 5.0231 |
| (0.062, 0.5, 0.083) | 0.0436 | 0.1829 | 0.7542 | 3.9764 | 4.4609 | 4.5947 |
| (0, 0.167, 0.083) | −0.0565 | 0.1436 | 0.8620 | 4.1336 | 4.1564 | 4.9546 |
| (0, 0.083, 0.167) | −0.0839 | 0.0853 | 0.8617 | 4.1441 | 4.1728 | 5.0496 |
| (0.062, 0.083, 0.083) | −0.1413 | 0.0711 | 0.8612 | 4.1023 | 4.2291 | 5.0400 |
| (0, 0.167, 0) | −0.1076 | 0.1575 | 0.8587 | 4.1288 | 4.2199 | 4.9282 |
| (0, 0.333, −0.167) | 0.0666 | 0.2439 | 0.7450 | 3.9810 | 4.5258 | 4.7243 |
| (0.062, 0.5, −0.083) | 0.0416 | 0.1816 | 0.7558 | 3.9816 | 4.4513 | 4.6042 |
| (0, 0, 0.167) | −0.1257 | 0.0725 | 0.8574 | 4.1713 | 4.2049 | 5.0636 |
| (0.062, −0.417, −0.083) | 0.0510 | 0.1895 | 0.7629 | 3.9824 | 4.4442 | 4.5759 |
| (0, 0.417, −0.333) | 0.2092 | 0.2895 | 0.7019 | 3.9826 | 4.3867 | 4.5655 |
| (0, 0.333, −0.083) | 0.0000 | 0.2227 | 0.7773 | 3.9838 | 4.5253 | 4.6711 |
| (0.062, −0.333, 0.167) | 0.0615 | 0.2408 | 0.7182 | 3.9844 | 4.5689 | 4.7217 |
| (0, 0.333, −0.25) | 0.1550 | 0.2703 | 0.7046 | 3.9847 | 4.5099 | 4.7060 |
| (0.062, −0.417, 0.25) | 0.1645 | 0.2407 | 0.6952 | 3.9849 | 4.4311 | 4.6125 |
| (0.062, −0.333, 0.083) | −0.0023 | 0.2191 | 0.7519 | 3.9849 | 4.5698 | 4.6800 |
| (0.062, 0.5, 0.167) | 0.1074 | 0.2014 | 0.7367 | 3.9852 | 4.4193 | 4.5556 |
| (0, 0.5, 0.333) | 0.1922 | 0.2929 | 0.7254 | 3.9866 | 4.3180 | 4.5127 |
| (0.062, −0.083, 0.083) | −0.1625 | 0.1018 | 0.8493 | 4.1332 | 4.2478 | 5.0130 |
| (0.062, −0.333, 0.25) | 0.1492 | 0.2671 | 0.6756 | 3.9908 | 4.5404 | 4.7061 |
| (0, 0.417, 0.25) | 0.1527 | 0.2555 | 0.7600 | 3.9913 | 4.2690 | 4.5771 |
| (0, 0.333, 0) | −0.0037 | 0.2087 | 0.7964 | 3.9925 | 4.4426 | 4.6464 |
| (0.062, −0.333, 0) | −0.0043 | 0.2044 | 0.7718 | 3.9927 | 4.4717 | 4.6768 |
| (0.062, 0.417, 0) | 0.0114 | 0.1874 | 0.7587 | 3.9939 | 4.4908 | 4.6146 |
| (0, 0.333, −0.333) | 0.2190 | 0.3073 | 0.6675 | 3.9942 | 4.4840 | 4.6716 |
| (0.062, 0.5, −0.167) | 0.1056 | 0.1982 | 0.7396 | 3.9947 | 4.4112 | 4.5607 |
| (0.062, 0.083, −0.083) | −0.1605 | 0.1032 | 0.8448 | 4.1482 | 4.2546 | 5.0267 |
| (0.062, −0.417, 0.333) | 0.2094 | 0.2865 | 0.6665 | 3.9948 | 4.4057 | 4.5861 |
| (0, 0.167, 0.167) | 0.0008 | 0.1504 | 0.8446 | 4.1254 | 4.1465 | 4.9889 |
| (0.062, 0.5, 0.25) | 0.1647 | 0.2380 | 0.7126 | 3.9951 | 4.3715 | 4.5406 |
| (0.062, 0.417, −0.083) | 0.0235 | 0.1952 | 0.7473 | 3.9958 | 4.4725 | 4.6805 |
| (0.062, −0.417, −0.167) | 0.1109 | 0.2068 | 0.7513 | 3.9961 | 4.3514 | 4.5884 |
| (0, 0.417, −0.417) | 0.2171 | 0.3353 | 0.6883 | 3.9986 | 4.3645 | 4.5354 |
| (0.062, 0.417, 0.083) | 0.0534 | 0.1909 | 0.7574 | 3.9995 | 4.4423 | 4.5723 |
| (0.062, −0.417, 0.417) | 0.2189 | 0.3334 | 0.6511 | 4.0000 | 4.3896 | 4.5706 |
| (0, 0.5, 0.417) | 0.2037 | 0.3343 | 0.7082 | 4.0001 | 4.3160 | 4.4897 |
| (0.062, −0.333, 0.333) | 0.2157 | 0.3030 | 0.6356 | 4.0003 | 4.5013 | 4.6859 |
| (0.062, 0.5, 0.333) | 0.1936 | 0.2914 | 0.6876 | 4.0006 | 4.3536 | 4.5305 |
| (0.062, −0.167, −0.083) | −0.0536 | 0.1390 | 0.8389 | 4.0830 | 4.2088 | 4.9909 |
| (0.062, 0.5, 0.417) | 0.2061 | 0.3341 | 0.6688 | 4.0027 | 4.3602 | 4.5197 |
| (0.062, −0.167, 0) | −0.1049 | 0.1532 | 0.8365 | 4.0942 | 4.2538 | 4.9626 |
| (0.062, −0.083, −0.167) | −0.0821 | 0.0856 | 0.8363 | 4.0972 | 4.2302 | 5.0388 |
| (0.062, −0.417, −0.417) | 0.1969 | 0.3371 | 0.6779 | 4.0038 | 4.3276 | 4.5809 |
| (0.062, 0.083, 0.167) | −0.0870 | 0.0833 | 0.8349 | 4.1210 | 4.2268 | 5.0581 |
| (0.062, −0.333, −0.083) | 0.0432 | 0.2005 | 0.7765 | 4.0048 | 4.3493 | 4.7085 |
| (0, 0.333, 0.083) | 0.0440 | 0.2058 | 0.8010 | 4.0050 | 4.3228 | 4.6727 |
| (0, 0.417, 0.333) | 0.1757 | 0.3053 | 0.7364 | 4.0051 | 4.2592 | 4.5646 |
| (0.062, −0.417, −0.25) | 0.1546 | 0.2471 | 0.7309 | 4.0051 | 4.3002 | 4.5970 |
| (0, 0.5, 0.5) | 0.2067 | 0.3494 | 0.7018 | 4.0052 | 4.3200 | 4.4777 |
| (0.062, 0.417, −0.167) | 0.0871 | 0.2115 | 0.7244 | 4.0054 | 4.4468 | 4.6615 |
| (0, 0.167, −0.083) | −0.0986 | 0.1807 | 0.8341 | 4.1115 | 4.3284 | 4.9092 |
| (0.062, 0.5, 0.5) | 0.2097 | 0.3488 | 0.6625 | 4.0056 | 4.3653 | 4.5151 |
| (0.062, −0.417, −0.333) | 0.1788 | 0.2980 | 0.7051 | 4.0061 | 4.2979 | 4.5938 |
| (0.062, 0.167, 0.083) | −0.0573 | 0.1400 | 0.8333 | 4.1149 | 4.2127 | 4.9936 |
| (0.062, 0, 0.167) | −0.1343 | 0.0723 | 0.8330 | 4.1462 | 4.2494 | 5.0494 |
| (0.062, 0.5, −0.25) | 0.1650 | 0.2323 | 0.7163 | 4.0072 | 4.3675 | 4.5394 |
| (0, 0.333, −0.417) | 0.2328 | 0.3486 | 0.6523 | 4.0074 | 4.4347 | 4.6523 |
| (0.062, −0.333, 0.417) | 0.2322 | 0.3451 | 0.6178 | 4.0082 | 4.4521 | 4.6804 |
| (0.062, 0.417, 0.167) | 0.1122 | 0.2106 | 0.7448 | 4.0083 | 4.3545 | 4.5850 |
| (0.062, 0, −0.167) | −0.1324 | 0.0760 | 0.8306 | 4.1349 | 4.2612 | 5.0373 |
| (0.062, 0.167, 0) | −0.1070 | 0.1543 | 0.8301 | 4.1313 | 4.2532 | 4.9678 |
| (0, 0.083, −0.167) | −0.0698 | 0.1321 | 0.8299 | 4.1428 | 4.3077 | 5.0266 |
| (0, 0.25, 0.083) | 0.0076 | 0.1936 | 0.8273 | 4.0681 | 4.2287 | 4.8225 |
| (0.062, 0.5, −0.333) | 0.1943 | 0.2858 | 0.6914 | 4.0123 | 4.3496 | 4.5295 |
| (0.062, 0.417, 0.25) | 0.1535 | 0.2532 | 0.7237 | 4.0137 | 4.3077 | 4.5937 |
| (0.062, −0.333, −0.417) | 0.1872 | 0.3405 | 0.6740 | 4.0141 | 4.3194 | 4.7216 |
| (0.062, −0.333, −0.167) | 0.0981 | 0.2151 | 0.7671 | 4.0150 | 4.2669 | 4.7390 |
| (0.062, −0.333, −0.333) | 0.1595 | 0.3027 | 0.7135 | 4.0157 | 4.2645 | 4.7476 |
| (0.062, 0.417, 0.417) | 0.1948 | 0.3420 | 0.6716 | 4.0175 | 4.3422 | 4.5690 |
| (0, 0.333, 0.167) | 0.0979 | 0.2222 | 0.7924 | 4.0184 | 4.2377 | 4.7017 |
| (0.062, 0.417, −0.25) | 0.1643 | 0.2362 | 0.6945 | 4.0185 | 4.4239 | 4.6102 |
| (0, 0.25, −0.333) | 0.2048 | 0.3335 | 0.6401 | 4.0186 | 4.5803 | 4.7818 |
| (0, 0.25, 0) | −0.0418 | 0.2034 | 0.8208 | 4.0563 | 4.3346 | 4.7838 |
| (0.062, −0.167, −0.167) | 0.0037 | 0.1462 | 0.8203 | 4.0725 | 4.2052 | 5.0242 |
| (0.062, −0.25, 0.25) | 0.1212 | 0.2816 | 0.6734 | 4.0194 | 4.6422 | 4.7664 |
| (0, 0.25, −0.25) | 0.1303 | 0.2857 | 0.6982 | 4.0205 | 4.6233 | 4.7517 |
| (0, 0.333, 0.5) | 0.2144 | 0.3620 | 0.6697 | 4.0208 | 4.3597 | 4.6580 |
| (0.062, −0.25, 0.333) | 0.1979 | 0.3279 | 0.6126 | 4.0218 | 4.5941 | 4.7936 |
| (0.062, −0.25, 0.167) | 0.0253 | 0.2474 | 0.7305 | 4.0219 | 4.6086 | 4.7688 |
| (0, 0.25, 0.167) | 0.0606 | 0.2048 | 0.8167 | 4.0744 | 4.1739 | 4.8613 |
| (0.062, 0.417, 0.5) | 0.2096 | 0.3538 | 0.6520 | 4.0234 | 4.3795 | 4.5523 |
| (0, 0.25, −0.417) | 0.2300 | 0.3765 | 0.6093 | 4.0241 | 4.5048 | 4.8061 |
| (0.062, 0.167, 0.167) | −0.0011 | 0.1471 | 0.8153 | 4.1046 | 4.2078 | 5.0267 |
| (0, 0.083, 0.25) | −0.0396 | 0.1368 | 0.8144 | 4.1359 | 4.2244 | 5.0722 |
| (0.062, 0.333, −0.083) | −0.0017 | 0.2190 | 0.7454 | 4.0261 | 4.5465 | 4.6901 |
| (0.062, −0.25, 0.417) | 0.2260 | 0.3726 | 0.5776 | 4.0270 | 4.5189 | 4.8262 |
| (0.062, −0.167, 0.083) | −0.1004 | 0.1771 | 0.8123 | 4.0907 | 4.3477 | 4.9410 |
| (0.062, 0.417, −0.333) | 0.2095 | 0.2821 | 0.6658 | 4.0277 | 4.4084 | 4.5750 |
| (0.062, 0.333, −0.167) | 0.0614 | 0.2397 | 0.7124 | 4.0287 | 4.5477 | 4.7311 |
| (0, 0.333, 0.25) | 0.1320 | 0.2630 | 0.7721 | 4.0290 | 4.2047 | 4.7157 |
| (0, 0.25, −0.167) | 0.0326 | 0.2512 | 0.7539 | 4.0291 | 4.5931 | 4.7349 |
| (0.062, −0.25, 0.083) | −0.0425 | 0.2197 | 0.7734 | 4.0295 | 4.4900 | 4.7965 |
| (0.125, 0, 0) | −0.2385 | 0.0366 | 0.8098 | 4.0855 | 4.3106 | 4.9803 |
| (0.062, 0.333, 0) | −0.0028 | 0.2051 | 0.7646 | 4.0298 | 4.4639 | 4.6728 |
| (0, 0.167, 0.25) | 0.0450 | 0.1885 | 0.8081 | 4.1122 | 4.1815 | 5.0254 |
| (0, 0.333, 0.333) | 0.1561 | 0.3102 | 0.7423 | 4.0336 | 4.2229 | 4.7079 |
| (0.125, −0.333, −0.333) | 0.1673 | 0.2872 | 0.6266 | 4.0345 | 4.3632 | 4.7995 |
| (0.062, −0.25, −0.083) | 0.0080 | 0.1882 | 0.8044 | 4.0467 | 4.2585 | 4.8758 |
| (0.125, −0.417, −0.417) | 0.2064 | 0.3290 | 0.5796 | 4.0358 | 4.4118 | 4.6530 |
| (0.125, −0.333, −0.417) | 0.1930 | 0.3307 | 0.5800 | 4.0363 | 4.4078 | 4.7787 |
| (0.062, 0.333, −0.25) | 0.1495 | 0.2647 | 0.6703 | 4.0369 | 4.5297 | 4.7064 |
| (0.062, 0.333, 0.083) | 0.0445 | 0.2023 | 0.7687 | 4.0372 | 4.3483 | 4.7019 |
| (0.125, −0.417, 0.5) | 0.2196 | 0.3496 | 0.5511 | 4.0373 | 4.4328 | 4.6536 |
| (0.062, 0.083, −0.167) | −0.0754 | 0.1337 | 0.8017 | 4.1496 | 4.3296 | 5.0294 |
| (0, 0, 0.25) | −0.0639 | 0.1352 | 0.8006 | 4.1353 | 4.3035 | 5.0747 |
| (0.062, −0.25, 0) | −0.0415 | 0.1985 | 0.7983 | 4.0395 | 4.3578 | 4.8336 |
| (0.062, 0.333, 0.25) | 0.1317 | 0.2605 | 0.7367 | 4.0413 | 4.2497 | 4.7520 |
| (0.062, −0.25, −0.25) | 0.0994 | 0.2357 | 0.7644 | 4.0415 | 4.2188 | 4.9433 |
| (0, 0.25, −0.083) | −0.0398 | 0.2240 | 0.7960 | 4.0421 | 4.4720 | 4.7517 |
| (0.125, −0.25, −0.25) | 0.1050 | 0.2194 | 0.6861 | 4.0422 | 4.3179 | 5.0098 |
| (0.062, 0.333, 0.167) | 0.0978 | 0.2190 | 0.7587 | 4.0423 | 4.2709 | 4.7343 |
| (0.125, −0.333, 0.167) | 0.0490 | 0.2324 | 0.6413 | 4.0426 | 4.6512 | 4.7259 |
| (0.125, −0.333, −0.25) | 0.1410 | 0.2365 | 0.6643 | 4.0428 | 4.3386 | 4.8015 |
| (0.062, 0.25, 0.083) | 0.0069 | 0.1899 | 0.7966 | 4.0861 | 4.2583 | 4.8675 |
| (0.125, 0.5, 0.5) | 0.2184 | 0.3494 | 0.5554 | 4.0439 | 4.4290 | 4.6197 |
| (0.125, −0.333, 0) | −0.0014 | 0.1939 | 0.6981 | 4.0441 | 4.5360 | 4.7332 |
| (0.125, −0.083, −0.083) | −0.1239 | 0.0650 | 0.7936 | 4.0738 | 4.3013 | 4.9971 |
| (0.062, 0.333, −0.333) | 0.2161 | 0.3003 | 0.6305 | 4.0461 | 4.5025 | 4.6755 |
| (0.062, −0.25, −0.167) | 0.0619 | 0.1984 | 0.7926 | 4.0462 | 4.2126 | 4.9164 |
| (0.125, −0.25, −0.333) | 0.1357 | 0.2710 | 0.6387 | 4.0464 | 4.3577 | 4.9935 |
| (0.125, −0.333, 0.5) | 0.2173 | 0.3537 | 0.5346 | 4.0467 | 4.4576 | 4.7482 |
| (0.125, 0.5, 0.417) | 0.2138 | 0.3319 | 0.5643 | 4.0478 | 4.4304 | 4.6045 |
| (0.125, −0.25, −0.167) | 0.0660 | 0.1823 | 0.7182 | 4.0478 | 4.3075 | 4.9901 |
| (0.125, −0.417, −0.333) | 0.1878 | 0.2825 | 0.6153 | 4.0479 | 4.3902 | 4.6403 |
| (0.062, 0.25, 0) | −0.0417 | 0.1999 | 0.7904 | 4.0823 | 4.3552 | 4.8258 |
| (0, 0.25, 0.25) | 0.0967 | 0.2427 | 0.7901 | 4.0732 | 4.1742 | 4.8905 |
| (0, 0.167, −0.333) | 0.1573 | 0.3239 | 0.6481 | 4.0500 | 4.5811 | 4.9042 |
| (0, 0.167, 0.5) | 0.1745 | 0.3856 | 0.6075 | 4.0509 | 4.4600 | 4.9657 |
| (0, 0.167, −0.167) | −0.0148 | 0.2105 | 0.7886 | 4.0884 | 4.4549 | 4.8944 |
| (0.125, −0.333, −0.167) | 0.1010 | 0.1988 | 0.6901 | 4.0522 | 4.3538 | 4.7861 |
| (0.062, 0.083, 0.25) | −0.0442 | 0.1336 | 0.7872 | 4.1368 | 4.2596 | 5.0805 |
| (0.125, 0.417, 0.417) | 0.2016 | 0.3402 | 0.5681 | 4.0542 | 4.4345 | 4.6528 |
| (0.062, 0.25, 0.167) | 0.0591 | 0.2013 | 0.7849 | 4.0812 | 4.2161 | 4.9099 |
| (0.125, 0.5, −0.417) | 0.2144 | 0.3236 | 0.5714 | 4.0567 | 4.4220 | 4.6063 |
| (0.062, −0.167, −0.25) | 0.0471 | 0.1852 | 0.7823 | 4.0715 | 4.2332 | 5.0560 |
| (0.125, −0.167, −0.167) | 0.0101 | 0.1347 | 0.7474 | 4.0576 | 4.2995 | 5.0523 |

BoltzTraP2 returned 0.9042 eV for the valence band's top and 3.9353 eV for the conduction band's bottom. Their difference is a gap of 3.031 eV, against 3.046 eV in the run that relaxed the cell, which had rVV10 and other settings. A semilocal gap is too narrow, and a hybrid functional widens it by mixing in exact exchange. In separate runs in our DFT code, the dielectric-dependent hybrid of r²SCAN made this state's gap 1.306 eV wider than r²SCAN did, so for transport the two sides were moved that much further apart. That matters only for carriers that heat excites across it, and leaves the masses as they are.

A series can swing between its points, so 40 further k-points beside the edges were calculated and kept out of the fit:

| k | V1 calculated | V1 fitted | C1 calculated | C1 fitted |
| --- | --- | --- | --- | --- |
| (0.004, −0.012, −0.007) | 0.9039 | 0.9039 | 4.1048 | 4.1047 |
| (−0.02, −0.009, 0.019) | 0.9007 | 0.9007 | 4.1053 | 4.1060 |
| (−0.012, 0.032, −0.047) | 0.8960 | 0.8960 | 4.1262 | 4.1301 |
| (−0.051, 0.059, 0.038) | 0.8818 | 0.8819 | 4.0951 | 4.0949 |
| (0.004, −0.012, 0.159) | 0.8588 | 0.8589 | 4.1733 | 4.1723 |
| (−0.02, −0.009, 0.185) | 0.8413 | 0.8413 | 4.1571 | 4.1625 |
| (−0.012, 0.032, 0.12) | 0.8817 | 0.8818 | 4.1328 | 4.1353 |
| (−0.051, 0.059, 0.205) | 0.8249 | 0.8255 | 4.1204 | 4.1213 |
| (0.004, 0.155, −0.007) | 0.8626 | 0.8626 | 4.1388 | 4.1362 |
| (−0.02, 0.158, 0.019) | 0.8636 | 0.8636 | 4.1266 | 4.1257 |
| (−0.012, 0.199, −0.047) | 0.8317 | 0.8316 | 4.0878 | 4.0875 |
| (−0.051, 0.226, 0.038) | 0.8219 | 0.8219 | 4.0625 | 4.0637 |
| (0.004, 0.155, 0.159) | 0.8502 | 0.8502 | 4.1314 | 4.1304 |
| (−0.02, 0.158, 0.185) | 0.8384 | 0.8383 | 4.1093 | 4.1149 |
| (−0.012, 0.199, 0.12) | 0.8446 | 0.8447 | 4.1039 | 4.1097 |
| (−0.051, 0.226, 0.205) | 0.7978 | 0.7977 | 4.0584 | 4.0595 |
| (0.004, 0.322, −0.007) | 0.7971 | 0.7971 | 4.0008 | 4.0007 |
| (−0.02, 0.325, 0.019) | 0.7988 | 0.7988 | 3.9960 | 3.9959 |
| (−0.012, 0.365, −0.047) | 0.7844 | 0.7845 | 3.9661 | 3.9661 |
| (−0.051, 0.392, 0.038) | 0.7756 | 0.7756 | 3.9722 | 3.9722 |
| (0.004, 0.322, −0.174) | 0.7409 | 0.7409 | 3.9882 | 3.9882 |
| (−0.02, 0.325, −0.148) | 0.7514 | 0.7513 | 3.9801 | 3.9801 |
| (−0.012, 0.365, −0.214) | 0.7278 | 0.7278 | 3.9680 | 3.9680 |
| (−0.051, 0.392, −0.129) | 0.7457 | 0.7457 | 3.9638 | 3.9637 |
| (0.004, 0.488, −0.007) | 0.7915 | 0.7915 | 3.9358 | 3.9357 |
| (−0.02, 0.491, 0.019) | 0.7886 | 0.7886 | 3.9395 | 3.9395 |
| (−0.012, −0.468, −0.047) | 0.7894 | 0.7894 | 3.9422 | 3.9422 |
| (−0.051, −0.441, 0.038) | 0.7665 | 0.7665 | 3.9738 | 3.9739 |
| (0.004, 0.488, 0.159) | 0.7731 | 0.7732 | 3.9521 | 3.9521 |
| (−0.02, 0.491, 0.185) | 0.7641 | 0.7641 | 3.9616 | 3.9615 |
| (−0.012, −0.468, 0.12) | 0.7758 | 0.7758 | 3.9460 | 3.9461 |
| (−0.051, −0.441, 0.205) | 0.7276 | 0.7277 | 3.9931 | 3.9933 |
| (0.004, 0.488, 0.326) | 0.7292 | 0.7292 | 3.9868 | 3.9868 |
| (−0.02, 0.491, 0.352) | 0.7193 | 0.7193 | 3.9943 | 3.9942 |
| (−0.012, −0.468, 0.286) | 0.7297 | 0.7297 | 3.9766 | 3.9766 |
| (−0.051, −0.441, 0.371) | 0.6769 | 0.6770 | 4.0147 | 4.0147 |
| (0.129, −0.012, −0.007) | 0.8047 | 0.8048 | 4.0849 | 4.0849 |
| (0.105, −0.009, 0.019) | 0.8352 | 0.8351 | 4.0852 | 4.0845 |
| (0.113, 0.032, −0.047) | 0.8171 | 0.8170 | 4.0993 | 4.0998 |
| (0.074, 0.059, 0.038) | 0.8620 | 0.8619 | 4.0958 | 4.0945 |

Over all the bands, weighted by how near each level is to its edge, the root mean square miss is 0.9 meV. The series doesn't overshoot the calculated edges.

### Valleys and band edges

A valley is a minimum of a band's distance from the gap. Minima with a barrier of under 15 meV between them count as one valley, which is placed at a point of symmetry if it holds one, and its depth is that of its lowest point. These lie within 0.3 eV of their edge. Copies are those that symmetry makes, less any that are joined in that way, and more copies or bands hold more carriers at the same energy.

| Carriers | k | Depth (eV) | Copies | Bands |
| --- | --- | --- | --- | --- |
| holes | (0, 0, 0) | 0.000 | 1 | 1 |
| electrons | (0, 0.5, 0) | 0.000 | 1 | 1 |
| electrons | (0, −0.167, −0.146) | 0.210 | 2 | 1 |

The highest valence band is 0.57 eV wide among the calculated points, and the lowest conduction band 0.71 eV.

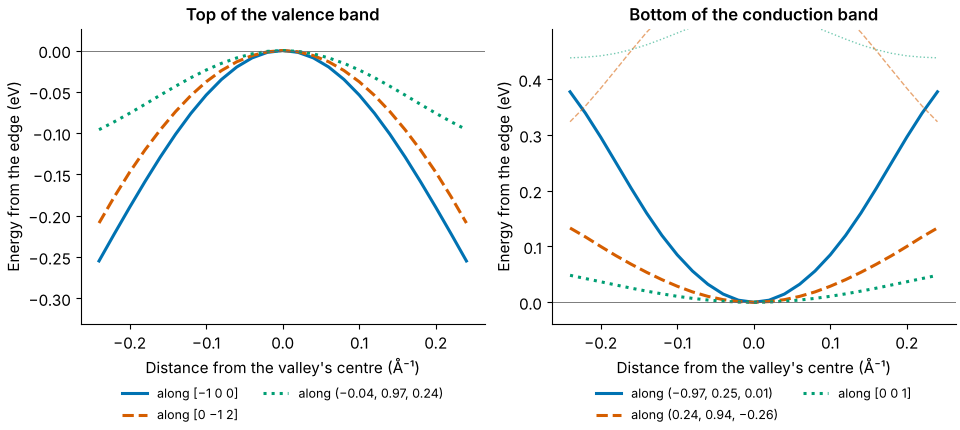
The interpolated bands of CsAl3HgH12 (F1) near each edge, in r²SCAN, along the three principal axes of that side's conductivity. Thick lines are the band at the edge, and thin ones any of the next three that come into view. The two panels have their own scales.

The band at the holes' edge, in eV from that edge, through k = (0, 0, 0):

| Distance (Å⁻¹) | Along [−1 0 0] | Along [0 −1 2] | Along (−0.04, 0.97, 0.24) |
| --- | --- | --- | --- |
| −0.24 | −0.2547 | −0.2088 | −0.0958 |
| −0.22 | −0.2219 | −0.1770 | −0.0862 |
| −0.20 | −0.1898 | −0.1473 | −0.0759 |
| −0.18 | −0.1587 | −0.1204 | −0.0651 |
| −0.16 | −0.1290 | −0.0960 | −0.0540 |
| −0.14 | −0.1013 | −0.0739 | −0.0432 |
| −0.12 | −0.0761 | −0.0544 | −0.0329 |
| −0.10 | −0.0539 | −0.0378 | −0.0236 |
| −0.08 | −0.0350 | −0.0242 | −0.0155 |
| −0.06 | −0.0199 | −0.0136 | −0.0089 |
| −0.04 | −0.0089 | −0.0061 | −0.0040 |
| −0.02 | −0.0022 | −0.0015 | −0.0010 |
| 0.00 | 0.0000 | 0.0000 | 0.0000 |
| 0.02 | −0.0022 | −0.0015 | −0.0010 |
| 0.04 | −0.0089 | −0.0061 | −0.0040 |
| 0.06 | −0.0199 | −0.0136 | −0.0089 |
| 0.08 | −0.0350 | −0.0242 | −0.0155 |
| 0.10 | −0.0539 | −0.0378 | −0.0236 |
| 0.12 | −0.0761 | −0.0544 | −0.0329 |
| 0.14 | −0.1013 | −0.0739 | −0.0432 |
| 0.16 | −0.1290 | −0.0960 | −0.0540 |
| 0.18 | −0.1587 | −0.1204 | −0.0651 |
| 0.20 | −0.1898 | −0.1473 | −0.0759 |
| 0.22 | −0.2219 | −0.1770 | −0.0862 |
| 0.24 | −0.2547 | −0.2088 | −0.0958 |

Its rise is its mean move away from the gap at ±0.04 Å⁻¹, and a parabola has m/mₑ = 3.81 eV Å² × k² over that rise. These masses are the fitted series' at this one point, and the next section's average over all the warm carriers.

| Along | Rise (meV) | Mass (mₑ) |
| --- | --- | --- |
| [−1 0 0] | 8.90 | 0.68 |
| [0 −1 2] | 6.10 | 1.0 |
| (−0.04, 0.97, 0.24) | 4.00 | 1.5 |

The band at the electrons' edge, in eV from that edge, through k = (0, 0.5, 0):

| Distance (Å⁻¹) | Along (−0.97, 0.25, 0.01) | Along (0.24, 0.94, −0.26) | Along [0 0 1] |
| --- | --- | --- | --- |
| −0.24 | 0.3777 | 0.1332 | 0.0483 |
| −0.22 | 0.3395 | 0.1173 | 0.0425 |
| −0.20 | 0.2964 | 0.1001 | 0.0367 |
| −0.18 | 0.2504 | 0.0835 | 0.0309 |
| −0.16 | 0.2042 | 0.0681 | 0.0252 |
| −0.14 | 0.1600 | 0.0537 | 0.0199 |
| −0.12 | 0.1199 | 0.0405 | 0.0150 |
| −0.10 | 0.0851 | 0.0287 | 0.0106 |
| −0.08 | 0.0559 | 0.0185 | 0.0069 |
| −0.06 | 0.0323 | 0.0105 | 0.0039 |
| −0.04 | 0.0146 | 0.0046 | 0.0017 |
| −0.02 | 0.0036 | 0.0011 | 0.0003 |
| 0.00 | −0.0001 | −0.0001 | −0.0001 |
| 0.02 | 0.0036 | 0.0011 | 0.0003 |
| 0.04 | 0.0146 | 0.0046 | 0.0017 |
| 0.06 | 0.0323 | 0.0105 | 0.0039 |
| 0.08 | 0.0559 | 0.0185 | 0.0069 |
| 0.10 | 0.0851 | 0.0287 | 0.0106 |
| 0.12 | 0.1199 | 0.0405 | 0.0150 |
| 0.14 | 0.1600 | 0.0537 | 0.0199 |
| 0.16 | 0.2042 | 0.0681 | 0.0252 |
| 0.18 | 0.2504 | 0.0835 | 0.0309 |
| 0.20 | 0.2964 | 0.1001 | 0.0367 |
| 0.22 | 0.3395 | 0.1173 | 0.0425 |
| 0.24 | 0.3777 | 0.1332 | 0.0483 |

Its rises and masses are found in the same way.

| Along | Rise (meV) | Mass (mₑ) |
| --- | --- | --- |
| (−0.97, 0.25, 0.01) | 14.70 | 0.41 |
| (0.24, 0.94, −0.26) | 4.70 | 1.3 |
| [0 0 1] | 1.80 | 3.4 |

### Effective masses

The mass that counts for conduction averages over every valley and band that the carriers occupy. With one time τ between collisions, σ = ne²τ/m, so the calculated σ/τ and n give the tensor 1/m without any knowledge of τ.

For holes at 300 K, BoltzTraP2 returned these densities and conductivities, with σ/τ in 10¹⁶ S/(m s):

| Fermi level into the band (eV) | Holes per cm³ | xx | xy | xz | yy | yz | zz |
| --- | --- | --- | --- | --- | --- | --- | --- |
| −0.200 | 1.27×10¹⁶ | 0.0505 | 0.0015 | −0.0005 | 0.0176 | −0.0038 | 0.0317 |
| −0.180 | 2.74×10¹⁶ | 0.1094 | 0.0032 | −0.0010 | 0.0381 | −0.0082 | 0.0687 |
| −0.160 | 5.94×10¹⁶ | 0.2371 | 0.0068 | −0.0022 | 0.0826 | −0.0177 | 0.1489 |
| −0.140 | 1.29×10¹⁷ | 0.5134 | 0.0148 | −0.0047 | 0.1789 | −0.0384 | 0.3226 |
| −0.120 | 2.79×10¹⁷ | 1.1110 | 0.0321 | −0.0103 | 0.3870 | −0.0830 | 0.6979 |
| −0.100 | 6.02×10¹⁷ | 2.3994 | 0.0692 | −0.0221 | 0.8350 | −0.1791 | 1.5071 |
| −0.080 | 1.29×10¹⁸ | 5.1602 | 0.1486 | −0.0475 | 1.7924 | −0.3846 | 3.2405 |
| −0.060 | 2.76×10¹⁸ | 11.0007 | 0.3159 | −0.1010 | 3.8060 | −0.8171 | 6.9046 |
| −0.040 | 5.78×10¹⁸ | 23.0457 | 0.6576 | −0.2102 | 7.9081 | −1.7000 | 14.4488 |
| −0.020 | 1.17×10¹⁹ | 46.7505 | 1.3173 | −0.4207 | 15.7838 | −3.4013 | 29.2463 |
| 0.000 | 2.27×10¹⁹ | 90.0449 | 2.4770 | −0.7893 | 29.5015 | −6.3803 | 56.0923 |
| +0.020 | 4.08×10¹⁹ | 161.7920 | 4.2674 | −1.3556 | 50.3899 | −10.9380 | 100.0260 |
| +0.040 | 6.83×10¹⁹ | 269.5270 | 6.6419 | −2.1128 | 77.6715 | −16.8545 | 164.5750 |

Between those rows, the 1.0×10¹⁷ holes per cm³ of a net doping of 10¹⁷ have this σ/τ, in the same unit:

```
    0.3989     0.0115    -0.0037
    0.0115     0.1390    -0.0298
   -0.0037    -0.0298     0.2506
```

Dividing by ne²/mₑ = 0.2818, also in that unit, gives 1/m in 1/mₑ:

```
    1.416     0.041    -0.013
    0.041     0.493    -0.106
   -0.013    -0.106     0.889
```

Its principal masses are 0.71 along [1 0 0], 1.1 along [0 −1 2] and 2.1 along (−0.04, 0.97, 0.24). The conductivity mass of grains side by side is their harmonic mean, 1.07 mₑ. The Fermi level lies 0.147 eV from the edge, inside the gap, where one parabolic band of free electrons would hold 8.66×10¹⁶ per cm³. The density-of-states mass is therefore (1.00×10¹⁷/8.66×10¹⁶)^(2/3) = 1.10 mₑ.

With four different tenths of the k-points left out of the fit, though never the two at the edges, the conductivity mass is 1.072, 1.072, 1.072 and 1.073. Its largest change, 9.1×10⁻⁴ mₑ, is taken as the error from the sampling.

For electrons at 300 K, BoltzTraP2 returned these densities and conductivities, with σ/τ in 10¹⁶ S/(m s):

| Fermi level into the band (eV) | Electrons per cm³ | xx | xy | xz | yy | yz | zz |
| --- | --- | --- | --- | --- | --- | --- | --- |
| −0.220 | 1.06×10¹⁶ | 0.0499 | −0.0093 | −0.0012 | 0.0160 | −0.0024 | 0.0043 |
| −0.200 | 2.29×10¹⁶ | 0.1081 | −0.0201 | −0.0027 | 0.0346 | −0.0053 | 0.0093 |
| −0.180 | 4.97×10¹⁶ | 0.2344 | −0.0436 | −0.0058 | 0.0750 | −0.0114 | 0.0202 |
| −0.160 | 1.08×10¹⁷ | 0.5079 | −0.0946 | −0.0125 | 0.1626 | −0.0247 | 0.0438 |
| −0.140 | 2.33×10¹⁷ | 1.1000 | −0.2048 | −0.0270 | 0.3521 | −0.0536 | 0.0948 |
| −0.120 | 5.05×10¹⁷ | 2.3802 | −0.4432 | −0.0585 | 0.7618 | −0.1158 | 0.2050 |
| −0.100 | 1.09×10¹⁸ | 5.1403 | −0.9570 | −0.1262 | 1.6448 | −0.2499 | 0.4420 |
| −0.080 | 2.35×10¹⁸ | 11.0543 | −2.0579 | −0.2708 | 3.5355 | −0.5362 | 0.9471 |
| −0.060 | 5.02×10¹⁸ | 23.5641 | −4.3856 | −0.5745 | 7.5293 | −1.1373 | 2.0039 |
| −0.040 | 1.06×10¹⁹ | 49.3560 | −9.1809 | −1.1915 | 15.7395 | −2.3579 | 4.1330 |
| −0.020 | 2.17×10¹⁹ | 100.0820 | −18.5932 | −2.3698 | 31.7917 | −4.6855 | 8.1305 |
| 0.000 | 4.26×10¹⁹ | 192.5730 | −35.6708 | −4.3982 | 60.7319 | −8.6902 | 14.8102 |
| +0.020 | 7.88×10¹⁹ | 345.1210 | −63.4983 | −7.4091 | 107.5100 | −14.6831 | 24.3254 |

Between those rows, the 1.0×10¹⁷ electrons per cm³ of a net doping of 10¹⁷ have this σ/τ, in the same unit:

```
    0.4718    -0.0879    -0.0116
   -0.0879     0.1510    -0.0230
   -0.0116    -0.0230     0.0407
```

Dividing by ne²/mₑ = 0.2818, also in that unit, gives 1/m in 1/mₑ:

```
    1.674    -0.312    -0.041
   -0.312     0.536    -0.082
   -0.041    -0.082     0.144
```

Its principal masses are 0.57 along (0.97, −0.25, −0.01), 2.1 along (0.24, 0.94, −0.26) and 8.3 along [0 0 1]. The conductivity mass of grains side by side is their harmonic mean, 1.27 mₑ. The Fermi level lies 0.162 eV from the edge, inside the gap, where one parabolic band of free electrons would hold 4.78×10¹⁶ per cm³. The density-of-states mass is therefore (1.00×10¹⁷/4.78×10¹⁶)^(2/3) = 1.64 mₑ.

With four different tenths of the k-points left out of the fit, though never the two at the edges, the conductivity mass is 1.274, 1.278, 1.276 and 1.259. Its largest change, 0.015 mₑ, is taken as the error from the sampling. BoltzTraP2's four fits and sums, for both carriers, took 16 s on 4 CPUs (Intel Xeon).

Hotter carriers reach further from the edge, where a band is no longer a parabola and other valleys begin:

| Carriers | T (K) | Lightest | Middle | Heaviest | Conductivity mass | Density-of-states mass |
| --- | --- | --- | --- | --- | --- | --- |
| holes | 300 | 0.705 | 1.09 | 2.15 | 1.07 | 1.10 |
| holes | 600 | 0.737 | 1.31 | 3.50 | 1.25 | 1.25 |
| holes | 900 | 0.823 | 1.60 | 5.25 | 1.48 | 1.37 |
| electrons | 300 | 0.570 | 2.08 | 8.30 | 1.27 | 1.64 |
| electrons | 600 | 0.729 | 3.02 | 12.2 | 1.68 | 1.94 |
| electrons | 900 | 0.847 | 3.68 | 11.9 | 1.95 | 2.04 |

### Polarons

A carrier in a polar crystal polarises the ions round it, and drags that cloud along. The coupling comes from the gap between the electronic permittivity ε∞ and the static one ε₀, which were calculated with the infrared response:

```
    4.197    -0.032    -0.005
   -0.032     3.779    -0.020
   -0.005    -0.020     3.608
```

```
   10.295    -0.155    -0.017
   -0.155     8.269     0.140
   -0.017     0.140     6.177
```

For long waves along x, y and z the longitudinal modes are the zeros of ε(ω), and each contributes a part of 1/ε∞ − 1/ε₀, here divided by three for the mean over the directions. The strongest are:

| Wave along | Energy (meV) | Frequency (THz) | Part of 1/ε∞ − 1/ε₀ |
| --- | --- | --- | --- |
| x | 108.2 | 26.16 | 0.0218 |
| y | 97.9 | 23.67 | 0.0174 |
| z | 15.0 | 3.62 | 0.0163 |
| x | 219.6 | 53.11 | 0.0084 |
| y | 214.1 | 51.77 | 0.0081 |
| y | 129.5 | 31.31 | 0.0049 |
| z | 199.6 | 48.25 | 0.0048 |
| x | 8.0 | 1.93 | 0.0047 |
| z | 129.9 | 31.41 | 0.0039 |
| z | 212.0 | 51.27 | 0.0031 |
| x | 85.3 | 20.64 | 0.0028 |
| y | 9.1 | 2.20 | 0.0027 |
| x | 135.4 | 32.74 | 0.0026 |
| z | 155.4 | 37.57 | 0.0026 |
| x | 95.4 | 23.08 | 0.0016 |
| y | 154.4 | 37.34 | 0.0014 |
| y | 177.3 | 42.88 | 0.0012 |
| y | 34.5 | 8.33 | 0.0012 |
| y | 192.7 | 46.60 | 0.0010 |
| z | 84.6 | 20.47 | 0.0009 |
| z | 138.2 | 33.42 | 0.0009 |
| y | 98.0 | 23.70 | 0.0009 |
| z | 177.0 | 42.80 | 0.0009 |
| y | 138.2 | 33.41 | 0.0008 |
| x | 6.1 | 1.47 | 0.0008 |
| z | 230.1 | 55.63 | 0.0008 |
| y | 119.1 | 28.79 | 0.0008 |
| x | 199.7 | 48.29 | 0.0007 |
| z | 151.5 | 36.63 | 0.0007 |
| y | 138.9 | 33.59 | 0.0006 |

All of them add up to 0.1333. They are replaced by the one phonon that a slow carrier would absorb as often, which is 45.3 meV at 300 K.

For holes, with their conductivity mass at 300 K, Fröhlich's coupling is α = (1/ε∞ − 1/ε₀) √(m Ry/ħω) = 0.1333 × √(1.07 × 13.606/0.0453) = 2.39. Feynman's model ties the carrier by a spring to a second particle that stands for the cloud, and chooses its two frequencies v and w, in units of ω, to make the energy least. At 0 K they are 3.31 and 2.66, which binds the polaron by 112 meV. At 300 K the free energy is least for 5.09 and 3.67. The length √(ħ/mω) is 12.5 Å, so the radius is 12.5 × √(3v/(2(v² − w²))) = 9.8 Å. That is only a few atoms, so the continuum is marginal. The mass rises by a factor of about (v/w)² = 1.92, and Hellwarth and Biaggio's formula gives a mobility of 9.0 cm²/(V s).

For electrons, with their conductivity mass at 300 K, Fröhlich's coupling is α = (1/ε∞ − 1/ε₀) √(m Ry/ħω) = 0.1333 × √(1.27 × 13.606/0.0453) = 2.61. Feynman's model ties the carrier by a spring to a second particle that stands for the cloud, and chooses its two frequencies v and w, in units of ω, to make the energy least. At 0 K they are 3.35 and 2.63, which binds the polaron by 123 meV. At 300 K the free energy is least for 5.19 and 3.61. The length √(ħ/mω) is 11.5 Å, so the radius is 11.5 × √(3v/(2(v² − w²))) = 8.6 Å. That is only a few atoms, so the continuum is marginal. The mass rises by a factor of about (v/w)² = 2.07, and Hellwarth and Biaggio's formula gives a mobility of 6.6 cm²/(V s).

| Carriers | T (K) | Phonon (meV) | α | v | w | Radius (Å) | Mobility (cm²/(V s)) |
| --- | --- | --- | --- | --- | --- | --- | --- |
| holes | 300 | 45.3 | 2.39 | 5.09 | 3.67 | 9.8 | 9.0 |
| holes | 600 | 55.7 | 2.16 | 7.29 | 5.72 | 8.3 | 5.4 |
| holes | 900 | 58.7 | 2.10 | 9.88 | 8.09 | 7.5 | 4.2 |
| electrons | 300 | 45.3 | 2.61 | 5.19 | 3.61 | 8.6 | 6.6 |
| electrons | 600 | 55.7 | 2.35 | 7.40 | 5.66 | 7.3 | 4.0 |
| electrons | 900 | 58.7 | 2.29 | 9.99 | 8.02 | 6.6 | 3.1 |

The model takes one round, parabolic band, with its mass at 300 K in every row, and one phonon, and leaves out the short-range pull of the lattice, which can trap a carrier even where the radius is large. Unlike the Boltzmann solver below, it allows for a collision that only deflects a carrier slightly, and doesn't follow hot carriers into other parts of the bands.

### Deformation potentials

A sound wave scatters a carrier by moving its level. So the cell was stretched and sheared by 1% in each of the six ways, which takes 6 distinct runs, and every level was followed on a 4×3×3 mesh, without spin–orbit coupling. The atoms shift with each strain, as they would in a sound wave, by the linear response of the potential PET-MAD, at most 0.129 Å here. Without rVV10 the cell isn't quite at rest, so a strain can lower the energy. A periodic cell has no vacuum to measure from, so levels are measured from the mean electrostatic potential at the atoms' cores. The table has the highest valence and lowest conduction levels on that mesh.

For the unstrained cell VASP printed:

```
       N       E                     dE             d eps       ncg     rms          rms(c)
DAV:   1    -0.279093584072E+03   -0.27909E+03   -0.34235E+00  3691   0.959E+00    0.398E+00
DAV:   2    -0.279074824462E+03    0.18760E-01   -0.27632E-01  4732   0.282E+00    0.322E+00
DAV:   3    -0.279062486486E+03    0.12338E-01   -0.11624E-01  4500   0.236E+00    0.555E-01
DAV:   4    -0.279061753297E+03    0.73319E-03   -0.36204E-02  4212   0.129E+00    0.626E-01
DAV:   5    -0.279061915546E+03   -0.16225E-03   -0.29334E-03  4796   0.272E-01    0.311E-01
DAV:   6    -0.279062004604E+03   -0.89058E-04   -0.66548E-04  4916   0.207E-01    0.198E-01
DAV:   7    -0.279062145985E+03   -0.14138E-03   -0.15237E-04  3668   0.624E-02    0.513E-02
DAV:   8    -0.279062123811E+03    0.22174E-04   -0.50183E-05  2668   0.460E-02    0.241E-02
DAV:   9    -0.279062117059E+03    0.67523E-05   -0.18676E-05  2052   0.262E-02
   1 F= -.27906212E+03 E0= -.27906212E+03  d E =-.442357E-51
```

Its potentials at the cores, in eV, are H −33.2496, H −35.1013, H −32.4635, H −32.2373, H −33.6507, H −33.6505, H −33.5525, H −33.5815, H −33.5806, H −33.5021, H −33.2723, H −35.1104, H −33.2730, H −35.3290, H −33.6888, H −32.2623, H −32.4895, H −33.6951, H −33.4594, H −33.5206, H −33.5156, H −33.3979, H −33.2073, H −35.3193, Al −80.7680, Al −80.6788, Al −81.0218, Al −80.8059, Al −80.6888, Al −81.0461, Cs −76.8235, Cs −76.8266, Hg −98.3571 and Hg −98.1462. A shift in the table is the change in a level less the change in their mean.

| Strain | Energy change (meV) | Core potential (eV) | Valence top (eV) | Conduction bottom (eV) | Top's shift (meV) | Bottom's shift (meV) |
| --- | --- | --- | --- | --- | --- | --- |
| none | 0.0 | −48.2727 | 0.9043 | 3.9922 | 0.0 | 0.0 |
| +xx | 3.0 | −48.3215 | 0.8100 | 3.9237 | −45.6 | −19.8 |
| +yy | −8.7 | −48.3257 | 0.8383 | 3.9486 | −13.1 | +9.3 |
| +zz | −11.2 | −48.3149 | 0.8403 | 3.9416 | −21.8 | −8.4 |
| +yz | 3.0 | −48.2748 | 0.9148 | 3.9819 | +12.6 | −8.2 |
| +xz | 1.6 | −48.2740 | 0.9064 | 3.9922 | +3.4 | +1.3 |
| +xy | 2.4 | −48.2706 | 0.9044 | 3.9939 | −2.1 | −0.5 |

A deformation potential is the size of a level's shift over the strain. AMSET takes each level's own. To sum them up, each level counts by exp(−ΔE/30 meV), where ΔE is its distance from the edge. These levels have 99% of the weight at the holes' edge, with their potentials in eV:

| Level | k | ΔE (meV) | Weight | xx | yy | zz | yz | xz | xy |
| --- | --- | --- | --- | --- | --- | --- | --- | --- | --- |
| V1 | (0, 0, 0) | 0 | 0.935 | 4.56 | 1.31 | 2.18 | 1.26 | 0.34 | 0.21 |
| V1 | (0, 0.333, 0) | 108 | 0.026 | 4.39 | 0.50 | 2.89 | 1.69 | 0.36 | 0.15 |
| V1 | (0, −0.333, 0) | 108 | 0.026 | 4.39 | 0.50 | 2.89 | 1.69 | 0.36 | 0.15 |

The mean over all the levels is:

```
    4.55     0.20     0.34
    0.20     1.25     1.28
    0.34     1.28     2.21
```

These levels have 100% of the weight at the electrons' edge, with their potentials in eV:

| Level | k | ΔE (meV) | Weight | xx | yy | zz | yz | xz | xy |
| --- | --- | --- | --- | --- | --- | --- | --- | --- | --- |
| C1 | (0, 0.333, 0) | 0 | 0.223 | 1.98 | 0.93 | 0.84 | 0.82 | 0.13 | 0.05 |
| C1 | (0, −0.333, 0) | 0 | 0.223 | 1.98 | 0.93 | 0.84 | 0.82 | 0.13 | 0.05 |
| C1 | (0, 0.333, −0.333) | 2 | 0.211 | 2.02 | 1.05 | 0.97 | 0.81 | 0.19 | 0.03 |
| C1 | (0, −0.333, 0.333) | 2 | 0.211 | 2.02 | 1.05 | 0.97 | 0.81 | 0.19 | 0.03 |
| C1 | (0, 0.333, 0.333) | 41 | 0.057 | 2.18 | 1.20 | 1.10 | 0.62 | 0.13 | 0.09 |
| C1 | (0, −0.333, −0.333) | 41 | 0.057 | 2.18 | 1.20 | 1.10 | 0.62 | 0.13 | 0.09 |
| C1 | (0, 0, 0.333) | 107 | 0.006 | 1.55 | 0.15 | 0.98 | 0.49 | 0.23 | 0.08 |
| C1 | (0, 0, −0.333) | 107 | 0.006 | 1.55 | 0.15 | 0.98 | 0.49 | 0.23 | 0.08 |
| C1 | (0, 0, 0) | 113 | 0.005 | 2.42 | 1.24 | 3.26 | 0.38 | 0.10 | 0.03 |

The mean over all the levels is:

```
    2.01     0.04     0.15
    0.04     1.01     0.79
    0.15     0.79     0.94
```

### Mobility from the Boltzmann equation

AMSET 0.6.0 sums each state's rate of scattering into all the others, weighted by the overlaps of their orbitals (from the strained runs' mesh, without spin–orbit coupling), and then solves the Boltzmann equation with each state's own time. It counts polar optical phonons, from the permittivities and the one effective phonon above; sound waves, from the deformation potentials and the elastic constants; their piezoelectric fields; and ionised dopants, screened by the carriers. The carriers aren't allowed to screen the phonons' fields. To shorten its table of energies, AMSET is given a gap of 25 kT at most, which shows in the Fermi levels that it prints and lets heat excite too many carriers. That can spoil the conductivity and the Seebeck coefficient of the lightest doping, of which only the mobility is used. The elastic constants from the calculation of the elasticity, in GPa, were:

```
   77.6     6.0     9.0    -1.8    -0.1     0.1
    6.0    54.6    10.6     5.1     0.2     0.0
    9.0    10.6    37.3    -1.9    -0.1     0.0
   -1.8     5.1    -1.9    12.1     0.7    -0.1
   -0.1     0.2    -0.1     0.7     8.1    -2.3
    0.1     0.0     0.0    -0.1    -2.3    13.1
```

The piezoelectric constants from the calculation of the infrared response, in C/m², with rows for x, y and z and columns for the strains xx, yy, zz, yz, xz and xy, were:

```
   -0.001     0.011    -0.001     0.020    -0.195     0.099
    0.048    -0.192     0.016    -0.101     0.014     0.006
   -0.025    -0.038    -0.117     0.008     0.000     0.005
```

For holes at 300 K the rates were summed on a 25×19×15 mesh. Its first doping is so light that it stands for the pure crystal, and a negative one means electrons. AMSET printed:

```
DOS parameters:
  ├── emin: -0.75 eV
  ├── emax: 1.15 eV
  ├── dos weight: 2
  └── n points: 441
Generating tetrahedral DOS:
  └── time: 0.6951 s
Intrinsic DOS Fermi level: 0.3231 eV
Calculated Fermi levels:
  conc [cm⁻³]    temp [K]    E_fermi [eV]
-------------  ----------  --------------
     1.00e+15         300          0.2620
     3.00e+17         300          0.1149
     1.00e+18         300          0.0836
     3.00e+18         300          0.0546
     1.00e+19         300          0.0215
     3.00e+19         300         -0.0122
     1.00e+20         300         -0.0597
     3.00e+20         300         -0.1221
     1.00e+21         300         -0.2454
Calculated Fermi–Dirac cut-offs:
  ├── min: -0.496 eV
  └── max: 0.768 eV
Scattering mechanisms to be calculated: ADP, IMP, PIE, POP
Initializing deformation potential interpolator
Inverse screening length (β) and impurity concentration (Nᵢᵢ):
  conc [cm⁻³]    temp [K]    β² [a₀⁻²]    Nᵢᵢ [cm⁻³]
-------------  ----------  -----------  ------------
     1.00e+15         300     2.46e-07      1.00e+15
     3.00e+17         300     7.11e-05      3.00e+17
     1.00e+18         300     2.35e-04      1.00e+18
     3.00e+18         300     6.90e-04      3.00e+18
     1.00e+19         300     2.15e-03      1.00e+19
     3.00e+19         300     5.48e-03      3.00e+19
     1.00e+20         300     1.31e-02      1.00e+20
     3.00e+20         300     2.66e-02      3.00e+20
     1.00e+21         300     3.97e-02      1.00e+21
Initializing POP scattering
  ├── average N_po: 0.2097
  ├── ω_po: 68.82 2π THz
  └── ħω: 0.0453 eV
Forking 16 processes to calculate scattering
  └── time: 0.5322 s
Scattering information:
  └── # ir k-points: 3563
Calculating rates for spin-up band 1
  ├── # k-points within Fermi–Dirac cut-offs: 0
  └── time: 0.0020 s
Calculating rates for spin-up band 2
  ├── # k-points within Fermi–Dirac cut-offs: 884
  └── time: 142.0339 s
Calculating rates for spin-up band 3
  ├── # k-points within Fermi–Dirac cut-offs: 7055
  └── time: 873.0463 s
Calculating rates for spin-up band 4
  ├── # k-points within Fermi–Dirac cut-offs: 1673
  └── time: 118.1925 s
Interpolating missing scattering rates
  └── time: 0.0903 s
Filling scattering rates [s⁻¹] outside FD cutoffs with:
  conc [cm⁻³]    temp [K]       ADP       IMP       PIE       POP
-------------  ----------  --------  --------  --------  --------
     1.00e+15         300  2.45e+13  2.40e+11  5.18e+12  3.67e+14
     3.00e+17         300  2.45e+13  4.50e+12  5.18e+12  3.67e+14
     1.00e+18         300  2.45e+13  8.67e+12  5.18e+12  3.67e+14
     3.00e+18         300  2.45e+13  1.58e+13  5.18e+12  3.67e+14
     1.00e+19         300  2.45e+13  2.92e+13  5.18e+12  3.67e+14
     3.00e+19         300  2.45e+13  4.79e+13  5.18e+12  3.66e+14
     1.00e+20         300  2.45e+13  7.89e+13  5.18e+12  3.64e+14
     3.00e+20         300  2.45e+13  1.18e+14  5.18e+12  3.59e+14
     1.00e+21         300  2.45e+13  2.51e+14  5.18e+12  3.54e+14
Calculating conductivity, Seebeck, and electronic thermal conductivity
  └── time: 0.4615 s
Calculating overall mobility
  └── time: 0.4158 s
Average conductivity (σ), Seebeck (S) and mobility (μ) results:
  conc [cm⁻³]    temp [K]    σ [S/m]    S [µV/K]    μ [cm²/Vs]
-------------  ----------  ---------  ----------  ------------
     1.00e+15         300   2.04e-01    1.01e+03          12.4
     3.00e+17         300   5.33e+01    5.51e+02          11.1
     1.00e+18         300   1.65e+02    4.51e+02          10.3
     3.00e+18         300   4.51e+02    3.61e+02           9.4
     1.00e+19         300   1.33e+03    2.64e+02           8.3
     3.00e+19         300   3.41e+03    1.82e+02           7.1
     1.00e+20         300   8.71e+03    1.11e+02           5.4
     3.00e+20         300   1.96e+04    6.53e+01           4.1
     1.00e+21         300   4.78e+04    2.72e+01           3.0
```

Without the dopants' scattering, the mobility that it returned for the pure crystal is, in cm²/(V s):

```
   18.50     0.78     0.12
    0.78     7.12    -1.40
    0.12    -1.40    11.80
```

Its mean is 12.5, and a coarser mesh of 19×15×13 gives 12.7. Single entries are less sure, and any that symmetry forbids come from the mesh. By how much the mobility falls as each cause's rates rise, the scattering is 88% by polar optical phonons, 7% by sound waves' deformation of the bands and 5% by sound waves' piezoelectric fields. With a mass of 1.07 mₑ the time between collisions is τ = μm/e = 7.6 fs. The thermal speed √(3kT/m) is 1.1 Å/fs, so the free path is 8.6 Å. AMSET's two meshes together took 1567 s on 16 CPUs (Intel Xeon).

| Holes per cm³ | Fermi level into the band (eV) | μ xx | μ yy | μ zz | Mean μ | Mean without the dopants' scattering |
| --- | --- | --- | --- | --- | --- | --- |
| 3×10¹⁷ | −0.115 | 16.5 | 6.23 | 10.5 | 11.1 | 12.4 |
| 10¹⁸ | −0.084 | 15.4 | 5.76 | 9.74 | 10.3 | 12.3 |
| 3×10¹⁸ | −0.055 | 14.0 | 5.23 | 8.84 | 9.37 | 12.0 |
| 10¹⁹ | −0.021 | 12.5 | 4.57 | 7.77 | 8.27 | 11.2 |
| 3×10¹⁹ | +0.012 | 10.8 | 3.76 | 6.69 | 7.09 | 9.41 |
| 10²⁰ | +0.060 | 8.62 | 2.42 | 5.27 | 5.44 | 6.92 |
| 3×10²⁰ | +0.122 | 7.14 | 1.12 | 3.98 | 4.08 | 5.41 |
| 10²¹ | +0.245 | 6.03 | 0.445 | 2.49 | 2.99 | 4.47 |

For holes at 600 K the rates were summed on a 19×15×13 mesh. Its first doping is so light that it stands for the pure crystal, and a negative one means electrons. AMSET printed:

```
Average conductivity (σ), Seebeck (S) and mobility (μ) results:
  conc [cm⁻³]    temp [K]    σ [S/m]    S [µV/K]    μ [cm²/Vs]
-------------  ----------  ---------  ----------  ------------
     1.00e+15         600   7.20e-02    9.27e+02           3.4
     3.00e+17         600   1.60e+01    6.65e+02           3.3
     1.00e+18         600   5.20e+01    5.63e+02           3.2
     3.00e+18         600   1.51e+02    4.71e+02           3.1
     1.00e+19         600   4.74e+02    3.72e+02           3.0
     3.00e+19         600   1.32e+03    2.82e+02           2.8
     1.00e+20         600   3.92e+03    1.89e+02           2.4
     3.00e+20         600   9.86e+03    1.15e+02           2.1
     1.00e+21         600   2.37e+04    4.17e+01           1.5
```

Without the dopants' scattering, the mobility that it returned for the pure crystal is, in cm²/(V s):

```
    5.54     0.16     0.03
    0.16     1.44    -0.27
    0.03    -0.27     3.32
```

Its mean is 3.43, and a coarser mesh of 15×11×11 gives 3.64. By how much the mobility falls as each cause's rates rise, the scattering is 91% by polar optical phonons, 7% by sound waves' deformation of the bands and 2% by sound waves' piezoelectric fields. With a mass of 1.25 mₑ the time between collisions is τ = μm/e = 2.4 fs. The thermal speed √(3kT/m) is 1.5 Å/fs, so the free path is 3.6 Å. That is only a few atomic spacings, so band transport is doubtful here. AMSET's two meshes together took 2057 s on 16 CPUs (Intel Xeon).

| Holes per cm³ | Fermi level into the band (eV) | μ xx | μ yy | μ zz | Mean μ | Mean without the dopants' scattering |
| --- | --- | --- | --- | --- | --- | --- |
| 3×10¹⁷ | −0.295 | 5.38 | 1.37 | 3.21 | 3.32 | 3.43 |
| 10¹⁸ | −0.233 | 5.27 | 1.33 | 3.14 | 3.24 | 3.42 |
| 3×10¹⁸ | −0.176 | 5.10 | 1.27 | 3.03 | 3.13 | 3.41 |
| 10¹⁹ | −0.113 | 4.85 | 1.17 | 2.85 | 2.96 | 3.35 |
| 3×10¹⁹ | −0.053 | 4.58 | 1.05 | 2.64 | 2.76 | 3.20 |
| 10²⁰ | +0.019 | 4.19 | 0.818 | 2.33 | 2.45 | 2.85 |
| 3×10²⁰ | +0.100 | 3.74 | 0.508 | 1.91 | 2.05 | 2.41 |
| 10²¹ | +0.235 | 2.98 | 0.232 | 1.24 | 1.48 | 1.82 |

For holes at 900 K the rates were summed on a 17×13×11 mesh. Its first doping is so light that it stands for the pure crystal, and a negative one means electrons. AMSET printed:

```
Average conductivity (σ), Seebeck (S) and mobility (μ) results:
  conc [cm⁻³]    temp [K]    σ [S/m]    S [µV/K]    μ [cm²/Vs]
-------------  ----------  ---------  ----------  ------------
     1.00e+15         900   5.35e-02    7.10e+02           1.7
     3.00e+17         900   7.85e+00    7.25e+02           1.6
     1.00e+18         900   2.59e+01    6.22e+02           1.6
     3.00e+18         900   7.61e+01    5.28e+02           1.6
     1.00e+19         900   2.45e+02    4.27e+02           1.5
     3.00e+19         900   7.03e+02    3.34e+02           1.5
     1.00e+20         900   2.16e+03    2.35e+02           1.4
     3.00e+20         900   5.67e+03    1.50e+02           1.2
     1.00e+21         900   1.35e+04    6.46e+01           0.8
```

Without the dopants' scattering, the mobility that it returned for the pure crystal is, in cm²/(V s):

```
    2.90     0.05     0.01
    0.05     0.53    -0.08
    0.01    -0.08     1.55
```

Its mean is 1.66, and a coarser mesh of 13×11×9 gives 1.76. By how much the mobility falls as each cause's rates rise, the scattering is 91% by polar optical phonons, 8% by sound waves' deformation of the bands and 2% by sound waves' piezoelectric fields. With a mass of 1.48 mₑ the time between collisions is τ = μm/e = 1.4 fs. The thermal speed √(3kT/m) is 1.7 Å/fs, so the free path is 2.3 Å. That is no more than an atomic spacing, so the Boltzmann equation has failed here, and the value shows only that the mobility is low. AMSET's two meshes together took 1118 s on 16 CPUs (Intel Xeon).

| Holes per cm³ | Fermi level into the band (eV) | μ xx | μ yy | μ zz | Mean μ | Mean without the dopants' scattering |
| --- | --- | --- | --- | --- | --- | --- |
| 3×10¹⁷ | −0.503 | 2.86 | 0.515 | 1.52 | 1.63 | 1.66 |
| 10¹⁸ | −0.409 | 2.83 | 0.505 | 1.51 | 1.61 | 1.66 |
| 3×10¹⁸ | −0.324 | 2.78 | 0.491 | 1.48 | 1.58 | 1.65 |
| 10¹⁹ | −0.230 | 2.70 | 0.466 | 1.43 | 1.53 | 1.64 |
| 3×10¹⁹ | −0.142 | 2.60 | 0.432 | 1.36 | 1.46 | 1.61 |
| 10²⁰ | −0.042 | 2.44 | 0.370 | 1.24 | 1.35 | 1.52 |
| 3×10²⁰ | +0.061 | 2.20 | 0.271 | 1.07 | 1.18 | 1.34 |
| 10²¹ | +0.211 | 1.67 | 0.143 | 0.724 | 0.845 | 0.985 |

For electrons at 300 K the rates were summed on a 25×19×15 mesh. Its first doping is so light that it stands for the pure crystal, and a negative one means electrons. AMSET printed:

```
DOS parameters:
  ├── emin: -0.50 eV
  ├── emax: 1.32 eV
  ├── dos weight: 2
  └── n points: 422
Generating tetrahedral DOS:
  └── time: 0.8273 s
Intrinsic DOS Fermi level: 0.3231 eV
Calculated Fermi levels:
  conc [cm⁻³]    temp [K]    E_fermi [eV]
-------------  ----------  --------------
    -1.00e+15         300          0.3665
    -3.00e+17         300          0.5136
    -1.00e+18         300          0.5448
    -3.00e+18         300          0.5734
    -1.00e+19         300          0.6055
    -3.00e+19         300          0.6363
    -1.00e+20         300          0.6750
    -3.00e+20         300          0.7215
    -1.00e+21         300          0.8076
Calculated Fermi–Dirac cut-offs:
  ├── min: -0.140 eV
  └── max: 1.091 eV
Scattering mechanisms to be calculated: ADP, IMP, PIE, POP
Initializing deformation potential interpolator
Inverse screening length (β) and impurity concentration (Nᵢᵢ):
  conc [cm⁻³]    temp [K]    β² [a₀⁻²]    Nᵢᵢ [cm⁻³]
-------------  ----------  -----------  ------------
    -1.00e+15         300     2.46e-07      1.00e+15
    -3.00e+17         300     7.12e-05      3.00e+17
    -1.00e+18         300     2.36e-04      1.00e+18
    -3.00e+18         300     7.03e-04      3.00e+18
    -1.00e+19         300     2.27e-03      1.00e+19
    -3.00e+19         300     6.27e-03      3.00e+19
    -1.00e+20         300     1.71e-02      1.00e+20
    -3.00e+20         300     3.60e-02      3.00e+20
    -1.00e+21         300     6.02e-02      1.00e+21
Initializing POP scattering
  ├── average N_po: 0.2097
  ├── ω_po: 68.82 2π THz
  └── ħω: 0.0453 eV
Forking 16 processes to calculate scattering
  └── time: 0.5772 s
Scattering information:
  └── # ir k-points: 3563
Calculating rates for spin-up band 1
  ├── # k-points within Fermi–Dirac cut-offs: 979
  └── time: 100.0026 s
Calculating rates for spin-up band 2
  ├── # k-points within Fermi–Dirac cut-offs: 5165
  └── time: 899.0036 s
Calculating rates for spin-up band 3
  ├── # k-points within Fermi–Dirac cut-offs: 1291
  └── time: 311.6283 s
Calculating rates for spin-up band 4
  ├── # k-points within Fermi–Dirac cut-offs: 0
  └── time: 0.0026 s
Interpolating missing scattering rates
  └── time: 0.1064 s
Filling scattering rates [s⁻¹] outside FD cutoffs with:
  conc [cm⁻³]    temp [K]       ADP       IMP       PIE       POP
-------------  ----------  --------  --------  --------  --------
    -1.00e+15         300  1.12e+13  1.73e+11  2.28e+12  3.25e+14
    -3.00e+17         300  1.12e+13  3.08e+12  2.28e+12  3.25e+14
    -1.00e+18         300  1.12e+13  5.71e+12  2.28e+12  3.25e+14
    -3.00e+18         300  1.12e+13  9.85e+12  2.28e+12  3.25e+14
    -1.00e+19         300  1.12e+13  1.65e+13  2.28e+12  3.24e+14
    -3.00e+19         300  1.12e+13  2.33e+13  2.28e+12  3.23e+14
    -1.00e+20         300  1.12e+13  3.07e+13  2.28e+12  3.20e+14
    -3.00e+20         300  1.12e+13  4.11e+13  2.28e+12  3.13e+14
    -1.00e+21         300  1.12e+13  7.32e+13  2.28e+12  3.03e+14
Calculating conductivity, Seebeck, and electronic thermal conductivity
  └── time: 0.5467 s
Calculating overall mobility
  └── time: 0.5053 s
Average conductivity (σ), Seebeck (S) and mobility (μ) results:
  conc [cm⁻³]    temp [K]    σ [S/m]    S [µV/K]    μ [cm²/Vs]
-------------  ----------  ---------  ----------  ------------
    -1.00e+15         300   1.19e-01   -9.39e+02           7.1
    -3.00e+17         300   3.05e+01   -6.03e+02           6.4
    -1.00e+18         300   9.48e+01   -5.02e+02           5.9
    -3.00e+18         300   2.61e+02   -4.11e+02           5.4
    -1.00e+19         300   7.81e+02   -3.11e+02           4.9
    -3.00e+19         300   2.08e+03   -2.23e+02           4.3
    -1.00e+20         300   5.46e+03   -1.42e+02           3.4
    -3.00e+20         300   1.17e+04   -1.05e+02           2.4
    -1.00e+21         300   2.98e+04   -6.72e+01           1.9
```

Without the dopants' scattering, the mobility that it returned for the pure crystal is, in cm²/(V s):

```
   14.70    -2.71    -0.43
   -2.71     5.08    -0.86
   -0.43    -0.86     1.61
```

Its mean is 7.13, and a coarser mesh of 19×15×13 gives 8.08. By how much the mobility falls as each cause's rates rise, the scattering is 90% by polar optical phonons, 5% by sound waves' piezoelectric fields and 5% by sound waves' deformation of the bands. With a mass of 1.27 mₑ the time between collisions is τ = μm/e = 5.2 fs. The thermal speed √(3kT/m) is 1.0 Å/fs, so the free path is 5.3 Å. That is only a few atomic spacings, so band transport is doubtful here. AMSET's two meshes together took 1740 s on 16 CPUs (Intel Xeon).

| Electrons per cm³ | Fermi level into the band (eV) | μ xx | μ yy | μ zz | Mean μ | Mean without the dopants' scattering |
| --- | --- | --- | --- | --- | --- | --- |
| 3×10¹⁷ | −0.133 | 13.2 | 4.52 | 1.38 | 6.35 | 7.11 |
| 10¹⁸ | −0.102 | 12.3 | 4.22 | 1.27 | 5.92 | 7.08 |
| 3×10¹⁸ | −0.073 | 11.2 | 3.89 | 1.16 | 5.42 | 6.97 |
| 10¹⁹ | −0.041 | 10.1 | 3.51 | 1.03 | 4.88 | 6.65 |
| 3×10¹⁹ | −0.010 | 9.03 | 3.10 | 0.873 | 4.34 | 5.92 |
| 10²⁰ | +0.029 | 7.25 | 2.40 | 0.565 | 3.40 | 4.58 |
| 3×10²⁰ | +0.075 | 5.42 | 1.60 | 0.295 | 2.44 | 3.34 |
| 10²¹ | +0.161 | 4.46 | 0.760 | 0.350 | 1.86 | 2.74 |

For electrons at 600 K the rates were summed on a 19×15×13 mesh. Its first doping is so light that it stands for the pure crystal, and a negative one means electrons. AMSET printed:

```
Average conductivity (σ), Seebeck (S) and mobility (μ) results:
  conc [cm⁻³]    temp [K]    σ [S/m]    S [µV/K]    μ [cm²/Vs]
-------------  ----------  ---------  ----------  ------------
    -1.00e+15         600   4.97e-02   -3.96e+02           2.0
    -3.00e+17         600   9.38e+00   -7.42e+02           2.0
    -1.00e+18         600   3.05e+01   -6.40e+02           1.9
    -3.00e+18         600   8.81e+01   -5.48e+02           1.8
    -1.00e+19         600   2.77e+02   -4.48e+02           1.7
    -3.00e+19         600   7.79e+02   -3.58e+02           1.6
    -1.00e+20         600   2.37e+03   -2.66e+02           1.5
    -3.00e+20         600   6.23e+03   -1.95e+02           1.3
    -1.00e+21         600   1.84e+04   -1.29e+02           1.1
```

Without the dopants' scattering, the mobility that it returned for the pure crystal is, in cm²/(V s):

```
    4.44    -0.66    -0.08
   -0.66     1.25    -0.21
   -0.08    -0.21     0.38
```

Its mean is 2.02, and a coarser mesh of 15×11×11 gives 2.20. By how much the mobility falls as each cause's rates rise, the scattering is 92% by polar optical phonons, 5% by sound waves' deformation of the bands and 3% by sound waves' piezoelectric fields. With a mass of 1.68 mₑ the time between collisions is τ = μm/e = 1.9 fs. The thermal speed √(3kT/m) is 1.3 Å/fs, so the free path is 2.5 Å. That is no more than an atomic spacing, so the Boltzmann equation has failed here, and the value shows only that the mobility is low. AMSET's two meshes together took 2240 s on 16 CPUs (Intel Xeon).

| Electrons per cm³ | Fermi level into the band (eV) | μ xx | μ yy | μ zz | Mean μ | Mean without the dopants' scattering |
| --- | --- | --- | --- | --- | --- | --- |
| 3×10¹⁷ | −0.333 | 4.30 | 1.20 | 0.354 | 1.95 | 2.02 |
| 10¹⁸ | −0.271 | 4.20 | 1.16 | 0.340 | 1.90 | 2.02 |
| 3×10¹⁸ | −0.214 | 4.06 | 1.12 | 0.323 | 1.83 | 2.02 |
| 10¹⁹ | −0.151 | 3.84 | 1.05 | 0.302 | 1.73 | 2.00 |
| 3×10¹⁹ | −0.093 | 3.61 | 0.970 | 0.282 | 1.62 | 1.94 |
| 10²⁰ | −0.025 | 3.32 | 0.858 | 0.257 | 1.48 | 1.79 |
| 3×10²⁰ | +0.045 | 2.96 | 0.692 | 0.236 | 1.30 | 1.57 |
| 10²¹ | +0.154 | 2.69 | 0.466 | 0.276 | 1.15 | 1.40 |

For electrons at 900 K the rates were summed on a 19×13×11 mesh. Its first doping is so light that it stands for the pure crystal, and a negative one means electrons. AMSET printed:

```
Average conductivity (σ), Seebeck (S) and mobility (μ) results:
  conc [cm⁻³]    temp [K]    σ [S/m]    S [µV/K]    μ [cm²/Vs]
-------------  ----------  ---------  ----------  ------------
    -1.00e+15         900   4.48e-02   -1.57e+02           1.1
    -3.00e+17         900   5.10e+00   -8.20e+02           1.1
    -1.00e+18         900   1.68e+01   -7.18e+02           1.0
    -3.00e+18         900   4.92e+01   -6.25e+02           1.0
    -1.00e+19         900   1.59e+02   -5.23e+02           1.0
    -3.00e+19         900   4.57e+02   -4.32e+02           1.0
    -1.00e+20         900   1.45e+03   -3.33e+02           0.9
    -3.00e+20         900   4.10e+03   -2.47e+02           0.9
    -1.00e+21         900   1.28e+04   -1.59e+02           0.8
```

Without the dopants' scattering, the mobility that it returned for the pure crystal is, in cm²/(V s):

```
    2.39    -0.26    -0.03
   -0.26     0.60    -0.13
   -0.03    -0.13     0.26
```

Its mean is 1.08, and a coarser mesh of 15×11×9 gives 1.13. By how much the mobility falls as each cause's rates rise, the scattering is 93% by polar optical phonons, 5% by sound waves' deformation of the bands and 2% by sound waves' piezoelectric fields. With a mass of 1.95 mₑ the time between collisions is τ = μm/e = 1.2 fs. The thermal speed √(3kT/m) is 1.4 Å/fs, so the free path is 1.7 Å. That is no more than an atomic spacing, so the Boltzmann equation has failed here, and the value shows only that the mobility is low. AMSET's two meshes together took 841 s on 16 CPUs (AMD EPYC).

| Electrons per cm³ | Fermi level into the band (eV) | μ xx | μ yy | μ zz | Mean μ | Mean without the dopants' scattering |
| --- | --- | --- | --- | --- | --- | --- |
| 3×10¹⁷ | −0.553 | 2.35 | 0.582 | 0.247 | 1.06 | 1.08 |
| 10¹⁸ | −0.460 | 2.33 | 0.571 | 0.241 | 1.05 | 1.08 |
| 3×10¹⁸ | −0.375 | 2.28 | 0.556 | 0.233 | 1.02 | 1.08 |
| 10¹⁹ | −0.281 | 2.22 | 0.532 | 0.223 | 0.990 | 1.08 |
| 3×10¹⁹ | −0.195 | 2.13 | 0.504 | 0.214 | 0.951 | 1.07 |
| 10²⁰ | −0.097 | 2.04 | 0.467 | 0.209 | 0.904 | 1.04 |
| 3×10²⁰ | 0.000 | 1.93 | 0.417 | 0.212 | 0.854 | 0.988 |
| 10²¹ | +0.137 | 1.81 | 0.346 | 0.247 | 0.801 | 0.933 |

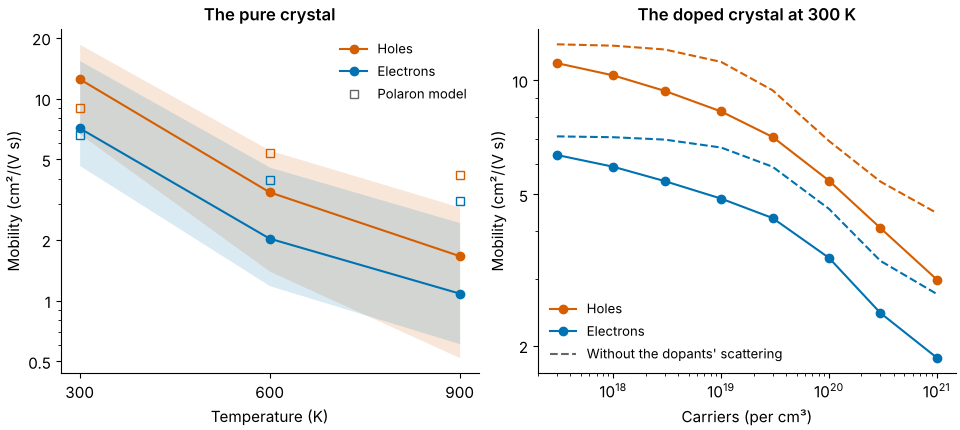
The mobility of holes and electrons in CsAl3HgH12 (F1), from the Boltzmann equation with calculated scattering rates. Lines are means over the three directions, and the shading on the left runs from the worst direction to the best, leaving out any along which the mass is over 3 at 300 K. Open squares are the polaron model's values, which count polar phonons alone and keep the mass at 300 K. On the right each carrier comes from one singly charged dopant. The free path is too short for the Boltzmann equation for holes at 900 K, and for electrons at 600 and 900 K.

### Rates of scattering

A carrier can emit a polar phonon only once it has that much energy, so that rate steps up there. Dopants scatter slow carriers most.

At 300 K AMSET returned these rates for holes, per ps, averaged over the states in each range of energy. The dopants' are for 10¹⁹ per cm³.

| Energy from the edge (eV) | States | Deformation | Dopants | Piezoelectric | Polar phonons |
| --- | --- | --- | --- | --- | --- |
| 0.006 | 7 | 2.24 | 79.4 | 6.83 | 71.2 |
| 0.017 | 16 | 4.50 | 72.0 | 7.34 | 68.9 |
| 0.025 | 14 | 5.63 | 57.0 | 5.29 | 68.4 |
| 0.034 | 16 | 7.33 | 46.9 | 4.01 | 68.2 |
| 0.044 | 28 | 8.07 | 38.8 | 3.88 | 70.3 |
| 0.053 | 22 | 8.71 | 34.1 | 3.82 | 150 |
| 0.062 | 28 | 10.3 | 28.2 | 2.82 | 217 |
| 0.072 | 42 | 11.0 | 26.8 | 3.21 | 257 |
| 0.083 | 34 | 12.9 | 24.4 | 2.73 | 269 |
| 0.093 | 34 | 13.1 | 22.0 | 3.03 | 290 |
| 0.102 | 58 | 15.4 | 22.3 | 3.13 | 281 |
| 0.112 | 64 | 20.7 | 40.1 | 4.46 | 256 |
| 0.121 | 82 | 29.4 | 60.7 | 6.00 | 254 |
| 0.131 | 80 | 32.0 | 46.4 | 5.60 | 253 |
| 0.141 | 58 | 34.4 | 32.8 | 4.36 | 269 |
| 0.151 | 88 | 29.2 | 21.8 | 3.47 | 316 |
| 0.160 | 86 | 31.6 | 20.9 | 3.31 | 382 |
| 0.169 | 98 | 33.5 | 20.0 | 3.17 | 438 |
| 0.179 | 78 | 29.7 | 16.6 | 3.00 | 390 |
| 0.189 | 78 | 33.6 | 18.4 | 3.05 | 388 |
| 0.199 | 78 | 33.7 | 19.3 | 3.09 | 372 |
| 0.208 | 98 | 36.7 | 23.2 | 3.27 | 368 |
| 0.218 | 116 | 35.6 | 21.5 | 3.33 | 364 |
| 0.227 | 96 | 32.3 | 15.7 | 2.81 | 363 |

At 300 K AMSET returned these rates for electrons, per ps, averaged over the states in each range of energy. The dopants' are for 10¹⁹ per cm³.

| Energy from the edge (eV) | States | Deformation | Dopants | Piezoelectric | Polar phonons |
| --- | --- | --- | --- | --- | --- |
| 0.003 | 8 | 1.85 | 77.3 | 6.09 | 89.2 |
| 0.016 | 28 | 3.79 | 86.9 | 8.89 | 97.0 |
| 0.026 | 24 | 5.06 | 64.7 | 7.07 | 113 |
| 0.034 | 30 | 5.92 | 55.6 | 6.30 | 106 |
| 0.044 | 34 | 7.45 | 50.6 | 6.55 | 112 |
| 0.054 | 62 | 10.1 | 50.7 | 6.07 | 212 |
| 0.064 | 86 | 16.0 | 124 | 11.9 | 231 |
| 0.073 | 110 | 20.8 | 118 | 12.2 | 236 |
| 0.082 | 110 | 19.0 | 54.6 | 6.89 | 291 |
| 0.092 | 92 | 18.9 | 41.6 | 6.49 | 321 |
| 0.102 | 114 | 19.3 | 34.5 | 5.79 | 373 |
| 0.112 | 132 | 18.9 | 32.0 | 5.43 | 535 |
| 0.121 | 104 | 18.9 | 29.3 | 5.19 | 545 |
| 0.131 | 140 | 20.9 | 42.2 | 6.30 | 503 |
| 0.141 | 138 | 22.3 | 45.0 | 6.53 | 473 |
| 0.150 | 164 | 21.5 | 37.4 | 5.69 | 462 |
| 0.160 | 162 | 22.2 | 48.4 | 6.74 | 428 |
| 0.169 | 179 | 23.6 | 54.8 | 7.60 | 458 |
| 0.180 | 178 | 22.0 | 54.3 | 6.67 | 471 |
| 0.189 | 144 | 21.5 | 45.5 | 5.97 | 501 |
| 0.199 | 142 | 19.7 | 47.8 | 6.16 | 504 |
| 0.208 | 132 | 17.3 | 42.2 | 5.32 | 529 |
| 0.218 | 144 | 12.1 | 18.2 | 2.82 | 503 |
| 0.228 | 132 | 9.82 | 14.3 | 1.79 | 518 |

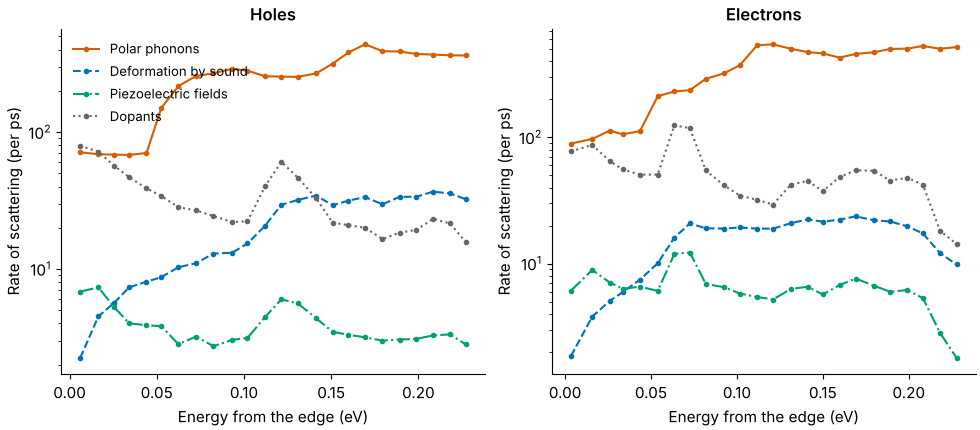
The rates at which holes and electrons in CsAl3HgH12 (F1) are scattered at 300 K, by cause, averaged over the states at each energy. The dopants' rate is for the doping that the table gives.

### The undoped crystal, and its dopants

A band holds carriers as N = 2(m kT/2πħ²)^(3/2) levels at its edge would, with m the density-of-states mass above. Heat then excites nᵢ = √(N_c N_v) exp(−E_g/2kT) of each kind. The gap is 3.031 + 1.306 = 4.337 eV, with the correction from the dielectric-dependent hybrid of r²SCAN, and is kept at its value for atoms at rest. The conductivity is nᵢe times the sum of the two mobilities. Hybrids differ in how much exact exchange they mix in, and so in the gap. In the calculation of this polymorph's optics, HSE06 widens it by 3.344 − 2.989 = 0.355 eV. That would multiply nᵢ at 300 K by exp((1.306 − 0.355) eV/2kT), which is about 9.7×10⁷, and shows how uncertain nᵢ is.

| T (K) | N_c (per cm³) | N_v (per cm³) | E_g/2kT | nᵢ (per cm³) | Fermi level above the valence top (eV) | Conductivity (S/cm) |
| --- | --- | --- | --- | --- | --- | --- |
| 300 | 5.25×10¹⁹ | 2.90×10¹⁹ | 83.88 | 1.45×10⁻¹⁷ | 2.161 | 4.55×10⁻³⁵ |
| 600 | 1.92×10²⁰ | 9.91×10¹⁹ | 41.94 | 84.0 | 2.151 | 7.35×10⁻¹⁷ |
| 900 | 3.79×10²⁰ | 2.08×10²⁰ | 27.96 | 2.02×10⁸ | 2.145 | 8.88×10⁻¹¹ |

A singly charged acceptor that kept the band's shape would hold one of its holes as a hydrogen atom does. With the mean static permittivity of 8.247, it is bound by 13.606 eV × 1.07/8.247² = 214 meV, at a radius of 0.529 Å × 8.247/1.07 = 4.1 Å. That is under 5 Å, too small for this picture, so the real level depends on the dopant and is likely to be deep.

A singly charged donor that kept the band's shape would hold one of its electrons as a hydrogen atom does. With the mean static permittivity of 8.247, it is bound by 13.606 eV × 1.27/8.247² = 255 meV, at a radius of 0.529 Å × 8.247/1.27 = 3.4 Å. That is under 5 Å, too small for this picture, so the real level depends on the dopant and is likely to be deep.

Doping fills the band, which moves the absorption edge up once the Fermi level is inside it, and the free carriers reflect light below their plasma energy ħ√((σ/τ)/(ε_vac ε∞)), where ε_vac is the vacuum's permittivity. Carriers with a mass over 3 are left out. With a mean ε∞ of 3.86, at 300 K:

| Carriers | Per cm³ | Fermi level into the band (eV) | Mean σ/τ (10¹⁶ S/(m s)) | Plasma energy (eV) |
| --- | --- | --- | --- | --- |
| holes | 10¹⁸ | −0.087 | 2.63 | 0.0182 |
| holes | 10¹⁹ | −0.025 | 26.1 | 0.0575 |
| holes | 10²⁰ | +0.057 | 244 | 0.176 |
| holes | 10²¹ | +0.244 | 1800 | 0.477 |
| electrons | 10¹⁸ | −0.102 | 2.21 | 0.0167 |
| electrons | 10¹⁹ | −0.042 | 21.8 | 0.0526 |
| electrons | 10²⁰ | +0.028 | 198 | 0.158 |
| electrons | 10²¹ | +0.162 | 1360 | 0.415 |

### The Hall effect

With one kind of carrier alone, a Hall measurement gives n/r in place of the carriers' density n. With one time between collisions, the factor r is 1 for a single parabolic band, and departs from it where bands are warped or where light and heavy carriers conduct together. The sums were taken on a mesh of 99×63×55. For each carrier, S is the sum of v²(−∂f/∂E) along an axis, in 1/mₑ, and A is that of the slopes times the band's curvature in the plane of two axes, in 1/mₑ². For a field along axis 3, r₃ = A₁₂/(S₁S₂), and likewise for the others. None is given where the carriers would have to move along an axis with a mass over 3, since they would hop. A time that changes with energy would raise r.

For holes, axes 1, 2 and 3 lie along [−1 0 0], [0 −1 2] and (−0.04, 0.97, 0.24).

| T (K) | Per cm³ | S₁ | S₂ | S₃ | A₂₃ | A₁₃ | A₁₂ | r₁ | r₂ | r₃ |
| --- | --- | --- | --- | --- | --- | --- | --- | --- | --- | --- |
| 300 | 10¹⁷ | 1.418 | 0.9147 | 0.4655 | 0.4393 | 0.6489 | 1.289 | 1.03 | 0.98 | 0.99 |
| 300 | 10¹⁹ | 1.415 | 0.9082 | 0.4533 | 0.4258 | 0.6289 | 1.276 | 1.03 | 0.98 | 0.99 |
| 300 | 10²⁰ | 1.396 | 0.8484 | 0.3573 | 0.3194 | 0.4732 | 1.164 | 1.06 | 0.95 | 0.98 |
| 600 | 10¹⁷ | 1.357 | 0.7585 | 0.2940 | 0.2441 | 0.3721 | 1.001 | 1.11 | 0.93 | 0.97 |
| 600 | 10¹⁹ | 1.355 | 0.7540 | 0.2890 | 0.2384 | 0.3641 | 0.9926 | 1.11 | 0.93 | 0.97 |
| 600 | 10²⁰ | 1.339 | 0.7156 | 0.2505 | 0.1942 | 0.3021 | 0.9221 | 1.12 | 0.90 | 0.96 |
| 900 | 10¹⁷ | 1.214 | 0.6138 | 0.2049 | 0.1447 | 0.2290 | 0.7400 | 1.20 | 0.92 | 0.99 |
| 900 | 10¹⁹ | 1.211 | 0.6108 | 0.2028 | 0.1423 | 0.2256 | 0.7345 | 1.20 | 0.92 | 0.99 |
| 900 | 10²⁰ | 1.189 | 0.5849 | 0.1853 | 0.1226 | 0.1975 | 0.6875 | 1.20 | 0.90 | 0.99 |

For electrons, axes 1, 2 and 3 lie along (−0.97, 0.25, 0.01), (0.24, 0.94, −0.26) and [0 0 1].

| T (K) | Per cm³ | S₁ | S₂ | S₃ | A₂₃ | A₁₃ | A₁₂ | r₃ |
| --- | --- | --- | --- | --- | --- | --- | --- | --- |
| 300 | 10¹⁷ | 1.754 | 0.4799 | 0.1204 | 0.06074 | 0.2292 | 0.8038 | 0.95 |
| 300 | 10¹⁹ | 1.735 | 0.4722 | 0.1162 | 0.05714 | 0.2180 | 0.7772 | 0.95 |
| 300 | 10²⁰ | 1.598 | 0.4174 | 0.08837 | 0.03317 | 0.1436 | 0.5924 | 0.89 |
| 600 | 10¹⁷ | 1.367 | 0.3348 | 0.08224 | 0.01541 | 0.09679 | 0.3666 | 0.81 |
| 600 | 10¹⁹ | 1.362 | 0.3327 | 0.08171 | 0.01478 | 0.09496 | 0.3606 | 0.80 |
| 600 | 10²⁰ | 1.317 | 0.3161 | 0.07804 | 0.009966 | 0.08111 | 0.3116 | 0.76 |
| 900 | 10¹⁷ | 1.170 | 0.2806 | 0.08601 | 0.009451 | 0.07673 | 0.2269 | 0.71 |
| 900 | 10¹⁹ | 1.167 | 0.2798 | 0.08598 | 0.009305 | 0.07628 | 0.2246 | 0.71 |
| 900 | 10²⁰ | 1.143 | 0.2726 | 0.08591 | 0.008183 | 0.07283 | 0.2056 | 0.68 |

### Limits

A mass's error bar is its largest change when a tenth of the k-points is left out of the fit. An error bar on a value with calculated scattering is its change on a coarser mesh. That covers the sampling alone, and not the functional or the model. The holes' coupling to polar phonons is α = 2.4, and AMSET's rates are only of the first order in it, so their mobility from the Boltzmann equation is rough. The electrons' coupling to polar phonons is α = 2.6, and AMSET's rates are only of the first order in it, so their mobility from the Boltzmann equation is rough. Along [0 0 1] the electrons' mass is over 3, so their motion that way would be by hopping, and band transport's values along it aren't to be believed. At 900 K the holes' free path is no more than an atomic spacing, so the Boltzmann equation fails there, with all that rests on it. At 600 and 900 K the electrons' free path is no more than an atomic spacing, so the Boltzmann equation fails there, with all that rests on it. Spin–orbit coupling is left out of F1-1, though heavy elements make up much of a band edge in the run that relaxed the cell, so that side's mass is uncertain. Scattering by optical phonons' short-range forces, by other defects and by grain boundaries is left out, which makes a mobility too high. AMSET counts each collision with a polar phonon in full, though most only deflect a carrier slightly, which makes it too low. These mobilities are of carriers that stay in their bands. One that traps itself on a site hops in every direction, and its band's mobility then doesn't apply. AMSET can't tell whether that happens. Whether the crystal can be doped is a question for its defects.

Further known sources of error: a numerical error that none of the above covers.

## Molecular dynamics of CsAl3HgH12, polymorph F1

Classical molecular dynamics in a learned interatomic potential, by velocity Verlet with stochastic rescaling of the velocities and of the cell, which sample the constant-temperature, constant-pressure ensemble. It asks whether the structure survives heat, where it melts, and how its atoms move. The nuclei are classical, which overstates the heat capacity and the expansion of light or stiffly bound atoms near room temperature, and understates their motion. The potential has no explicit electrons. The runs last tens of picoseconds in small boxes, so surviving them shows that nothing happens quickly, and says nothing of slow decomposition.

Polymorph F1 has several orderings. Only F1-1 was run, and it stands for orderings that have 96% of the weight at 300 K. No run is long enough for the orderings to come to equilibrium, so each keeps the one that it began with unless atoms are seen to move.

### The box

Relaxed again in the learned potential, the cell has 34 atoms, with a = 5.783, b = 7.852 and c = 9.291 Å, α = 81.2°, β = 89.9° and γ = 89.9°. Its volume is 12.263 Å³ per atom, 0.9% less than in r²SCAN+rVV10. This is the smallest cell with its shortest edges, and all directions below refer to it.

| Atom | Element | x | y | z |
| --- | --- | --- | --- | --- |
| 1 | H | 0.5006 | 0.4151 | 0.1618 |
| 2 | H | 0.2702 | 0.6851 | 0.7139 |
| 3 | H | 0.5001 | 0.1729 | 0.3755 |
| 4 | H | 0.0014 | 0.9710 | 0.7918 |
| 5 | H | 0.2003 | 0.1992 | 0.1915 |
| 6 | H | 0.8008 | 0.1987 | 0.1914 |
| 7 | H | 0.9998 | 0.4677 | 0.2049 |
| 8 | H | 0.2988 | 0.9361 | 0.9811 |
| 9 | H | 0.7017 | 0.9369 | 0.9815 |
| 10 | H | 0.0011 | 0.1643 | 0.9713 |
| 11 | H | 0.5009 | 0.2170 | 0.0082 |
| 12 | H | 0.2186 | 0.7709 | 0.7208 |
| 13 | H | 0.9998 | 0.9147 | 0.1622 |
| 14 | H | 0.7811 | 0.6986 | 0.6829 |
| 15 | H | 0.2998 | 0.6980 | 0.1895 |
| 16 | H | 0.4995 | 0.4545 | 0.7922 |
| 17 | H | 0.9993 | 0.6729 | 0.3755 |
| 18 | H | 0.6996 | 0.6982 | 0.1899 |
| 19 | H | 0.4994 | 0.9661 | 0.2044 |
| 20 | H | 0.7998 | 0.4355 | 0.9806 |
| 21 | H | 0.2017 | 0.4361 | 0.9810 |
| 22 | H | 0.5019 | 0.6644 | 0.9671 |
| 23 | H | 1.0000 | 0.7183 | 0.0067 |
| 24 | H | 0.7078 | 0.7745 | 0.6927 |
| 25 | Al | 0.5006 | 0.1893 | 0.1960 |
| 26 | Al | 0.0001 | 0.9437 | 0.9689 |
| 27 | Al | 0.0007 | 0.3186 | 0.0837 |
| 28 | Al | 0.9996 | 0.6899 | 0.1951 |
| 29 | Al | 0.5008 | 0.4442 | 0.9688 |
| 30 | Al | 0.5001 | 0.8169 | 0.0812 |
| 31 | Cs | 0.0022 | 0.0184 | 0.4615 |
| 32 | Cs | 0.4969 | 0.5255 | 0.4589 |
| 33 | Hg | 0.9968 | 0.3512 | 0.6984 |
| 34 | Hg | 0.4992 | 0.1166 | 0.7197 |

It was repeated 3×2×2 times, which gives 408 atoms and a box 15.5 Å wide at its narrowest. The time step was 0.8 fs, set by the lightest atom.

### Heating until it flows

Three independent runs began at 100 K and were heated at 20 K/ps at zero pressure, with the cell free to change size and shape. The first run's table has every element. Each row is a mean over 2 ps. An element's order is the projection of its 20 strongest Bragg amplitudes on those of the crystal at rest, Re Σ F(hkl) F₀(hkl)* / Σ |F₀(hkl)|². Vibration lowers it gently, and melting takes it to 0. Its move is the mean squared shift, in Å², of its atoms' mean positions since two rows before. The order counts as lost from where its mean over the atoms stays under 0.25, which sliding layers or turning groups can bring about too. The box flows from where every element's move stays over 1.5 Å².

| T (K) | Enthalpy (meV/atom) | V (Å³/atom) | H order | Al order | Cs order | Hg order | Mean order | H move | Al move | Cs move | Hg move |
| --- | --- | --- | --- | --- | --- | --- | --- | --- | --- | --- | --- |
| 120 | 0.0 | 12.420 | 0.95 | 0.99 | 0.98 | 0.95 | 0.96 | 0.00 | 0.00 | 0.00 | 0.00 |
| 159 | 9.0 | 12.467 | 0.94 | 0.98 | 0.98 | 0.94 | 0.95 | 0.01 | 0.00 | 0.00 | 0.01 |
| 199 | 19.7 | 12.539 | 0.92 | 0.98 | 0.97 | 0.92 | 0.94 | 0.02 | 0.00 | 0.00 | 0.01 |
| 239 | 30.1 | 12.586 | 0.91 | 0.98 | 0.96 | 0.91 | 0.93 | 0.01 | 0.00 | 0.00 | 0.01 |
| 278 | 40.7 | 12.636 | 0.90 | 0.97 | 0.95 | 0.90 | 0.91 | 0.03 | 0.00 | 0.00 | 0.01 |
| 318 | 53.9 | 12.744 | 0.88 | 0.97 | 0.95 | 0.90 | 0.90 | 0.01 | 0.00 | 0.01 | 0.01 |
| 358 | 63.6 | 12.826 | 0.87 | 0.96 | 0.95 | 0.88 | 0.89 | 0.03 | 0.00 | 0.01 | 0.03 |
| 397 | 76.0 | 12.989 | 0.84 | 0.96 | 0.93 | 0.84 | 0.87 | 0.09 | 0.00 | 0.02 | 0.11 |
| 437 | 84.2 | 13.016 | 0.84 | 0.95 | 0.92 | 0.87 | 0.87 | 0.14 | 0.00 | 0.01 | 0.02 |
| 477 | 93.8 | 12.934 | 0.83 | 0.95 | 0.91 | 0.86 | 0.86 | 0.81 | 0.00 | 0.02 | 0.15 |
| 516 | 101.5 | 12.979 | 0.82 | 0.95 | 0.91 | 0.82 | 0.85 | 1.44 | 0.00 | 0.02 | 0.08 |
| 556 | 116.1 | 13.064 | 0.80 | 0.94 | 0.90 | 0.79 | 0.83 | 1.55 | 0.00 | 0.02 | 0.93 |
| 596 | 128.5 | 13.030 | 0.80 | 0.95 | 0.90 | 0.78 | 0.83 | 1.12 | 0.00 | 0.02 | 0.75 |
| 636 | 135.1 | 13.211 | 0.77 | 0.93 | 0.89 | 0.72 | 0.80 | 1.23 | 0.00 | 0.03 | 0.40 |
| 675 | 145.5 | 13.098 | 0.76 | 0.93 | 0.86 | 0.67 | 0.79 | 0.59 | 0.00 | 0.04 | 0.29 |
| 715 | 163.1 | 13.397 | 0.72 | 0.90 | 0.85 | 0.69 | 0.76 | 0.99 | 0.00 | 0.04 | 0.15 |
| 755 | 172.9 | 13.522 | 0.70 | 0.89 | 0.85 | 0.72 | 0.74 | 0.93 | 0.00 | 0.06 | 0.31 |
| 794 | 182.3 | 13.642 | 0.70 | 0.90 | 0.84 | 0.59 | 0.74 | 0.72 | 0.00 | 0.06 | 0.48 |
| 834 | 196.0 | 13.891 | 0.63 | 0.87 | 0.79 | 0.40 | 0.67 | 2.13 | 0.02 | 0.08 | 2.73 |
| 874 | 201.8 | 13.830 | 0.58 | 0.82 | 0.76 | 0.47 | 0.62 | 2.62 | 0.03 | 0.11 | 5.91 |
| 913 | 222.5 | 14.033 | 0.59 | 0.83 | 0.72 | 0.36 | 0.63 | 2.50 | 0.03 | 0.13 | 4.95 |
| 953 | 237.2 | 14.183 | 0.57 | 0.82 | 0.72 | 0.33 | 0.61 | 4.84 | 0.03 | 0.21 | 6.48 |
| 993 | 275.5 | 15.376 | 0.17 | 0.32 | 0.45 | 0.21 | 0.22 | 8.71 | 1.74 | 2.16 | 9.21 |
| 1032 | 293.2 | 17.704 | 0.00 | 0.03 | -0.01 | 0.04 | 0.00 | 24.10 | 11.52 | 15.98 | 19.33 |
| 1072 | 300.6 | 19.833 | 0.00 | 0.00 | 0.00 | -0.01 | 0.00 | 39.92 | 24.22 | 23.79 | 25.71 |
| 1112 | 315.4 | 21.246 | 0.01 | -0.01 | 0.01 | -0.01 | 0.01 | 42.66 | 24.83 | 29.20 | 20.85 |
| 1151 | 327.7 | 22.434 | 0.00 | 0.00 | -0.01 | 0.03 | 0.00 | 51.46 | 23.34 | 23.14 | 24.21 |
| 1191 | 340.2 | 23.431 | 0.01 | 0.00 | 0.00 | 0.04 | 0.01 | 58.51 | 33.59 | 27.08 | 41.33 |

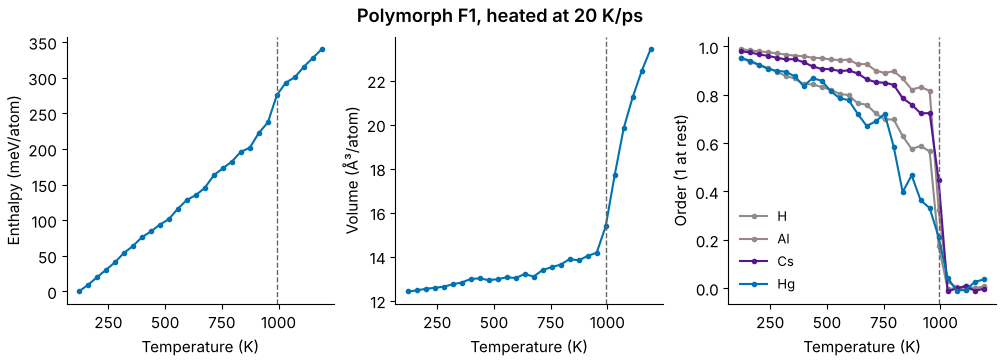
The enthalpy (from the first point), volume and each element's order as polymorph F1 is heated at 20 K/ps in the learned potential. The dashed line, at 993 K, is where the order's mean over the atoms falls under 0.25 for good.

Heated at 20 K/ps, the crystal lost its order at about 993 K and flowed from there. A perfect crystal with no surface superheats at this rate, so it would melt below where it flowed.

Another run, with the order's mean over the atoms, and the least move among the elements:

| T (K) | Enthalpy (meV/atom) | V (Å³/atom) | Mean order | Move |
| --- | --- | --- | --- | --- |
| 120 | 0.0 | 12.436 | 0.97 | 0.00 |
| 159 | 10.2 | 12.466 | 0.96 | 0.00 |
| 199 | 19.8 | 12.555 | 0.94 | 0.00 |
| 239 | 30.2 | 12.575 | 0.94 | 0.00 |
| 278 | 39.9 | 12.519 | 0.92 | 0.00 |
| 318 | 49.4 | 12.572 | 0.92 | 0.00 |
| 358 | 61.4 | 12.673 | 0.90 | 0.00 |
| 397 | 68.3 | 12.664 | 0.88 | 0.00 |
| 437 | 80.6 | 12.651 | 0.86 | 0.00 |
| 477 | 94.1 | 12.758 | 0.86 | 0.00 |
| 516 | 105.6 | 12.930 | 0.85 | 0.00 |
| 556 | 115.8 | 12.975 | 0.84 | 0.00 |
| 596 | 129.9 | 13.180 | 0.82 | 0.00 |
| 636 | 140.1 | 13.294 | 0.79 | 0.00 |
| 675 | 152.3 | 13.219 | 0.79 | 0.00 |
| 715 | 158.4 | 13.187 | 0.78 | 0.00 |
| 755 | 175.9 | 13.248 | 0.75 | 0.01 |
| 794 | 190.5 | 13.409 | 0.74 | 0.00 |
| 834 | 195.9 | 13.432 | 0.75 | 0.01 |
| 874 | 203.9 | 13.531 | 0.69 | 0.03 |
| 913 | 213.5 | 13.813 | 0.67 | 0.07 |
| 953 | 237.1 | 13.873 | 0.65 | 0.08 |
| 993 | 270.5 | 15.103 | 0.29 | 1.40 |
| 1032 | 293.9 | 17.523 | 0.01 | 10.92 |
| 1072 | 299.5 | 19.514 | 0.01 | 27.02 |
| 1112 | 314.5 | 20.352 | 0.00 | 19.88 |
| 1151 | 325.9 | 21.279 | -0.01 | 23.74 |
| 1191 | 349.5 | 22.658 | 0.00 | 26.57 |

Another run, with the order's mean over the atoms, and the least move among the elements:

| T (K) | Enthalpy (meV/atom) | V (Å³/atom) | Mean order | Move |
| --- | --- | --- | --- | --- |
| 120 | 0.0 | 12.374 | 0.96 | 0.00 |
| 159 | 9.7 | 12.437 | 0.95 | 0.00 |
| 199 | 21.3 | 12.493 | 0.94 | 0.00 |
| 239 | 30.6 | 12.492 | 0.93 | 0.00 |
| 278 | 39.7 | 12.515 | 0.93 | 0.00 |
| 318 | 51.2 | 12.631 | 0.90 | 0.00 |
| 358 | 61.3 | 12.733 | 0.89 | 0.00 |
| 397 | 72.4 | 12.744 | 0.88 | 0.00 |
| 437 | 83.1 | 12.811 | 0.87 | 0.00 |
| 477 | 93.5 | 12.778 | 0.86 | 0.00 |
| 516 | 104.0 | 12.788 | 0.86 | 0.00 |
| 556 | 114.5 | 12.885 | 0.82 | 0.00 |
| 596 | 126.6 | 12.996 | 0.83 | 0.00 |
| 636 | 139.7 | 13.140 | 0.80 | 0.01 |
| 675 | 144.9 | 13.153 | 0.80 | 0.01 |
| 715 | 163.8 | 13.187 | 0.78 | 0.00 |
| 755 | 173.7 | 13.429 | 0.78 | 0.00 |
| 794 | 185.4 | 13.639 | 0.73 | 0.01 |
| 834 | 190.8 | 13.631 | 0.74 | 0.01 |
| 874 | 201.9 | 13.774 | 0.68 | 0.02 |
| 913 | 223.5 | 14.036 | 0.67 | 0.01 |
| 953 | 236.0 | 14.017 | 0.62 | 0.02 |
| 993 | 252.4 | 14.096 | 0.56 | 0.16 |
| 1032 | 283.4 | 15.215 | 0.24 | 2.10 |
| 1072 | 297.4 | 17.270 | 0.03 | 9.64 |
| 1112 | 311.5 | 19.260 | 0.00 | 15.65 |
| 1151 | 326.7 | 21.048 | 0.00 | 16.69 |
| 1191 | 331.0 | 22.484 | 0.00 | 31.67 |
| 1231 | 350.6 | 23.010 | 0.01 | 29.49 |

Read in the same way, the runs give:

| Run | Order lost (K) | Flows (K) |
| --- | --- | --- |
| 1 | 993 | 993 |
| 2 | 1032 | 1032 |
| 3 | 1032 | 1032 |

Over 3 independent heating runs the order was lost at 1019 ± 20 K. That error is the runs' scatter, and leaves out the potential's own. It is the standard error of the mean, or half the step between rows if that is larger.

### The crystal beside its own melt

A second copy of the box was melted, and cooled to 710 K. That melt and the crystal were each followed there for 4 ps at zero pressure. The enthalpy is from the crystal at rest. Errors are from five blocks, and are doubled, since blocks so short are correlated.

|  | Enthalpy (meV/atom) | V (Å³/atom) |
| --- | --- | --- |
| Crystal | 192.6 ± 2.6 | 13.426 ± 0.077 |
| Melt | 256.4 ± 1.5 | 22.791 ± 0.568 |

So the difference in enthalpy at that temperature is 256.4 − 192.6 = 64 ± 3 meV per atom, and the volume changes by 22.791/13.426 − 1 = 70%. A melt that is thick at that temperature may not have had time to settle, which those errors leave out. So large a change suggests that the melt holds a gas, and the difference in enthalpy serves below only as a unit. This is not given as a heat of melting, since a separate melt at 760 K boiled.

That separate melt had volumes of 28.77, 28.78, 30.05, 30.59, 32.98, 33.78, 33.54, 34.54, 34.40 and 33.97 Å³ per atom in successive tenths of its run.

A surface takes away the barrier to melting, so such a melt was stacked on a slab of the crystal 35.7 Å thick, cut across the a axis where that leaves the least dipole. That gave 1224 atoms, 68.0 Å long, with two interfaces of 307 Å². Copies settled for 2 ps at each temperature and then ran for 20 ps at zero pressure. Melting takes up heat and freezing gives it out, so the enthalpy shows which side grows. The table has it in meV per atom, from the mean of each run's first three values.

| Time (ps) | 580 K | 650 K | 720 K | 790 K | 870 K | 940 K |
| --- | --- | --- | --- | --- | --- | --- |
| 0.5 | -0.7 | -2.4 | -3.8 | -2.9 | -1.3 | -2.3 |
| 1.5 | -0.6 | -1.7 | 2.8 | -0.6 | 1.3 | -2.7 |
| 2.5 | 1.4 | 4.1 | 1.0 | 3.4 | 0.0 | 5.0 |
| 3.5 | 5.2 | 3.1 | 2.5 | 0.7 | 3.0 | 6.3 |
| 4.5 | 3.7 | 2.8 | 2.3 | 0.4 | 5.7 | 8.1 |
| 5.5 | 3.4 | 0.2 | -0.8 | 0.9 | 8.2 | 12.9 |
| 6.5 | 4.9 | 1.1 | -0.2 | 5.5 | 10.3 | 17.8 |
| 7.5 | 5.9 | 1.2 | 1.2 | 7.0 | 12.0 | 20.7 |
| 8.5 | 2.9 | 0.3 | 1.0 | 8.9 | 15.6 | 25.4 |
| 9.5 | -1.4 | 0.5 | 5.3 | 7.0 | 14.5 | 26.5 |
| 10.5 | 2.8 | 2.7 | 2.9 | 13.2 | 16.5 | 26.6 |
| 11.5 | 4.6 | -0.4 | 6.5 | 12.7 | 17.6 | 27.2 |
| 12.5 | 5.9 | 1.0 | 7.9 | 11.5 | 18.3 | 29.3 |
| 13.5 | 3.9 | 1.1 | 7.3 | 17.5 | 15.4 | 27.5 |
| 14.5 | 3.6 | 1.7 | 11.3 | 15.8 | 14.9 | 27.7 |
| 15.5 | 3.9 | -1.2 | 12.1 | 18.0 | 15.6 | 29.1 |
| 16.5 | 4.0 | -2.2 | 12.3 | 19.4 | 18.1 | 29.4 |
| 17.5 | 3.6 | -0.1 | 12.0 | 22.5 | 21.3 | 28.5 |
| 18.5 | 3.0 | 2.2 | 14.9 | 23.3 | 25.0 | 29.4 |
| 19.5 | 3.0 | 2.0 | 13.4 | 22.3 | 26.3 | 28.8 |

The mean of the last three values, over the melt's excess enthalpy of 64 meV per atom, is the run's rise. It misses what melted sooner, so it can be small in a hot run whose slab has gone. Its error is from the scatter between successive values, taken 1.6 times since they are correlated. The table also gives the share of each element's atoms in the slab that ended within 1.5 Å of where they began, and the share of the melt's atoms within 0.7 Å of the crystal's lattice, carried on beyond its faces, at the start and at the end. A run melts if its rise is over 6% and over twice its error. If instead no element kept 30% of its places, its slab counts as gone, by melting while it settled, provided that a colder run melted. Otherwise it has only left its places, as sliding would do too. It grows if half the melt ends on the lattice, or if the enthalpy fell by 6% and the share on the lattice rose by 10 points, since a cold melt also gives out heat by relaxing.

| T (K) | Rise (%) | H kept (%) | Al kept (%) | Cs kept (%) | Hg kept (%) | Melt on the lattice (%) | Verdict |
| --- | --- | --- | --- | --- | --- | --- | --- |
| 580 | 5 ± 3 | 63 | 82 | 42 | 31 | 6 to 7 | steady |
| 650 | 2 ± 3 | 68 | 84 | 54 | 17 | 6 to 6 | steady |
| 720 | 21 ± 4 | 39 | 50 | 25 | 6 | 6 to 6 | melts |
| 790 | 36 ± 4 | 4 | 7 | 0 | 0 | 5 to 5 | melts |
| 870 | 38 ± 3 | 1 | 1 | 0 | 2 | 5 to 5 | melts |
| 940 | 45 ± 3 | 1 | 0 | 0 | 2 | 7 to 7 | melts |

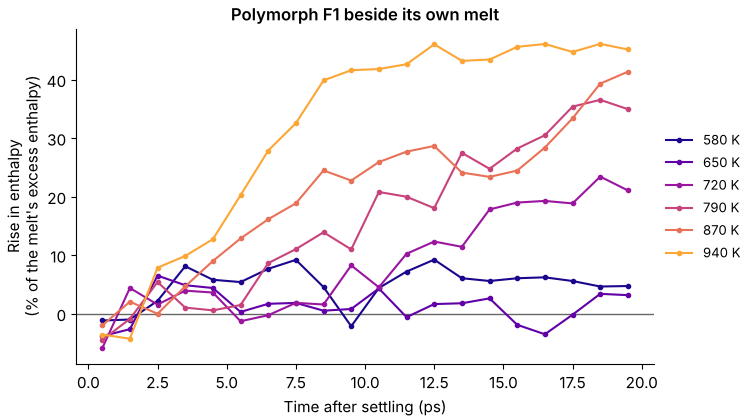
The enthalpy of a box of polymorph F1 and its melt against time, at 6 temperatures, from each run's start and as a share of the melt's excess enthalpy. A rising line is melting, and a falling one is growth or a relaxing melt. A level line is a slab that neither melts nor grows, or one that has already gone.

Beside its own melt it melted from 720 K, and at 650 K did not clearly melt in 20 ps. It was never seen to grow, so the melting point may be well below 720 K, and below runs in which the slab stood. A complex crystal grows far more slowly than it melts, and a slab this thin can melt a little below the bulk. This is melting to a liquid of the same composition, and a real sample may first split into other compounds, which takes longer than any of these runs.

### Runs at fixed temperatures

Independent runs began from the crystal at rest. Each settled for 5 ps and was measured for 10 ps at zero pressure, and then ran for 10 ps in its mean cell with a weak thermostat, so that the vibrations are undisturbed. The temperatures were chosen from the runs above. The enthalpy is measured from the crystal at rest, and errors are from five blocks, taken 1.5 times since blocks so short are correlated.

| T set (K) | T found (K) | Enthalpy (meV/atom) | V (Å³/atom) | a (Å) | b (Å) | c (Å) | α (°) | β (°) | γ (°) |
| --- | --- | --- | --- | --- | --- | --- | --- | --- | --- |
| 300 | 299 | 78.4 ± 0.9 | 12.692 ± 0.055 | 5.831 ± 0.009 | 7.941 ± 0.008 | 9.437 ± 0.044 | 81.06 ± 0.40 | 90.84 ± 0.34 | 90.30 ± 0.12 |
| 400 | 399 | 104.8 ± 0.8 | 12.768 ± 0.025 | 5.859 ± 0.009 | 7.944 ± 0.016 | 9.433 ± 0.015 | 81.49 ± 0.30 | 89.46 ± 0.40 | 89.69 ± 0.14 |
| 475 | 476 | 125.3 ± 0.5 | 12.859 ± 0.020 | 5.860 ± 0.009 | 8.016 ± 0.010 | 9.419 ± 0.011 | 81.29 ± 0.46 | 90.03 ± 0.52 | 90.16 ± 0.17 |
| 550 | 545 | 145.5 ± 1.6 | 13.052 ± 0.044 | 5.886 ± 0.006 | 8.050 ± 0.014 | 9.466 ± 0.025 | 81.68 ± 0.31 | 89.89 ± 0.29 | 90.07 ± 0.37 |
| 650 | 649 | 174.6 ± 2.3 | 13.280 ± 0.047 | 5.888 ± 0.007 | 8.030 ± 0.007 | 9.664 ± 0.020 | 81.19 ± 0.21 | 90.63 ± 0.24 | 90.12 ± 0.30 |

A run that is still changing shows a drift. These are successive tenths of each measured stretch, as the enthalpy in meV per atom and V in Å³ per atom.

| Tenth | 300 K | 400 K | 475 K | 550 K | 650 K |
| --- | --- | --- | --- | --- | --- |
| 1 | 75.2, 12.663 | 103.8, 12.801 | 124.4, 12.930 | 143.9, 13.073 | 172.1, 13.353 |
| 2 | 78.5, 12.638 | 102.8, 12.726 | 124.3, 12.862 | 145.4, 13.021 | 174.0, 13.259 |
| 3 | 82.0, 12.759 | 102.5, 12.729 | 123.9, 12.864 | 144.7, 13.091 | 171.8, 13.244 |
| 4 | 78.3, 12.667 | 106.3, 12.854 | 125.9, 12.838 | 145.3, 13.047 | 169.3, 13.295 |
| 5 | 79.5, 12.536 | 107.4, 12.818 | 127.5, 12.811 | 148.1, 12.868 | 178.9, 13.411 |
| 6 | 78.6, 12.643 | 105.3, 12.739 | 123.7, 12.929 | 148.3, 13.017 | 177.7, 13.326 |
| 7 | 79.1, 12.676 | 102.7, 12.709 | 125.5, 12.846 | 151.3, 13.101 | 177.8, 13.184 |
| 8 | 77.5, 12.716 | 106.8, 12.705 | 126.1, 12.784 | 143.5, 13.131 | 178.2, 13.374 |
| 9 | 78.5, 12.780 | 106.0, 12.821 | 128.4, 12.875 | 142.3, 13.097 | 176.6, 13.195 |
| 10 | 76.7, 12.844 | 104.4, 12.783 | 123.5, 12.848 | 142.1, 13.070 | 169.7, 13.156 |

Straight lines were put through the runs at 300 and 400 K. They take the two coldest runs, and further ones for as long as the framework stands, no element diffuses and the relaxed frame stays within 3 meV per atom of the coldest's (below). A line's slope is Σ (T − T̄) y / Σ (T − T̄)², where T is the temperature found and Σ (T − T̄)² = 5000 K². With y = ln V, the volume's expansion is 0.299/5000 = 60 ± 48 × 10⁻⁶/K. The same for a, b and c gives 48 ± 22, 4 ± 22 and -4 ± 49 × 10⁻⁶/K. With y the enthalpy in meV, the heat capacity is 1321/5000 = 0.2642 meV/K per atom, or 3.07 ± 0.13 k. The errors are from the blocks' errors, or from the points' scatter about the line where that is larger. These are means over that range with classical nuclei, and a classical harmonic crystal has exactly 3 k. Here H diffuses at 400 K, so the slopes need not be those of the undisturbed crystal at 300 K.

### Whether it survives

The last frame of each run was relaxed at 0 K, cell and all. A crystal that only vibrated returns to its starting energy, one that gathered defects ends above it, and an end below it is a lower structure or distortion that this box can hold. The framework counts as standing if the order's mean over the atoms is over 0.2 and some element's is over 0.3.

| T (K) | H order | Al order | Cs order | Hg order | Mean order | Relaxed energy (meV/atom) | Relaxed V (Å³/atom) | Atoms off their sites |
| --- | --- | --- | --- | --- | --- | --- | --- | --- |
| 300 | 0.89 | 0.97 | 0.95 | 0.92 | 0.91 | 0.3 | 12.270 | 2 H |
| 400 | 0.86 | 0.96 | 0.94 | 0.88 | 0.88 | 0.0 | 12.262 | 0 |
| 475 | 0.82 | 0.95 | 0.92 | 0.85 | 0.85 | 0.5 | 12.283 | 4 H |
| 550 | 0.79 | 0.94 | 0.90 | 0.82 | 0.82 | 0.5 | 12.282 | 4 H |
| 650 | 0.75 | 0.93 | 0.85 | 0.76 | 0.79 | 2.1 | 12.337 | 12 H, 1 Cs, 1 Hg |

The framework stood for 25 ps at 300, 400, 475, 550 and 650 K. Relaxed at 0 K, the last frame from 400 K returned to the starting structure. That from 650 K ended 2.1 meV per atom above the starting structure, with 14 atoms more than 0.7 Å from any starting site of their element. That from 550 K ended level with the starting structure, with 4 atoms more than 0.7 Å from any starting site of their element, and 300 and 475 K gave such a state too. H diffused through the standing framework at 400, 475, 550 and 650 K, with D = 5.7 × 10⁻⁶ cm²/s at 650 K.

### Thermal motion

The atoms' paths were followed over the last 20 ps of each run.

The mean squared displacement of H, in Å²:

| Time (ps) | 300 K | 400 K | 475 K | 550 K | 650 K |
| --- | --- | --- | --- | --- | --- |
| 0.05 | 0.193 | 0.250 | 0.292 | 0.327 | 0.391 |
| 0.10 | 0.226 | 0.300 | 0.362 | 0.423 | 0.527 |
| 0.15 | 0.223 | 0.305 | 0.381 | 0.459 | 0.589 |
| 0.20 | 0.232 | 0.325 | 0.403 | 0.488 | 0.637 |
| 0.30 | 0.248 | 0.356 | 0.446 | 0.544 | 0.721 |
| 0.50 | 0.280 | 0.421 | 0.534 | 0.682 | 0.917 |
| 0.79 | 0.281 | 0.440 | 0.581 | 0.775 | 1.081 |
| 1.24 | 0.288 | 0.464 | 0.636 | 0.894 | 1.348 |
| 1.98 | 0.323 | 0.544 | 0.756 | 1.068 | 1.809 |
| 3.03 | 0.357 | 0.633 | 0.871 | 1.290 | 2.221 |
| 4.02 | 0.365 | 0.716 | 0.954 | 1.518 | 2.597 |
| 5.01 | 0.409 | 0.821 | 1.090 | 1.758 | 2.949 |
| 6.00 | 0.421 | 0.936 | 1.196 | 2.095 | 3.085 |
| 6.99 | 0.383 | 1.039 | 1.396 | 2.476 | 3.524 |
| 8.04 | 0.415 | 1.136 | 1.608 | 2.974 | 3.957 |

The mean squared displacement of Al, in Å²:

| Time (ps) | 300 K | 400 K | 475 K | 550 K | 650 K |
| --- | --- | --- | --- | --- | --- |
| 0.05 | 0.039 | 0.054 | 0.065 | 0.076 | 0.093 |
| 0.10 | 0.058 | 0.081 | 0.100 | 0.118 | 0.144 |
| 0.15 | 0.060 | 0.081 | 0.100 | 0.122 | 0.149 |
| 0.20 | 0.058 | 0.079 | 0.095 | 0.116 | 0.143 |
| 0.30 | 0.059 | 0.089 | 0.101 | 0.118 | 0.147 |
| 0.50 | 0.070 | 0.112 | 0.124 | 0.150 | 0.189 |
| 0.79 | 0.062 | 0.099 | 0.115 | 0.135 | 0.172 |
| 1.24 | 0.057 | 0.077 | 0.092 | 0.113 | 0.143 |
| 1.98 | 0.057 | 0.094 | 0.107 | 0.126 | 0.172 |
| 3.03 | 0.058 | 0.098 | 0.109 | 0.126 | 0.162 |
| 4.02 | 0.060 | 0.086 | 0.110 | 0.120 | 0.156 |
| 5.01 | 0.057 | 0.093 | 0.099 | 0.113 | 0.154 |
| 6.00 | 0.057 | 0.086 | 0.097 | 0.113 | 0.145 |
| 6.99 | 0.057 | 0.086 | 0.093 | 0.112 | 0.164 |
| 8.04 | 0.058 | 0.077 | 0.108 | 0.115 | 0.160 |

The mean squared displacement of Cs, in Å²:

| Time (ps) | 300 K | 400 K | 475 K | 550 K | 650 K |
| --- | --- | --- | --- | --- | --- |
| 0.05 | 0.015 | 0.019 | 0.023 | 0.026 | 0.029 |
| 0.10 | 0.057 | 0.070 | 0.083 | 0.095 | 0.105 |
| 0.15 | 0.115 | 0.141 | 0.167 | 0.191 | 0.213 |
| 0.20 | 0.178 | 0.216 | 0.257 | 0.296 | 0.333 |
| 0.30 | 0.274 | 0.334 | 0.399 | 0.468 | 0.543 |
| 0.50 | 0.262 | 0.340 | 0.420 | 0.516 | 0.665 |
| 0.79 | 0.176 | 0.253 | 0.313 | 0.392 | 0.552 |
| 1.24 | 0.194 | 0.232 | 0.292 | 0.368 | 0.536 |
| 1.98 | 0.195 | 0.254 | 0.311 | 0.375 | 0.547 |
| 3.03 | 0.197 | 0.257 | 0.309 | 0.402 | 0.619 |
| 4.02 | 0.187 | 0.259 | 0.331 | 0.425 | 0.642 |
| 5.01 | 0.197 | 0.265 | 0.316 | 0.399 | 0.714 |
| 6.00 | 0.193 | 0.260 | 0.315 | 0.368 | 0.688 |
| 6.99 | 0.182 | 0.255 | 0.297 | 0.378 | 0.791 |
| 8.04 | 0.199 | 0.259 | 0.303 | 0.407 | 0.836 |

The mean squared displacement of Hg, in Å²:

| Time (ps) | 300 K | 400 K | 475 K | 550 K | 650 K |
| --- | --- | --- | --- | --- | --- |
| 0.05 | 0.010 | 0.014 | 0.016 | 0.018 | 0.019 |
| 0.10 | 0.039 | 0.052 | 0.059 | 0.068 | 0.072 |
| 0.15 | 0.082 | 0.109 | 0.125 | 0.144 | 0.152 |
| 0.20 | 0.135 | 0.180 | 0.206 | 0.238 | 0.251 |
| 0.30 | 0.250 | 0.335 | 0.381 | 0.443 | 0.475 |
| 0.50 | 0.399 | 0.555 | 0.623 | 0.740 | 0.840 |
| 0.79 | 0.322 | 0.489 | 0.563 | 0.706 | 0.950 |
| 1.24 | 0.180 | 0.289 | 0.348 | 0.535 | 0.826 |
| 1.98 | 0.276 | 0.381 | 0.442 | 0.536 | 0.838 |
| 3.03 | 0.239 | 0.332 | 0.417 | 0.579 | 0.991 |
| 4.02 | 0.222 | 0.387 | 0.412 | 0.630 | 1.061 |
| 5.01 | 0.268 | 0.409 | 0.490 | 0.590 | 1.129 |
| 6.00 | 0.276 | 0.378 | 0.431 | 0.554 | 1.141 |
| 6.99 | 0.219 | 0.371 | 0.421 | 0.625 | 1.231 |
| 8.04 | 0.264 | 0.400 | 0.405 | 0.574 | 1.224 |

U is the variance of an atom's position along one direction, for the atoms that kept to one site, with their mean position over each picosecond within 1 Å of it, and B = 8π²U is the thermal factor that diffraction would measure. Their errors are from the scatter among copies of one site, and from how far the run was off its temperature, and are doubled, since the copies don't move independently. The counts and the furthest move compare an atom's mean position in the last picosecond with that in the first, so they leave out vibration and fast turning. D is a sixth of the slope of the mean squared displacement, between a tenth and four tenths of the run. It is resolved if it's over three times its error, from resampling the atoms, and ten atoms went beyond 2 Å, or if it's over twice its error and five went beyond 6 Å. The element then diffuses if two went beyond 6 Å, and otherwise D is an upper limit. Short of that, it changes place if any atom went beyond 2 Å, and strays if over a quarter of its atoms didn't keep to one site. Otherwise it vibrates, off its site if half its atoms ended over 0.5 Å from any.

| T (K) | Element | Atoms | Kept one site | Median from a site (Å) | U (Å²) | B (Å²) | Over 2 Å | Over 6 Å | Furthest (Å) | D (cm²/s) | Verdict |
| --- | --- | --- | --- | --- | --- | --- | --- | --- | --- | --- | --- |
| 300 | H | 288 | 240 | 0.07 | 0.0179 ± 0.0002 | 1.42 ± 0.02 | 8 | 0 | 2.9 | not resolved | changes place |
| 300 | Al | 72 | 72 | 0.04 | 0.0096 ± 0.0002 | 0.76 ± 0.01 | 0 | 0 | 0.1 | not resolved | vibrates |
| 300 | Cs | 24 | 24 | 0.10 | 0.0327 ± 0.0020 | 2.58 ± 0.16 | 0 | 0 | 0.4 | not resolved | vibrates |
| 300 | Hg | 24 | 24 | 0.11 | 0.0419 ± 0.0034 | 3.31 ± 0.27 | 0 | 0 | 0.6 | not resolved | vibrates |
| 400 | H | 288 | 240 | 0.07 | 0.0256 ± 0.0002 | 2.02 ± 0.02 | 12 | 11 | 8.7 | 1.67e-6 ± 4.08e-7 | diffuses |
| 400 | Al | 72 | 72 | 0.04 | 0.0147 ± 0.0002 | 1.16 ± 0.02 | 0 | 0 | 0.1 | not resolved | vibrates |
| 400 | Cs | 24 | 24 | 0.08 | 0.0421 ± 0.0023 | 3.33 ± 0.18 | 0 | 0 | 0.3 | not resolved | vibrates |
| 400 | Hg | 24 | 23 | 0.11 | 0.0608 ± 0.0057 | 4.80 ± 0.45 | 0 | 0 | 0.4 | not resolved | vibrates |
| 475 | H | 288 | 240 | 0.07 | 0.0308 ± 0.0002 | 2.43 ± 0.02 | 44 | 2 | 6.5 | 2.29e-6 ± 3.99e-7 | diffuses |
| 475 | Al | 72 | 72 | 0.04 | 0.0170 ± 0.0002 | 1.34 ± 0.02 | 0 | 0 | 0.1 | not resolved | vibrates |
| 475 | Cs | 24 | 24 | 0.10 | 0.0519 ± 0.0028 | 4.10 ± 0.22 | 0 | 0 | 0.6 | not resolved | vibrates |
| 475 | Hg | 24 | 22 | 0.18 | 0.0694 ± 0.0041 | 5.48 ± 0.33 | 0 | 0 | 0.6 | not resolved | vibrates |
| 550 | H | 288 | 240 | 0.10 | 0.0361 ± 0.0007 | 2.85 ± 0.06 | 39 | 14 | 14.6 | 5.15e-6 ± 1.24e-6 | diffuses |
| 550 | Al | 72 | 72 | 0.05 | 0.0204 ± 0.0005 | 1.61 ± 0.04 | 0 | 0 | 0.1 | not resolved | vibrates |
| 550 | Cs | 24 | 24 | 0.16 | 0.0642 ± 0.0051 | 5.07 ± 0.41 | 0 | 0 | 0.5 | not resolved | vibrates |
| 550 | Hg | 24 | 22 | 0.18 | 0.0888 ± 0.0088 | 7.02 ± 0.70 | 1 | 0 | 2.0 | not resolved | changes place |
| 650 | H | 288 | 240 | 0.14 | 0.0455 ± 0.0004 | 3.60 ± 0.03 | 36 | 19 | 18.2 | 5.67e-6 ± 9.30e-7 | diffuses |
| 650 | Al | 72 | 72 | 0.11 | 0.0264 ± 0.0003 | 2.08 ± 0.03 | 0 | 0 | 0.3 | not resolved | vibrates |
| 650 | Cs | 24 | 22 | 0.22 | 0.0813 ± 0.0052 | 6.42 ± 0.41 | 1 | 0 | 3.1 | not resolved | changes place |
| 650 | Hg | 24 | 16 | 0.24 | 0.1178 ± 0.0093 | 9.30 ± 0.73 | 3 | 0 | 3.8 | not resolved | changes place |

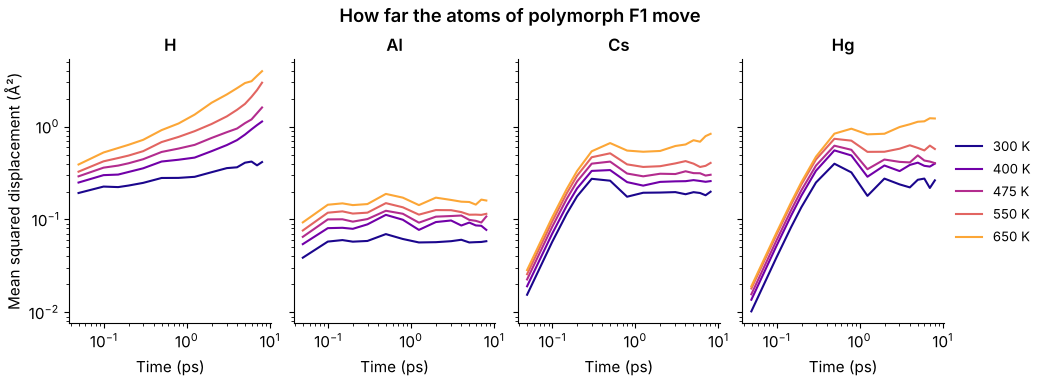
Each element's mean squared displacement against time in polymorph F1, with no defects put in. A level line is bounded motion, such as vibration or a group's turning, and one that keeps rising is hopping, diffusion or the sliding of layers or chains.

### Radial distributions

g(r) is the density of one element's atoms at a distance r from another's, over their mean density. It was gathered in the mean cell in steps of 0.05 Å, and is printed in steps of 0.1 Å from the first that isn't empty.

At 300 K:

| r (Å) | H–H | H–Al | H–Cs | H–Hg | Al–Al | Al–Cs | Al–Hg | Cs–Cs | Cs–Hg | Hg–Hg |
| --- | --- | --- | --- | --- | --- | --- | --- | --- | --- | --- |
| 0.65 | 0.13 | 0 | 0 | 0 | 0 | 0 | 0 | 0 | 0 | 0 |
| 0.75 | 3.93 | 0 | 0 | 0 | 0 | 0 | 0 | 0 | 0 | 0 |
| 0.85 | 0.21 | 0 | 0 | 0 | 0 | 0 | 0 | 0 | 0 | 0 |
| 0.95 | 0 | 0 | 0 | 0 | 0 | 0 | 0 | 0 | 0 | 0 |
| 1.05 | 0 | 0 | 0 | 0 | 0 | 0 | 0 | 0 | 0 | 0 |
| 1.15 | 0 | 0 | 0 | 0 | 0 | 0 | 0 | 0 | 0 | 0 |
| 1.25 | 0 | 0 | 0 | 0 | 0 | 0 | 0 | 0 | 0 | 0 |
| 1.35 | 0 | 0 | 0 | 0 | 0 | 0 | 0 | 0 | 0 | 0 |
| 1.45 | 0 | 0.01 | 0 | 0 | 0 | 0 | 0 | 0 | 0 | 0 |
| 1.55 | 0 | 1.20 | 0 | 0 | 0 | 0 | 0 | 0 | 0 | 0 |
| 1.65 | 0.01 | 9.15 | 0 | 0 | 0 | 0 | 0 | 0 | 0 | 0 |
| 1.75 | 0 | 13.09 | 0 | 0 | 0 | 0 | 0 | 0 | 0 | 0 |
| 1.85 | 0.01 | 4.63 | 0 | 0 | 0 | 0 | 0 | 0 | 0 | 0 |
| 1.95 | 0.03 | 0.51 | 0 | 0 | 0 | 0 | 0 | 0 | 0 | 0 |
| 2.05 | 0.12 | 0.03 | 0 | 0 | 0 | 0 | 0 | 0 | 0 | 0 |
| 2.15 | 0.48 | 0.01 | 0 | 0 | 0 | 0 | 0 | 0 | 0 | 0 |
| 2.25 | 1.72 | 0 | 0 | 0 | 0 | 0 | 0 | 0 | 0 | 0 |
| 2.35 | 3.66 | 0 | 0 | 0.03 | 0 | 0 | 0 | 0 | 0 | 0 |
| 2.45 | 4.60 | 0 | 0 | 0.15 | 0 | 0 | 0 | 0 | 0 | 0 |
| 2.55 | 3.62 | 0 | 0.04 | 0.39 | 0.43 | 0 | 0 | 0 | 0 | 0 |
| 2.65 | 1.99 | 0 | 0.22 | 0.74 | 2.52 | 0 | 0 | 0 | 0 | 0 |
| 2.75 | 1.05 | 0.03 | 0.92 | 1.32 | 2.05 | 0 | 0 | 0 | 0 | 0 |
| 2.85 | 0.77 | 0.17 | 1.87 | 1.47 | 0.27 | 0 | 0 | 0 | 0 | 0.20 |
| 2.95 | 0.67 | 0.66 | 2.43 | 1.79 | 0.07 | 0 | 0 | 0 | 0 | 0.44 |
| 3.05 | 0.64 | 1.49 | 2.54 | 1.87 | 1.35 | 0 | 0 | 0 | 0 | 1.65 |
| 3.15 | 0.55 | 1.99 | 2.27 | 1.55 | 6.28 | 0 | 0 | 0 | 0 | 3.31 |
| 3.25 | 0.55 | 1.54 | 1.67 | 1.41 | 8.93 | 0 | 0.09 | 0 | 0.10 | 4.01 |
| 3.35 | 0.82 | 1.03 | 1.32 | 1.17 | 4.21 | 0 | 0.33 | 0 | 0.37 | 6.13 |
| 3.45 | 0.98 | 1.00 | 0.98 | 1.05 | 0.91 | 0.02 | 0.82 | 0 | 1.98 | 4.63 |
| 3.55 | 0.73 | 1.34 | 0.88 | 0.83 | 0.07 | 0.27 | 1.48 | 0 | 3.55 | 3.10 |
| 3.65 | 0.45 | 1.61 | 0.73 | 0.84 | 0 | 1.17 | 2.10 | 0 | 5.41 | 2.20 |
| 3.75 | 0.45 | 1.58 | 0.70 | 0.77 | 0 | 2.32 | 2.65 | 0 | 6.06 | 1.68 |
| 3.85 | 0.54 | 1.55 | 0.72 | 0.74 | 0 | 3.43 | 2.40 | 0 | 5.03 | 1.00 |
| 3.95 | 0.68 | 1.94 | 0.74 | 0.71 | 0.04 | 3.39 | 2.22 | 0 | 4.48 | 0.53 |
| 4.05 | 0.89 | 2.28 | 0.66 | 0.66 | 0.42 | 2.45 | 1.53 | 0 | 3.22 | 0.30 |
| 4.15 | 1.13 | 1.92 | 0.61 | 0.69 | 1.03 | 1.07 | 0.90 | 0 | 1.95 | 0.09 |
| 4.25 | 1.50 | 1.07 | 0.55 | 0.67 | 1.41 | 0.52 | 0.63 | 0.30 | 1.31 | 0.06 |
| 4.35 | 1.75 | 0.50 | 0.41 | 0.70 | 0.96 | 0.28 | 0.49 | 0.29 | 0.74 | 0 |
| 4.45 | 1.66 | 0.26 | 0.44 | 0.72 | 0.34 | 0.33 | 0.48 | 0.97 | 0.46 | 0.03 |
| 4.55 | 1.38 | 0.17 | 0.45 | 0.80 | 0.07 | 0.61 | 0.47 | 1.51 | 0.18 | 0 |
| 4.65 | 1.11 | 0.28 | 0.52 | 0.88 | 0.34 | 1.28 | 0.63 | 2.39 | 0.09 | 0 |
| 4.75 | 1.05 | 0.72 | 0.66 | 1.03 | 1.34 | 1.44 | 0.66 | 3.73 | 0.04 | 0 |
| 4.85 | 1.13 | 1.14 | 0.80 | 1.18 | 3.52 | 1.64 | 0.82 | 4.48 | 0.06 | 0.02 |
| 4.95 | 1.14 | 1.05 | 1.01 | 1.23 | 4.13 | 1.54 | 0.84 | 4.47 | 0.07 | 0.04 |
| 5.05 | 1.07 | 1.06 | 1.34 | 1.43 | 2.36 | 1.13 | 0.90 | 4.17 | 0.14 | 0 |
| 5.15 | 0.90 | 1.31 | 1.62 | 1.54 | 0.74 | 0.87 | 0.75 | 2.66 | 0.32 | 0.10 |
| 5.25 | 0.75 | 1.43 | 1.64 | 1.58 | 0.10 | 0.70 | 0.75 | 1.76 | 0.36 | 0.26 |
| 5.35 | 0.61 | 1.17 | 1.47 | 1.40 | 0.01 | 0.51 | 0.71 | 1.46 | 0.55 | 0.46 |
| 5.45 | 0.56 | 0.79 | 1.16 | 1.31 | 0 | 0.45 | 0.86 | 1.13 | 0.71 | 0.69 |
| 5.55 | 0.63 | 0.55 | 1.01 | 1.10 | 0.05 | 0.38 | 1.05 | 1.25 | 0.71 | 0.84 |
| 5.65 | 0.75 | 0.43 | 0.85 | 1.04 | 0.30 | 0.34 | 1.26 | 1.41 | 0.75 | 1.14 |
| 5.75 | 0.88 | 0.42 | 0.77 | 0.91 | 0.97 | 0.43 | 1.45 | 1.38 | 0.52 | 1.51 |
| 5.85 | 0.93 | 0.59 | 0.87 | 0.89 | 1.21 | 0.66 | 1.50 | 1.58 | 0.51 | 1.45 |
| 5.95 | 0.89 | 1.00 | 0.89 | 0.95 | 0.67 | 0.74 | 1.43 | 1.12 | 0.37 | 1.12 |

At 400 K:

| r (Å) | H–H | H–Al | H–Cs | H–Hg | Al–Al | Al–Cs | Al–Hg | Cs–Cs | Cs–Hg | Hg–Hg |
| --- | --- | --- | --- | --- | --- | --- | --- | --- | --- | --- |
| 0.65 | 0.40 | 0 | 0 | 0 | 0 | 0 | 0 | 0 | 0 | 0 |
| 0.75 | 3.45 | 0 | 0 | 0 | 0 | 0 | 0 | 0 | 0 | 0 |
| 0.85 | 0.42 | 0 | 0 | 0 | 0 | 0 | 0 | 0 | 0 | 0 |
| 0.95 | 0 | 0 | 0 | 0 | 0 | 0 | 0 | 0 | 0 | 0 |
| 1.05 | 0 | 0 | 0 | 0 | 0 | 0 | 0 | 0 | 0 | 0 |
| 1.15 | 0 | 0 | 0 | 0 | 0 | 0 | 0 | 0 | 0 | 0 |
| 1.25 | 0 | 0 | 0 | 0 | 0 | 0 | 0 | 0 | 0 | 0 |
| 1.35 | 0 | 0 | 0 | 0 | 0 | 0 | 0 | 0 | 0 | 0 |
| 1.45 | 0 | 0.02 | 0 | 0 | 0 | 0 | 0 | 0 | 0 | 0 |
| 1.55 | 0 | 1.49 | 0 | 0 | 0 | 0 | 0 | 0 | 0 | 0 |
| 1.65 | 0 | 9.25 | 0 | 0 | 0 | 0 | 0 | 0 | 0 | 0 |
| 1.75 | 0.01 | 11.64 | 0 | 0 | 0 | 0 | 0 | 0 | 0 | 0 |
| 1.85 | 0.02 | 5.04 | 0 | 0 | 0 | 0 | 0 | 0 | 0 | 0 |
| 1.95 | 0.04 | 1.09 | 0 | 0 | 0 | 0 | 0 | 0 | 0 | 0 |
| 2.05 | 0.18 | 0.12 | 0 | 0 | 0 | 0 | 0 | 0 | 0 | 0 |
| 2.15 | 0.67 | 0.02 | 0 | 0 | 0 | 0 | 0 | 0 | 0 | 0 |
| 2.25 | 1.84 | 0 | 0 | 0.01 | 0 | 0 | 0 | 0 | 0 | 0 |
| 2.35 | 3.46 | 0 | 0 | 0.10 | 0 | 0 | 0 | 0 | 0 | 0 |
| 2.45 | 4.21 | 0 | 0.01 | 0.19 | 0.01 | 0 | 0 | 0 | 0 | 0 |
| 2.55 | 3.47 | 0 | 0.09 | 0.50 | 0.42 | 0 | 0 | 0 | 0 | 0 |
| 2.65 | 2.09 | 0.01 | 0.45 | 0.78 | 2.31 | 0 | 0 | 0 | 0 | 0 |
| 2.75 | 1.21 | 0.08 | 1.14 | 1.19 | 2.19 | 0 | 0 | 0 | 0 | 0 |
| 2.85 | 0.81 | 0.26 | 1.81 | 1.41 | 0.31 | 0 | 0 | 0 | 0 | 0.20 |
| 2.95 | 0.71 | 0.71 | 2.22 | 1.64 | 0.17 | 0 | 0 | 0 | 0 | 0.82 |
| 3.05 | 0.60 | 1.40 | 2.42 | 1.72 | 1.54 | 0 | 0 | 0 | 0 | 2.14 |
| 3.15 | 0.52 | 1.78 | 2.04 | 1.65 | 5.65 | 0 | 0.06 | 0 | 0 | 2.96 |
| 3.25 | 0.59 | 1.54 | 1.72 | 1.41 | 8.25 | 0 | 0.14 | 0 | 0.13 | 3.71 |
| 3.35 | 0.77 | 1.15 | 1.34 | 1.18 | 4.65 | 0 | 0.44 | 0 | 0.83 | 4.20 |
| 3.45 | 0.93 | 1.04 | 1.04 | 1.03 | 1.36 | 0.08 | 0.97 | 0 | 1.99 | 3.96 |
| 3.55 | 0.75 | 1.29 | 0.90 | 0.91 | 0.24 | 0.47 | 1.44 | 0 | 3.66 | 3.34 |
| 3.65 | 0.51 | 1.52 | 0.75 | 0.81 | 0.02 | 1.27 | 1.88 | 0 | 4.79 | 2.54 |
| 3.75 | 0.48 | 1.60 | 0.79 | 0.72 | 0 | 2.38 | 2.22 | 0 | 5.55 | 1.85 |
| 3.85 | 0.58 | 1.65 | 0.72 | 0.71 | 0.03 | 3.01 | 2.30 | 0 | 5.36 | 1.76 |
| 3.95 | 0.72 | 1.92 | 0.73 | 0.68 | 0.09 | 2.88 | 1.84 | 0 | 4.10 | 0.53 |
| 4.05 | 0.92 | 2.10 | 0.66 | 0.70 | 0.39 | 2.36 | 1.56 | 0.07 | 3.40 | 0.47 |
| 4.15 | 1.17 | 1.82 | 0.61 | 0.65 | 1.01 | 1.36 | 1.28 | 0.13 | 1.93 | 0.16 |
| 4.25 | 1.47 | 1.18 | 0.53 | 0.72 | 1.20 | 0.73 | 0.89 | 0.21 | 1.27 | 0.12 |
| 4.35 | 1.60 | 0.62 | 0.52 | 0.75 | 0.94 | 0.42 | 0.57 | 0.64 | 0.95 | 0.17 |
| 4.45 | 1.62 | 0.30 | 0.46 | 0.77 | 0.50 | 0.57 | 0.47 | 1.09 | 0.70 | 0.06 |
| 4.55 | 1.39 | 0.22 | 0.50 | 0.81 | 0.15 | 0.65 | 0.61 | 2.03 | 0.28 | 0 |
| 4.65 | 1.18 | 0.34 | 0.54 | 0.99 | 0.47 | 1.22 | 0.57 | 2.28 | 0.14 | 0 |
| 4.75 | 1.09 | 0.65 | 0.66 | 0.99 | 1.51 | 1.34 | 0.75 | 3.60 | 0.06 | 0.02 |
| 4.85 | 1.09 | 1.05 | 0.80 | 1.17 | 2.96 | 1.53 | 0.69 | 3.70 | 0.12 | 0 |
| 4.95 | 1.11 | 1.12 | 1.09 | 1.27 | 3.77 | 1.42 | 0.78 | 4.20 | 0.11 | 0.07 |
| 5.05 | 1.03 | 1.14 | 1.27 | 1.36 | 2.53 | 1.08 | 0.92 | 3.12 | 0.20 | 0.11 |
| 5.15 | 0.90 | 1.22 | 1.49 | 1.39 | 1.02 | 0.92 | 0.87 | 2.74 | 0.33 | 0.25 |
| 5.25 | 0.76 | 1.30 | 1.51 | 1.39 | 0.25 | 0.67 | 0.74 | 2.39 | 0.36 | 0.16 |
| 5.35 | 0.66 | 1.15 | 1.41 | 1.44 | 0.03 | 0.54 | 0.81 | 1.65 | 0.36 | 0.52 |
| 5.45 | 0.61 | 0.87 | 1.17 | 1.26 | 0.01 | 0.47 | 0.92 | 1.34 | 0.61 | 0.63 |
| 5.55 | 0.64 | 0.59 | 0.99 | 1.19 | 0.05 | 0.42 | 1.09 | 1.27 | 0.67 | 0.95 |
| 5.65 | 0.75 | 0.47 | 0.88 | 1.07 | 0.27 | 0.40 | 1.08 | 1.25 | 0.57 | 0.97 |
| 5.75 | 0.86 | 0.48 | 0.86 | 0.97 | 0.75 | 0.47 | 1.27 | 1.26 | 0.64 | 0.94 |
| 5.85 | 0.90 | 0.61 | 0.91 | 0.96 | 1.07 | 0.56 | 1.42 | 1.34 | 0.50 | 1.46 |
| 5.95 | 0.91 | 0.95 | 0.96 | 0.94 | 0.80 | 0.69 | 1.30 | 1.22 | 0.42 | 1.11 |

At 475 K:

| r (Å) | H–H | H–Al | H–Cs | H–Hg | Al–Al | Al–Cs | Al–Hg | Cs–Cs | Cs–Hg | Hg–Hg |
| --- | --- | --- | --- | --- | --- | --- | --- | --- | --- | --- |
| 0.65 | 0.27 | 0 | 0 | 0 | 0 | 0 | 0 | 0 | 0 | 0 |
| 0.75 | 3.72 | 0 | 0 | 0 | 0 | 0 | 0 | 0 | 0 | 0 |
| 0.85 | 0.30 | 0 | 0 | 0 | 0 | 0 | 0 | 0 | 0 | 0 |
| 0.95 | 0 | 0 | 0 | 0 | 0 | 0 | 0 | 0 | 0 | 0 |
| 1.05 | 0 | 0 | 0 | 0 | 0 | 0 | 0 | 0 | 0 | 0 |
| 1.15 | 0 | 0 | 0 | 0 | 0 | 0 | 0 | 0 | 0 | 0 |
| 1.25 | 0 | 0 | 0 | 0 | 0 | 0 | 0 | 0 | 0 | 0 |
| 1.35 | 0 | 0 | 0 | 0 | 0 | 0 | 0 | 0 | 0 | 0 |
| 1.45 | 0 | 0.04 | 0 | 0 | 0 | 0 | 0 | 0 | 0 | 0 |
| 1.55 | 0 | 1.85 | 0 | 0 | 0 | 0 | 0 | 0 | 0 | 0 |
| 1.65 | 0 | 8.93 | 0 | 0 | 0 | 0 | 0 | 0 | 0 | 0 |
| 1.75 | 0.01 | 10.94 | 0 | 0 | 0 | 0 | 0 | 0 | 0 | 0 |
| 1.85 | 0.03 | 5.20 | 0 | 0 | 0 | 0 | 0 | 0 | 0 | 0 |
| 1.95 | 0.07 | 1.44 | 0 | 0.01 | 0 | 0 | 0 | 0 | 0 | 0 |
| 2.05 | 0.24 | 0.27 | 0 | 0 | 0 | 0 | 0 | 0 | 0 | 0 |
| 2.15 | 0.85 | 0.04 | 0 | 0.03 | 0 | 0 | 0 | 0 | 0 | 0 |
| 2.25 | 1.95 | 0.01 | 0 | 0.04 | 0 | 0 | 0 | 0 | 0 | 0 |
| 2.35 | 3.27 | 0 | 0 | 0.13 | 0 | 0 | 0 | 0 | 0 | 0 |
| 2.45 | 3.82 | 0 | 0.02 | 0.28 | 0 | 0 | 0 | 0 | 0 | 0 |
| 2.55 | 3.32 | 0 | 0.17 | 0.54 | 0.41 | 0 | 0 | 0 | 0 | 0 |
| 2.65 | 2.18 | 0.02 | 0.54 | 0.78 | 2.20 | 0 | 0 | 0 | 0 | 0 |
| 2.75 | 1.35 | 0.11 | 1.24 | 1.28 | 2.10 | 0 | 0 | 0 | 0 | 0 |
| 2.85 | 0.87 | 0.30 | 1.82 | 1.38 | 0.54 | 0 | 0 | 0 | 0 | 0.41 |
| 2.95 | 0.70 | 0.74 | 2.12 | 1.55 | 0.25 | 0 | 0 | 0 | 0 | 1.29 |
| 3.05 | 0.62 | 1.34 | 2.28 | 1.44 | 1.55 | 0 | 0.03 | 0 | 0 | 1.97 |
| 3.15 | 0.56 | 1.54 | 2.08 | 1.39 | 5.74 | 0 | 0.07 | 0 | 0.08 | 3.18 |
| 3.25 | 0.59 | 1.53 | 1.65 | 1.35 | 7.16 | 0 | 0.26 | 0 | 0.29 | 4.11 |
| 3.35 | 0.78 | 1.23 | 1.36 | 1.26 | 4.78 | 0.03 | 0.48 | 0 | 1.26 | 3.77 |
| 3.45 | 0.91 | 1.16 | 1.11 | 1.08 | 1.85 | 0.12 | 0.97 | 0 | 2.15 | 3.46 |
| 3.55 | 0.75 | 1.25 | 0.93 | 0.96 | 0.48 | 0.57 | 1.57 | 0 | 3.53 | 2.57 |
| 3.65 | 0.60 | 1.41 | 0.80 | 0.76 | 0.09 | 1.35 | 2.02 | 0 | 4.71 | 2.51 |
| 3.75 | 0.52 | 1.47 | 0.70 | 0.79 | 0.01 | 2.14 | 2.02 | 0.04 | 5.43 | 1.75 |
| 3.85 | 0.57 | 1.65 | 0.70 | 0.71 | 0.05 | 2.80 | 1.95 | 0 | 4.88 | 1.44 |
| 3.95 | 0.71 | 1.91 | 0.73 | 0.74 | 0.15 | 2.61 | 1.82 | 0.07 | 3.99 | 1.32 |
| 4.05 | 0.90 | 2.08 | 0.68 | 0.73 | 0.46 | 2.18 | 1.51 | 0.10 | 2.77 | 0.54 |
| 4.15 | 1.16 | 1.79 | 0.68 | 0.69 | 0.85 | 1.65 | 1.16 | 0.16 | 2.06 | 0.45 |
| 4.25 | 1.43 | 1.18 | 0.61 | 0.71 | 1.10 | 0.88 | 0.99 | 0.53 | 1.49 | 0.12 |
| 4.35 | 1.54 | 0.72 | 0.52 | 0.74 | 0.92 | 0.61 | 0.74 | 0.71 | 0.94 | 0.12 |
| 4.45 | 1.55 | 0.41 | 0.46 | 0.80 | 0.54 | 0.68 | 0.65 | 1.09 | 0.58 | 0.09 |
| 4.55 | 1.43 | 0.30 | 0.49 | 0.91 | 0.27 | 0.97 | 0.67 | 1.72 | 0.53 | 0.03 |
| 4.65 | 1.23 | 0.40 | 0.60 | 0.93 | 0.53 | 1.07 | 0.61 | 2.53 | 0.31 | 0 |
| 4.75 | 1.11 | 0.71 | 0.68 | 1.01 | 1.24 | 1.42 | 0.63 | 3.30 | 0.25 | 0.12 |
| 4.85 | 1.08 | 0.98 | 0.90 | 1.14 | 2.41 | 1.27 | 0.74 | 3.31 | 0.13 | 0.09 |
| 4.95 | 1.07 | 1.04 | 1.01 | 1.24 | 3.21 | 1.40 | 0.80 | 2.75 | 0.17 | 0.02 |
| 5.05 | 1.02 | 1.09 | 1.29 | 1.27 | 2.67 | 1.07 | 0.78 | 3.34 | 0.32 | 0.17 |
| 5.15 | 0.90 | 1.17 | 1.39 | 1.43 | 1.61 | 0.83 | 0.87 | 2.97 | 0.27 | 0.08 |
| 5.25 | 0.78 | 1.19 | 1.45 | 1.35 | 0.58 | 0.65 | 0.79 | 2.20 | 0.36 | 0.36 |
| 5.35 | 0.70 | 1.12 | 1.33 | 1.34 | 0.17 | 0.54 | 0.85 | 2.03 | 0.53 | 0.47 |
| 5.45 | 0.64 | 0.90 | 1.16 | 1.29 | 0.05 | 0.44 | 0.92 | 1.93 | 0.43 | 0.60 |
| 5.55 | 0.69 | 0.71 | 0.97 | 1.16 | 0.09 | 0.44 | 1.02 | 1.72 | 0.52 | 1.02 |
| 5.65 | 0.75 | 0.56 | 0.93 | 1.05 | 0.30 | 0.41 | 1.23 | 1.41 | 0.45 | 0.82 |
| 5.75 | 0.84 | 0.54 | 0.87 | 1.06 | 0.72 | 0.45 | 1.29 | 1.18 | 0.50 | 1.21 |
| 5.85 | 0.89 | 0.65 | 0.90 | 1.03 | 1.00 | 0.59 | 1.32 | 1.29 | 0.46 | 1.01 |
| 5.95 | 0.92 | 0.89 | 0.97 | 0.98 | 0.77 | 0.72 | 1.20 | 0.80 | 0.47 | 0.96 |

At 550 K:

| r (Å) | H–H | H–Al | H–Cs | H–Hg | Al–Al | Al–Cs | Al–Hg | Cs–Cs | Cs–Hg | Hg–Hg |
| --- | --- | --- | --- | --- | --- | --- | --- | --- | --- | --- |
| 0.65 | 0.53 | 0 | 0 | 0 | 0 | 0 | 0 | 0 | 0 | 0 |
| 0.75 | 3.31 | 0 | 0 | 0 | 0 | 0 | 0 | 0 | 0 | 0 |
| 0.85 | 0.52 | 0 | 0 | 0 | 0 | 0 | 0 | 0 | 0 | 0 |
| 0.95 | 0 | 0 | 0 | 0 | 0 | 0 | 0 | 0 | 0 | 0 |
| 1.05 | 0 | 0 | 0 | 0 | 0 | 0 | 0 | 0 | 0 | 0 |
| 1.15 | 0 | 0 | 0 | 0 | 0 | 0 | 0 | 0 | 0 | 0 |
| 1.25 | 0 | 0 | 0 | 0 | 0 | 0 | 0 | 0 | 0 | 0 |
| 1.35 | 0 | 0 | 0 | 0 | 0 | 0 | 0 | 0 | 0 | 0 |
| 1.45 | 0 | 0.05 | 0 | 0 | 0 | 0 | 0 | 0 | 0 | 0 |
| 1.55 | 0 | 2.18 | 0 | 0 | 0 | 0 | 0 | 0 | 0 | 0 |
| 1.65 | 0.01 | 8.62 | 0 | 0 | 0 | 0 | 0 | 0 | 0 | 0 |
| 1.75 | 0.01 | 10.43 | 0 | 0 | 0 | 0 | 0 | 0 | 0 | 0 |
| 1.85 | 0.04 | 5.52 | 0 | 0 | 0 | 0 | 0 | 0 | 0 | 0 |
| 1.95 | 0.09 | 1.72 | 0 | 0 | 0 | 0 | 0 | 0 | 0 | 0 |
| 2.05 | 0.34 | 0.38 | 0 | 0 | 0 | 0 | 0 | 0 | 0 | 0 |
| 2.15 | 0.91 | 0.09 | 0 | 0.01 | 0 | 0 | 0 | 0 | 0 | 0 |
| 2.25 | 1.92 | 0.02 | 0 | 0.06 | 0 | 0 | 0 | 0 | 0 | 0 |
| 2.35 | 3.06 | 0 | 0 | 0.16 | 0 | 0 | 0 | 0 | 0 | 0 |
| 2.45 | 3.66 | 0 | 0.04 | 0.33 | 0.08 | 0 | 0 | 0 | 0 | 0 |
| 2.55 | 3.21 | 0 | 0.22 | 0.63 | 0.50 | 0 | 0 | 0 | 0 | 0 |
| 2.65 | 2.30 | 0.03 | 0.63 | 0.80 | 1.92 | 0 | 0 | 0 | 0 | 0.16 |
| 2.75 | 1.45 | 0.13 | 1.23 | 1.12 | 2.12 | 0 | 0 | 0 | 0 | 0.08 |
| 2.85 | 0.93 | 0.35 | 1.64 | 1.32 | 0.60 | 0 | 0 | 0 | 0 | 0.56 |
| 2.95 | 0.72 | 0.66 | 2.10 | 1.46 | 0.33 | 0 | 0 | 0 | 0 | 0.90 |
| 3.05 | 0.62 | 1.19 | 1.93 | 1.45 | 1.63 | 0 | 0.01 | 0 | 0 | 2.55 |
| 3.15 | 0.56 | 1.57 | 1.97 | 1.48 | 4.92 | 0 | 0.12 | 0 | 0.03 | 2.62 |
| 3.25 | 0.62 | 1.49 | 1.79 | 1.29 | 6.93 | 0.02 | 0.28 | 0 | 0.40 | 4.02 |
| 3.35 | 0.77 | 1.34 | 1.48 | 1.15 | 5.28 | 0.02 | 0.60 | 0 | 1.21 | 3.94 |
| 3.45 | 0.87 | 1.16 | 1.14 | 1.05 | 2.37 | 0.13 | 1.13 | 0 | 1.90 | 3.22 |
| 3.55 | 0.76 | 1.21 | 0.97 | 0.94 | 0.58 | 0.60 | 1.41 | 0 | 3.37 | 3.05 |
| 3.65 | 0.63 | 1.36 | 0.77 | 0.85 | 0.11 | 1.19 | 1.68 | 0 | 4.69 | 2.13 |
| 3.75 | 0.55 | 1.54 | 0.76 | 0.78 | 0.02 | 1.98 | 2.00 | 0 | 4.94 | 1.85 |
| 3.85 | 0.59 | 1.63 | 0.79 | 0.76 | 0.04 | 2.72 | 1.95 | 0.04 | 4.47 | 1.57 |
| 3.95 | 0.74 | 1.84 | 0.77 | 0.77 | 0.18 | 2.60 | 1.73 | 0.11 | 4.03 | 0.62 |
| 4.05 | 0.90 | 2.02 | 0.69 | 0.69 | 0.44 | 2.22 | 1.49 | 0.07 | 3.06 | 0.55 |
| 4.15 | 1.15 | 1.77 | 0.65 | 0.75 | 0.84 | 1.55 | 1.21 | 0.23 | 2.45 | 0.46 |
| 4.25 | 1.36 | 1.31 | 0.60 | 0.76 | 1.04 | 0.85 | 1.13 | 0.59 | 1.55 | 0.19 |
| 4.35 | 1.50 | 0.82 | 0.56 | 0.75 | 0.87 | 0.83 | 0.90 | 0.51 | 1.05 | 0.27 |
| 4.45 | 1.55 | 0.50 | 0.51 | 0.77 | 0.59 | 0.81 | 0.67 | 1.20 | 0.83 | 0.08 |
| 4.55 | 1.41 | 0.35 | 0.54 | 0.89 | 0.36 | 0.94 | 0.69 | 1.69 | 0.48 | 0.16 |
| 4.65 | 1.28 | 0.42 | 0.61 | 0.95 | 0.42 | 1.17 | 0.57 | 2.54 | 0.39 | 0.21 |
| 4.75 | 1.15 | 0.64 | 0.74 | 0.99 | 1.10 | 1.28 | 0.79 | 2.99 | 0.29 | 0.13 |
| 4.85 | 1.08 | 0.89 | 0.79 | 1.10 | 2.15 | 1.32 | 0.69 | 2.91 | 0.25 | 0.02 |
| 4.95 | 1.03 | 1.06 | 1.02 | 1.21 | 3.02 | 1.32 | 0.70 | 2.82 | 0.20 | 0.05 |
| 5.05 | 1.01 | 1.10 | 1.19 | 1.31 | 2.96 | 1.05 | 0.62 | 3.09 | 0.19 | 0.18 |
| 5.15 | 0.91 | 1.14 | 1.33 | 1.36 | 1.75 | 0.83 | 0.81 | 3.03 | 0.32 | 0.19 |
| 5.25 | 0.82 | 1.19 | 1.34 | 1.37 | 0.82 | 0.72 | 0.89 | 2.71 | 0.19 | 0.35 |
| 5.35 | 0.73 | 1.09 | 1.29 | 1.26 | 0.28 | 0.63 | 0.93 | 2.19 | 0.32 | 0.51 |
| 5.45 | 0.68 | 0.96 | 1.21 | 1.25 | 0.07 | 0.43 | 0.85 | 1.77 | 0.44 | 0.76 |
| 5.55 | 0.70 | 0.75 | 1.06 | 1.16 | 0.08 | 0.40 | 1.04 | 1.36 | 0.45 | 0.79 |
| 5.65 | 0.74 | 0.60 | 0.92 | 1.10 | 0.28 | 0.45 | 1.23 | 1.72 | 0.60 | 1.10 |
| 5.75 | 0.83 | 0.57 | 0.87 | 1.06 | 0.58 | 0.49 | 1.22 | 1.37 | 0.48 | 0.74 |
| 5.85 | 0.87 | 0.63 | 0.90 | 1.06 | 0.91 | 0.61 | 1.18 | 1.44 | 0.65 | 1.30 |
| 5.95 | 0.91 | 0.84 | 0.91 | 1.01 | 0.79 | 0.68 | 1.32 | 1.09 | 0.50 | 1.01 |

At 650 K:

| r (Å) | H–H | H–Al | H–Cs | H–Hg | Al–Al | Al–Cs | Al–Hg | Cs–Cs | Cs–Hg | Hg–Hg |
| --- | --- | --- | --- | --- | --- | --- | --- | --- | --- | --- |
| 0.65 | 0.35 | 0 | 0 | 0 | 0 | 0 | 0 | 0 | 0 | 0 |
| 0.75 | 3.69 | 0 | 0 | 0 | 0 | 0 | 0 | 0 | 0 | 0 |
| 0.85 | 0.35 | 0 | 0 | 0 | 0 | 0 | 0 | 0 | 0 | 0 |
| 0.95 | 0.04 | 0 | 0 | 0 | 0 | 0 | 0 | 0 | 0 | 0 |
| 1.05 | 0 | 0 | 0 | 0 | 0 | 0 | 0 | 0 | 0 | 0 |
| 1.15 | 0 | 0 | 0 | 0 | 0 | 0 | 0 | 0 | 0 | 0 |
| 1.25 | 0 | 0 | 0 | 0 | 0 | 0 | 0 | 0 | 0 | 0 |
| 1.35 | 0 | 0 | 0 | 0 | 0 | 0 | 0 | 0 | 0 | 0 |
| 1.45 | 0 | 0.12 | 0 | 0 | 0 | 0 | 0 | 0 | 0 | 0 |
| 1.55 | 0 | 2.65 | 0 | 0 | 0 | 0 | 0 | 0 | 0 | 0 |
| 1.65 | 0.01 | 8.36 | 0 | 0 | 0 | 0 | 0 | 0 | 0 | 0 |
| 1.75 | 0.02 | 9.89 | 0 | 0 | 0 | 0 | 0 | 0 | 0 | 0 |
| 1.85 | 0.03 | 5.60 | 0 | 0 | 0 | 0 | 0 | 0 | 0 | 0 |
| 1.95 | 0.14 | 2.02 | 0 | 0.01 | 0 | 0 | 0 | 0 | 0 | 0 |
| 2.05 | 0.41 | 0.58 | 0 | 0.01 | 0 | 0 | 0 | 0 | 0 | 0 |
| 2.15 | 1.05 | 0.14 | 0 | 0.04 | 0 | 0 | 0 | 0 | 0 | 0 |
| 2.25 | 2.02 | 0.03 | 0 | 0.09 | 0 | 0 | 0 | 0 | 0 | 0 |
| 2.35 | 3.05 | 0.02 | 0.02 | 0.24 | 0 | 0 | 0 | 0 | 0 | 0 |
| 2.45 | 3.45 | 0 | 0.09 | 0.38 | 0.05 | 0 | 0 | 0 | 0 | 0 |
| 2.55 | 3.09 | 0.02 | 0.28 | 0.56 | 0.57 | 0 | 0 | 0 | 0 | 0 |
| 2.65 | 2.36 | 0.07 | 0.68 | 0.86 | 1.57 | 0 | 0 | 0 | 0 | 0 |
| 2.75 | 1.52 | 0.15 | 1.15 | 0.97 | 1.99 | 0 | 0 | 0 | 0 | 0.15 |
| 2.85 | 1.01 | 0.39 | 1.51 | 1.22 | 0.94 | 0 | 0 | 0 | 0 | 0.28 |
| 2.95 | 0.74 | 0.79 | 1.98 | 1.36 | 0.72 | 0 | 0.02 | 0 | 0 | 1.84 |
| 3.05 | 0.59 | 1.16 | 1.86 | 1.43 | 2.00 | 0 | 0.03 | 0 | 0 | 2.16 |
| 3.15 | 0.54 | 1.44 | 1.75 | 1.37 | 4.69 | 0 | 0.09 | 0 | 0.09 | 3.13 |
| 3.25 | 0.62 | 1.54 | 1.56 | 1.21 | 6.47 | 0.02 | 0.31 | 0 | 0.33 | 3.72 |
| 3.35 | 0.80 | 1.34 | 1.38 | 1.11 | 5.07 | 0.10 | 0.65 | 0 | 1.15 | 4.05 |
| 3.45 | 0.85 | 1.27 | 1.18 | 0.97 | 2.55 | 0.23 | 0.86 | 0 | 2.36 | 3.19 |
| 3.55 | 0.79 | 1.24 | 1.05 | 0.93 | 0.86 | 0.67 | 1.28 | 0.05 | 3.17 | 2.51 |
| 3.65 | 0.66 | 1.36 | 0.91 | 0.89 | 0.24 | 1.36 | 1.63 | 0.04 | 3.89 | 2.30 |
| 3.75 | 0.61 | 1.52 | 0.82 | 0.85 | 0.07 | 1.75 | 1.94 | 0 | 4.04 | 1.84 |
| 3.85 | 0.66 | 1.70 | 0.82 | 0.77 | 0.06 | 2.31 | 2.03 | 0.04 | 4.84 | 1.40 |
| 3.95 | 0.78 | 1.86 | 0.77 | 0.81 | 0.20 | 2.41 | 1.74 | 0.04 | 3.56 | 0.85 |
| 4.05 | 0.97 | 1.90 | 0.71 | 0.73 | 0.47 | 1.82 | 1.38 | 0.32 | 3.25 | 0.63 |
| 4.15 | 1.18 | 1.68 | 0.73 | 0.71 | 0.88 | 1.73 | 1.19 | 0.37 | 2.38 | 0.47 |
| 4.25 | 1.35 | 1.32 | 0.68 | 0.79 | 0.82 | 1.33 | 1.05 | 0.67 | 1.71 | 0.45 |
| 4.35 | 1.50 | 0.90 | 0.60 | 0.74 | 0.87 | 0.94 | 0.78 | 0.85 | 1.23 | 0.39 |
| 4.45 | 1.49 | 0.56 | 0.62 | 0.84 | 0.70 | 0.74 | 0.80 | 1.08 | 1.08 | 0.26 |
| 4.55 | 1.37 | 0.43 | 0.62 | 0.81 | 0.55 | 0.79 | 0.76 | 1.97 | 0.79 | 0.17 |
| 4.65 | 1.27 | 0.46 | 0.65 | 0.91 | 0.67 | 1.01 | 0.65 | 2.61 | 0.55 | 0.21 |
| 4.75 | 1.17 | 0.68 | 0.71 | 1.01 | 1.26 | 1.11 | 0.56 | 2.68 | 0.43 | 0.18 |
| 4.85 | 1.08 | 0.93 | 0.82 | 1.13 | 2.25 | 1.34 | 0.70 | 2.55 | 0.33 | 0.37 |
| 4.95 | 1.03 | 1.05 | 0.90 | 1.14 | 2.79 | 1.18 | 0.78 | 3.24 | 0.34 | 0.16 |
| 5.05 | 0.96 | 1.11 | 1.07 | 1.20 | 2.48 | 0.98 | 0.72 | 2.91 | 0.33 | 0.20 |
| 5.15 | 0.90 | 1.14 | 1.21 | 1.29 | 1.75 | 0.99 | 0.81 | 2.43 | 0.37 | 0.39 |
| 5.25 | 0.81 | 1.15 | 1.23 | 1.26 | 0.95 | 0.99 | 0.82 | 2.30 | 0.33 | 0.48 |
| 5.35 | 0.75 | 1.07 | 1.26 | 1.25 | 0.42 | 0.70 | 0.93 | 2.09 | 0.37 | 0.70 |
| 5.45 | 0.71 | 0.93 | 1.23 | 1.22 | 0.11 | 0.54 | 0.95 | 1.75 | 0.39 | 0.54 |
| 5.55 | 0.71 | 0.75 | 1.11 | 1.20 | 0.16 | 0.50 | 0.97 | 1.55 | 0.41 | 0.71 |
| 5.65 | 0.75 | 0.66 | 1.00 | 1.12 | 0.31 | 0.55 | 1.03 | 1.23 | 0.58 | 0.99 |
| 5.75 | 0.81 | 0.62 | 1.00 | 1.09 | 0.60 | 0.48 | 1.14 | 1.20 | 0.43 | 1.01 |
| 5.85 | 0.86 | 0.70 | 0.93 | 1.08 | 0.77 | 0.58 | 1.17 | 1.08 | 0.50 | 0.81 |
| 5.95 | 0.92 | 0.86 | 0.94 | 1.01 | 0.78 | 0.61 | 1.21 | 1.32 | 0.53 | 0.89 |

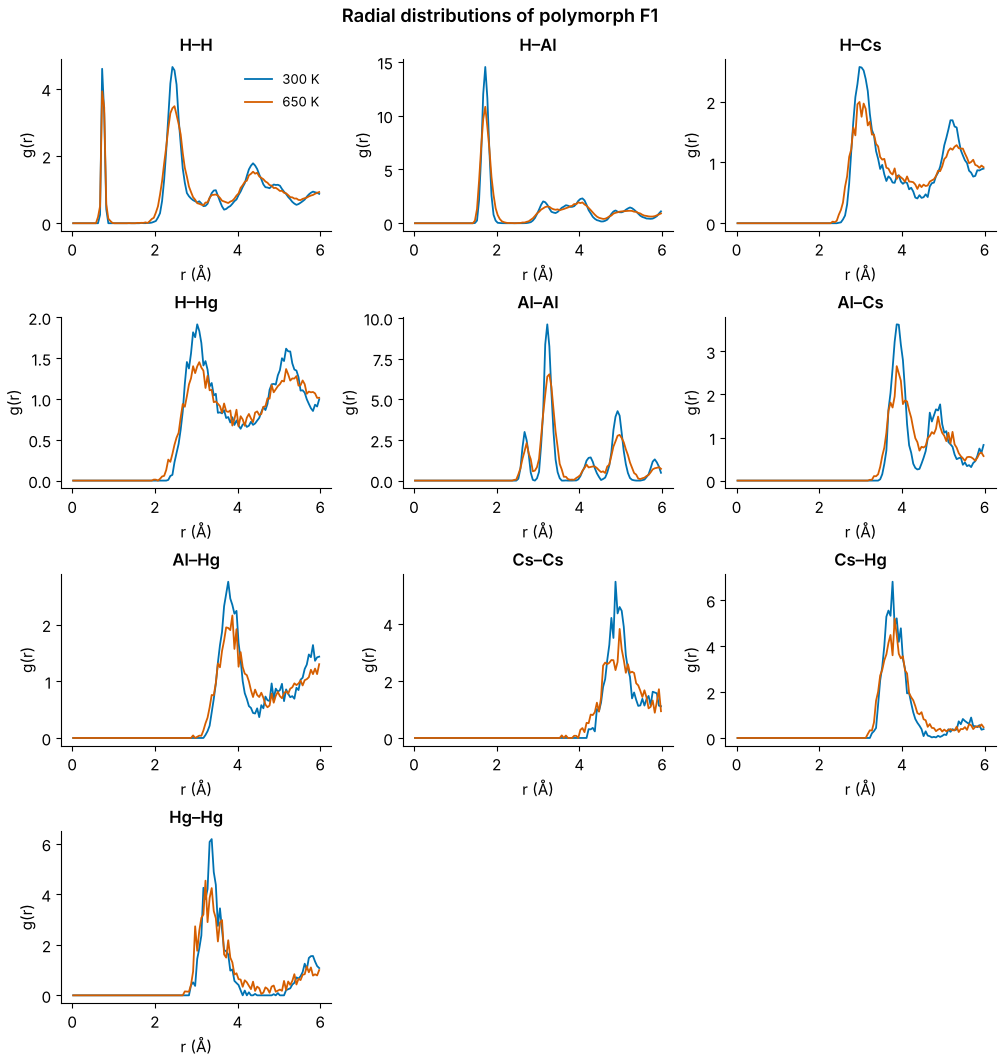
The radial distribution of each pair of elements in polymorph F1, at 300 and 650 K.

The number of neighbours is the integral of 4πr²ρ g(r) out to the minimum after the first peak, on the finer steps. A peak under 0.8 doesn't count, and a pair is left out unless g(r), smoothed, then falls to under 1 and under 0.6 of the peak within the range gathered.

| T (K) | Pair | Peak (Å) | Height | Minimum (Å) | Of the second round the first | Of the first round the second |
| --- | --- | --- | --- | --- | --- | --- |
| 300 | H–H | 0.73 | 4.6 | 1.00 | 0.17 | 0.17 |
| 400 | H–H | 0.73 | 3.8 | 1.05 | 0.17 | 0.17 |
| 475 | H–H | 0.73 | 4.0 | 1.05 | 0.17 | 0.17 |
| 550 | H–H | 0.73 | 3.7 | 1.05 | 0.17 | 0.17 |
| 650 | H–H | 0.73 | 3.9 | 1.15 | 0.17 | 0.17 |
| 300 | H–Al | 1.73 | 14.5 | 2.35 | 1.50 | 6.00 |
| 400 | H–Al | 1.73 | 12.9 | 2.35 | 1.50 | 6.00 |
| 475 | H–Al | 1.73 | 12.1 | 2.50 | 1.50 | 6.00 |
| 550 | H–Al | 1.73 | 11.2 | 2.45 | 1.50 | 6.00 |
| 650 | H–Al | 1.73 | 10.8 | 2.45 | 1.50 | 6.00 |
| 300 | H–Cs | 2.98 | 2.6 | 4.45 | 1.35 | 16.20 |
| 400 | H–Cs | 3.03 | 2.4 | 4.50 | 1.38 | 16.62 |
| 475 | H–Cs | 3.03 | 2.3 | 4.50 | 1.39 | 16.72 |
| 550 | H–Cs | 2.93 | 2.2 | 4.50 | 1.38 | 16.61 |
| 650 | H–Cs | 2.98 | 2.0 | 4.45 | 1.34 | 16.09 |
| 300 | H–Hg | 3.03 | 1.9 | 4.15 | 1.11 | 13.35 |
| 400 | H–Hg | 3.08 | 1.7 | 4.15 | 1.09 | 13.10 |
| 475 | H–Hg | 2.98 | 1.6 | 4.20 | 1.11 | 13.38 |
| 550 | H–Hg | 3.18 | 1.5 | 4.05 | 0.99 | 11.87 |
| 650 | H–Hg | 3.08 | 1.5 | 4.15 | 1.03 | 12.31 |
| 300 | Al–Al | 2.68 | 3.0 | 2.95 | 0.67 | 0.67 |
| 400 | Al–Al | 2.68 | 2.7 | 2.95 | 0.67 | 0.67 |
| 475 | Al–Al | 2.68 | 2.6 | 2.95 | 0.67 | 0.67 |
| 550 | Al–Al | 2.68 | 2.4 | 2.95 | 0.67 | 0.67 |
| 650 | Al–Al | 2.73 | 2.3 | 2.95 | 0.67 | 0.67 |
| 300 | Al–Cs | 3.88 | 3.6 | 4.40 | 1.33 | 4.00 |
| 400 | Al–Cs | 3.93 | 3.0 | 4.40 | 1.33 | 3.99 |
| 475 | Al–Cs | 3.83 | 2.9 | 4.40 | 1.33 | 3.98 |
| 550 | Al–Cs | 3.88 | 2.8 | 4.50 | 1.38 | 4.15 |
| 650 | Al–Cs | 3.88 | 2.7 | 4.50 | 1.36 | 4.07 |
| 300 | Al–Hg | 3.78 | 2.8 | 4.45 | 1.36 | 4.08 |
| 400 | Al–Hg | 3.78 | 2.5 | 4.45 | 1.36 | 4.09 |
| 475 | Al–Hg | 3.73 | 2.0 | 4.60 | 1.47 | 4.42 |
| 550 | Al–Hg | 3.88 | 2.1 | 4.65 | 1.50 | 4.51 |
| 650 | Al–Hg | 3.88 | 2.2 | 4.75 | 1.52 | 4.57 |
| 300 | Cs–Hg | 3.78 | 6.8 | 4.80 | 3.00 | 3.00 |
| 400 | Cs–Hg | 3.73 | 5.7 | 4.80 | 3.01 | 3.01 |
| 475 | Cs–Hg | 3.73 | 5.6 | 4.90 | 3.02 | 3.02 |
| 550 | Cs–Hg | 3.73 | 5.7 | 5.00 | 3.04 | 3.04 |
| 650 | Cs–Hg | 3.83 | 5.2 | 5.10 | 3.08 | 3.08 |
| 300 | Hg–Hg | 3.38 | 6.2 | 4.60 | 2.00 | 2.00 |
| 400 | Hg–Hg | 3.33 | 4.9 | 4.65 | 2.00 | 2.00 |
| 475 | Hg–Hg | 3.18 | 4.3 | 4.60 | 2.00 | 2.00 |
| 550 | Hg–Hg | 3.33 | 4.3 | 4.90 | 2.00 | 2.00 |
| 650 | Hg–Hg | 3.23 | 4.5 | 4.60 | 1.99 | 1.99 |

### Vibrational spectra

Each element's spectrum is the power of the Fourier transform of its velocities, in overlapping windows of 4 ps, with the frequencies corrected for the time step. For comparison the 1224 harmonic modes of the same box were found at 0 K by finite displacements, up to 129.2 THz, and none is imaginary beyond 0.3i THz. The difference between the two is from expansion and anharmonic motion.

The spectrum of H in 1/THz, smoothed by a Gaussian of σ = 1.50 THz, up to 146.2 THz and without the empty rows:

| THz | Harmonic | 300 K | 400 K | 475 K | 550 K | 650 K |
| --- | --- | --- | --- | --- | --- | --- |
| 1.25 | 0.001 | 0.002 | 0.002 | 0.002 | 0.002 | 0.003 |
| 3.75 | 0.008 | 0.008 | 0.008 | 0.007 | 0.007 | 0.008 |
| 6.25 | 0.018 | 0.017 | 0.014 | 0.013 | 0.012 | 0.012 |
| 8.75 | 0.020 | 0.019 | 0.017 | 0.015 | 0.014 | 0.014 |
| 11.25 | 0.017 | 0.016 | 0.016 | 0.016 | 0.015 | 0.015 |
| 13.75 | 0.010 | 0.012 | 0.014 | 0.016 | 0.016 | 0.017 |
| 16.25 | 0.014 | 0.018 | 0.020 | 0.023 | 0.025 | 0.025 |
| 18.75 | 0.030 | 0.031 | 0.030 | 0.033 | 0.032 | 0.031 |
| 21.25 | 0.032 | 0.030 | 0.029 | 0.030 | 0.030 | 0.029 |
| 23.75 | 0.021 | 0.023 | 0.023 | 0.024 | 0.025 | 0.026 |
| 26.25 | 0.021 | 0.025 | 0.026 | 0.027 | 0.029 | 0.028 |
| 28.75 | 0.026 | 0.025 | 0.025 | 0.024 | 0.025 | 0.024 |
| 31.25 | 0.021 | 0.019 | 0.020 | 0.020 | 0.019 | 0.019 |
| 33.75 | 0.016 | 0.014 | 0.014 | 0.014 | 0.014 | 0.013 |
| 36.25 | 0.009 | 0.010 | 0.010 | 0.011 | 0.011 | 0.011 |
| 38.75 | 0.007 | 0.011 | 0.011 | 0.011 | 0.012 | 0.012 |
| 41.25 | 0.012 | 0.013 | 0.013 | 0.013 | 0.014 | 0.014 |
| 43.75 | 0.014 | 0.017 | 0.016 | 0.017 | 0.016 | 0.017 |
| 46.25 | 0.019 | 0.019 | 0.018 | 0.017 | 0.016 | 0.016 |
| 48.75 | 0.020 | 0.017 | 0.016 | 0.015 | 0.014 | 0.014 |
| 51.25 | 0.016 | 0.013 | 0.013 | 0.013 | 0.012 | 0.012 |
| 53.75 | 0.012 | 0.012 | 0.012 | 0.011 | 0.011 | 0.011 |
| 56.25 | 0.013 | 0.010 | 0.010 | 0.009 | 0.008 | 0.008 |
| 58.75 | 0.010 | 0.006 | 0.005 | 0.005 | 0.004 | 0.004 |
| 61.25 | 0.003 | 0.002 | 0.002 | 0.002 | 0.002 | 0.002 |
| 63.75 | 0.000 | 0.001 | 0.001 | 0.001 | 0.001 | 0.001 |
| 66.25 | 0.000 | 0.000 | 0.000 | 0.001 | 0.001 | 0.001 |
| 68.75 | 0.000 | 0.000 | 0.000 | 0.000 | 0.000 | 0.001 |
| 113.75 | 0.000 | 0.000 | 0.000 | 0.000 | 0.000 | 0.001 |
| 116.25 | 0.000 | 0.000 | 0.001 | 0.000 | 0.001 | 0.001 |
| 118.75 | 0.000 | 0.001 | 0.001 | 0.001 | 0.001 | 0.001 |
| 121.25 | 0.000 | 0.001 | 0.001 | 0.001 | 0.001 | 0.001 |
| 123.75 | 0.000 | 0.001 | 0.001 | 0.001 | 0.001 | 0.001 |
| 126.25 | 0.002 | 0.001 | 0.002 | 0.001 | 0.001 | 0.001 |
| 128.75 | 0.007 | 0.002 | 0.002 | 0.001 | 0.001 | 0.001 |
| 131.25 | 0.002 | 0.001 | 0.001 | 0.001 | 0.001 | 0.001 |
| 133.75 | 0.000 | 0.001 | 0.001 | 0.001 | 0.001 | 0.001 |
| 136.25 | 0.000 | 0.001 | 0.001 | 0.001 | 0.001 | 0.001 |
| 138.75 | 0.000 | 0.000 | 0.001 | 0.001 | 0.001 | 0.001 |

The spectrum of Al in 1/THz, smoothed by a Gaussian of σ = 1.50 THz, up to 146.2 THz and without the empty rows:

| THz | Harmonic | 300 K | 400 K | 475 K | 550 K | 650 K |
| --- | --- | --- | --- | --- | --- | --- |
| 1.25 | 0.019 | 0.023 | 0.022 | 0.024 | 0.025 | 0.024 |
| 3.75 | 0.067 | 0.075 | 0.074 | 0.080 | 0.077 | 0.080 |
| 6.25 | 0.105 | 0.103 | 0.108 | 0.110 | 0.108 | 0.110 |
| 8.75 | 0.099 | 0.097 | 0.098 | 0.094 | 0.095 | 0.098 |
| 11.25 | 0.062 | 0.059 | 0.054 | 0.051 | 0.052 | 0.047 |
| 13.75 | 0.016 | 0.013 | 0.012 | 0.011 | 0.011 | 0.010 |
| 16.25 | 0.003 | 0.003 | 0.004 | 0.004 | 0.005 | 0.004 |
| 18.75 | 0.004 | 0.004 | 0.004 | 0.004 | 0.004 | 0.004 |
| 21.25 | 0.003 | 0.003 | 0.003 | 0.003 | 0.003 | 0.003 |
| 23.75 | 0.002 | 0.002 | 0.002 | 0.002 | 0.003 | 0.003 |
| 26.25 | 0.002 | 0.003 | 0.003 | 0.003 | 0.003 | 0.003 |
| 28.75 | 0.003 | 0.002 | 0.003 | 0.002 | 0.003 | 0.002 |
| 31.25 | 0.003 | 0.002 | 0.002 | 0.002 | 0.002 | 0.002 |
| 33.75 | 0.002 | 0.001 | 0.001 | 0.001 | 0.001 | 0.001 |
| 36.25 | 0.001 | 0.001 | 0.001 | 0.001 | 0.001 | 0.001 |
| 38.75 | 0.001 | 0.001 | 0.001 | 0.001 | 0.001 | 0.001 |
| 41.25 | 0.000 | 0.000 | 0.000 | 0.000 | 0.001 | 0.001 |
| 43.75 | 0.000 | 0.001 | 0.001 | 0.001 | 0.001 | 0.001 |
| 46.25 | 0.001 | 0.001 | 0.001 | 0.001 | 0.001 | 0.001 |
| 48.75 | 0.001 | 0.001 | 0.001 | 0.001 | 0.001 | 0.001 |
| 51.25 | 0.001 | 0.001 | 0.001 | 0.001 | 0.001 | 0.001 |
| 53.75 | 0.001 | 0.001 | 0.001 | 0.001 | 0.001 | 0.001 |
| 56.25 | 0.001 | 0.000 | 0.000 | 0.000 | 0.000 | 0.000 |

The spectrum of Cs in 1/THz, smoothed by a Gaussian of σ = 1.50 THz, up to 146.2 THz and without the empty rows:

| THz | Harmonic | 300 K | 400 K | 475 K | 550 K | 650 K |
| --- | --- | --- | --- | --- | --- | --- |
| 1.25 | 0.245 | 0.246 | 0.243 | 0.243 | 0.244 | 0.242 |
| 3.75 | 0.096 | 0.094 | 0.092 | 0.092 | 0.089 | 0.086 |
| 6.25 | 0.006 | 0.006 | 0.006 | 0.006 | 0.006 | 0.007 |
| 8.75 | 0.001 | 0.001 | 0.001 | 0.001 | 0.001 | 0.001 |

The spectrum of Hg in 1/THz, smoothed by a Gaussian of σ = 1.50 THz, up to 146.2 THz and without the empty rows:

| THz | Harmonic | 300 K | 400 K | 475 K | 550 K | 650 K |
| --- | --- | --- | --- | --- | --- | --- |
| 1.25 | 0.256 | 0.254 | 0.252 | 0.251 | 0.250 | 0.247 |
| 3.75 | 0.057 | 0.059 | 0.055 | 0.058 | 0.057 | 0.054 |
| 6.25 | 0.001 | 0.002 | 0.002 | 0.002 | 0.002 | 0.002 |

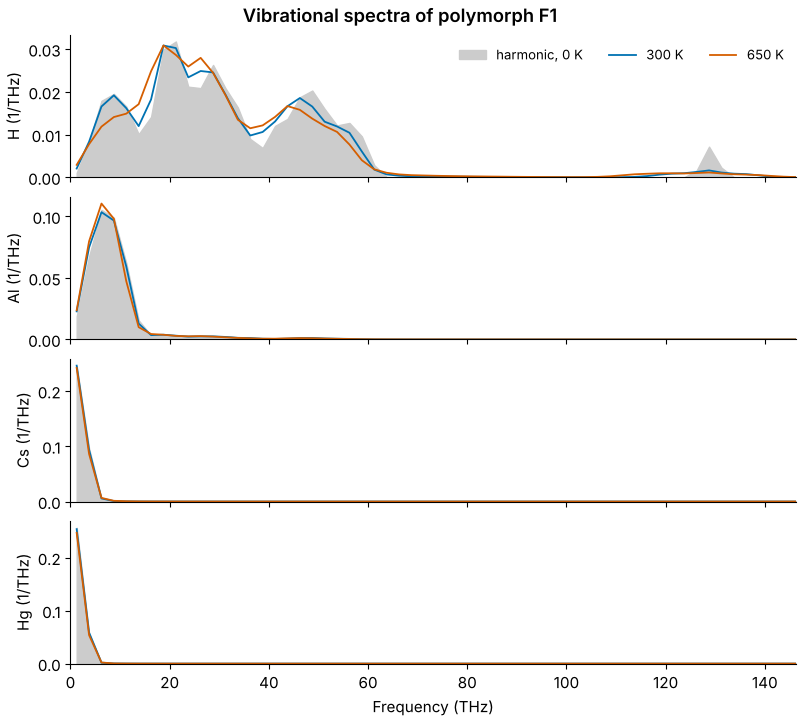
Each element's vibrational spectrum in polymorph F1, from its velocities at 300 and 650 K, over the harmonic spectrum of the same box at 0 K (grey). Each curve has an area of 1.

Each element's mean frequency is the first moment of its spectrum before smoothing, from 0.2 THz to a quarter above the highest harmonic mode. Broad tails count in it, so it can rise while the peaks fall. The table has it in THz, with the error from the scatter between parts of the run, as a root mean square over the temperatures, and its change from the harmonic one.

| Element | Harmonic | 300 K | 400 K | 475 K | 550 K | 650 K |
| --- | --- | --- | --- | --- | --- | --- |
| H | 32.55 | 31.46 ± 0.17 (−3.4%) | 32.53 ± 0.17 (−0.1%) | 30.94 ± 0.17 (−5.0%) | 31.66 ± 0.17 (−2.8%) | 31.49 ± 0.17 (−3.3%) |
| Al | 9.00 | 8.69 ± 0.05 (−3.4%) | 8.65 ± 0.05 (−3.9%) | 8.49 ± 0.05 (−5.6%) | 8.62 ± 0.05 (−4.3%) | 8.45 ± 0.05 (−6.1%) |
| Cs | 1.62 | 1.60 ± 0.02 (−1.4%) | 1.59 ± 0.02 (−2.3%) | 1.59 ± 0.02 (−2.4%) | 1.55 ± 0.02 (−4.5%) | 1.53 ± 0.02 (−5.9%) |
| Hg | 1.08 | 1.09 ± 0.02 (+1.1%) | 1.04 ± 0.02 (−4.3%) | 1.07 ± 0.02 (−0.7%) | 1.06 ± 0.02 (−2.1%) | 1.01 ± 0.02 (−6.2%) |

